# Simulated properties of EuAs3W3O18, polymorph S1 (part 1 of 2)

The nominal charges in EuAs3W3O18 are Eu +3, As +5, W +6 and O -2. A structure search gave the polymorphs and their orderings their names. “The learned potential” is the interatomic potential of that search. PET-MAD and PET-OMat are open learned potentials, and are named wherever they're used. Our DFT code, like VASP, is a plane-wave DFT code. These logs supplement a report on the compound, whose other calculations supply the inputs that aren't derived here.

S1, an ordered state, as relaxed in r²SCAN+rVV10 with no U, in fractional coordinates:
Cc; a 13.375, b 6.435, c 15.305, α 90.0, β 93.1, γ 90.0
Eu 4a 0.340 0.255 0.918
As 4a 0.281 0.000 0.702
As 4a 0.020 0.972 0.751
As 4a 0.020 0.478 0.579
W 4a 0.319 0.495 0.658
W 4a 0.086 0.492 0.805
W 4a 0.092 0.989 0.531
O 4a 0.104 0.284 0.564
O 4a 0.349 0.779 0.696
O 4a 0.102 0.795 0.794
O 4a 0.072 0.693 0.537
O 4a 0.071 0.197 0.785
O 4a 0.329 0.199 0.642
O 4a 0.483 0.028 0.869
O 4a 0.489 0.458 0.957
O 4a 0.409 0.927 0.532
O 4a 0.402 0.434 0.784
O 4a 0.275 0.066 0.804
O 4a 0.190 0.461 0.878
O 4a 0.168 0.954 0.651
O 4a 0.480 0.488 0.642
O 4a 0.295 0.557 0.548
O 4a 0.203 0.490 0.707
O 4a 0.196 0.031 0.969
O 4a 0.011 0.526 0.687
Eu has 8 O at 2.25–2.57 Å; As has 4 O at 1.63–1.73 Å; W has 5 or 6 O at 1.73–2.23 Å (uncounted ones from 2.32).
By those neighbours, no two Eu share an anion; no two As share an anion; the W polyhedra share corners with one another and form isolated groups. All the bonds between cations and anions together form a three-dimensional network.

A calculation below may use another cell or other axes, or relax the structure again.

## Magnetism of EuAs3W3O18, polymorph S1

The report has this polymorph's magnetic study, which fixed its Hubbard U as follows.

Our DFT code, linear response in r²SCAN+U, polymorph S1, in a first state, with U in = Eu 4.0 eV, cell repeated 1×1×1
Crystal: 50 atoms, lattice volume = 657.687 Å³
The response gave no U.

Our DFT code, linear response in r²SCAN+U, polymorph S1, in the lowest state of that study, with U in = Eu 3.07 eV, cell repeated 1×1×1
Crystal: 50 atoms, lattice volume = 657.687 Å³
Eu (atom 42 and its equivalents): n₀ = 6.0685, χ₀ = -0.0521 eV⁻¹, χ = -0.0452 eV⁻¹, U = 2.914 eV
Eu (atom 43 and its equivalents): n₀ = 6.0685, χ₀ = -0.0521 eV⁻¹, χ = -0.0452 eV⁻¹, U = 2.915 eV

U by element, polymorph S1. The U used comes from the state before the last search, as the mean over that element's sites, and the last column is how far it moves when recalculated in that search's lowest state
element  U used (eV)  from              change (eV)
Eu       3.07         matched to HSE06  -0.16
Eu's change is to a value by linear response, so it mixes two definitions of U

## Charges and bonding of EuAs3W3O18 in polymorph S1

It is one ordered structure, in space group Cc.

Bader's analysis divides space at the surfaces across which the electron density has no gradient, so that each nucleus has a basin. The basins were found in the density of all electrons, rebuilt from the projector-augmented waves, with the weights of Yu and Trinkle in critic2. The smooth valence density was then added up in them, since a grid can't resolve the cusps at the nuclei.

The cell has 50 atoms, and these vectors in Å, which fix the axes x, y and z and all fractional coordinates: a₁ = (0.0000, -6.4349, 0.0000); a₂ = (-6.6877, 3.2174, -0.0217); a₃ = (0.8769, 0.0000, -15.2799). The density is that of r²SCAN+rVV10 in VASP at 600 eV, on a 3×3×1 mesh of k-points, and is tabulated on a grid of 96×108×240 points. A Hubbard U − J of 7.5 eV on the f shell of Eu is added, as calculated in VASP for this composition, chosen within the range tried to match HSE06's gap, and the structure is kept as it was relaxed, without a U and with the relaxation's own spins. The spins are in the lowest collinear order that was found for a cell of 50 atoms, with opposed sublattices.

```
       N       E                     dE             d eps       ncg     rms          rms(c)
DAV:   1     0.132900373103E+05    0.13290E+05   -0.13908E+05  9208   0.577E+03
DAV:   2     0.358052833657E+04   -0.97095E+04   -0.88834E+04  5552   0.165E+03
DAV:   3    -0.223584010438E+03   -0.38041E+04   -0.34979E+04  7064   0.626E+02
DAV:   4    -0.936204498509E+03   -0.71262E+03   -0.68687E+03  7464   0.279E+02
DAV:   5    -0.983749886529E+03   -0.47545E+02   -0.46744E+02  7720   0.778E+01
DAV:   6    -0.986306959698E+03   -0.25571E+01   -0.25334E+01  8616   0.165E+01    0.131E+02
DAV:   7    -0.797045841123E+03    0.18926E+03   -0.71954E+01  9480   0.419E+01    0.113E+02
DAV:   8    -0.784678851866E+03    0.12367E+02   -0.10775E+02  9280   0.618E+01    0.980E+01
DAV:   9    -0.786899467032E+03   -0.22206E+01   -0.10983E+01  7888   0.139E+01    0.634E+01
DAV:  10    -0.787783393809E+03   -0.88393E+00   -0.31221E+00  9312   0.792E+00    0.354E+01
DAV:  11    -0.788632757466E+03   -0.84936E+00   -0.14256E+00  8792   0.520E+00    0.188E+01
DAV:  12    -0.788173002181E+03    0.45976E+00   -0.17992E+00  9680   0.693E+00    0.697E+00
DAV:  13    -0.788221827049E+03   -0.48825E-01   -0.18508E-01  8912   0.153E+00    0.396E+00
DAV:  14    -0.788222384229E+03   -0.55718E-03   -0.46128E-02 10256   0.107E+00    0.268E+00
DAV:  15    -0.788226249902E+03   -0.38657E-02   -0.17163E-02  9960   0.576E-01    0.142E+00
DAV:  16    -0.788229849461E+03   -0.35996E-02   -0.10175E-02  9968   0.699E-01    0.911E-01
DAV:  17    -0.788233276199E+03   -0.34267E-02   -0.47555E-03  9936   0.403E-01    0.264E-01
DAV:  18    -0.788234717004E+03   -0.14408E-02   -0.18764E-03  9944   0.197E-01    0.291E-01
DAV:  19    -0.788234769439E+03   -0.52435E-04   -0.58023E-04  9512   0.748E-02    0.276E-01
DAV:  20    -0.788235098735E+03   -0.32930E-03   -0.20544E-04  7960   0.591E-02    0.257E-01
DAV:  21    -0.788236762703E+03   -0.16640E-02   -0.20837E-04  7752   0.165E-01    0.350E-01
DAV:  22    -0.788239842505E+03   -0.30798E-02   -0.58567E-04  8464   0.297E-01    0.698E-01
DAV:  23    -0.788243762656E+03   -0.39202E-02   -0.89882E-04  8104   0.390E-01    0.871E-01
DAV:  24    -0.788249610813E+03   -0.58482E-02   -0.22095E-03  7968   0.678E-01    0.124E+00
DAV:  25    -0.788252303722E+03   -0.26929E-02   -0.32573E-03  8440   0.388E-01    0.127E+00
DAV:  26    -0.788254391480E+03   -0.20878E-02   -0.68456E-04  7656   0.356E-01    0.144E+00
DAV:  27    -0.788257731767E+03   -0.33403E-02   -0.33138E-03  7136   0.811E-01    0.160E+00
DAV:  28    -0.788258500732E+03   -0.76897E-03   -0.22194E-03  8080   0.311E-01    0.149E+00
DAV:  29    -0.788258994853E+03   -0.49412E-03   -0.59887E-04  7336   0.265E-01    0.148E+00
DAV:  30    -0.788259129207E+03   -0.13435E-03   -0.43115E-04  7256   0.126E-01    0.140E+00
DAV:  31    -0.788259197094E+03   -0.67887E-04   -0.54597E-05  5288   0.623E-02    0.137E+00
DAV:  32    -0.788259252822E+03   -0.55728E-04   -0.39469E-05  4960   0.684E-02    0.124E+00
DAV:  33    -0.788259266359E+03   -0.13537E-04   -0.17263E-04  7928   0.144E-01    0.930E-01
DAV:  34    -0.788259230611E+03    0.35748E-04   -0.92428E-05  5832   0.430E-02    0.807E-01
DAV:  35    -0.788259216236E+03    0.14375E-04   -0.30559E-05  4512   0.693E-02
   1 F= -.78825922E+03 E0= -.78825922E+03  d E =-.117578E-43  mag=    -0.0000
```

This is critic2's table, with the atoms in order of atomic number. Volumes are in bohr³, each of 0.14818 Å³. The last column has the valence electrons in each basin, and the columns cp, ncp and mult, which label the sites, aren't used. Nor are Pop and Lap, the sums of the whole density and its Laplacian, which the cusps spoil.

```
* Integrated atomic properties
# Integrable properties 1 to 4
# Id   cp   ncp   Name  Z   mult     Volume            Pop             Lap          electrons
  1    1    1      O    8   --   9.52760919E+01  9.13868808E+00  1.26368299E+01  7.17289330E+00
  2    2    2      O    8   --   9.11235272E+01  9.16909999E+00  1.54766560E+01  7.18249479E+00
  3    3    3      O    8   --   9.00450363E+01  9.09942678E+00  2.17849344E+00  7.13608415E+00
  4    4    4      O    8   --   9.67773141E+01  9.15839670E+00 -5.08300068E+00  7.18026758E+00
  5    5    5      O    8   --   9.33335094E+01  9.17170565E+00 -2.83734302E+00  7.18993031E+00
  6    6    6      O    8   --   9.02778283E+01  9.14308933E+00 -1.24647807E+01  7.15094066E+00
  7    7    7      O    8   --   1.11339751E+02  8.93427855E+00 -4.80270346E-02  6.96858169E+00
  8    8    8      O    8   --   1.12982205E+02  9.03099070E+00  2.60096651E+00  7.02214151E+00
  9    9    9      O    8   --   1.04997790E+02  9.16894101E+00  2.03408495E+00  7.19720608E+00
  10   10   10     O    8   --   9.88743528E+01  9.31145851E+00  5.10149870E-01  7.22867624E+00
  11   11   11     O    8   --   1.09006858E+02  9.20722615E+00 -2.48560930E-01  7.20474757E+00
  12   12   12     O    8   --   1.18508715E+02  9.10334669E+00 -2.40597600E-01  6.98155700E+00
  13   13   13     O    8   --   8.44963505E+01  9.19292168E+00 -1.82101853E+00  7.22992964E+00
  14   14   14     O    8   --   8.23091730E+01  9.20882527E+00 -4.88491814E-01  7.21484643E+00
  15   15   15     O    8   --   1.10159758E+02  8.95084691E+00 -4.59107369E+00  6.95960294E+00
  16   16   16     O    8   --   8.79515664E+01  8.99964497E+00  9.66826875E-01  7.01727643E+00
  17   17   17     O    8   --   1.18142560E+02  8.91047751E+00 -3.25693121E+00  6.93030437E+00
  18   18   18     O    8   --   8.40801147E+01  9.18191691E+00  2.55917138E+00  7.21041788E+00
  19   19   4      O    8   --   9.65910074E+01  9.15481689E+00 -5.32690444E-01  7.17924554E+00
  20   20   6      O    8   --   9.02623229E+01  9.16357188E+00 -2.74812367E+01  7.15018364E+00
  21   21   5      O    8   --   9.32092075E+01  9.15435480E+00 -3.44471426E+00  7.18915775E+00
  22   22   1      O    8   --   9.52888191E+01  9.15086831E+00  6.53844587E+00  7.17334311E+00
  23   23   3      O    8   --   9.00000991E+01  9.13726601E+00 -6.88363472E-01  7.13629181E+00
  24   24   2      O    8   --   9.12411039E+01  9.17015536E+00  1.25778140E+00  7.18297094E+00
  25   25   7      O    8   --   1.11606122E+02  8.94272841E+00 -7.96922080E-01  6.96932756E+00
  26   26   8      O    8   --   1.12650440E+02  9.03695119E+00 -2.79863128E-02  7.02123532E+00
  27   27   9      O    8   --   1.04860986E+02  9.17126061E+00 -7.86876292E-01  7.19659604E+00
  28   28   10     O    8   --   9.87709767E+01  9.22960937E+00  4.46274206E-01  7.22828792E+00
  29   29   11     O    8   --   1.08857311E+02  9.18163595E+00 -2.68404777E+00  7.20430401E+00
  30   30   12     O    8   --   1.18779895E+02  8.98204624E+00  2.19709695E+00  6.98224675E+00
  31   31   13     O    8   --   8.45013620E+01  9.19366084E+00  6.06048098E-01  7.22983222E+00
  32   32   14     O    8   --   8.23365590E+01  9.25325374E+00 -6.07353698E-01  7.21501710E+00
  33   33   15     O    8   --   1.10085966E+02  8.94736209E+00  9.27124800E-02  6.95978936E+00
  34   34   16     O    8   --   8.79747536E+01  8.99904260E+00 -1.25141173E-01  7.01733791E+00
  35   35   17     O    8   --   1.17916312E+02  8.90096198E+00  1.33354125E-02  6.92985540E+00
  36   36   18     O    8   --   8.40847165E+01  9.18652765E+00  1.29167737E+00  7.21037122E+00
  37   37   19     As   33  --   4.99187587E+01  2.87938876E+01 -8.29956680E-02  1.20960429E+01
  38   38   20     As   33  --   4.79947445E+01  2.87636409E+01  1.33161506E-01  1.21242129E+01
  39   39   21     As   33  --   4.95366407E+01  3.40615668E+01 -2.01777399E+00  1.20884957E+01
  40   40   19     As   33  --   4.99534722E+01  2.87938120E+01  2.10352329E+00  1.20968696E+01
  41   41   20     As   33  --   4.79977758E+01  2.95191711E+01  5.20955879E-01  1.21243413E+01
  42   42   21     As   33  --   4.95121301E+01  2.96237147E+01 -5.19156696E-01  1.20886773E+01
  43   43   22     Eu   63  --   1.02416504E+02  5.82808700E+01 -1.13885492E+00  1.46570104E+01
  44   44   22     Eu   63  --   1.02415507E+02  5.84210752E+01  1.02192324E+00  1.46569451E+01
  45   45   23     W    74  --   6.27726507E+01  7.70759351E+01 -2.23787850E+00  1.09618134E+01
  46   46   24     W    74  --   6.28371645E+01  6.81686068E+01  7.18790867E-01  1.09405415E+01
  47   47   25     W    74  --   6.42311113E+01  7.00100477E+01 -5.26030026E+00  1.09548094E+01
  48   48   23     W    74  --   6.27573292E+01  7.48512250E+01  2.50316888E+01  1.09615751E+01
  49   49   24     W    74  --   6.29215492E+01  6.75533313E+01  3.87698961E+00  1.09404998E+01
  50   50   25     W    74  --   6.43231929E+01  6.89814765E+01 -5.30146648E+00  1.09548747E+01
------------------------------------------------------------------------------------------------
  Sum                            4.43828899E+03  1.05093572E+03  1.19797505E-11  4.24000002E+02
```

critic2 took 7.2 s, reading the grids included, with 16 threads (AMD EPYC).

The basins hold 424.000 of the cell's 424 valence electrons, and fill 657.69 of its 657.69 Å³. An atom's charge is the valence count that the calculation gives it, less the electrons N in its basin. Its radius is that of a sphere of the basin's volume.

The moments are sums of VASP's spin density in soft-edged spheres round the atoms, as large as can be without overlapping (radii Eu 1.02 Å). They miss the spin between the spheres, so they can lie below VASP's projected moments.

| Site | Atoms | Fractional position | Valence | N | Charge (e) | Volume (Å³) | Radius (Å) | Moment in a sphere (μB) |
| --- | --- | --- | --- | --- | --- | --- | --- | --- |
| Eu | 2 | 0.086 0.681 0.918 | 17 | 14.657 | +2.343 | 15.18 | 1.54 | +5.91, -5.91 |
| As1 | 2 | 0.281 0.561 0.702 | 15 | 12.096 | +2.904 | 7.40 | 1.21 | 0.00, 0.00 |
| As2 | 2 | 0.049 0.041 0.751 | 15 | 12.124 | +2.876 | 7.11 | 1.19 | 0.00, 0.00 |
| As3 | 2 | 0.542 0.039 0.579 | 15 | 12.089 | +2.911 | 7.34 | 1.21 | 0.00, 0.00 |
| W1 | 2 | 0.824 0.637 0.658 | 14 | 10.962 | +3.038 | 9.30 | 1.30 | 0.00, 0.00 |
| W2 | 2 | 0.594 0.171 0.805 | 14 | 10.941 | +3.059 | 9.32 | 1.31 | 0.00, 0.00 |
| W3 | 2 | 0.103 0.184 0.531 | 14 | 10.955 | +3.045 | 9.52 | 1.31 | 0.00, 0.00 |
| O1 | 2 | 0.820 0.208 0.564 | 6 | 7.173 | -1.173 | 14.12 | 1.50 | 0.00, 0.00 |
| O2 | 2 | 0.570 0.699 0.696 | 6 | 7.183 | -1.183 | 13.51 | 1.48 | 0.00, 0.00 |
| O3 | 2 | 0.307 0.203 0.794 | 6 | 7.136 | -1.136 | 13.34 | 1.47 | 0.00, 0.00 |
| O4 | 2 | 0.378 0.143 0.537 | 6 | 7.180 | -1.180 | 14.33 | 1.51 | 0.00, 0.00 |
| O5 | 2 | 0.874 0.141 0.785 | 6 | 7.190 | -1.190 | 13.82 | 1.49 | 0.00, 0.00 |
| O6 | 2 | 0.130 0.658 0.642 | 6 | 7.151 | -1.151 | 13.38 | 1.47 | 0.00, 0.00 |
| O7 | 2 | 0.456 0.967 0.869 | 6 | 6.969 | -0.969 | 16.52 | 1.58 | 0.00, 0.00 |
| O8 | 2 | 0.031 0.979 0.957 | 6 | 7.022 | -1.022 | 16.72 | 1.59 | -0.01, +0.01 |
| O9 | 2 | 0.482 0.818 0.532 | 6 | 7.197 | -1.197 | 15.55 | 1.55 | +0.01, -0.01 |
| O10 | 2 | 0.968 0.804 0.784 | 6 | 7.229 | -1.228 | 14.64 | 1.52 | 0.00, 0.00 |
| O11 | 2 | 0.209 0.550 0.804 | 6 | 7.204 | -1.204 | 16.14 | 1.57 | -0.01, +0.01 |
| O12 | 2 | 0.729 0.380 0.878 | 6 | 6.982 | -0.982 | 17.58 | 1.61 | -0.01, +0.01 |
| O13 | 2 | 0.214 0.336 0.651 | 6 | 7.230 | -1.230 | 12.52 | 1.44 | 0.00, 0.00 |
| O14 | 2 | 0.992 0.960 0.642 | 6 | 7.215 | -1.215 | 12.20 | 1.43 | 0.00, 0.00 |
| O15 | 2 | 0.738 0.590 0.548 | 6 | 6.960 | -0.960 | 16.32 | 1.57 | +0.01, -0.01 |
| O16 | 2 | 0.714 0.407 0.707 | 6 | 7.017 | -1.017 | 13.03 | 1.46 | 0.00, 0.00 |
| O17 | 2 | 0.165 0.392 0.969 | 6 | 6.930 | -0.930 | 17.49 | 1.61 | 0.00, 0.00 |
| O18 | 2 | 0.485 0.022 0.687 | 6 | 7.210 | -1.210 | 12.46 | 1.44 | 0.00, 0.00 |

For an error bar the charges were found again in r²SCAN+U with lighter settings: 500 eV, a 2×2×1 mesh, a grid of 80×90×192 points and no rVV10.

```
* Integrated atomic properties
# Integrable properties 1 to 4
# Id   cp   ncp   Name  Z   mult     Volume            Pop             Lap          electrons
  1    1    1      O    8   --   9.55281596E+01  9.14493888E+00 -6.29081241E+00  7.17325387E+00
  2    2    2      O    8   --   9.14091244E+01  9.12322380E+00  2.09855511E+00  7.18328614E+00
  3    3    3      O    8   --   9.01219632E+01  9.05543132E+00 -4.30797217E+00  7.13582195E+00
  4    4    4      O    8   --   9.67882203E+01  9.23200823E+00 -5.89178715E+00  7.18001320E+00
  5    5    5      O    8   --   9.35156231E+01  9.18082128E+00 -6.45720345E+00  7.19017433E+00
  6    6    6      O    8   --   9.03157654E+01  9.11165768E+00  1.23398473E+00  7.15109657E+00
  7    7    7      O    8   --   1.10894507E+02  8.95100255E+00 -2.85727316E-01  6.96462516E+00
  8    8    8      O    8   --   1.12512580E+02  8.99702098E+00 -2.76393688E+00  7.01817332E+00
  9    9    9      O    8   --   1.05247594E+02  9.17223612E+00  6.35529674E-01  7.19506643E+00
  10   10   10     O    8   --   9.86577221E+01  9.14732818E+00 -8.57090934E-01  7.22651815E+00
  11   11   11     O    8   --   1.09191732E+02  9.11196062E+00  3.39764153E-02  7.20173307E+00
  12   12   12     O    8   --   1.18011030E+02  8.95673832E+00 -2.78988329E-01  6.97766646E+00
  13   13   13     O    8   --   8.43264168E+01  9.37325107E+00 -3.09180557E-01  7.22732155E+00
  14   14   14     O    8   --   8.21742529E+01  9.18542375E+00  8.51004134E-02  7.21258062E+00
  15   15   15     O    8   --   1.09749252E+02  9.07088192E+00  1.53814766E-02  6.95522134E+00
  16   16   16     O    8   --   8.78871408E+01  8.97901380E+00 -2.98101758E-01  7.01457045E+00
  17   17   17     O    8   --   1.17949217E+02  9.02708699E+00  2.81799871E-03  6.92635921E+00
  18   18   18     O    8   --   8.39146731E+01  9.35419841E+00  9.58659078E-01  7.20747949E+00
  19   19   4      O    8   --   9.65934074E+01  9.30049067E+00 -2.16820758E+00  7.17886508E+00
  20   20   6      O    8   --   9.02594265E+01  9.13586490E+00 -9.71341761E+00  7.15057598E+00
  21   21   5      O    8   --   9.34052017E+01  9.12010584E+00 -3.20300466E+00  7.18955881E+00
  22   22   1      O    8   --   9.55310692E+01  9.17283158E+00 -6.59451666E+00  7.17372387E+00
  23   23   3      O    8   --   9.01229389E+01  9.05783821E+00 -4.92664011E+00  7.13639905E+00
  24   24   2      O    8   --   9.15208748E+01  9.12437172E+00 -1.19151714E+00  7.18373831E+00
  25   25   7      O    8   --   1.11152219E+02  9.10886250E+00 -7.96526410E-01  6.96506504E+00
  26   26   8      O    8   --   1.12273178E+02  9.06628159E+00 -1.17404749E-01  7.01738337E+00
  27   27   9      O    8   --   1.05099498E+02  9.20646571E+00 -3.68169862E-02  7.19445270E+00
  28   28   10     O    8   --   9.85055848E+01  9.15174787E+00  9.72073298E-02  7.22633810E+00
  29   29   11     O    8   --   1.08971639E+02  9.11471423E+00 -5.45605256E-01  7.20151216E+00
  30   30   12     O    8   --   1.18198319E+02  9.00253260E+00  2.49080951E+00  6.97830052E+00
  31   31   13     O    8   --   8.43304012E+01  9.23033477E+00  8.10907280E-01  7.22724881E+00
  32   32   14     O    8   --   8.21868761E+01  9.17253513E+00 -3.50818350E-01  7.21252975E+00
  33   33   15     O    8   --   1.09648038E+02  9.05485149E+00 -2.72924651E+00  6.95537917E+00
  34   34   16     O    8   --   8.79209389E+01  8.96278667E+00 -1.18624352E+00  7.01458655E+00
  35   35   17     O    8   --   1.17671994E+02  9.05216947E+00 -3.66815935E-03  6.92600313E+00
  36   36   18     O    8   --   8.39214720E+01  9.41175823E+00  1.85518657E+00  7.20749030E+00
  37   37   19     As   33  --   5.01105648E+01  2.86090549E+01 -9.62328697E-02  1.21023621E+01
  38   38   20     As   33  --   4.81703281E+01  2.96596306E+01  2.50977059E+00  1.21303562E+01
  39   39   21     As   33  --   4.97471653E+01  2.87021861E+01 -1.72070307E+00  1.20951777E+01
  40   40   19     As   33  --   5.01145221E+01  2.86096409E+01  7.26780661E-01  1.21024525E+01
  41   41   20     As   33  --   4.81695794E+01  2.86189954E+01 -1.23057871E-01  1.21302483E+01
  42   42   21     As   33  --   4.97128869E+01  2.88161630E+01  6.08926475E-01  1.20952455E+01
  43   43   22     Eu   63  --   1.02429483E+02  5.98036556E+01  4.95015686E+00  1.46550635E+01
  44   44   22     Eu   63  --   1.02427556E+02  5.73907867E+01 -1.69531858E+00  1.46550535E+01
  45   45   23     W    74  --   6.29675239E+01  6.59702397E+01 -1.41988609E+00  1.09678653E+01
  46   46   24     W    74  --   6.30745491E+01  6.38369418E+01  8.02358067E+00  1.09471569E+01
  47   47   25     W    74  --   6.44673766E+01  6.68326338E+01  1.22983546E+01  1.09617934E+01
  48   48   23     W    74  --   6.29557201E+01  6.80268244E+01  1.14059093E+01  1.09677313E+01
  49   49   24     W    74  --   6.31609851E+01  6.47244742E+01  7.71850898E+00  1.09472619E+01
  50   50   25     W    74  --   6.45633497E+01  6.67592518E+01  7.28813964E+00  1.09619966E+01
  51    --   --    ??   --  --   3.44628884E-01  6.28827821E-05  3.11724063E-01  6.05997883E-05
  52    --   --    ??   --  --   3.64722394E-01  6.74168245E-05  1.99665701E-01  6.47994207E-05
------------------------------------------------------------------------------------------------
  Sum                            4.43828899E+03  1.01498138E+03 -6.74849066E-12  4.24000002E+02
```

critic2 took 3.7 s, reading the grids included, with 16 threads (AMD EPYC).

Then they were found with those settings in the hybrid HSE06, with no U.

```
       N       E                     dE             d eps       ncg     rms          rms(c)
DAV:   1    -0.524491433880E+03   -0.52449E+03   -0.14111E+01  4512   0.253E+01    0.147E+02
DAV:   2    -0.524633153446E+03   -0.14172E+00   -0.17151E+00  4416   0.577E+00    0.143E+02
DAV:   3    -0.524598958002E+03    0.34195E-01   -0.16612E-01  4944   0.189E+00    0.118E+02
DAV:   4    -0.524587110589E+03    0.11847E-01   -0.37237E-02  4432   0.747E-01    0.894E+01
DAV:   5    -0.524580555765E+03    0.65548E-02   -0.11509E-02  4016   0.433E-01    0.668E+01
DAV:   6    -0.524577597729E+03    0.29580E-02   -0.36995E-03  2592   0.273E-01    0.501E+01
DAV:   7    -0.524576279646E+03    0.13181E-02   -0.32220E-03  2560   0.190E-01    0.376E+01
DAV:   8    -0.524575568394E+03    0.71125E-03   -0.90908E-04  2048   0.163E-01    0.282E+01
DAV:   9    -0.524575204968E+03    0.36343E-03   -0.66042E-04  1920   0.139E-01    0.212E+01
DAV:  10    -0.524575042570E+03    0.16240E-03   -0.41252E-04  1728   0.131E-01    0.159E+01
DAV:  11    -0.524574983212E+03    0.59357E-04   -0.33888E-04  1728   0.118E-01    0.120E+01
DAV:  12    -0.524574975019E+03    0.81927E-05   -0.25230E-04  1728   0.106E-01    0.900E+00
DAV:  13    -0.524574991952E+03   -0.16933E-04   -0.19404E-04  1728   0.955E-02    0.678E+00
DAV:  14    -0.524575020525E+03   -0.28572E-04   -0.15096E-04  1728   0.855E-02
   1 F= -.52457502E+03 E0= -.52457502E+03  d E =-.135774E-13  mag=     0.0000
```

```
* Integrated atomic properties
# Integrable properties 1 to 4
# Id   cp   ncp   Name  Z   mult     Volume            Pop             Lap          electrons
  1    1    1      O    8   --   9.57834715E+01  9.16624443E+00 -6.33590550E+00  7.19466798E+00
  2    2    2      O    8   --   9.16479050E+01  9.14319160E+00  2.02367133E+00  7.20342495E+00
  3    3    3      O    8   --   9.03495119E+01  9.07648586E+00 -4.32235644E+00  7.15704726E+00
  4    4    4      O    8   --   9.69685537E+01  9.25277863E+00 -5.76757532E+00  7.20092110E+00
  5    5    5      O    8   --   9.36944096E+01  9.20052829E+00 -6.63883540E+00  7.21013991E+00
  6    6    6      O    8   --   9.05678868E+01  9.13335346E+00  1.47152618E+00  7.17286154E+00
  7    7    7      O    8   --   1.11145129E+02  8.96338429E+00 -2.10229944E-01  6.97712512E+00
  8    8    8      O    8   --   1.12824924E+02  9.01214746E+00 -2.78433118E+00  7.03330950E+00
  9    9    9      O    8   --   1.05616662E+02  9.19183259E+00  6.47098820E-01  7.21510644E+00
  10   10   10     O    8   --   9.89330925E+01  9.16537352E+00 -7.84121993E-01  7.24486786E+00
  11   11   11     O    8   --   1.09547155E+02  9.12976511E+00  7.70232223E-02  7.21985836E+00
  12   12   12     O    8   --   1.18236684E+02  8.97085730E+00 -1.15622576E-01  6.99187659E+00
  13   13   13     O    8   --   8.46078441E+01  9.39441875E+00 -1.59128255E-01  7.24882422E+00
  14   14   14     O    8   --   8.24022422E+01  9.20518790E+00  1.36092212E-01  7.23242387E+00
  15   15   15     O    8   --   1.09922937E+02  9.08255881E+00 -4.58017567E-02  6.96706465E+00
  16   16   16     O    8   --   8.80211927E+01  8.99491488E+00 -3.05601271E-01  7.03041329E+00
  17   17   17     O    8   --   1.18237447E+02  9.03928055E+00  3.11949731E-01  6.93863545E+00
  18   18   18     O    8   --   8.42568399E+01  9.37646619E+00  9.36732978E-01  7.22996047E+00
  19   19   4      O    8   --   9.67848275E+01  9.32123335E+00 -2.06197677E+00  7.19978606E+00
  20   20   6      O    8   --   9.05159790E+01  9.15758797E+00 -9.40298369E+00  7.17238470E+00
  21   21   5      O    8   --   9.36085901E+01  9.13994262E+00 -3.12210857E+00  7.20961350E+00
  22   22   1      O    8   --   9.57749924E+01  9.19395763E+00 -6.57549621E+00  7.19497999E+00
  23   23   3      O    8   --   9.03559228E+01  9.07883414E+00 -4.85198384E+00  7.15756631E+00
  24   24   2      O    8   --   9.17478901E+01  9.14422537E+00 -1.53921517E+00  7.20377177E+00
  25   25   7      O    8   --   1.11406174E+02  9.12118119E+00 -6.54080216E-01  6.97755612E+00
  26   26   8      O    8   --   1.12546836E+02  9.08135680E+00 -5.81165988E-02  7.03249559E+00
  27   27   9      O    8   --   1.05415661E+02  9.22597480E+00 -6.01722999E-02  7.21442501E+00
  28   28   10     O    8   --   9.86815467E+01  9.16976323E+00  9.23097189E-02  7.24465947E+00
  29   29   11     O    8   --   1.09391220E+02  9.13256941E+00 -4.24434473E-01  7.21969080E+00
  30   30   12     O    8   --   1.18523046E+02  9.01664427E+00  2.33502617E+00  6.99251511E+00
  31   31   13     O    8   --   8.46088031E+01  9.25159125E+00  7.50401566E-01  7.24875801E+00
  32   32   14     O    8   --   8.24127399E+01  9.19232482E+00 -3.09751606E-01  7.23239389E+00
  33   33   15     O    8   --   1.09811047E+02  9.06659663E+00 -2.70184060E+00  6.96728672E+00
  34   34   16     O    8   --   8.80622758E+01  8.97867979E+00 -1.07330053E+00  7.03041607E+00
  35   35   17     O    8   --   1.17939104E+02  9.06432386E+00 -2.72680584E-04  6.93825067E+00
  36   36   18     O    8   --   8.42750625E+01  9.43406617E+00  1.89661204E+00  7.23004525E+00
  37   37   19     As   33  --   4.89147544E+01  2.85571476E+01 -1.09855395E-01  1.20487003E+01
  38   38   20     As   33  --   4.70909702E+01  2.96067877E+01  2.39068516E+00  1.20757882E+01
  39   39   21     As   33  --   4.85817701E+01  2.86513932E+01 -1.77820132E+00  1.20425905E+01
  40   40   19     As   33  --   4.89240577E+01  2.85577735E+01  8.80143613E-01  1.20488245E+01
  41   41   20     As   33  --   4.70862229E+01  2.85660343E+01 -2.56974555E-01  1.20756276E+01
  42   42   21     As   33  --   4.85518116E+01  2.87655139E+01  4.87503737E-01  1.20427491E+01
  43   43   22     Eu   63  --   1.02331935E+02  5.97966522E+01  4.62429142E+00  1.46482643E+01
  44   44   22     Eu   63  --   1.02348543E+02  5.73838634E+01 -1.65711387E+00  1.46482961E+01
  45   45   23     W    74  --   6.26330912E+01  6.59138561E+01 -1.52963928E+00  1.09114804E+01
  46   46   24     W    74  --   6.27929093E+01  6.37857249E+01  7.96560725E+00  1.08958681E+01
  47   47   25     W    74  --   6.41633130E+01  6.67803786E+01  1.22369819E+01  1.09095511E+01
  48   48   23     W    74  --   6.26255324E+01  6.79704730E+01  1.13093525E+01  1.09113401E+01
  49   49   24     W    74  --   6.28827084E+01  6.46732891E+01  7.58746255E+00  1.08959663E+01
  50   50   25     W    74  --   6.42623733E+01  6.67069751E+01  7.26123811E+00  1.09097555E+01
  51    --   --    ??   --  --   2.86260160E-01  4.53641168E-05  1.75354046E-01  4.60180095E-05
  52    --   --    ??   --  --   1.87135014E-01  2.99165398E-05  3.99630492E-02  3.03439048E-05
------------------------------------------------------------------------------------------------
  Sum                            4.43828899E+03  1.01498556E+03 -1.13674695E-11  4.24000002E+02
```

The error bar is the root of the sum of the squares of the two changes in each element's mean. It covers the settings and the choice between these two functionals, and not the choice of how to divide space.

| Element | First run (e) | Lighter settings (e) | HSE06 (e) | ± |
| --- | --- | --- | --- | --- |
| Eu | +2.343 | +2.345 | +2.352 | 0.007 |
| As | +2.897 | +2.891 | +2.944 | 0.054 |
| W | +3.048 | +3.041 | +3.094 | 0.054 |
| O | -1.121 | -1.119 | -1.137 | 0.018 |

Hirshfeld's rule divides space otherwise. It shares the density at each point among the atoms in proportion to their free, neutral densities, and usually gives smaller charges. Here it was applied to the smooth valence density of the first run.

```
* Integrated atomic properties
# Integrable properties 1 to 4
# Id   cp   ncp   Name  Z   mult     Volume            Pop             Lap          electrons
  1    1    1      O    8   --   6.11425309E+01  8.23506246E+00 -2.20758703E+00  6.28507336E+00
  2    2    2      O    8   --   5.82698052E+01  8.25864622E+00 -2.23871036E+00  6.28833866E+00
  3    3    3      O    8   --   6.01153236E+01  8.21149019E+00 -2.15394534E+00  6.26545706E+00
  4    4    4      O    8   --   6.06434224E+01  8.24125768E+00 -2.23487784E+00  6.27837484E+00
  5    5    5      O    8   --   5.85644393E+01  8.24158936E+00 -2.26551885E+00  6.27667845E+00
  6    6    6      O    8   --   5.92256363E+01  8.24809299E+00 -2.20310355E+00  6.27014853E+00
  7    7    7      O    8   --   7.03842806E+01  8.24259676E+00 -1.81502275E+00  6.26548858E+00
  8    8    8      O    8   --   6.90800309E+01  8.31534373E+00 -1.90678159E+00  6.29622964E+00
  9    9    9      O    8   --   6.52103900E+01  8.32930035E+00 -1.95362267E+00  6.38138725E+00
  10   10   10     O    8   --   6.04113238E+01  8.38327234E+00 -2.32266696E+00  6.31946562E+00
  11   11   11     O    8   --   6.68268440E+01  8.35923281E+00 -1.96296233E+00  6.38164502E+00
  12   12   12     O    8   --   7.33745535E+01  8.41422976E+00 -1.83462448E+00  6.28178443E+00
  13   13   13     O    8   --   5.43179014E+01  8.25893604E+00 -2.33805149E+00  6.31514413E+00
  14   14   14     O    8   --   5.32274276E+01  8.25497659E+00 -2.44453149E+00  6.27741060E+00
  15   15   15     O    8   --   7.02397510E+01  8.26111605E+00 -1.79164520E+00  6.25810827E+00
  16   16   16     O    8   --   5.83587454E+01  8.23603725E+00 -2.03560709E+00  6.24150968E+00
  17   17   17     O    8   --   7.47215688E+01  8.23508551E+00 -1.75465655E+00  6.24284710E+00
  18   18   18     O    8   --   5.50987055E+01  8.27098546E+00 -2.22988614E+00  6.31803337E+00
  19   19   4      O    8   --   6.06434099E+01  8.23866658E+00 -2.25158248E+00  6.27835880E+00
  20   20   6      O    8   --   5.92256413E+01  8.26931596E+00 -2.20924845E+00  6.27014835E+00
  21   21   5      O    8   --   5.85644395E+01  8.22501212E+00 -2.25971575E+00  6.27668647E+00
  22   22   1      O    8   --   6.11425432E+01  8.24679328E+00 -2.22293587E+00  6.28506373E+00
  23   23   3      O    8   --   6.01153138E+01  8.24912395E+00 -2.15440689E+00  6.26546061E+00
  24   24   2      O    8   --   5.82698061E+01  8.25926609E+00 -2.23861589E+00  6.28833997E+00
  25   25   7      O    8   --   7.03842839E+01  8.25030497E+00 -1.81486638E+00  6.26549862E+00
  26   26   8      O    8   --   6.90800252E+01  8.32220738E+00 -1.90635656E+00  6.29623102E+00
  27   27   9      O    8   --   6.52103914E+01  8.33225811E+00 -1.97084841E+00  6.38138324E+00
  28   28   10     O    8   --   6.04113227E+01  8.30184431E+00 -2.31119074E+00  6.31948166E+00
  29   29   11     O    8   --   6.68268377E+01  8.33410012E+00 -1.96014753E+00  6.38165146E+00
  30   30   12     O    8   --   7.33745602E+01  8.29225344E+00 -1.82156172E+00  6.28179288E+00
  31   31   13     O    8   --   5.43179006E+01  8.25978673E+00 -2.33809491E+00  6.31514610E+00
  32   32   14     O    8   --   5.32274279E+01  8.29921320E+00 -2.44802621E+00  6.27741038E+00
  33   33   15     O    8   --   7.02397464E+01  8.25743699E+00 -1.79248118E+00  6.25810562E+00
  34   34   16     O    8   --   5.83587455E+01  8.23539702E+00 -2.03819214E+00  6.24152461E+00
  35   35   17     O    8   --   7.47216471E+01  8.22601741E+00 -1.75271242E+00  6.24285122E+00
  36   36   18     O    8   --   5.50987055E+01  8.27564966E+00 -2.24513356E+00  6.31803278E+00
  37   37   19     As   33  --   1.24376798E+02  3.10033813E+01  4.72102386E+00  1.42122927E+01
  38   38   20     As   33  --   1.15833371E+02  3.09502928E+01  4.77486155E+00  1.42170273E+01
  39   39   21     As   33  --   1.24967126E+02  3.62836009E+01  4.70758387E+00  1.42180544E+01
  40   40   19     As   33  --   1.24376797E+02  3.10023988E+01  4.71917909E+00  1.42122814E+01
  41   41   20     As   33  --   1.15833368E+02  3.17056811E+01  4.75748298E+00  1.42170112E+01
  42   42   21     As   33  --   1.24967126E+02  3.18455539E+01  4.77622709E+00  1.42180684E+01
  43   43   22     Eu   63  --   2.44576064E+02  5.98791549E+01  5.56875280E+00  1.62539265E+01
  44   44   22     Eu   63  --   2.44576069E+02  6.00193998E+01  5.56803500E+00  1.62538946E+01
  45   45   23     W    74  --   1.53724169E+02  7.93615208E+01  5.88743039E+00  1.32936580E+01
  46   46   24     W    74  --   1.61776704E+02  7.04686447E+01  6.06494593E+00  1.32833522E+01
  47   47   25     W    74  --   1.64677518E+02  7.22912024E+01  5.96426971E+00  1.32785958E+01
  48   48   23     W    74  --   1.53724172E+02  7.71370518E+01  5.89635971E+00  1.32936375E+01
  49   49   24     W    74  --   1.61776704E+02  6.98533696E+01  6.05600168E+00  1.32833171E+01
  50   50   25     W    74  --   1.64677578E+02  7.12625641E+01  5.96776515E+00  1.32785922E+01
------------------------------------------------------------------------------------------------
  Sum                            4.43828899E+03  1.05093572E+03 -3.87528232E-10  4.24000002E+02
```

critic2 took 13.9 s, reading the grids included, with 16 threads (AMD EPYC).

| Element | Valence | Mean N | Hirshfeld charge (e) | Bader charge (e) |
| --- | --- | --- | --- | --- |
| Eu | 17 | 16.254 | +0.746 | +2.343 |
| As | 15 | 14.216 | +0.784 | +2.897 |
| W | 14 | 13.285 | +0.715 | +3.048 |
| O | 6 | 6.291 | -0.291 | -1.121 |

The nominal charges are oxidation states that were assumed with the composition, and not calculated, so they need not be this structure's. Against them the mean Bader charges are Eu +2.34 for +3 (78%), As +2.90 for +5 (58%), W +3.05 for +6 (51%) and O -1.12 for -2 (56%).

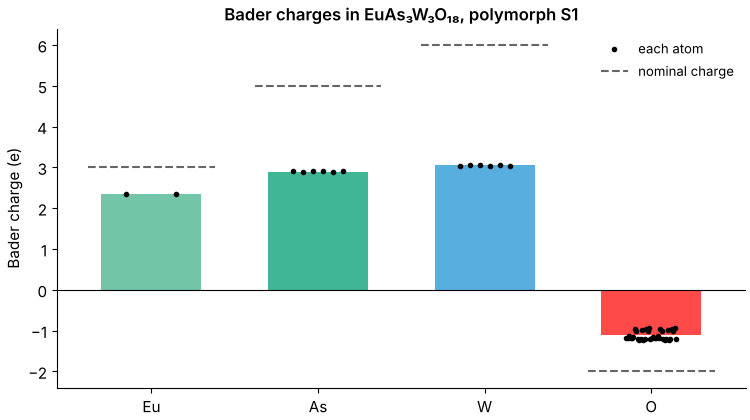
The Bader charge of each atom (dots) and each element's mean (bars), with the assumed nominal charges (dashed).

Neighbours are pairs with no third atom in the sphere that they span, and within 1.2 times either atom's nearest distance, with each distance scaled by the two covalent radii. A contact with under a fifth of the density of the densest one between the same elements is left out, as is one whose line dips twice. Along each pair's straight line the density of all electrons was interpolated, and its least value found. That lies close to the bond critical point of an unbent bond. It is low where closed shells touch, and higher where electrons are shared. Its place divides the distance into two radii.

| Pair | Distance (Å) | In the cell | Least density (e/Å³) | First radius (Å) | Second radius (Å) |
| --- | --- | --- | --- | --- | --- |
| As1–O11 | 1.632 | 2 | 1.557 | 0.78 | 0.85 |
| As3–O9 | 1.644 | 2 | 1.517 | 0.79 | 0.85 |
| As2–O5 | 1.669 | 2 | 1.404 | 0.80 | 0.87 |
| As1–O13 | 1.682 | 2 | 1.379 | 0.81 | 0.87 |
| As2–O3 | 1.682 | 2 | 1.392 | 0.81 | 0.87 |
| As3–O18 | 1.685 | 2 | 1.372 | 0.81 | 0.88 |
| As3–O4 | 1.695 | 2 | 1.322 | 0.81 | 0.88 |
| As1–O2 | 1.698 | 2 | 1.327 | 0.82 | 0.88 |
| As2–O10 | 1.704 | 2 | 1.344 | 0.82 | 0.89 |
| As3–O1 | 1.707 | 2 | 1.306 | 0.82 | 0.89 |
| As1–O6 | 1.718 | 2 | 1.274 | 0.82 | 0.89 |
| As2–O14 | 1.732 | 2 | 1.267 | 0.83 | 0.90 |
| W3–O17 | 1.728 | 2 | 1.749 | 0.92 | 0.81 |
| W1–O15 | 1.736 | 2 | 1.705 | 0.92 | 0.82 |
| W2–O7 | 1.737 | 2 | 1.703 | 0.92 | 0.82 |
| W1–O16 | 1.753 | 2 | 1.600 | 0.93 | 0.82 |
| W2–O12 | 1.756 | 2 | 1.622 | 0.93 | 0.83 |
| W3–O8 | 1.762 | 2 | 1.590 | 0.93 | 0.83 |
| W1–O6 | 1.923 | 2 | 1.029 | 1.02 | 0.90 |
| W3–O4 | 1.925 | 2 | 0.983 | 1.02 | 0.90 |
| W2–O5 | 1.929 | 2 | 0.956 | 1.02 | 0.91 |
| W1–O2 | 1.955 | 2 | 0.949 | 1.04 | 0.92 |
| W3–O1 | 1.967 | 2 | 0.920 | 1.04 | 0.92 |
| W2–O3 | 1.972 | 2 | 0.912 | 1.05 | 0.93 |
| W2–O18 | 2.033 | 2 | 0.770 | 1.08 | 0.96 |
| W3–O13 | 2.069 | 2 | 0.705 | 1.08 | 0.99 |
| W1–O14 | 2.185 | 2 | 0.563 | 1.14 | 1.05 |
| W1–O10 | 2.210 | 2 | 0.540 | 1.15 | 1.06 |
| W3–O14 | 2.321 | 2 | 0.387 | 1.18 | 1.14 |
| Eu–O11 | 2.253 | 2 | 0.468 | 1.22 | 1.04 |
| Eu–O9 | 2.256 | 2 | 0.473 | 1.20 | 1.06 |
| Eu–O8 | 2.433 | 2 | 0.314 | 1.29 | 1.14 |
| Eu–O15 | 2.444 | 2 | 0.302 | 1.30 | 1.15 |
| Eu–O12 | 2.457 | 2 | 0.297 | 1.30 | 1.15 |
| Eu–O10 | 2.527 | 2 | 0.248 | 1.34 | 1.19 |
| Eu–O7 | 2.551 | 2 | 0.228 | 1.35 | 1.20 |
| Eu–O17 | 2.570 | 2 | 0.217 | 1.36 | 1.21 |

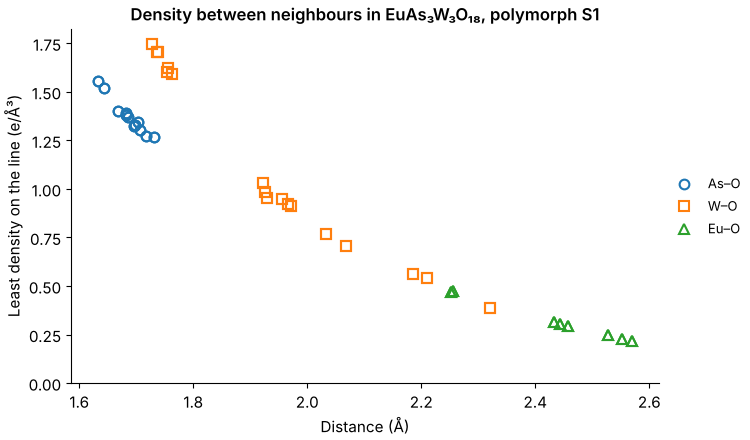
The least electron density on the straight line between each pair of neighbours, against their distance.

This is the density in e/Å³ along the densest contact of each pair of elements, against the share of the way from the first atom to the second.

| Share | As–O, 1.63 Å | W–O, 1.73 Å | Eu–O, 2.26 Å |
| --- | --- | --- | --- |
| 0.15 | 78.3 | 156 | 50.8 |
| 0.20 | 38.4 | 49.9 | 14.6 |
| 0.25 | 16.3 | 19 | 5.81 |
| 0.30 | 6.85 | 9.66 | 3.27 |
| 0.35 | 3.27 | 5.6 | 1.96 |
| 0.40 | 1.99 | 3.45 | 1.16 |
| 0.45 | 1.6 | 2.32 | 0.708 |
| 0.50 | 1.57 | 1.83 | 0.509 |
| 0.55 | 1.75 | 1.76 | 0.479 |
| 0.60 | 2.07 | 2.01 | 0.593 |
| 0.65 | 2.57 | 2.5 | 0.874 |
| 0.70 | 3.25 | 3.28 | 1.41 |
| 0.75 | 4.15 | 4.39 | 2.31 |
| 0.80 | 5.24 | 5.78 | 3.76 |
| 0.85 | 7.25 | 7.75 | 5.75 |

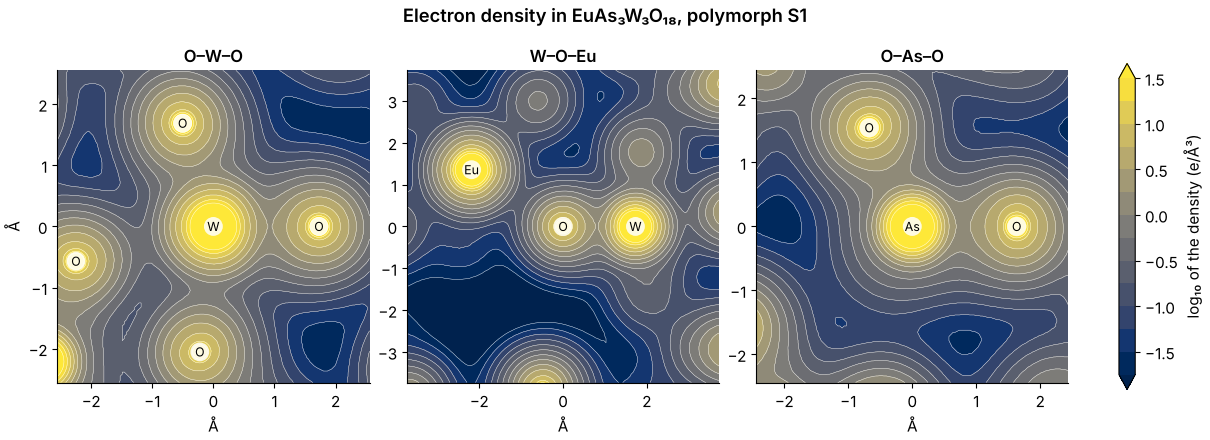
The density of all electrons in planes through O–W–O, W–O–Eu and O–As–O, with contours a quarter of a decade apart. Atoms within 0.35 Å of a plane are labelled.

The electron localisation function, ELF, is near 1 where electrons pair, 0.5 in a uniform gas, and near 0 between closed shells. It was found from the smooth valence orbitals, as the mean of the two spins', on a grid of 40×48×96 points, so it is only qualitative near a nucleus, and means nothing inside the cores. These are its values along the same lines.

| Share | As–O | W–O | Eu–O |
| --- | --- | --- | --- |
| 0.25 | 0.47 | 0.83 | 0.77 |
| 0.30 | 0.56 | 0.79 | 0.77 |
| 0.35 | 0.66 | 0.69 | 0.71 |
| 0.40 | 0.72 | 0.52 | 0.56 |
| 0.45 | 0.75 | 0.37 | 0.31 |
| 0.50 | 0.77 | 0.33 | 0.16 |
| 0.55 | 0.78 | 0.43 | 0.17 |
| 0.60 | 0.78 | 0.61 | 0.39 |
| 0.65 | 0.77 | 0.74 | 0.68 |
| 0.70 | 0.73 | 0.78 | 0.82 |
| 0.75 | 0.64 | 0.75 | 0.85 |

| Pair | Mean ELF where the density is least |
| --- | --- |
| As–O | 0.75 |
| W–O | 0.29 |
| Eu–O | 0.10 |

Its maxima above 0.6 that lie over 0.45 Å from every nucleus mark bonding pairs, lone pairs, or the closed outer shell of an anion or a cation. One this close to a heavy atom can lie inside its core. In a void with almost no density the function is unreliable. Those over 0.5 Å beyond the nearest atom's covalent radius aren't listed. This is the highest beside each site.

| Nearest site | ELF | Fractional position | Distance (Å) | Next nearest | Its distance (Å) |
| --- | --- | --- | --- | --- | --- |
| O3 | 0.89 | 0.325 0.292 0.792 | 0.62 | As2 | 2.01 |
| O1 | 0.89 | 0.450 0.292 0.083 | 0.64 | As3 | 2.02 |
| O6 | 0.89 | 0.525 0.708 0.115 | 0.59 | As1 | 2.02 |
| O2 | 0.89 | 0.175 0.771 0.219 | 0.59 | As1 | 1.96 |
| O17 | 0.88 | 0.275 0.458 0.448 | 0.57 | Eu | 2.08 |
| O10 | 0.88 | 0.900 0.792 0.812 | 0.60 | As2 | 1.96 |
| O15 | 0.88 | 0.875 0.583 0.010 | 0.60 | Eu | 1.91 |
| O7 | 0.88 | 0.500 0.896 0.385 | 0.57 | Eu | 2.02 |
| O18 | 0.88 | 0.450 0.938 0.698 | 0.60 | As3 | 1.99 |
| O12 | 0.88 | 0.675 0.458 0.396 | 0.58 | Eu | 1.95 |
| O9 | 0.88 | 0.325 0.750 0.052 | 0.58 | As3 | 1.96 |
| O11 | 0.88 | 0.250 0.521 0.323 | 0.61 | As1 | 1.89 |
| O13 | 0.88 | 0.025 0.312 0.167 | 0.62 | As1 | 1.92 |
| O14 | 0.88 | 0.000 0.021 0.615 | 0.61 | W3 | 1.73 |
| W2 | 0.88 | 0.650 0.167 0.823 | 0.47 | O12 | 1.63 |
| O8 | 0.88 | 0.875 0.896 0.448 | 0.60 | Eu | 1.86 |
| W3 | 0.88 | 0.150 0.167 0.510 | 0.49 | O4 | 1.61 |
| O5 | 0.88 | 0.275 0.208 0.312 | 0.62 | As2 | 1.92 |
| W1 | 0.88 | 0.750 0.583 0.146 | 0.46 | O16 | 1.56 |
| O4 | 0.88 | 0.750 0.167 0.000 | 0.61 | As3 | 1.94 |
| O16 | 0.87 | 0.675 0.333 0.729 | 0.61 | W2 | 1.63 |
| Eu | 0.85 | 0.700 0.729 0.438 | 0.68 | O8 | 1.86 |

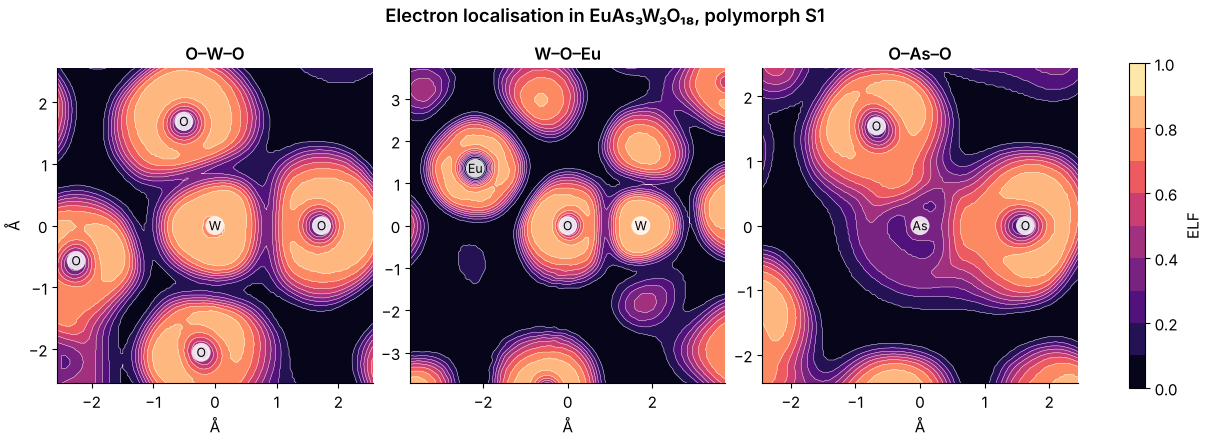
The electron localisation function of the valence electrons in planes through O–W–O, W–O–Eu and O–As–O. Atoms within 0.35 Å of a plane are labelled, and values inside their cores mean nothing. Any specks or ragged edges where the density is low are numerical noise.

VASP averages an electron's electrostatic energy in the smooth density over a small sphere round each nucleus. Between atoms of one element, a lower energy tends to bind the core electrons more tightly. It isn't a core level, which also feels exchange and correlation, and the true shape of the atom's own shells inside its sphere. So calculated core levels can split by more or less. These are VASP's values in eV, with the atoms in order of atomic number.

```
 average (electrostatic) potential at core
       1-120.9728       2-121.0660       3-121.2921       4-121.0984       5-121.3829
       6-121.2213       7-120.5570       8-120.4473       9-119.9638      10-120.9202
      11-120.0121      12-120.3624      13-120.7830      14-121.3607      15-120.8057
      16-121.0336      17-120.6844      18-120.6724      19-121.0989      20-121.2209
      21-121.3828      22-120.9732      23-121.2919      24-121.0658      25-120.5569
      26-120.4472      27-119.9637      28-120.9200      29-120.0121      30-120.3627
      31-120.7826      32-121.3605      33-120.8058      34-121.0336      35-120.6842
      36-120.6727      37 -39.9144      38 -40.4487      39 -39.8417      40 -39.9143
      41 -40.4488      42 -39.8417      43 -96.7243      44 -96.7222      45-102.3958
      46-102.1692      47-102.1937      48-102.3964      49-102.1693      50-102.1937
```

| Site | Energy at the core (eV) | Below the element's mean (eV) | Madelung potential of the Bader charges (V) | Of the nominal charges (V) |
| --- | --- | --- | --- | --- |
| Eu | -96.723 | 0.00 | -22.95 | -36.51 |
| As1 | -39.914 | -0.15 | -31.95 | -53.19 |
| As2 | -40.449 | +0.38 | -30.82 | -50.84 |
| As3 | -39.842 | -0.23 | -32.30 | -54.12 |
| W1 | -102.396 | +0.14 | -30.26 | -57.07 |
| W2 | -102.169 | -0.08 | -31.66 | -60.70 |
| W3 | -102.194 | -0.06 | -31.56 | -60.24 |
| O1 | -120.973 | +0.16 | +16.91 | +30.83 |
| O2 | -121.066 | +0.25 | +17.66 | +32.82 |
| O3 | -121.292 | +0.48 | +16.50 | +30.50 |
| O4 | -121.099 | +0.29 | +16.83 | +30.18 |
| O5 | -121.383 | +0.57 | +17.58 | +32.12 |
| O6 | -121.221 | +0.41 | +17.17 | +32.31 |
| O7 | -120.557 | -0.26 | +12.41 | +23.57 |
| O8 | -120.447 | -0.37 | +13.03 | +23.72 |
| O9 | -119.964 | -0.85 | +15.29 | +23.44 |
| O10 | -120.920 | +0.11 | +17.56 | +29.73 |
| O11 | -120.012 | -0.80 | +15.26 | +23.56 |
| O12 | -120.363 | -0.45 | +11.43 | +20.81 |
| O13 | -120.783 | -0.03 | +18.03 | +33.16 |
| O14 | -121.361 | +0.55 | +18.34 | +34.85 |
| O15 | -120.806 | -0.01 | +12.10 | +23.28 |
| O16 | -121.034 | +0.22 | +14.71 | +31.00 |
| O17 | -120.684 | -0.13 | +10.69 | +20.78 |
| O18 | -120.673 | -0.14 | +17.80 | +33.01 |

The Madelung potentials are Ewald sums over point charges at the other nuclei. A higher one binds electrons more tightly, but it leaves out the atom's own charge and the shapes of its neighbours, so it need not follow small shifts. Their energy, E = ½ Σ qV, is -18.63 eV per atom with the Bader charges and -59.75 with the nominal ones.

## Elastic constants of EuAs3W3O18, polymorph S1

The elastic tensor says how hard the crystal is to deform in each way, and so whether it is mechanically stable, how stiff a polycrystal or a film of it would be, and how fast sound travels in it. It is found here by straining the cell a little, relaxing the atoms and reading the stress.

### The set-up

The calculations are in VASP, with the projector augmented-wave method, plane waves up to 600 eV and r²SCAN+rVV10 with a Hubbard U of 7.5 eV on Eu's f shell (fitted to HSE06's gap). The cell has 50 atoms, and its k-mesh is 4×3×2, centred on Γ. There is no spin–orbit coupling. Every distorted cell keeps that mesh and the same Fourier grids, of which the finer is 96×108×240, so that the errors of the grids cancel between cells. VASP calculates one fixed geometry at a time, which is called a point, and a quasi-Newton optimiser outside it moves the atoms between points, with a first guess at the curvatures that it corrects as it goes. The U comes from a separate calculation on this compound, and is held fixed as the cell is strained. No error bar here covers its uncertainty. The spins are in the lowest collinear order that fits this cell. A larger cell may hold a lower one. The cell's moment is 0.00 μB, and the moments within the atoms' spheres are 5.91, -5.91 μB on Eu.

The U and these settings move the minimum a little, so the cell was relaxed again, from where an earlier relaxation had ended, and then the atoms alone. The points' volumes were 657.69, 644.61, 658.54, 657.40, 657.63, 657.92, 657.97, 657.84, 657.84, 657.84, 657.84, 657.84, 657.84, 657.84, 657.84, 657.84, 657.84 and 657.84 Å³. The second is a deliberate change, which tests the stress against the energy. A soft crystal's stress depends strongly on where its atoms sit, so the limit on forces is 3 meV/Å, or 6 after eight points. VASP's input for the last of these points was:

```
ENCUT = 600
PREC = Normal
LASPH = True
GGA_COMPAT = False
LMAXMIX = 6
LREAL = False
ISIF = 2
ALGO = Normal
EDIFF = 2.5e-06
NELM = 100
NELMIN = 14
NBANDS = 263
ISMEAR = 0
SIGMA = 0.03
NGXF = 96
NGYF = 108
NGZF = 240
NGX = 40
NGY = 48
NGZ = 96
AMIX = 0.2
AMIX_MAG = 0.6
BMIX_MAG = 0.3
AMIN = 0.03
ISPIN = 2
MAGMOM = 0.0 0.0 0.0 0.0 0.0 0.0 0.0 0.0 0.0 0.0 0.0 0.0 0.0 0.0 0.0 0.0 0.0 0.0 0.0 0.0 0.0 0.0 0.0 0.0 0.0 0.0 0.0 0.0 0.0 0.0 0.0 0.0 0.0 0.0 0.0 0.0 0.0 0.0 0.0 0.0 0.0 0.0 5.71 -5.71 0.0 0.0 0.0 0.0 0.0 0.0
LDAU = True
LDAUTYPE = 2
LDAUL = -1 -1 3 -1
LDAUU = 0.0 0.0 7.5 0.0
LDAUJ = 0 0 0 0
METAGGA = R2SCAN
LUSE_VDW = True
IVDW_NL = 2
BPARAM = 11.95
CPARAM = 0.0093
```

The run was last resumed at point 15, which starts the electrons afresh. There they settled in these cycles, whose columns are the step, the energy in eV, its change, the change of the band energy, the number of evaluations, and the residuals of the orbitals and of the density:

```
DAV:   1     0.133038153940E+05    0.13304E+05   -0.13882E+05 25904   0.576E+03
DAV:   2     0.360046589109E+04   -0.97033E+04   -0.88656E+04 15520   0.167E+03
DAV:   3    -0.226737707281E+03   -0.38272E+04   -0.35205E+04 19968   0.628E+02
DAV:   4    -0.935317728782E+03   -0.70858E+03   -0.68254E+03 20848   0.280E+02
DAV:   5    -0.983345211214E+03   -0.48027E+02   -0.47219E+02 21592   0.779E+01
DAV:   6    -0.985947961556E+03   -0.26028E+01   -0.25781E+01 24160   0.167E+01    0.131E+02
DAV:   7    -0.797040056282E+03    0.18891E+03   -0.72178E+01 26760   0.423E+01    0.112E+02
DAV:   8    -0.784720414652E+03    0.12320E+02   -0.10834E+02 25968   0.629E+01    0.977E+01
DAV:   9    -0.786943203346E+03   -0.22228E+01   -0.11370E+01 22128   0.143E+01    0.632E+01
DAV:  10    -0.787760333789E+03   -0.81713E+00   -0.30812E+00 25816   0.795E+00    0.352E+01
DAV:  11    -0.788681127662E+03   -0.92079E+00   -0.16610E+00 25016   0.554E+00    0.189E+01
DAV:  12    -0.788179217677E+03    0.50191E+00   -0.19534E+00 26992   0.718E+00    0.667E+00
DAV:  13    -0.788229301989E+03   -0.50084E-01   -0.19197E-01 24904   0.156E+00    0.362E+00
DAV:  14    -0.788229614966E+03   -0.31298E-03   -0.46745E-02 28640   0.106E+00    0.244E+00
DAV:  15    -0.788233690325E+03   -0.40754E-02   -0.17671E-02 27944   0.588E-01    0.120E+00
DAV:  16    -0.788237487833E+03   -0.37975E-02   -0.10133E-02 27440   0.713E-01    0.915E-01
DAV:  17    -0.788240918038E+03   -0.34302E-02   -0.45352E-03 27776   0.388E-01    0.255E-01
DAV:  18    -0.788242254470E+03   -0.13364E-02   -0.17163E-03 27280   0.189E-01    0.293E-01
DAV:  19    -0.788241998835E+03    0.25564E-03   -0.56781E-04 27120   0.876E-02    0.300E-01
DAV:  20    -0.788245468483E+03   -0.34696E-02   -0.57887E-04 26040   0.328E-01    0.271E-01
DAV:  21    -0.788249083700E+03   -0.36152E-02   -0.73205E-04 25368   0.350E-01    0.236E-01
DAV:  22    -0.788249400367E+03   -0.31667E-03   -0.41699E-04 22312   0.704E-02    0.269E-01
DAV:  23    -0.788251441699E+03   -0.20413E-02   -0.22081E-04 24872   0.212E-01    0.256E-01
DAV:  24    -0.788256592361E+03   -0.51507E-02   -0.15371E-03 22848   0.591E-01    0.326E-01
DAV:  25    -0.788261394491E+03   -0.48021E-02   -0.27749E-03 23800   0.713E-01    0.419E-01
DAV:  26    -0.788264845004E+03   -0.34505E-02   -0.32494E-03 24544   0.762E-01    0.650E-01
DAV:  27    -0.788266466387E+03   -0.16214E-02   -0.39423E-03 23680   0.562E-01    0.800E-01
DAV:  28    -0.788266845549E+03   -0.37916E-03   -0.12483E-03 23176   0.242E-01    0.764E-01
DAV:  29    -0.788267057240E+03   -0.21169E-03   -0.38070E-04 22008   0.212E-01    0.755E-01
DAV:  30    -0.788267094661E+03   -0.37420E-04   -0.39520E-04 22904   0.212E-01    0.677E-01
DAV:  31    -0.788267078796E+03    0.15864E-04   -0.22275E-04 16504   0.491E-02    0.626E-01
DAV:  32    -0.788267078140E+03    0.65655E-06   -0.18220E-05 16464   0.138E-02
```

For each point the next listing has VASP's last cycle, its energy in eV and its stress, and then the largest force. The stress is in kbar, in the order xx, yy, zz, xy, yz, zx, and is positive in compression. Below, stresses are multiplied by −0.1, to be in GPa and positive in tension, and are put in the order xx, yy, zz, yz, xz, xy.

```
point 1
DAV:  43    -0.788260843137E+03   -0.17944E-05   -0.78381E-06 12592   0.109E-02
   1 F= -.78826084E+03 E0= -.78826084E+03  d E =-.659484E-40  mag=    -0.0000
  in kB      -4.50151    -4.72042    -3.64269    -0.00000    -0.00000    -0.41542
  largest force 240.5 meV/Å
point 2
DAV:  16    -0.788179964831E+03   -0.11592E-05   -0.73197E-06 13208   0.178E-02
   1 F= -.78817996E+03 E0= -.78817996E+03  d E =-.349907E-12  mag=    -0.0000
  in kB       8.83442     6.90760     9.00140    -0.00000     0.00000    -0.28146
  largest force 318.9 meV/Å
point 3
DAV:  17    -0.788262151214E+03   -0.17170E-05   -0.65052E-06 12816   0.182E-02
   1 F= -.78826215E+03 E0= -.78826215E+03  d E =-.960628E-40  mag=     0.0000
  in kB      -6.55715    -5.82496    -6.66561    -0.00000    -0.00000    -0.21719
  largest force 68.9 meV/Å
point 4
DAV:  12    -0.788265681517E+03   -0.14373E-05   -0.97674E-06 13584   0.110E-02
   1 F= -.78826568E+03 E0= -.78826568E+03  d E =-.693831E-40  mag=     0.0000
  in kB      -4.10838    -4.33782    -4.67944    -0.00000    -0.00000    -0.04421
  largest force 68.2 meV/Å
point 5
DAV:  15    -0.788266984980E+03   -0.21180E-05   -0.23984E-06 10128   0.687E-03
   1 F= -.78826698E+03 E0= -.78826698E+03  d E =-.494630E-38  mag=     0.0000
  in kB      -4.30137    -4.19727    -4.10374     0.00000    -0.00000    -0.00334
  largest force 25.0 meV/Å
point 6
DAV:  10    -0.788266799763E+03   -0.85759E-06   -0.14277E-05 17544   0.184E-02
   1 F= -.78826680E+03 E0= -.78826680E+03  d E =-.653573E-38  mag=     0.0000
  in kB      -4.71818    -4.60330    -4.45158     0.00000    -0.00000     0.06453
  largest force 22.3 meV/Å
point 7
DAV:  10    -0.788267372848E+03   -0.17368E-05   -0.77211E-06 12704   0.129E-02
   1 F= -.78826737E+03 E0= -.78826737E+03  d E =-.634755E-38  mag=     0.0000
  in kB      -4.64649    -4.75077    -4.82412     0.00000    -0.00000    -0.00179
  largest force 15.2 meV/Å
point 8
DAV:  11    -0.788267692711E+03   -0.70197E-06   -0.24634E-06 10936   0.618E-03
   1 F= -.78826769E+03 E0= -.78826769E+03  d E =-.229225E-36  mag=     0.0000
  in kB      -4.52901    -4.54624    -4.58472    -0.00000    -0.00000    -0.04440
  largest force 10.6 meV/Å
point 9
DAV:   5    -0.788267697797E+03   -0.89438E-06   -0.68529E-07  8320   0.514E-03
   1 F= -.78826770E+03 E0= -.78826770E+03  d E =-.379652E-36  mag=     0.0000
  in kB      -4.50291    -4.52263    -4.56580     0.00000     0.00000    -0.04230
  largest force 10.6 meV/Å
point 10
DAV:   8    -0.788267230507E+03    0.75303E-06   -0.94929E-06 13264   0.145E-02
   1 F= -.78826723E+03 E0= -.78826723E+03  d E =-.431459E-38  mag=     0.0000
  in kB      -4.79951    -4.70411    -4.67586    -0.00000     0.00000     0.15957
  largest force 16.7 meV/Å
point 11
DAV:   7    -0.788267858567E+03   -0.22972E-05   -0.21621E-05 18552   0.146E-02
   1 F= -.78826786E+03 E0= -.78826786E+03  d E =-.472911E-36  mag=     0.0000
  in kB      -4.68591    -4.62170    -4.65462     0.00000     0.00000    -0.01444
  largest force 9.4 meV/Å
point 12
DAV:   8    -0.788267656229E+03   -0.23034E-05   -0.57856E-06 13024   0.106E-02
   1 F= -.78826766E+03 E0= -.78826766E+03  d E =-.240447E-35  mag=     0.0000
  in kB      -4.52203    -4.33932    -4.35902     0.00000     0.00000    -0.17175
  largest force 13.5 meV/Å
point 13
DAV:  14    -0.788267787364E+03   -0.13515E-06   -0.36016E-07  8320   0.303E-03
   1 F= -.78826779E+03 E0= -.78826779E+03  d E =-.482760E-35  mag=     0.0000
  in kB      -4.55388    -4.45959    -4.48961     0.00000     0.00000    -0.08794
  largest force 8.6 meV/Å
point 14
DAV:  14    -0.788267837581E+03   -0.20423E-06   -0.24040E-07  8064   0.252E-03
   1 F= -.78826784E+03 E0= -.78826784E+03  d E =-.679156E-35  mag=     0.0000
  in kB      -4.54475    -4.47002    -4.48416     0.00000     0.00000    -0.08648
  largest force 4.2 meV/Å
point 15
DAV:  32    -0.788267078140E+03    0.65655E-06   -0.18220E-05 16464   0.138E-02
   1 F= -.78826708E+03 E0= -.78826708E+03  d E =-.344242E-61  mag=     0.0000
  in kB      -4.14513    -4.15236    -4.22900     0.00000     0.00000     0.00292
  largest force 7.7 meV/Å
point 16
DAV:  16    -0.788266737604E+03   -0.19976E-05   -0.21059E-06 10048   0.785E-03
   1 F= -.78826674E+03 E0= -.78826674E+03  d E =-.777077E-57  mag=     0.0000
  in kB      -4.70065    -4.72538    -4.74719     0.00000     0.00000     0.19378
  largest force 15.5 meV/Å
point 17
DAV:  14    -0.788267284049E+03   -0.12439E-05   -0.74947E-07  9536   0.864E-03
   1 F= -.78826728E+03 E0= -.78826728E+03  d E =-.695660E-55  mag=     0.0000
  in kB      -4.49955    -4.53921    -4.56922     0.00000     0.00000    -0.05363
  largest force 4.1 meV/Å
point 18
DAV:  14    -0.788267293488E+03   -0.34033E-06   -0.14084E-07  8064   0.391E-03
   1 F= -.78826729E+03 E0= -.78826729E+03  d E =-.105694E-52  mag=     0.0000
  in kB      -4.49875    -4.53721    -4.56525     0.00000     0.00000    -0.05220
  largest force 4.0 meV/Å
```

The last point's cell, and its atoms' positions in Å and forces in eV/Å, follow. The atoms are in the order 36 O, 6 As, 2 Eu and 6 W.

```
  volume of cell :      657.84
      direct lattice vectors                 reciprocal lattice vectors
     0.000000000 -6.435919200  0.000000000     0.074775694 -0.155377961  0.004030985
     6.686590000  3.217959600  0.001386900     0.149551389  0.000000000  0.008061971
    -0.824042300 -0.000000000 15.286172100    -0.000013569  0.000000000  0.065417870

 POSITION                                       TOTAL-FORCE (eV/Angst)
 -----------------------------------------------------------------------------------
      0.92317     -4.60987      8.60394        -0.000104      0.000246     -0.000322
      4.09908     -1.42287     10.63021        -0.000799     -0.000918      0.001054
      0.71124     -1.31679     12.12624        -0.000299     -0.000647      0.000678
      0.51180     -1.97382      8.20997         0.000088      0.000957     -0.000586
      0.29053     -5.16846     12.02527         0.000807      0.000259      0.000146
      3.87994      1.28510      9.82305        -0.000923      0.000869     -0.000875
      5.74710      0.20272     13.27569        -0.000772      0.000542     -0.000066
      5.74771      2.95321     14.63604        -0.000007     -0.000735      0.000342
      5.02667     -0.47230      8.13404         0.001217     -0.001430      0.002229
      4.72661     -3.64146     11.99142         0.000785     -0.001024     -0.001200
      3.02036      0.42963     12.28933        -0.002044      0.002243     -0.001612
      1.80953     -3.46255     13.43704         0.000043     -0.000588      0.000163
      1.71803     -0.29090      9.94550         0.000609     -0.000929      0.000001
      5.89332     -3.28676      9.82170        -0.001068      0.000456      0.000579
      3.49136     -2.85264      8.37934        -0.001293      0.001245      0.000819
      2.14194     -3.29144     10.80985        -0.001223      0.000313     -0.000602
      1.81562      0.20701     14.80459        -0.000595      0.000697      0.000486
     -0.41425     -3.06730     10.49793        -0.001059     -0.000090     -0.000299
      0.92383     -4.46209      0.56688         0.000088     -0.000957     -0.000586
      4.29196     -1.28510      2.17996        -0.000923     -0.000869     -0.000875
      0.70255     -1.26746      4.38218         0.000807     -0.000259      0.000146
      1.33519     -1.82605      0.96086        -0.000104     -0.000246     -0.000322
      1.12327     -5.11913      4.48316        -0.000299      0.000647      0.000678
      4.51110      1.42287      2.98712        -0.000799      0.000918      0.001054
      6.15912     -0.20272      5.63260        -0.000772     -0.000542     -0.000066
      6.15973     -2.95321      6.99295        -0.000007      0.000735      0.000342
      5.43869      0.47230      0.49096         0.001217      0.001430      0.002229
      5.13863     -2.79446      4.34834         0.000785      0.001024     -0.001200
      3.43238     -0.42963      4.64624        -0.002044     -0.002243     -0.001612
      2.22155     -2.97337      5.79395         0.000043      0.000588      0.000163
      2.13005      0.29090      2.30241         0.000609      0.000929      0.000001
      6.30535     -3.14916      2.17861        -0.001068     -0.000456      0.000579
      3.90338     -3.58328      0.73625        -0.001293     -0.001245      0.000819
      2.55396     -3.14448      3.16676        -0.001223     -0.000313     -0.000602
      2.22764     -0.20701      7.16150        -0.000595     -0.000697      0.000486
     -0.00223     -3.36862      2.85484        -0.001059      0.000090     -0.000299
      3.17925      0.00083     10.72454         0.001523     -0.001060     -0.002543
     -0.34954     -0.17778     11.49025         0.000688     -0.000037     -0.000493
     -0.22228     -3.36510      8.84934         0.002842      0.000275      0.000334
      3.59127     -0.00083      3.08145         0.001523      0.001060     -0.002543
      0.06248     -6.25814      3.84716         0.000688      0.000037     -0.000493
      0.18974     -3.07082      1.20625         0.002842     -0.000275      0.000334
      3.79451      1.65023     14.02024        -0.000764      0.002788      0.000931
      4.20653     -1.65023      6.37716        -0.000764     -0.002788      0.000931
      3.72281     -3.25096     10.05312         0.003877     -0.000918     -0.000399
      0.48145     -3.26784     12.30612        -0.000379      0.000650     -0.001546
      0.79164     -0.07373      8.11413        -0.001151      0.000508      0.002782
      4.13483     -3.18496      2.41004         0.003877      0.000918     -0.000399
      0.89347     -3.16808      4.66303        -0.000379     -0.000650     -0.001546
      1.20366      0.07373      0.47105        -0.001151     -0.000508      0.002782
 -----------------------------------------------------------------------------------
    total drift:                                0.019745     -0.000671      0.004216
```

This is the unstrained structure of polymorph S1. Reduced by its symmetry, with the conventional cell in Å and degrees and one atom of each site, it is:

```
Cc; a 13.373, b 6.436, c 15.308, α 90.0, β 93.1, γ 90.0
Eu 4a 0.340 0.256 0.917
As 4a 0.281 0.000 0.702
As 4a 0.020 0.972 0.752
As 4a 0.019 0.477 0.579
W 4a 0.319 0.495 0.658
W 4a 0.086 0.492 0.805
W 4a 0.092 0.989 0.531
O 4a 0.104 0.284 0.563
O 4a 0.349 0.779 0.695
O 4a 0.102 0.795 0.793
O 4a 0.071 0.693 0.537
O 4a 0.070 0.197 0.787
O 4a 0.330 0.200 0.643
O 4a 0.483 0.031 0.868
O 4a 0.489 0.459 0.957
O 4a 0.409 0.927 0.532
O 4a 0.402 0.434 0.784
O 4a 0.275 0.067 0.804
O 4a 0.189 0.462 0.879
O 4a 0.169 0.955 0.651
O 4a 0.480 0.489 0.642
O 4a 0.295 0.557 0.548
O 4a 0.204 0.489 0.707
O 4a 0.195 0.032 0.968
O 4a 0.011 0.523 0.687
Eu has 8 O at 2.26–2.57 Å; As has 4 O at 1.63–1.73 Å; W has 5 or 6 O at 1.73–2.24 Å, not counting any longer bonds.
```

Tensors and directions refer to the frame that has x along a and y along b. In it the conventional cell's vectors, in Å, are:

```
a = 13.3732 0.0000 0.0028
b = 0.0000 6.4359 0.0000
c = -0.8240 0.0000 15.2862
```

### The strained cells

Hooke's law in Voigt's notation is σ = C ε, where the indices 1 to 6 stand for xx, yy, zz, yz, xz and xy, and a shear is the engineering strain, twice the tensor's entry. The symmetry of this cell leaves 13 independent constants. Each strain gives six stresses, and 4 strains fix them all. Each is taken with both signs, and half the difference of the two stresses is used, which cancels the stress at rest and the term of second order. In each run the first point has the atoms carried along by the strain, and the later ones relax them at a fixed cell. The last geometry is calculated again, from its own orbitals, since the stress settles later than the energy. The forces' change between such repeats is their noise, and can take them a little over the limit.

Strain 1 is ε₁ = 1%.

```
point 1
DAV:  44    -0.788180247831E+03   -0.24880E-05   -0.15535E-05 15792   0.168E-02
   1 F= -.78818025E+03 E0= -.78818025E+03  d E =-.712248E-13  mag=     0.0000
  in kB     -44.90241   -12.83203   -18.81493     0.00000     0.00000    -1.03859
  largest force 578.8 meV/Å
point 2
DAV:  13    -0.788225290704E+03   -0.89413E-06   -0.79361E-06 13264   0.108E-02
   1 F= -.78822529E+03 E0= -.78822529E+03  d E =-.542602E-26  mag=     0.0000
  in kB     -17.99652    -6.68701    -8.81504     0.00000     0.00000    -2.06907
  largest force 68.2 meV/Å
point 3
DAV:  24    -0.788181984329E+03    0.31069E-06   -0.85754E-07  9288   0.498E-03
   1 F= -.78818198E+03 E0= -.78818198E+03  d E =-.100429E-37  mag=     0.0000
  in kB      -9.31973    -9.66338    -7.02241     0.00000     0.00000    -1.22853
  largest force 299.6 meV/Å
point 4
DAV:  15    -0.788234400527E+03   -0.19081E-05   -0.15204E-06 10160   0.842E-03
   1 F= -.78823440E+03 E0= -.78823440E+03  d E =-.395223E-22  mag=     0.0000
  in kB     -18.43874    -8.25377    -8.45604     0.00000     0.00000    -2.32356
  largest force 40.1 meV/Å
point 5
DAV:  14    -0.788234404870E+03   -0.12877E-05   -0.16179E-06 10136   0.584E-03
   1 F= -.78823440E+03 E0= -.78823440E+03  d E =-.439772E-22  mag=     0.0000
  in kB     -19.12410    -8.18531    -9.32252     0.00000     0.00000    -1.82961
  largest force 22.4 meV/Å
point 6
DAV:  14    -0.788235360021E+03   -0.14761E-05   -0.29618E-07  9288   0.675E-03
   1 F= -.78823536E+03 E0= -.78823536E+03  d E =-.380826E-21  mag=     0.0000
  in kB     -18.57865    -8.27475    -9.16239     0.00000     0.00000    -1.95032
  largest force 6.9 meV/Å
point 7
DAV:  14    -0.788235337947E+03   -0.23450E-07   -0.23514E-07  8064   0.223E-03
   1 F= -.78823534E+03 E0= -.78823534E+03  d E =-.642530E-21  mag=     0.0000
  in kB     -18.55267    -8.18056    -8.99414     0.00000     0.00000    -2.16029
  largest force 7.6 meV/Å
point 8
DAV:  14    -0.788235426453E+03   -0.30910E-06   -0.20896E-07  8064   0.277E-03
   1 F= -.78823543E+03 E0= -.78823543E+03  d E =-.506423E-21  mag=     0.0000
  in kB     -18.61515    -8.23404    -9.12196     0.00000     0.00000    -2.03273
  largest force 3.9 meV/Å
point 9
DAV:  14    -0.788235387589E+03   -0.28279E-06   -0.27394E-07  8112   0.355E-03
   1 F= -.78823539E+03 E0= -.78823539E+03  d E =-.974468E-21  mag=     0.0000
  in kB     -18.63242    -8.29235    -9.14193     0.00000     0.00000    -2.00260
  largest force 6.4 meV/Å
point 10
DAV:  14    -0.788235453501E+03   -0.34305E-06   -0.23887E-07  8280   0.270E-03
   1 F= -.78823545E+03 E0= -.78823545E+03  d E =-.924090E-21  mag=     0.0000
  in kB     -18.61303    -8.23298    -9.10787     0.00000     0.00000    -2.03381
  largest force 2.0 meV/Å
point 11
DAV:  14    -0.788235459369E+03   -0.43203E-06   -0.13797E-07  8256   0.606E-03
   1 F= -.78823546E+03 E0= -.78823546E+03  d E =-.106892E-20  mag=     0.0000
  in kB     -18.61422    -8.23482    -9.10966     0.00000     0.00000    -2.03393
  largest force 1.2 meV/Å
```

The last point's cell, positions and forces are:

```
  volume of cell :      664.42
      direct lattice vectors                 reciprocal lattice vectors
    -0.000000000 -6.435919200  0.000000000     0.074035341 -0.155377961  0.004030985
     6.753455900  3.217959600  0.001386900     0.148070682  0.000000000  0.008061970
    -0.832282700 -0.000000000 15.286172100    -0.000013434  0.000000000  0.065417870

 POSITION                                       TOTAL-FORCE (eV/Angst)
 -----------------------------------------------------------------------------------
      0.92613     -4.60717      8.59022         0.000182     -0.000068      0.000078
      4.12676     -1.41593     10.62936         0.000067      0.000192     -0.000015
      0.70292     -1.31543     12.10265         0.000159     -0.000080     -0.000137
      0.51082     -1.97249      8.22431        -0.000825      0.000078     -0.000387
      0.29479     -5.17201     12.04306         0.000150      0.000042     -0.000039
      3.93283      1.28822      9.83776         0.000198      0.000133      0.000165
      5.82064      0.20892     13.27582        -0.000065      0.000073      0.000096
      5.80951      2.95487     14.64025         0.000126     -0.000540      0.000027
      5.08725     -0.47126      8.12753        -0.000047     -0.000458      0.000243
      4.77390     -3.63022     11.99964         0.000054      0.000044     -0.000107
      3.05322      0.43332     12.29391        -0.000023     -0.000408      0.000113
      1.82225     -3.45840     13.42477         0.000005      0.000191     -0.000191
      1.74673     -0.27262      9.93776         0.000342     -0.000110     -0.000005
      5.95294     -3.27566      9.82947         0.000289      0.000066     -0.000099
      3.53973     -2.85629      8.38012        -0.000472     -0.000128      0.000175
      2.17372     -3.29279     10.79812        -0.000025      0.000048      0.000102
      1.81308      0.21643     14.80119         0.000132      0.000251     -0.000081
     -0.41146     -3.09503     10.49671         0.000131      0.000160     -0.000387
      0.92696     -4.46343      0.58122        -0.000825     -0.000078     -0.000387
      4.34897     -1.28822      2.19467         0.000198     -0.000133      0.000165
      0.71094     -1.26391      4.39997         0.000150     -0.000042     -0.000039
      1.34227     -1.82875      0.94714         0.000182      0.000068      0.000078
      1.11906     -5.12049      4.45957         0.000159      0.000080     -0.000137
      4.54290      1.41593      2.98628         0.000067     -0.000192     -0.000015
      6.23678     -0.20892      5.63274        -0.000065     -0.000073      0.000096
      6.22565     -2.95487      6.99716         0.000126      0.000540      0.000027
      5.50339      0.47126      0.48444        -0.000047      0.000458      0.000243
      5.19004     -2.80570      4.35656         0.000054     -0.000044     -0.000107
      3.46936     -0.43332      4.65082        -0.000023      0.000408      0.000113
      2.23839     -2.97752      5.78169         0.000005     -0.000191     -0.000191
      2.16287      0.27262      2.29468         0.000342      0.000110     -0.000005
      6.36908     -3.16026      2.18638         0.000289     -0.000066     -0.000099
      3.95587     -3.57963      0.73704        -0.000472      0.000128      0.000175
      2.58986     -3.14313      3.15504        -0.000025     -0.000048      0.000102
      2.22922     -0.21643      7.15810         0.000132     -0.000251     -0.000081
      0.00468     -3.34089      2.85362         0.000131     -0.000160     -0.000387
      3.20421      0.00826     10.72510        -0.000010      0.000253      0.000025
     -0.36800     -0.16750     11.49764        -0.000346      0.000044      0.000211
     -0.22579     -3.37116      8.84436         0.000201     -0.000113      0.000100
      3.62035     -0.00826      3.08201        -0.000010     -0.000253      0.000025
      0.04814     -6.26842      3.85455        -0.000346     -0.000044      0.000211
      0.19035     -3.06476      1.20127         0.000201      0.000113      0.000100
      3.83433      1.65654     14.02305        -0.001161     -0.000399     -0.000020
      4.25047     -1.65654      6.37996        -0.001161      0.000399     -0.000020
      3.76134     -3.24599     10.05861         0.000469     -0.000046     -0.000075
      0.48486     -3.26464     12.30325         0.000025     -0.000144      0.000015
      0.79627     -0.07448      8.11423         0.000443      0.000100      0.000193
      4.17748     -3.18993      2.41552         0.000469      0.000046     -0.000075
      0.90100     -3.17127      4.66016         0.000025      0.000144      0.000015
      1.21241      0.07448      0.47115         0.000443     -0.000100      0.000193
 -----------------------------------------------------------------------------------
    total drift:                               -0.010550     -0.000216      0.018037
```

Strain 1 reversed is ε₁ = −1%.

```
point 1
DAV:  39    -0.788181341564E+03    0.80238E-06   -0.15231E-05 17248   0.400E-02
   1 F= -.78818134E+03 E0= -.78818134E+03  d E =-.949279E-15  mag=     0.0000
  in kB      38.72478     4.29469    10.89463    -0.00000    -0.00000     0.81371
  largest force 622.7 meV/Å
point 2
DAV:  15    -0.788217904983E+03   -0.24276E-05   -0.41609E-06 11848   0.124E-02
   1 F= -.78821790E+03 E0= -.78821790E+03  d E =-.126849E-62  mag=     0.0000
  in kB       9.63272    -3.24616    -1.73265    -0.00000     0.00000     2.19762
  largest force 129.1 meV/Å
point 3
DAV:  19    -0.788141552508E+03   -0.19330E-05   -0.14870E-06 10392   0.937E-03
   1 F= -.78814155E+03 E0= -.78814155E+03  d E =-.127925E-20  mag=     0.0000
  in kB      -6.37609    -1.65967    -5.62834    -0.00000     0.00000     0.96757
  largest force 507.8 meV/Å
point 4
DAV:  17    -0.788235291881E+03   -0.97868E-06   -0.17738E-06 11008   0.876E-03
   1 F= -.78823529E+03 E0= -.78823529E+03  d E =-.210827E-51  mag=     0.0000
  in kB      10.26900    -0.53272    -0.14454    -0.00000     0.00000     2.37455
  largest force 36.7 meV/Å
point 5
DAV:  15    -0.788226315406E+03   -0.15516E-05   -0.40138E-06 11064   0.111E-02
   1 F= -.78822632E+03 E0= -.78822632E+03  d E =-.193109E-40  mag=     0.0000
  in kB      11.26859    -0.08578     1.62025    -0.00000    -0.00000     1.30977
  largest force 73.7 meV/Å
point 6
DAV:  14    -0.788237309885E+03   -0.50847E-06   -0.12151E-06  9848   0.735E-03
   1 F= -.78823731E+03 E0= -.78823731E+03  d E =-.990458E-46  mag=     0.0000
  in kB      10.87480    -0.66655     0.40516    -0.00000     0.00000     1.86962
  largest force 18.4 meV/Å
point 7
DAV:  14    -0.788237389003E+03   -0.72470E-06   -0.34465E-07  8992   0.472E-03
   1 F= -.78823739E+03 E0= -.78823739E+03  d E =-.888495E-46  mag=     0.0000
  in kB      10.78188    -0.68076     0.34351    -0.00000     0.00000     1.91608
  largest force 14.3 meV/Å
point 8
DAV:  14    -0.788237774699E+03   -0.80498E-06   -0.31973E-07  8216   0.470E-03
   1 F= -.78823777E+03 E0= -.78823777E+03  d E =-.916875E-46  mag=     0.0000
  in kB      10.76001    -0.66723     0.27437    -0.00000     0.00000     1.97979
  largest force 5.5 meV/Å
point 9
DAV:  35    -0.788237968711E+03   -0.15334E-06   -0.11009E-05 15664   0.159E-02
   1 F= -.78823797E+03 E0= -.78823797E+03  d E =-.154758E-61  mag=     0.0000
  in kB      10.84197    -0.59703     0.28007    -0.00000     0.00000     1.98138
  largest force 5.7 meV/Å
point 10
DAV:  14    -0.788237988133E+03   -0.81716E-07   -0.35193E-07  8304   0.272E-03
   1 F= -.78823799E+03 E0= -.78823799E+03  d E =-.279779E-58  mag=     0.0000
  in kB      10.74371    -0.62716     0.27642    -0.00000     0.00000     1.91437
  largest force 5.1 meV/Å
point 11
DAV:  14    -0.788238005121E+03   -0.14628E-06   -0.33551E-07  8248   0.252E-03
   1 F= -.78823801E+03 E0= -.78823801E+03  d E =-.804035E-56  mag=     0.0000
  in kB      10.73997    -0.62710     0.28612    -0.00000     0.00000     1.91610
  largest force 4.5 meV/Å
```

The last point's cell, positions and forces are:

```
  volume of cell :      651.26
      direct lattice vectors                 reciprocal lattice vectors
    -0.000000000 -6.435919200  0.000000000     0.075531004 -0.155377961  0.004030985
     6.619724100  3.217959600  0.001386900     0.151062009  0.000000000  0.008061971
    -0.815801900 -0.000000000 15.286172100    -0.000013706  0.000000000  0.065417870

 POSITION                                       TOTAL-FORCE (eV/Angst)
 -----------------------------------------------------------------------------------
      0.92118     -4.61149      8.61842        -0.000988      0.000692     -0.000300
      4.07281     -1.42899     10.63066        -0.002563     -0.000307      0.003630
      0.71735     -1.31721     12.15026        -0.001130     -0.000465     -0.000034
      0.51295     -1.97409      8.19635         0.000177     -0.000050      0.002447
      0.28490     -5.16369     12.00855         0.000419     -0.001242     -0.003024
      3.82602      1.28316      9.80618        -0.000663      0.001126     -0.001121
      5.67329      0.19656     13.27725        -0.000761     -0.001735     -0.001420
      5.68623      2.95147     14.63258         0.001198      0.000678      0.000033
      4.96742     -0.47474      8.14135         0.000688      0.001029      0.001038
      4.67891     -3.65253     11.98184         0.001384      0.000185     -0.000219
      2.98780      0.42830     12.28345        -0.001961      0.003067     -0.002543
      1.79650     -3.46506     13.44831        -0.002146      0.001138      0.000541
      1.69003     -0.30867      9.95464         0.001350     -0.001857      0.000270
      5.83366     -3.29570      9.81322        -0.001278      0.000171     -0.000434
      3.44236     -2.84710      8.37788         0.000238      0.001562      0.002280
      2.11074     -3.28768     10.82081        -0.001319     -0.002156     -0.002527
      1.81786      0.19589     14.80876        -0.001359      0.001511     -0.001161
     -0.41782     -3.03827     10.49932         0.000243      0.000326      0.000852
      0.92086     -4.46183      0.55327         0.000177      0.000050      0.002447
      4.23393     -1.28316      2.16309        -0.000663     -0.001126     -0.001121
      0.69281     -1.27223      4.36546         0.000419      0.001242     -0.003024
      1.32908     -1.82443      0.97533        -0.000988     -0.000692     -0.000300
      1.12525     -5.11871      4.50717        -0.001130      0.000465     -0.000034
      4.48071      1.42899      2.98758        -0.002563      0.000307      0.003630
      6.08119     -0.19656      5.63416        -0.000761      0.001735     -0.001420
      6.09413     -2.95147      6.98950         0.001198     -0.000678      0.000033
      5.37533      0.47474      0.49826         0.000688     -0.001029      0.001038
      5.08681     -2.78339      4.33875         0.001384     -0.000185     -0.000219
      3.39570     -0.42830      4.64037        -0.001961     -0.003067     -0.002543
      2.20440     -2.97086      5.80522        -0.002146     -0.001138      0.000541
      2.09794      0.30867      2.31156         0.001350      0.001857      0.000270
      6.24156     -3.14022      2.17014        -0.001278     -0.000171     -0.000434
      3.85026     -3.58882      0.73479         0.000238     -0.001562      0.002280
      2.51865     -3.14824      3.17773        -0.001319      0.002156     -0.002527
      2.22576     -0.19589      7.16568        -0.001359     -0.001511     -0.001161
     -0.00992     -3.39765      2.85623         0.000243     -0.000326      0.000852
      3.15637     -0.00557     10.72321         0.002063      0.001342     -0.000705
     -0.33142     -0.18644     11.48230        -0.000197     -0.001658     -0.000229
     -0.21789     -3.35806      8.85479        -0.000134     -0.001374     -0.000153
      3.56427      0.00557      3.08013         0.002063     -0.001342     -0.000705
      0.07648     -6.24948      3.83921        -0.000197      0.001658     -0.000229
      0.19002     -3.07785      1.21171        -0.000134      0.001374     -0.000153
      3.75482      1.64359     14.01775         0.002252      0.001997      0.000704
      4.16272     -1.64359      6.37466         0.002252     -0.001997      0.000704
      3.68418     -3.25506     10.04658         0.002676     -0.000458      0.000803
      0.47693     -3.26971     12.30931         0.001187      0.001546      0.000321
      0.78702     -0.07174      8.11509         0.000624      0.002394      0.000953
      4.09208     -3.18086      2.40350         0.002676      0.000458      0.000803
      0.88483     -3.16621      4.66622         0.001187     -0.001546      0.000321
      1.19492      0.07174      0.47201         0.000624     -0.002394      0.000953
 -----------------------------------------------------------------------------------
    total drift:                                0.002744     -0.005508     -0.001438
```

Strain 2 is ε₂ = 1%.

```
point 1
DAV:  35    -0.788179495650E+03   -0.20603E-05   -0.90600E-06 12376   0.127E-02
   1 F= -.78817950E+03 E0= -.78817950E+03  d E =-.189966E-36  mag=     0.0000
  in kB     -12.74283   -45.09900   -12.00946    -0.00000    -0.00000    -0.20174
  largest force 435.8 meV/Å
point 2
DAV:  18    -0.788200030687E+03   -0.92282E-06   -0.13862E-06  9632   0.608E-03
   1 F= -.78820003E+03 E0= -.78820003E+03  d E =-.218834E-31  mag=     0.0000
  in kB      -7.94035   -23.76698    -9.29150    -0.00000    -0.00000    -1.10827
  largest force 120.2 meV/Å
point 3
DAV:  19    -0.788171584194E+03    0.13493E-05   -0.19175E-05 17624   0.230E-02
   1 F= -.78817158E+03 E0= -.78817158E+03  d E =-.511300E-42  mag=     0.0000
  in kB      -8.76254   -17.35547    -8.27119    -0.00000    -0.00000     1.33730
  largest force 254.8 meV/Å
point 4
DAV:  15    -0.788218324952E+03   -0.24217E-05   -0.54878E-06 11792   0.957E-03
   1 F= -.78821832E+03 E0= -.78821832E+03  d E =-.536900E-31  mag=     0.0000
  in kB      -7.02695   -24.25983    -6.96063    -0.00000    -0.00000    -0.92183
  largest force 36.0 meV/Å
point 5
DAV:  14    -0.788218448416E+03   -0.13470E-05   -0.13963E-06 10152   0.716E-03
   1 F= -.78821845E+03 E0= -.78821845E+03  d E =-.256630E-30  mag=     0.0000
  in kB      -8.82212   -26.75915    -8.63380    -0.00000    -0.00000    -0.19345
  largest force 27.2 meV/Å
point 6
DAV:  41    -0.788218355882E+03   -0.88972E-06   -0.19233E-06 10448   0.671E-03
   1 F= -.78821836E+03 E0= -.78821836E+03  d E =-.483737E-44  mag=     0.0000
  in kB      -8.85730   -26.83571    -8.68491     0.00000    -0.00000    -0.20287
  largest force 28.1 meV/Å
point 7
DAV:  18    -0.788198992245E+03   -0.15203E-05   -0.16083E-06 10216   0.714E-03
   1 F= -.78819899E+03 E0= -.78819899E+03  d E =-.357502E-25  mag=     0.0000
  in kB      -7.39447   -24.80195    -8.23244     0.00000    -0.00000    -1.61448
  largest force 124.0 meV/Å
point 8
DAV:  14    -0.788220231251E+03   -0.13026E-05   -0.20244E-06 10080   0.843E-03
   1 F= -.78822023E+03 E0= -.78822023E+03  d E =-.566954E-27  mag=     0.0000
  in kB      -8.33816   -25.70080    -8.32381     0.00000    -0.00000    -0.50499
  largest force 14.4 meV/Å
point 9
DAV:  40    -0.788220187590E+03   -0.85287E-06   -0.52846E-06 13792   0.151E-02
   1 F= -.78822019E+03 E0= -.78822019E+03  d E =-.165702E-42  mag=     0.0000
  in kB      -8.37142   -25.73864    -8.37573     0.00000    -0.00000    -0.51762
  largest force 15.5 meV/Å
point 10
DAV:  14    -0.788219479147E+03   -0.17179E-05   -0.76946E-07  9360   0.713E-03
   1 F= -.78821948E+03 E0= -.78821948E+03  d E =-.704024E-39  mag=     0.0000
  in kB      -8.48540   -25.85537    -8.31418     0.00000    -0.00000    -0.81267
  largest force 24.2 meV/Å
point 11
DAV:  14    -0.788220411142E+03   -0.21496E-05   -0.45023E-07  9016   0.670E-03
   1 F= -.78822041E+03 E0= -.78822041E+03  d E =-.165065E-36  mag=     0.0000
  in kB      -8.50410   -25.96009    -8.46848     0.00000    -0.00000    -0.51672
  largest force 5.5 meV/Å
point 12
DAV:  14    -0.788220398095E+03   -0.12238E-05   -0.34925E-07  8408   0.497E-03
   1 F= -.78822040E+03 E0= -.78822040E+03  d E =-.598093E-33  mag=     0.0000
  in kB      -8.33490   -25.81773    -8.36168     0.00000    -0.00000    -0.60465
  largest force 7.2 meV/Å
point 13
DAV:  14    -0.788220470382E+03    0.38868E-07   -0.15837E-07  8104   0.198E-03
   1 F= -.78822047E+03 E0= -.78822047E+03  d E =-.731192E-31  mag=     0.0000
  in kB      -8.47249   -25.90941    -8.44641     0.00000    -0.00000    -0.53794
  largest force 4.7 meV/Å
point 14
DAV:  14    -0.788220474998E+03   -0.30295E-06   -0.48515E-08  8064   0.161E-03
   1 F= -.78822047E+03 E0= -.78822047E+03  d E =-.104017E-29  mag=     0.0000
  in kB      -8.47724   -25.91319    -8.44999     0.00000    -0.00000    -0.53774
  largest force 4.2 meV/Å
```

The last point's cell, positions and forces are:

```
  volume of cell :      664.42
      direct lattice vectors                 reciprocal lattice vectors
     0.000000000 -6.500278400 -0.000000000     0.074775694 -0.153839565  0.004030985
     6.686590000  3.250139200  0.001386900     0.149551389  0.000000000  0.008061971
    -0.824042300  0.000000000 15.286172100    -0.000013569 -0.000000000  0.065417870

 POSITION                                       TOTAL-FORCE (eV/Angst)
 -----------------------------------------------------------------------------------
      0.92075     -4.65259      8.57038        -0.000184      0.001812      0.000121
      4.07690     -1.43047     10.62248         0.000974      0.002290     -0.002242
      0.70468     -1.33414     12.09765         0.000258     -0.000586      0.000842
      0.50195     -1.98184      8.23747         0.000810      0.001735     -0.000304
      0.29303     -5.21722     12.06114        -0.000460     -0.001149      0.000066
      3.89941      1.31945      9.83510         0.000295      0.001214      0.000295
      5.75004      0.22543     13.26477        -0.000684      0.002099      0.000621
      5.73299      2.98916     14.65094         0.000330      0.001546     -0.000818
      5.02481     -0.47041      8.12242         0.000228     -0.000223     -0.002554
      4.72579     -3.65441     12.00350         0.000439      0.000005      0.000642
      3.03548      0.44422     12.28523         0.000852     -0.003445      0.002250
      1.80702     -3.49038     13.42423         0.001792      0.002079     -0.000296
      1.72600     -0.24832      9.94251        -0.000491      0.000006     -0.001068
      5.89915     -3.29705      9.83930        -0.000446      0.000032      0.000694
      3.50156     -2.88214      8.38441         0.000061     -0.000726     -0.000841
      2.14320     -3.32522     10.80416         0.000387     -0.001263     -0.000469
      1.79712      0.22593     14.80449         0.000099      0.003924      0.001109
     -0.41385     -3.14403     10.48986        -0.000352      0.001032     -0.000276
      0.91397     -4.51844      0.59439         0.000810     -0.001735     -0.000304
      4.31143     -1.31945      2.19201         0.000295     -0.001214      0.000295
      0.70505     -1.28305      4.41805        -0.000460      0.001149      0.000066
      1.33277     -1.84769      0.92729        -0.000184     -0.001812      0.000121
      1.11670     -5.16614      4.45456         0.000258      0.000586      0.000842
      4.48892      1.43047      2.97939         0.000974     -0.002290     -0.002242
      6.16206     -0.22543      5.62168        -0.000684     -0.002099      0.000621
      6.14501     -2.98916      7.00785         0.000330     -0.001546     -0.000818
      5.43683      0.47041      0.47934         0.000228      0.000223     -0.002554
      5.13781     -2.84587      4.36042         0.000439     -0.000005      0.000642
      3.44750     -0.44422      4.64215         0.000852      0.003445      0.002250
      2.21904     -3.00990      5.78114         0.001792     -0.002079     -0.000296
      2.13802      0.24832      2.29943        -0.000491     -0.000006     -0.001068
      6.31117     -3.20323      2.19621        -0.000446     -0.000032      0.000694
      3.91358     -3.61814      0.74132         0.000061      0.000726     -0.000841
      2.55522     -3.17505      3.16107         0.000387      0.001263     -0.000469
      2.20914     -0.22593      7.16140         0.000099     -0.003924      0.001109
     -0.00183     -3.35625      2.84677        -0.000352     -0.001032     -0.000276
      3.19449      0.01983     10.71772        -0.000911      0.000904      0.002127
     -0.34552     -0.15811     11.51087         0.000158     -0.000116     -0.001540
     -0.21729     -3.40333      8.83212         0.000084     -0.000119      0.001310
      3.60651     -0.01983      3.07463        -0.000911     -0.000904      0.002127
      0.06650     -6.34216      3.86778         0.000158      0.000116     -0.001540
      0.19473     -3.09695      1.18903         0.000084      0.000119      0.001310
      3.78885      1.67329     14.02071         0.000317      0.002280     -0.000231
      4.20088     -1.67329      6.37762         0.000317     -0.002280     -0.000231
      3.73045     -3.27310     10.06060        -0.001241      0.000975      0.000455
      0.47854     -3.29448     12.29220        -0.001964     -0.002352     -0.000130
      0.78206     -0.07413      8.12462        -0.000349      0.003131      0.000237
      4.14247     -3.22718      2.41751        -0.001241     -0.000975      0.000455
      0.89056     -3.20580      4.64912        -0.001964      0.002352     -0.000130
      1.19409      0.07413      0.48154        -0.000349     -0.003131      0.000237
 -----------------------------------------------------------------------------------
    total drift:                                0.025677      0.000105      0.000078
```

Strain 2 reversed is ε₂ = −1%.

```
point 1
DAV:  36    -0.788180839555E+03    0.10941E-05   -0.13333E-05 17576   0.189E-02
   1 F= -.78818084E+03 E0= -.78818084E+03  d E =-.530011E-52  mag=     0.0000
  in kB       4.52174    39.53704     3.41572     0.00000     0.00000     0.11197
  largest force 466.6 meV/Å
point 2
DAV:  19    -0.788203199464E+03   -0.51447E-06   -0.15434E-06 10240   0.574E-03
   1 F= -.78820320E+03 E0= -.78820320E+03  d E =-.323163E-52  mag=     0.0000
  in kB      -3.42565    13.57549    -4.13671     0.00000     0.00000     0.91509
  largest force 102.6 meV/Å
point 3
DAV:  17    -0.788171743000E+03   -0.17768E-05   -0.50050E-06 11736   0.140E-02
   1 F= -.78817174E+03 E0= -.78817174E+03  d E =-.618744E-28  mag=     0.0000
  in kB      -1.75302     3.94306    -0.57372     0.00000     0.00000     0.14466
  largest force 357.4 meV/Å
point 4
DAV:  13    -0.788222479799E+03   -0.20860E-05   -0.19006E-05 17656   0.164E-02
   1 F= -.78822248E+03 E0= -.78822248E+03  d E =-.797191E-42  mag=     0.0000
  in kB      -0.90228    16.71304    -0.89633     0.00000     0.00000     0.62756
  largest force 45.5 meV/Å
point 5
DAV:  14    -0.788224013451E+03   -0.16570E-05   -0.15599E-06 10656   0.799E-03
   1 F= -.78822401E+03 E0= -.78822401E+03  d E =-.204593E-33  mag=     0.0000
  in kB      -0.92540    16.56096    -0.37821     0.00000     0.00000     0.22010
  largest force 37.8 meV/Å
point 6
DAV:  15    -0.788221120691E+03   -0.13002E-05   -0.12631E-06  9632   0.837E-03
   1 F= -.78822112E+03 E0= -.78822112E+03  d E =-.687057E-34  mag=     0.0000
  in kB      -0.97457    16.20620    -0.69096     0.00000     0.00000     0.82913
  largest force 39.6 meV/Å
point 7
DAV:  14    -0.788225598355E+03   -0.15507E-05   -0.88443E-07  9664   0.808E-03
   1 F= -.78822560E+03 E0= -.78822560E+03  d E =-.351466E-33  mag=     0.0000
  in kB      -0.85161    16.76515    -0.35090     0.00000     0.00000     0.29893
  largest force 12.0 meV/Å
point 8
DAV:  14    -0.788225964919E+03   -0.11078E-05   -0.70602E-07  8904   0.622E-03
   1 F= -.78822596E+03 E0= -.78822596E+03  d E =-.161003E-33  mag=     0.0000
  in kB      -0.88562    16.74521    -0.53127     0.00000     0.00000     0.55007
  largest force 7.3 meV/Å
point 9
DAV:  14    -0.788225949036E+03   -0.95522E-06   -0.43491E-07  8256   0.552E-03
   1 F= -.78822595E+03 E0= -.78822595E+03  d E =-.516715E-34  mag=     0.0000
  in kB      -0.90967    16.58935    -0.58595     0.00000     0.00000     0.48718
  largest force 6.9 meV/Å
point 10
DAV:  35    -0.788225945651E+03   -0.11699E-05   -0.54746E-06 13040   0.151E-02
   1 F= -.78822595E+03 E0= -.78822595E+03  d E =-.901667E-52  mag=     0.0000
  in kB      -0.83522    16.64889    -0.55274     0.00000     0.00000     0.48359
  largest force 6.4 meV/Å
point 11
DAV:  14    -0.788225766843E+03   -0.21993E-05   -0.10487E-06  9808   0.903E-03
   1 F= -.78822577E+03 E0= -.78822577E+03  d E =-.129623E-46  mag=     0.0000
  in kB      -0.98696    16.71596    -0.57414     0.00000     0.00000     0.53677
  largest force 11.5 meV/Å
point 12
DAV:  14    -0.788226073443E+03   -0.13718E-05   -0.43999E-07  8328   0.674E-03
   1 F= -.78822607E+03 E0= -.78822607E+03  d E =-.109952E-45  mag=     0.0000
  in kB      -0.95107    16.61402    -0.58637     0.00000     0.00000     0.51169
  largest force 5.9 meV/Å
point 13
DAV:  14    -0.788226078982E+03    0.11932E-06   -0.12684E-07  8064   0.173E-03
   1 F= -.78822608E+03 E0= -.78822608E+03  d E =-.140879E-44  mag=     0.0000
  in kB      -0.95267    16.61335    -0.58534     0.00000     0.00000     0.51187
  largest force 4.5 meV/Å
```

The last point's cell, positions and forces are:

```
  volume of cell :      651.26
      direct lattice vectors                 reciprocal lattice vectors
    -0.000000000 -6.371560000 -0.000000000     0.074775694 -0.156947435  0.004030985
     6.686590000  3.185780000  0.001386900     0.149551389 -0.000000000  0.008061971
    -0.824042300  0.000000000 15.286172100    -0.000013569 -0.000000000  0.065417870

 POSITION                                       TOTAL-FORCE (eV/Angst)
 -----------------------------------------------------------------------------------
      0.92587     -4.56302      8.63928        -0.000657      0.000243      0.000201
      4.12036     -1.40885     10.64305        -0.000565      0.000077     -0.000443
      0.71685     -1.29621     12.15652         0.000054      0.000120     -0.000986
      0.52015     -1.96192      8.18267         0.000160      0.000501      0.000056
      0.28976     -5.11561     11.98248        -0.001414      0.000018      0.000445
      3.85950      1.25680      9.80674         0.000033     -0.000134      0.001000
      5.74150      0.17831     13.28382         0.001615      0.001410      0.001313
      5.76249      2.91231     14.62194         0.000738     -0.000116     -0.000627
      5.02900     -0.47219      8.14654         0.000318     -0.000401      0.000993
      4.73109     -3.62565     11.97642         0.000248     -0.000474     -0.001175
      3.00237      0.42661     12.28997        -0.000449     -0.000571     -0.001193
      1.80870     -3.43436     13.45418         0.001425     -0.001110     -0.000917
      1.70995     -0.32978      9.94912        -0.000208     -0.000063     -0.000290
      5.88755     -3.26962      9.80043        -0.000201      0.000149      0.000364
      3.47940     -2.81411      8.37836        -0.000290     -0.000673      0.000828
      2.14253     -3.25335     10.82021        -0.000329      0.000983     -0.000180
      1.83395      0.18345     14.80588         0.000701      0.000509      0.000336
     -0.41329     -2.98427     10.50542        -0.000142     -0.000275     -0.001287
      0.93217     -4.40964      0.53958         0.000160     -0.000501      0.000056
      4.27152     -1.25680      2.16366         0.000033      0.000134      0.001000
      0.70178     -1.25595      4.33940        -0.001414     -0.000018      0.000445
      1.33789     -1.80854      0.99619        -0.000657     -0.000243      0.000201
      1.12887     -5.07535      4.51344         0.000054     -0.000120     -0.000986
      4.53239      1.40885      2.99996        -0.000565     -0.000077     -0.000443
      6.15352     -0.17831      5.64073         0.001615     -0.001410      0.001313
      6.17451     -2.91231      6.97885         0.000738      0.000116     -0.000627
      5.44102      0.47219      0.50345         0.000318      0.000401      0.000993
      5.14311     -2.74591      4.33333         0.000248      0.000474     -0.001175
      3.41439     -0.42661      4.64688        -0.000449      0.000571     -0.001193
      2.22072     -2.93720      5.81109         0.001425      0.001110     -0.000917
      2.12198      0.32978      2.30603        -0.000208      0.000063     -0.000290
      6.29957     -3.10194      2.15734        -0.000201     -0.000149      0.000364
      3.89142     -3.55745      0.73528        -0.000290      0.000673      0.000828
      2.55455     -3.11821      3.17712        -0.000329     -0.000983     -0.000180
      2.24597     -0.18345      7.16279         0.000701     -0.000509      0.000336
     -0.00127     -3.38729      2.86233        -0.000142      0.000275     -0.001287
      3.16523     -0.01088     10.72949        -0.000429     -0.000113      0.001377
     -0.34950     -0.19551     11.46493        -0.000008      0.000007     -0.000368
     -0.22704     -3.32241      8.86659        -0.000341      0.000607      0.000164
      3.57726      0.01088      3.08641        -0.000429      0.000113      0.001377
      0.06252     -6.17605      3.82184        -0.000008     -0.000007     -0.000368
      0.18498     -3.04915      1.22351        -0.000341     -0.000607      0.000164
      3.79968      1.62714     14.02098         0.003820      0.002343      0.000390
      4.21170     -1.62714      6.37789         0.003820     -0.002343      0.000390
      3.71606     -3.22225     10.04884        -0.000119      0.000718      0.000396
      0.48452     -3.23900     12.32071        -0.002729     -0.000557     -0.001345
      0.80092     -0.06900      8.10433        -0.001234      0.000393      0.000947
      4.12809     -3.14931      2.40575        -0.000119     -0.000718      0.000396
      0.89654     -3.13256      4.67763        -0.002729      0.000557     -0.001345
      1.21294      0.06900      0.46125        -0.001234     -0.000393      0.000947
 -----------------------------------------------------------------------------------
    total drift:                                0.029478     -0.000935     -0.027353
```

Strain 3 is ε₃ = 1%, ε₄ = 1.5%.

```
point 1
DAV:  37    -0.788140105475E+03   -0.11829E-05   -0.95308E-06 13864   0.186E-02
   1 F= -.78814011E+03 E0= -.78814011E+03  d E =-.232326E-20  mag=     0.0000
  in kB     -18.72964   -11.77365   -43.46772    -0.33829   -14.02403    -2.04350
  largest force 934.8 meV/Å
point 2
DAV:  13    -0.788212524868E+03    0.10924E-05   -0.18781E-05 18512   0.223E-02
   1 F= -.78821252E+03 E0= -.78821252E+03  d E =-.378160E-28  mag=     0.0000
  in kB      -8.65654    -7.35697   -17.95463    -0.65535    -4.36223    -1.37437
  largest force 81.9 meV/Å
point 3
DAV:  20    -0.788158997563E+03   -0.24953E-05   -0.26161E-06 10264   0.711E-03
   1 F= -.78815900E+03 E0= -.78815900E+03  d E =-.394978E-43  mag=     0.0000
  in kB      -8.73052    -9.99299   -14.08498    -0.66461    -2.63213     1.25182
  largest force 311.6 meV/Å
point 4
DAV:  16    -0.788218635642E+03   -0.15782E-05   -0.28420E-06 10368   0.114E-02
   1 F= -.78821864E+03 E0= -.78821864E+03  d E =-.284611E-29  mag=     0.0000
  in kB      -8.30737    -7.97072   -17.24060    -0.49335    -5.52179    -1.06616
  largest force 56.8 meV/Å
point 5
DAV:  14    -0.788217696277E+03   -0.22922E-05   -0.12467E-06  9864   0.104E-02
   1 F= -.78821770E+03 E0= -.78821770E+03  d E =-.119324E-30  mag=     0.0000
  in kB      -8.97444    -8.35530   -18.69620    -0.57480    -5.25040    -0.61207
  largest force 57.1 meV/Å
point 6
DAV:  14    -0.788220038822E+03   -0.11967E-05   -0.72891E-07  9960   0.905E-03
   1 F= -.78822004E+03 E0= -.78822004E+03  d E =-.999104E-29  mag=     0.0000
  in kB      -9.11492    -8.41218   -18.42693    -0.55449    -5.19190    -0.91920
  largest force 15.2 meV/Å
point 7
DAV:  14    -0.788220096637E+03   -0.14050E-05   -0.13701E-06  9312   0.577E-03
   1 F= -.78822010E+03 E0= -.78822010E+03  d E =-.345148E-28  mag=     0.0000
  in kB      -9.04179    -8.36185   -18.28589    -0.56379    -5.06432    -0.86748
  largest force 13.9 meV/Å
point 8
DAV:  14    -0.788220092757E+03   -0.15733E-05   -0.32914E-07  8888   0.689E-03
   1 F= -.78822009E+03 E0= -.78822009E+03  d E =-.102206E-28  mag=     0.0000
  in kB      -8.93581    -8.21469   -18.04392    -0.56722    -5.09182    -0.87360
  largest force 12.1 meV/Å
point 9
DAV:  33    -0.788221092764E+03    0.59565E-06   -0.36232E-06 11528   0.100E-02
   1 F= -.78822109E+03 E0= -.78822109E+03  d E =-.122993E-38  mag=     0.0000
  in kB      -8.96083    -8.27921   -18.21559    -0.56027    -5.08273    -0.86956
  largest force 14.3 meV/Å
point 10
DAV:  17    -0.788218363715E+03   -0.47432E-06   -0.13052E-06  9864   0.471E-03
   1 F= -.78821836E+03 E0= -.78821836E+03  d E =-.495307E-29  mag=     0.0000
  in kB      -8.77403    -8.19243   -18.11171    -0.51886    -5.08468    -0.87568
  largest force 44.1 meV/Å
point 11
DAV:  16    -0.788221407755E+03   -0.12185E-05   -0.22246E-06 10440   0.511E-03
   1 F= -.78822141E+03 E0= -.78822141E+03  d E =-.922733E-28  mag=     0.0000
  in kB      -8.87896    -8.15108   -17.97773    -0.56280    -5.06612    -0.86189
  largest force 7.8 meV/Å
point 12
DAV:  14    -0.788221349083E+03   -0.26172E-06   -0.33897E-07  8384   0.277E-03
   1 F= -.78822135E+03 E0= -.78822135E+03  d E =-.129823E-27  mag=     0.0000
  in kB      -8.91003    -8.16995   -18.06064    -0.54831    -5.05122    -0.80263
  largest force 16.7 meV/Å
point 13
DAV:  16    -0.788221492910E+03   -0.43867E-06   -0.61555E-07  9248   0.386E-03
   1 F= -.78822149E+03 E0= -.78822149E+03  d E =-.262565E-27  mag=     0.0000
  in kB      -8.91922    -8.17473   -18.04103    -0.54761    -5.09981    -0.89668
  largest force 4.5 meV/Å
point 14
DAV:  14    -0.788221515691E+03   -0.10791E-05   -0.74304E-07 10088   0.280E-03
   1 F= -.78822152E+03 E0= -.78822152E+03  d E =-.389978E-27  mag=     0.0000
  in kB      -8.91791    -8.17356   -18.04007    -0.54763    -5.09953    -0.89677
  largest force 4.4 meV/Å
```

The last point's cell, positions and forces are:

```
  volume of cell :      664.38
      direct lattice vectors                 reciprocal lattice vectors
     0.000000000 -6.435919200 -0.048269400     0.074775694 -0.155416549  0.005145158
     6.686590000  3.217970000  0.025535500     0.149551388 -0.000059869  0.007982594
    -0.824042300  0.114646300 15.439033800    -0.000013569 -0.000485803  0.064773776

 POSITION                                       TOTAL-FORCE (eV/Angst)
 -----------------------------------------------------------------------------------
      0.92473     -4.52392      8.64183         0.000586     -0.000637      0.001016
      4.08106     -1.33484     10.72716        -0.000077      0.000807     -0.000150
      0.70406     -1.24318     12.19751         0.000250     -0.000537     -0.000827
      0.51728     -1.88581      8.32039        -0.001864     -0.000460     -0.000382
      0.28929     -5.09556     12.12548         0.000482     -0.000185      0.000368
      3.89470      1.37767      9.95418         0.000838      0.000662      0.000822
      5.74282      0.28999     13.38900        -0.001598      0.000572     -0.002288
      5.74132      3.08000     14.82973         0.000867     -0.000515      0.000132
      5.03092     -0.38458      8.19607         0.000003      0.000454     -0.000880
      4.72021     -3.55480     12.09015         0.000156      0.000595      0.000525
      3.02356      0.51500     12.41905        -0.002568     -0.000566      0.000782
      1.80250     -3.38031     13.51916        -0.000656      0.000158      0.000998
      1.72184     -0.18044     10.04683         0.000351     -0.000712      0.000217
      5.88604     -3.18237      9.91246         0.000478      0.000068     -0.000383
      3.48396     -2.76034      8.45797         0.000071     -0.000672      0.000347
      2.13747     -3.21700     10.88738         0.000192     -0.001502      0.000804
      1.80679      0.34084     14.96665         0.001111      0.000509      0.000810
     -0.41946     -3.02543     10.57280         0.000801     -0.000449      0.000843
      0.92113     -4.44749      0.55280        -0.001174      0.000003     -0.001105
      4.29379     -1.27268      2.19803         0.000353     -0.000092      0.000086
      0.70962     -1.25720      4.39266        -0.000373     -0.000314     -0.000089
      1.33480     -1.80996      0.97074         0.000444      0.000230     -0.000546
      1.12598     -5.10895      4.47134         0.000388      0.000073     -0.000713
      4.51415      1.42826      3.01538        -0.000468      0.000487     -0.000289
      6.17524     -0.19136      5.66651        -0.001636     -0.001588     -0.003589
      6.15938     -2.88317      7.07179         0.001127      0.004109     -0.001194
      5.44830      0.48409      0.49560        -0.000068      0.000513     -0.000878
      5.13913     -2.78725      4.37069        -0.000496     -0.000232     -0.000075
      3.43511     -0.42138      4.67321        -0.002818     -0.001779      0.000282
      2.23446     -2.95437      5.80319        -0.002046     -0.000011      0.001998
      2.13259      0.30213      2.32117         0.000129      0.000240      0.000180
      6.30234     -3.13124      2.18546         0.000899     -0.000099     -0.000273
      3.90717     -3.56637      0.72479        -0.000444      0.000130     -0.000028
      2.55972     -3.13967      3.16589         0.000696      0.000785     -0.000027
      2.22723     -0.13071      7.24141         0.001293      0.000065      0.000348
      0.00043     -3.35506      2.85456         0.001478     -0.000446      0.000726
      3.17462      0.09698     10.84851        -0.000455      0.000890      0.001239
     -0.36173     -0.08631     11.60353        -0.000783     -0.000534     -0.000547
     -0.22823     -3.29133      8.91674        -0.000282     -0.000621     -0.001102
      3.58935      0.00545      3.10538         0.000494      0.001386      0.000993
      0.05702     -6.24238      3.83328        -0.000129      0.000925      0.000161
      0.19113     -3.05918      1.20678         0.000111      0.000371     -0.000430
      3.78875      1.75046     14.17093         0.002603     -0.000777     -0.000206
      4.21649     -1.59488      6.43191         0.001395      0.001528      0.000080
      3.71839     -3.15725     10.13223        -0.001238      0.000162     -0.001089
      0.47147     -3.18991     12.38874         0.001925     -0.000397      0.001096
      0.80251      0.01013      8.20983        -0.000823     -0.000784      0.000703
      4.13928     -3.17777      2.40116        -0.000769     -0.001007     -0.000640
      0.90955     -3.15628      4.66921         0.002678     -0.000128      0.001946
      1.19746      0.08876      0.48681        -0.001433     -0.000679      0.000230
 -----------------------------------------------------------------------------------
    total drift:                                0.020220     -0.005233     -0.009608
```

Strain 3 reversed is ε₃ = −1%, ε₄ = −1.5%.

```
point 1
DAV:  47    -0.788139688072E+03   -0.15109E-05   -0.15348E-05 16776   0.241E-02
   1 F= -.78813969E+03 E0= -.78813969E+03  d E =-.286696E-59  mag=     0.0000
  in kB      10.66730     3.15116    37.24302     0.38696    14.55062     2.25362
  largest force 1046.2 meV/Å
point 2
DAV:  14    -0.788194482998E+03   -0.18582E-05   -0.12619E-05 14376   0.170E-02
   1 F= -.78819448E+03 E0= -.78819448E+03  d E =-.326272E-56  mag=     0.0000
  in kB      -1.06917    -2.14294     9.69927     0.50031     4.31176     1.72184
  largest force 188.5 meV/Å
point 3
DAV:  18    -0.788187119510E+03   -0.16858E-05   -0.31286E-06 10568   0.847E-03
   1 F= -.78818712E+03 E0= -.78818712E+03  d E =-.249952E-30  mag=     0.0000
  in kB      -3.09556    -0.73126     2.30351     0.89257     2.51461    -0.86674
  largest force 375.0 meV/Å
point 4
DAV:  15    -0.788215885930E+03   -0.13777E-05   -0.33724E-06 11144   0.877E-03
   1 F= -.78821589E+03 E0= -.78821589E+03  d E =-.135967E-48  mag=     0.0000
  in kB       0.28249    -1.13005    10.35764     0.60629     5.42446     1.30133
  largest force 51.7 meV/Å
point 5
DAV:  14    -0.788217452605E+03   -0.21986E-05   -0.36910E-06 11544   0.892E-03
   1 F= -.78821745E+03 E0= -.78821745E+03  d E =-.102492E-43  mag=     0.0000
  in kB       0.92123     0.09220    10.61447     0.40175     5.26651     0.36646
  largest force 50.0 meV/Å
point 6
DAV:  14    -0.788216167284E+03   -0.10532E-05   -0.21147E-06 10704   0.814E-03
   1 F= -.78821617E+03 E0= -.78821617E+03  d E =-.345641E-39  mag=     0.0000
  in kB       0.41245    -0.04704    10.71605     0.72454     5.68659     0.73995
  largest force 57.6 meV/Å
point 7
DAV:  45    -0.788217374122E+03   -0.77755E-06   -0.48762E-06 13640   0.166E-02
   1 F= -.78821737E+03 E0= -.78821737E+03  d E =-.103464E-43  mag=     0.0000
  in kB       0.84787     0.03669    10.57129     0.42133     5.26315     0.38014
  largest force 50.0 meV/Å
point 8
DAV:  16    -0.788188256301E+03   -0.20349E-05   -0.39730E-06 11408   0.118E-02
   1 F= -.78818826E+03 E0= -.78818826E+03  d E =-.238616E-46  mag=     0.0000
  in kB      -3.18046    -3.33045     7.77229     1.03819     5.95215     2.36334
  largest force 149.6 meV/Å
point 9
DAV:  15    -0.788219124600E+03   -0.11357E-05   -0.27102E-06 10832   0.732E-03
   1 F= -.78821912E+03 E0= -.78821912E+03  d E =-.577346E-40  mag=     0.0000
  in kB       0.79447    -0.02778    11.11277     0.69070     5.88920     0.48859
  largest force 33.2 meV/Å
point 10
DAV:  14    -0.788219506818E+03   -0.54337E-06   -0.74453E-07  9624   0.619E-03
   1 F= -.78821951E+03 E0= -.78821951E+03  d E =-.242837E-43  mag=     0.0000
  in kB       0.25641    -0.78850    10.49341     0.45921     5.96806     0.82640
  largest force 36.3 meV/Å
point 11
DAV:  14    -0.788220728845E+03   -0.40609E-06   -0.62080E-07  9432   0.462E-03
   1 F= -.78822073E+03 E0= -.78822073E+03  d E =-.573425E-42  mag=     0.0000
  in kB       0.56293    -0.28550    10.64490     0.58668     5.65050     0.67024
  largest force 14.6 meV/Å
point 12
DAV:  14    -0.788220598901E+03   -0.30324E-06   -0.38218E-07  9216   0.375E-03
   1 F= -.78822060E+03 E0= -.78822060E+03  d E =-.880630E-42  mag=     0.0000
  in kB       0.46709    -0.29931    10.68525     0.50455     5.71202     0.61299
  largest force 15.3 meV/Å
point 13
DAV:  14    -0.788220883350E+03   -0.34876E-06   -0.34665E-07  8416   0.379E-03
   1 F= -.78822088E+03 E0= -.78822088E+03  d E =-.190290E-41  mag=     0.0000
  in kB       0.50506    -0.33081    10.71667     0.55080     5.80758     0.60042
  largest force 5.3 meV/Å
point 14
DAV:  14    -0.788220658194E+03   -0.14218E-06   -0.24455E-07  8600   0.284E-03
   1 F= -.78822066E+03 E0= -.78822066E+03  d E =-.199445E-42  mag=     0.0000
  in kB       0.53568    -0.38635    10.64707     0.54130     5.73091     0.74365
  largest force 13.5 meV/Å
point 15
DAV:  14    -0.788220916822E+03   -0.24140E-06   -0.20279E-07  8320   0.366E-03
   1 F= -.78822092E+03 E0= -.78822092E+03  d E =-.985319E-42  mag=     0.0000
  in kB       0.54059    -0.29336    10.70489     0.53860     5.73593     0.65580
  largest force 3.6 meV/Å
point 16
DAV:  14    -0.788220919273E+03   -0.69442E-07   -0.57188E-08  8064   0.129E-03
   1 F= -.78822092E+03 E0= -.78822092E+03  d E =-.105397E-41  mag=     0.0000
  in kB       0.53677    -0.29741    10.70145     0.53836     5.73580     0.65595
  largest force 3.6 meV/Å
```

The last point's cell, positions and forces are:

```
  volume of cell :      651.22
      direct lattice vectors                 reciprocal lattice vectors
     0.000000000 -6.435919200  0.048269400     0.074775694 -0.155356250  0.002894761
     6.686590000  3.217949200 -0.022761700     0.149551389  0.000061079  0.008143867
    -0.824042300 -0.114646300 15.133310400    -0.000013568  0.000495618  0.066082411

 POSITION                                       TOTAL-FORCE (eV/Angst)
 -----------------------------------------------------------------------------------
      0.92113     -4.69161      8.56139         0.000604     -0.000466      0.000321
      4.11245     -1.50897     10.53828        -0.000560     -0.000538      0.001325
      0.71808     -1.39018     12.04968        -0.000223     -0.000162     -0.000083
      0.50487     -2.05831      8.10746        -0.001025     -0.000680      0.000315
      0.29211     -5.24187     11.93007        -0.000474     -0.000551      0.000615
      3.86643      1.19548      9.69434        -0.000966      0.000007     -0.001473
      5.75270      0.11663     13.16120         0.000300      0.000662      0.000953
      5.75709      2.82727     14.44298        -0.001714      0.001604      0.001655
      5.02238     -0.55957      8.07255        -0.000078     -0.000559     -0.000732
      4.73198     -3.72680     11.89533         0.000744     -0.001271      0.000322
      3.01142      0.34866     12.15992         0.002336      0.000649      0.000204
      1.81916     -3.54187     13.35202         0.000571      0.000741     -0.000387
      1.71423     -0.39534      9.84363        -0.000145     -0.000890      0.000968
      5.89890     -3.38474      9.73436        -0.000607      0.000391     -0.000032
      3.49869     -2.94245      8.30224        -0.002007      0.002291      0.000036
      2.14404     -3.36550     10.73006        -0.000383     -0.001047      0.001540
      1.82890      0.07156     14.64518        -0.001588      0.000866     -0.001058
     -0.41143     -3.11357     10.42363        -0.000971     -0.000304      0.000470
      0.93093     -4.47642      0.57774         0.000265     -0.000639      0.000957
      4.28940     -1.29980      2.15754         0.000743     -0.000600      0.000933
      0.69615     -1.28119      4.36663         0.001899      0.000037     -0.000869
      1.33882     -1.84258      0.95131        -0.000175     -0.000789     -0.000544
      1.12149     -5.13196      4.49568        -0.000518     -0.000090      0.000779
      4.50903      1.41549      2.96164         0.000492     -0.000919     -0.000118
      6.14041     -0.21624      5.59528        -0.000511      0.001411     -0.001009
      6.15443     -3.02474      6.91885        -0.000195      0.002414      0.000800
      5.43192      0.46167      0.48623        -0.000059     -0.000148      0.001115
      5.14235     -2.80259      4.32258        -0.000081     -0.000520      0.000307
      3.43083     -0.44388      4.61672        -0.001917      0.000011     -0.000107
      2.20618     -2.99576      5.78384        -0.000169      0.000043     -0.000008
      2.12805      0.27950      2.28510         0.000925      0.001388     -0.001071
      6.30984     -3.16847      2.16796         0.000606     -0.000230     -0.000432
      3.89595     -3.60472      0.75121        -0.000665      0.001767     -0.001207
      2.54892     -3.15025      3.16949        -0.000225     -0.001902     -0.001395
      2.22364     -0.28215      7.08115         0.000403      0.001045      0.000605
     -0.00375     -3.38733      2.85166         0.000129     -0.000099      0.000213
      3.18250     -0.09163     10.60215        -0.000305      0.000947     -0.001980
     -0.33877     -0.26706     11.37988         0.001491     -0.000219     -0.002082
     -0.21742     -3.43716      8.78222         0.001332      0.000273      0.000280
      3.59540     -0.01016      3.05587        -0.000354     -0.000081      0.001170
      0.07154     -6.27622      3.85669        -0.000623     -0.000343      0.000901
      0.19190     -3.08328      1.20310         0.000218      0.001070     -0.000313
      3.80176      1.54926     13.87001        -0.002008      0.000416     -0.000999
      4.19409     -1.70631      6.32324        -0.001346      0.002317     -0.000672
      3.72659     -3.34172      9.97549         0.002440     -0.001626     -0.002037
      0.49258     -3.34523     12.22197        -0.001158     -0.000943     -0.000832
      0.77845     -0.15439      8.02043         0.000495     -0.001590     -0.000952
      4.13067     -3.19397      2.42056         0.000978      0.000218      0.002487
      0.87603     -3.18280      4.65478         0.001131     -0.001544      0.001113
      1.21267      0.05853      0.45587         0.002945     -0.001819      0.000006
 -----------------------------------------------------------------------------------
    total drift:                               -0.001854      0.016246      0.020621
```

Strain 4 is ε₅ = 1.5%, ε₆ = 1.5%.

```
point 1
DAV:  43    -0.788147839758E+03   -0.10142E-05   -0.21194E-05 17808   0.228E-02
   1 F= -.78814784E+03 E0= -.78814784E+03  d E =-.537149E-31  mag=     0.0000
  in kB      -4.98836    -4.30326    -7.24222   -16.15199    -0.27380   -22.41393
  largest force 931.2 meV/Å
point 2
DAV:  20    -0.788200843239E+03   -0.14964E-05   -0.15760E-06 10328   0.574E-03
   1 F= -.78820084E+03 E0= -.78820084E+03  d E =-.748704E-36  mag=     0.0000
  in kB      -8.31681    -6.32864    -7.11923    -6.64264    -0.64454    -5.10748
  largest force 156.9 meV/Å
point 3
DAV:  19    -0.788162696226E+03   -0.19440E-05   -0.30152E-06 10128   0.912E-03
   1 F= -.78816270E+03 E0= -.78816270E+03  d E =-.218491E-23  mag=    -0.0000
  in kB      -5.17984    -3.39972    -3.07925    -3.70556    -0.27263     0.00290
  largest force 403.7 meV/Å
point 4
DAV:  16    -0.788220825569E+03   -0.20145E-05   -0.54310E-06 11616   0.103E-02
   1 F= -.78822083E+03 E0= -.78822083E+03  d E =-.249502E-32  mag=     0.0000
  in kB      -6.95903    -5.17079    -5.18996    -7.64863    -0.32696    -5.15953
  largest force 70.3 meV/Å
point 5
DAV:  14    -0.788220425350E+03   -0.10276E-05   -0.25496E-06 11080   0.108E-02
   1 F= -.78822043E+03 E0= -.78822043E+03  d E =-.150305E-25  mag=    -0.0000
  in kB      -6.46669    -4.45984    -5.07154    -7.44055    -0.50140    -6.45501
  largest force 69.2 meV/Å
point 6
DAV:  15    -0.788223529141E+03   -0.11458E-05   -0.18038E-06 10368   0.668E-03
   1 F= -.78822353E+03 E0= -.78822353E+03  d E =-.785115E-30  mag=    -0.0000
  in kB      -7.41135    -5.33202    -5.68811    -7.63662    -0.34135    -5.55709
  largest force 15.8 meV/Å
point 7
DAV:  14    -0.788224851100E+03   -0.18900E-05   -0.11578E-06  9616   0.683E-03
   1 F= -.78822485E+03 E0= -.78822485E+03  d E =-.454157E-28  mag=    -0.0000
  in kB      -7.24161    -5.20857    -5.63658    -7.64013    -0.29788    -5.84995
  largest force 22.6 meV/Å
point 8
DAV:  34    -0.788225322987E+03    0.36460E-07   -0.29742E-06 11968   0.147E-02
   1 F= -.78822532E+03 E0= -.78822532E+03  d E =-.416691E-42  mag=     0.0000
  in kB      -6.96586    -4.95255    -5.51924    -7.63656    -0.26746    -5.83931
  largest force 21.4 meV/Å
point 9
DAV:  17    -0.788224363350E+03   -0.14089E-05   -0.14035E-06 10168   0.574E-03
   1 F= -.78822436E+03 E0= -.78822436E+03  d E =-.654207E-28  mag=    -0.0000
  in kB      -7.22260    -5.01096    -5.34324    -7.63905    -0.32796    -6.00102
  largest force 29.5 meV/Å
point 10
DAV:  15    -0.788225675256E+03   -0.22057E-05   -0.20372E-06  9696   0.772E-03
   1 F= -.78822568E+03 E0= -.78822568E+03  d E =-.130609E-27  mag=    -0.0000
  in kB      -7.03722    -5.04707    -5.45211    -7.67658    -0.33807    -5.85287
  largest force 9.4 meV/Å
point 11
DAV:  14    -0.788225634739E+03   -0.12303E-06   -0.32198E-07  8328   0.257E-03
   1 F= -.78822563E+03 E0= -.78822563E+03  d E =-.744345E-27  mag=    -0.0000
  in kB      -7.01031    -5.00229    -5.31769    -7.69745    -0.29994    -5.97274
  largest force 13.8 meV/Å
point 12
DAV:  14    -0.788225718366E+03   -0.78102E-06   -0.22910E-07  8072   0.357E-03
   1 F= -.78822572E+03 E0= -.78822572E+03  d E =-.784842E-27  mag=    -0.0000
  in kB      -7.05950    -5.04861    -5.41246    -7.68801    -0.33035    -5.87856
  largest force 5.5 meV/Å
point 13
DAV:  14    -0.788225734134E+03    0.36600E-06   -0.14290E-07  8120   0.236E-03
   1 F= -.78822573E+03 E0= -.78822573E+03  d E =-.983565E-27  mag=    -0.0000
  in kB      -7.05721    -5.04689    -5.41142    -7.68826    -0.33049    -5.87818
  largest force 4.4 meV/Å
```

The last point's cell, positions and forces are:

```
  volume of cell :      657.76
      direct lattice vectors                 reciprocal lattice vectors
    -0.048269400 -6.435919200  0.000000000     0.075919337 -0.155947356  0.003461590
     6.710735100  3.268109000  0.051536300     0.149507743 -0.001121308  0.006940662
    -0.709396000 -0.006180300 15.279991800    -0.000504259  0.000003782  0.065421652

 POSITION                                       TOTAL-FORCE (eV/Angst)
 -----------------------------------------------------------------------------------
      0.95241     -4.61219      8.60829         0.000405      0.000163     -0.000283
      4.15844     -1.40023     10.66482         0.000204     -0.000502     -0.000598
      0.77862     -1.32792     12.12879         0.000028     -0.000218      0.000038
      0.56123     -1.97390      8.22228        -0.000397      0.000196     -0.000660
      0.31975     -5.17691     12.02023        -0.000713     -0.000270      0.000415
      3.96385      1.31444      9.85335        -0.000249     -0.000191     -0.000721
      5.82028      0.24884     13.31596         0.000071     -0.000098     -0.001247
      5.90842      2.99136     14.66953        -0.000888      0.001146      0.001765
      5.08780     -0.43069      8.17560        -0.000249     -0.000394     -0.000260
      4.77380     -3.60602     12.03071         0.000391      0.000064     -0.000081
      3.09608      0.46984     12.31199        -0.000554      0.000151     -0.000300
      1.85211     -3.47801     13.44553         0.000058     -0.000138     -0.000788
      1.79416     -0.27286      9.96124         0.000014      0.000100     -0.000519
      5.94490     -3.25220      9.86738        -0.000301     -0.000155      0.000106
      3.54871     -2.82246      8.40724         0.000525     -0.000084     -0.000528
      2.18548     -3.26998     10.82307         0.000525      0.000081     -0.001018
      1.95819      0.19636     14.82091         0.001041     -0.003716     -0.001682
     -0.37566     -3.07361     10.49870         0.000030     -0.000399     -0.000019
      0.89725     -4.46851      0.56623         0.001627      0.000684     -0.000471
      4.32074     -1.24844      2.20746         0.000967     -0.000146      0.001361
      0.72823     -1.25479      4.38580         0.002061     -0.000078      0.000032
      1.34640     -1.83276      0.96165        -0.000751      0.001630      0.001113
      1.11124     -5.10709      4.48970         0.000808      0.000758     -0.000610
      4.52807      1.45928      3.01957         0.000315     -0.001876      0.000880
      6.18540     -0.12943      5.68610        -0.000798      0.000201     -0.001158
      6.20775     -2.89921      7.04459         0.000288     -0.000375     -0.000490
      5.46517      0.54149      0.54813         0.000039     -0.001715      0.000051
      5.15313     -2.74502      4.38383        -0.001179     -0.001079      0.000923
      3.45738     -0.39753      4.67177        -0.002099      0.000401      0.000283
      2.23084     -2.96223      5.81063        -0.000691     -0.000289      0.001855
      2.14526      0.29697      2.31981         0.000701      0.001161      0.000095
      6.31161     -3.11221      2.21817         0.001590      0.000479     -0.001005
      3.90113     -3.53402      0.76506        -0.000736      0.001163      0.000457
      2.55787     -3.09550      3.18811        -0.000651      0.000900      0.000996
      2.29421     -0.21421      7.18164         0.000865     -0.000916      0.001754
      0.00336     -3.36283      2.86154         0.001134      0.000308      0.000683
      3.24858      0.03118     10.74968         0.000146     -0.000438     -0.000056
     -0.27611     -0.18643     11.48907         0.000520     -0.000328      0.000081
     -0.19046     -3.36412      8.84753         0.000284     -0.000050      0.000987
      3.60928      0.03134      3.10609         0.001475     -0.001043      0.000378
      0.05652     -6.24419      3.83442        -0.000864     -0.001401     -0.000160
      0.18884     -3.06801      1.21318        -0.001350      0.000126     -0.002240
      3.91369      1.66984     14.05223        -0.000227     -0.000118      0.000063
      4.24426     -1.60319      6.40998        -0.001909      0.003953     -0.000511
      3.77408     -3.22275     10.08107        -0.000617      0.000003      0.001410
      0.53550     -3.27965     12.30305        -0.000173     -0.000175      0.000750
      0.85128     -0.07396      8.12605        -0.000993      0.000856      0.000227
      4.14194     -3.14734      2.44058         0.000197     -0.000525     -0.000974
      0.90523     -3.15209      4.67639         0.001635     -0.000112     -0.000161
      1.21563      0.06399      0.47124        -0.001553      0.002302     -0.000164
 -----------------------------------------------------------------------------------
    total drift:                                0.017725     -0.012120     -0.002794
```

Strain 4 reversed is ε₅ = −1.5%, ε₆ = −1.5%.

```
point 1
DAV:  34    -0.788148488689E+03   -0.20264E-05   -0.29416E-06 11856   0.125E-02
   1 F= -.78814849E+03 E0= -.78814849E+03  d E =-.963754E-49  mag=     0.0000
  in kB      -2.13458    -3.86374    -0.84603    16.13744     0.45536    22.37644
  largest force 955.6 meV/Å
point 2
DAV:  18    -0.788199551366E+03   -0.14250E-05   -0.32952E-06 11016   0.763E-03
   1 F= -.78819955E+03 E0= -.78819955E+03  d E =-.533201E-39  mag=    -0.0000
  in kB      -1.76693    -3.19053    -2.91467     6.27610     0.75152     4.87952
  largest force 139.4 meV/Å
point 3
DAV:  17    -0.788189737807E+03   -0.19617E-05   -0.34091E-06 11296   0.973E-03
   1 F= -.78818974E+03 E0= -.78818974E+03  d E =-.759876E-47  mag=    -0.0000
  in kB      -0.35255    -3.68681    -4.87660     3.53517     1.04510    -0.23534
  largest force 388.1 meV/Å
point 4
DAV:  14    -0.788222510161E+03   -0.67498E-06   -0.15214E-05 16544   0.126E-02
   1 F= -.78822251E+03 E0= -.78822251E+03  d E =-.117719E-39  mag=    -0.0000
  in kB      -0.18523    -2.84080    -2.13958     7.20800     0.85711     5.02107
  largest force 55.8 meV/Å
point 5
DAV:  14    -0.788221774675E+03   -0.17465E-05   -0.31201E-06 11136   0.827E-03
   1 F= -.78822177E+03 E0= -.78822177E+03  d E =-.352128E-43  mag=    -0.0000
  in kB      -1.92134    -4.21990    -3.75927     6.83888     0.55870     6.04272
  largest force 78.3 meV/Å
point 6
DAV:  14    -0.788225179859E+03   -0.13703E-05   -0.18221E-06 10920   0.695E-03
   1 F= -.78822518E+03 E0= -.78822518E+03  d E =-.264774E-39  mag=    -0.0000
  in kB      -0.80998    -3.10012    -2.77772     7.15980     0.77759     5.27323
  largest force 19.2 meV/Å
point 7
DAV:  14    -0.788226682845E+03   -0.76104E-06   -0.60042E-07  9312   0.562E-03
   1 F= -.78822668E+03 E0= -.78822668E+03  d E =-.252573E-39  mag=    -0.0000
  in kB      -1.23848    -3.53644    -3.24967     7.24741     0.64740     5.62512
  largest force 19.5 meV/Å
point 8
DAV:  14    -0.788226696590E+03   -0.11517E-05   -0.31290E-07  8520   0.611E-03
   1 F= -.78822670E+03 E0= -.78822670E+03  d E =-.183940E-39  mag=    -0.0000
  in kB      -1.04853    -3.48278    -3.12890     7.27640     0.70825     5.71530
  largest force 6.8 meV/Å
point 9
DAV:  14    -0.788226684855E+03   -0.61948E-07   -0.18825E-07  8352   0.241E-03
   1 F= -.78822668E+03 E0= -.78822668E+03  d E =-.954981E-39  mag=    -0.0000
  in kB      -0.94882    -3.38042    -3.02714     7.33878     0.72500     5.66466
  largest force 11.4 meV/Å
point 10
DAV:  48    -0.788226732283E+03   -0.10389E-05   -0.17930E-05 16208   0.245E-02
   1 F= -.78822673E+03 E0= -.78822673E+03  d E =-.263170E-40  mag=    -0.0000
  in kB      -1.09350    -3.53816    -3.20855     7.26134     0.71660     5.72326
  largest force 20.4 meV/Å
point 11
DAV:  16    -0.788225107438E+03   -0.95466E-06   -0.24591E-06 10320   0.633E-03
   1 F= -.78822511E+03 E0= -.78822511E+03  d E =-.392081E-39  mag=    -0.0000
  in kB      -0.98632    -3.37412    -3.06994     7.29436     0.64573     5.45282
  largest force 27.3 meV/Å
point 12
DAV:  14    -0.788226931388E+03   -0.12571E-05   -0.45574E-07  9392   0.681E-03
   1 F= -.78822693E+03 E0= -.78822693E+03  d E =-.170023E-38  mag=    -0.0000
  in kB      -0.95763    -3.44096    -3.16456     7.24013     0.74076     5.59460
  largest force 4.8 meV/Å
point 13
DAV:  14    -0.788226829604E+03   -0.21271E-06   -0.43661E-07  8464   0.303E-03
   1 F= -.78822683E+03 E0= -.78822683E+03  d E =-.128983E-37  mag=    -0.0000
  in kB      -0.91279    -3.36900    -3.14837     7.24550     0.75016     5.58607
  largest force 10.2 meV/Å
point 14
DAV:  14    -0.788226977912E+03   -0.16487E-06   -0.24382E-07  8128   0.307E-03
   1 F= -.78822698E+03 E0= -.78822698E+03  d E =-.649721E-37  mag=    -0.0000
  in kB      -0.96839    -3.40089    -3.11742     7.24950     0.74136     5.60588
  largest force 6.4 meV/Å
point 15
DAV:  14    -0.788226945648E+03   -0.34459E-07   -0.19063E-07  8192   0.202E-03
   1 F= -.78822695E+03 E0= -.78822695E+03  d E =-.837463E-37  mag=    -0.0000
  in kB      -1.01121    -3.48680    -3.21374     7.21685     0.72369     5.63172
  largest force 6.6 meV/Å
point 16
DAV:  14    -0.788226993201E+03   -0.47756E-06   -0.58991E-07  8384   0.333E-03
   1 F= -.78822699E+03 E0= -.78822699E+03  d E =-.107047E-35  mag=    -0.0000
  in kB      -0.92357    -3.37528    -3.13175     7.24344     0.75068     5.57297
  largest force 4.5 meV/Å
point 17
DAV:  14    -0.788226997154E+03   -0.45553E-06   -0.56595E-08  8064   0.321E-03
   1 F= -.78822700E+03 E0= -.78822700E+03  d E =-.277127E-35  mag=    -0.0000
  in kB      -0.92349    -3.37555    -3.13196     7.24292     0.75076     5.57273
  largest force 3.8 meV/Å
```

The last point's cell, positions and forces are:

```
  volume of cell :      657.76
      direct lattice vectors                 reciprocal lattice vectors
     0.048269400 -6.435919200  0.000000000     0.073648878 -0.154825594  0.004583352
     6.662444900  3.167810200 -0.048762500     0.149628686  0.001122215  0.009184186
    -0.938688600  0.006180300 15.292352400     0.000477119  0.000003578  0.065421448

 POSITION                                       TOTAL-FORCE (eV/Angst)
 -----------------------------------------------------------------------------------
      0.89335     -4.60738      8.60121         0.000765      0.000259     -0.000482
      4.04243     -1.44362     10.59657        -0.000498     -0.000499      0.001138
      0.64167     -1.30328     12.12587        -0.000405      0.000104      0.000459
      0.46458     -1.97395      8.19649        -0.001623     -0.000226     -0.000596
      0.26447     -5.15827     12.03163        -0.000993     -0.000605      0.000215
      3.79781      1.25830      9.79282        -0.000227      0.000459     -0.000494
      5.67444      0.15291     13.23480        -0.000227      0.000142     -0.000898
      5.58737      2.91400     14.60100         0.000564     -0.000107     -0.000195
      4.96645     -0.51333      8.09300        -0.000500     -0.001414      0.000529
      4.67645     -3.67393     11.95715         0.000050     -0.000450      0.000356
      2.94561      0.39117     12.26528        -0.001446      0.000835     -0.000401
      1.76728     -3.44149     13.42911        -0.000520     -0.000079      0.000547
      1.64553     -0.31091      9.92820         0.000127     -0.000225      0.000262
      5.84209     -3.31984      9.78160        -0.000350      0.000896      0.000355
      3.43552     -2.88019      8.35161        -0.001818      0.001292      0.000121
      2.09964     -3.31058     10.79553         0.000068     -0.000866      0.000828
      1.67314      0.21820     14.79079         0.000328     -0.000041      0.001164
     -0.45180     -3.05889     10.49730         0.000464      0.000117      0.000244
      0.94869     -4.45863      0.56789        -0.000222     -0.000236      0.000229
      4.26198     -1.32199      2.14852        -0.000248      0.000053     -0.000367
      0.67644     -1.28161      4.37862        -0.001857      0.000416      0.000356
      1.32482     -1.82248      0.95726         0.000185     -0.000215      0.000169
      1.13466     -5.13176      4.47759         0.000191      0.000144      0.000176
      4.49113      1.38506      2.95513        -0.000436      0.000297      0.000226
      6.13078     -0.27596      5.57851        -0.000071     -0.000988     -0.000497
      6.11069     -3.00894      6.94452         0.000138      0.000801     -0.000285
      5.41377      0.40508      0.43081        -0.000122      0.000273      0.000679
      5.12829     -2.84390      4.30780         0.000691      0.000456     -0.000388
      3.40778     -0.46867      4.61927        -0.000746     -0.000110     -0.000035
      2.21007     -2.98781      5.77669        -0.000450      0.000158      0.000327
      2.11089      0.28124      2.28926        -0.000637     -0.000470      0.000574
      6.29938     -3.18963      2.13490        -0.000365     -0.000476      0.000134
      3.90376     -3.63330      0.70912         0.000153      0.000008      0.000571
      2.54985     -3.19215      3.14526         0.000430      0.001057      0.000453
      2.15910     -0.19412      7.13975         0.000504     -0.000409      0.000725
     -0.00845     -3.37571      2.84650         0.000154      0.000112      0.000452
      3.11211     -0.02791     10.69836         0.000703      0.000262     -0.000929
     -0.42620     -0.16628     11.49783         0.001341     -0.000694     -0.000985
     -0.25325     -3.36458      8.85144         0.001221      0.000121     -0.000093
      3.57259     -0.03561      3.05658         0.000090     -0.000140     -0.000353
      0.07303     -6.27407      3.85428         0.001030      0.000664     -0.000652
      0.19022     -3.07564      1.19739        -0.000086     -0.000129     -0.000131
      3.66375      1.63383     13.99036         0.002128     -0.002982     -0.001056
      4.17639     -1.70043      6.34332         0.000870      0.001958     -0.000125
      3.67307     -3.27667     10.02514         0.001187     -0.000291     -0.001091
      0.42766     -3.25380     12.30871         0.000410      0.000493      0.000638
      0.73295     -0.07293      8.10400        -0.000103      0.000125      0.000138
      4.12750     -3.22266      2.38072        -0.000661     -0.000228     -0.001235
      0.88002     -3.18554      4.64919         0.000724      0.000300     -0.000307
      1.19008      0.08046      0.47062         0.000093      0.000078     -0.000469
 -----------------------------------------------------------------------------------
    total drift:                                0.007295     -0.003836      0.014341
```

### From the stresses to their changes

With a finite basis, VASP's normal stresses carry an offset, which its energies don't, and which falls as one over the volume. It can be read from any strain that changes the volume, provided that both its cells settled and stayed in the same state. Between the two signs, Simpson's rule gives the work per volume as (σ₊ + 4σ₀ + σ₋)·ε/3, and the excess of that over the rise in energy per volume, divided by the change in relative volume, is the offset.

| strain | work (MPa) | rise in energy (MPa) | change in relative volume | offset (GPa) |
| --- | --- | --- | --- | --- |
| 1 | 8.62 | 0.62 | 0.020 | 0.400 |
| 2 | 9.15 | 1.36 | 0.020 | 0.389 |
| 3 | 8.22 | -0.15 | 0.020 | 0.418 |

Their median, 0.400 GPa, times the unstrained volume over the cell's own, is taken off every normal stress from here on. The values span 0.029 GPa. That leaves the unstrained cell with a stress of 0.050 0.054 0.056 0.000 0.005 0.000 GPa.

Strain 1. Less the offset, the relaxed stress is 1.465 0.427 0.515 0.000 0.203 0.000 GPa, and the opposite strain's -1.478 -0.341 -0.433 0.000 -0.192 0.000. Half their difference is 1.472 0.384 0.474 0.000 0.198 0.000 GPa. From the first points, with the atoms clamped, it is 4.185 0.860 1.489 0.000 0.093 0.000 GPa. The atoms relaxed away from where the strain put them. Taking half the difference between the two signs, the root mean square and the largest shift of each element are, in mÅ: O 17.8 and 29.3; As 13.6 and 19.2; Eu 7.2 and 7.2; W 5.4 and 7.7.

Strain 2. Less the offset, the relaxed stress is 0.452 2.195 0.449 0.000 0.054 0.000 GPa, and the opposite strain's -0.309 -2.066 -0.346 0.000 -0.051 0.000. Half their difference is 0.380 2.130 0.397 0.000 0.052 0.000 GPa. From the first points, with the atoms clamped, it is 0.867 4.236 0.775 0.000 0.016 0.000 GPa. The atoms relaxed away from where the strain put them. Taking half the difference between the two signs, the root mean square and the largest shift of each element are, in mÅ: O 28.7 and 49.8; As 24.5 and 30.8; Eu 8.5 and 8.5; W 13.8 and 15.4.

Strain 3. Less the offset, the relaxed stress is 0.496 0.421 1.408 0.510 0.090 0.055 GPa, and the opposite strain's -0.458 -0.374 -1.474 -0.574 -0.066 -0.054. Half their difference is 0.477 0.398 1.441 0.542 0.078 0.054 GPa. From the first points, with the atoms clamped, it is 1.474 0.750 4.040 1.429 0.215 0.036 GPa. The atoms relaxed away from where the strain put them. Taking half the difference between the two signs, the root mean square and the largest shift of each element are, in mÅ: O 26.7 and 46.7; As 15.1 and 21.5; Eu 11.5 and 14.0; W 23.0 and 31.6.

Strain 4. Less the offset, the relaxed stress is 0.306 0.104 0.141 0.033 0.588 0.769 GPa, and the opposite strain's -0.308 -0.063 -0.087 -0.075 -0.557 -0.724. Half their difference is 0.307 0.084 0.114 0.054 0.573 0.747 GPa. From the first points, with the atoms clamped, it is 0.143 0.022 0.320 0.036 2.240 1.614 GPa. The atoms relaxed away from where the strain put them. Taking half the difference between the two signs, the root mean square and the largest shift of each element are, in mÅ: O 21.7 and 45.7; As 13.8 and 20.4; Eu 15.3 and 17.2; W 15.2 and 22.5.

### Checks

The energies give a second estimate of each strain's stiffness, ε·Cε/|ε|², which owes nothing to the stresses. It can be much noisier, since the number of plane waves changes in steps with the cell, and so is only a check against gross errors. The sag is the work done on a cell, by the trapezoid rule, less its rise in energy, as a mean over the two signs. It is near zero if the response is linear, and large if the atoms or electrons fell into another state.

| strain | stiffness from the stresses (GPa) | from the energies (GPa) | mean sag (meV/atom) | largest shift of an atom (mÅ) | largest stress that the fit misses (GPa) |
| --- | --- | --- | --- | --- | --- |
| 1 | 147.2 | 148.9 | -0.007 | 30.1 | 0.005 |
| 2 | 213.0 | 214.4 | -0.006 | 52.9 | 0.002 |
| 3 | 69.3 | 69.1 | 0.004 | 50.9 | 0.001 |
| 4 | 44.0 | 44.3 | -0.006 | 47.9 | 0.003 |

To test the strain's size, strain 4 was repeated at half of it.

For ε₅ = 0.75%, ε₆ = 0.75%, the points were:

```
point 1
DAV:  40    -0.788236961090E+03   -0.19360E-05   -0.35564E-06 11584   0.210E-02
   1 F= -.78823696E+03 E0= -.78823696E+03  d E =-.536910E-31  mag=     0.0000
  in kB      -4.96901    -4.61673    -6.06786    -8.07902    -0.15900   -11.25269
  largest force 468.8 meV/Å
point 2
DAV:  12    -0.788248675933E+03   -0.22891E-05   -0.78130E-06 13848   0.141E-02
   1 F= -.78824868E+03 E0= -.78824868E+03  d E =-.209202E-36  mag=     0.0000
  in kB      -6.51684    -5.66786    -5.92697    -3.26862    -0.27794    -2.56502
  largest force 77.3 meV/Å
point 3
DAV:  15    -0.788231783010E+03   -0.17249E-05   -0.63114E-06 13000   0.120E-02
   1 F= -.78823178E+03 E0= -.78823178E+03  d E =-.637169E-26  mag=    -0.0000
  in kB      -4.50735    -3.48806    -3.42553    -1.22977    -0.33520     0.71761
  largest force 242.9 meV/Å
point 4
DAV:  15    -0.788255460273E+03   -0.14794E-05   -0.23817E-06 10664   0.850E-03
   1 F= -.78825546E+03 E0= -.78825546E+03  d E =-.113869E-32  mag=     0.0000
  in kB      -6.08680    -5.08394    -5.12260    -3.90520    -0.17042    -2.63950
  largest force 23.6 meV/Å
point 5
DAV:  44    -0.788255874511E+03   -0.18287E-05   -0.35368E-06 11008   0.937E-03
   1 F= -.78825587E+03 E0= -.78825587E+03  d E =-.127287E-33  mag=     0.0000
  in kB      -6.05844    -5.06610    -5.12885    -3.90955    -0.16968    -2.64911
  largest force 23.8 meV/Å
point 6
DAV:  14    -0.788244210270E+03   -0.13096E-05   -0.25973E-06 11280   0.882E-03
   1 F= -.78824421E+03 E0= -.78824421E+03  d E =-.111933E-25  mag=    -0.0000
  in kB      -4.94730    -4.04617    -4.49447    -3.48811    -0.15715    -3.56900
  largest force 90.6 meV/Å
point 7
DAV:  14    -0.788256717613E+03   -0.24650E-05   -0.12876E-06 10104   0.876E-03
   1 F= -.78825672E+03 E0= -.78825672E+03  d E =-.320305E-31  mag=     0.0000
  in kB      -5.86488    -4.79283    -4.97824    -3.69765    -0.22321    -2.90711
  largest force 11.0 meV/Å
point 8
DAV:  14    -0.788256646709E+03    0.32669E-08   -0.39433E-07  8864   0.282E-03
   1 F= -.78825665E+03 E0= -.78825665E+03  d E =-.330946E-31  mag=    -0.0000
  in kB      -5.96288    -4.83857    -5.06935    -3.88194    -0.19882    -3.09348
  largest force 11.6 meV/Å
point 9
DAV:  14    -0.788256774755E+03   -0.17099E-05   -0.59862E-07  8840   0.757E-03
   1 F= -.78825677E+03 E0= -.78825677E+03  d E =-.289741E-31  mag=     0.0000
  in kB      -5.90872    -4.81038    -5.08665    -3.85800    -0.18906    -2.92705
  largest force 8.0 meV/Å
point 10
DAV:  14    -0.788256652783E+03   -0.20455E-05   -0.89439E-07  8640   0.737E-03
   1 F= -.78825665E+03 E0= -.78825665E+03  d E =-.113711E-30  mag=     0.0000
  in kB      -5.99796    -4.91437    -5.07605    -3.74704    -0.22013    -2.85526
  largest force 12.8 meV/Å
point 11
DAV:  14    -0.788256870470E+03    0.16111E-06   -0.36179E-07  8256   0.348E-03
   1 F= -.78825687E+03 E0= -.78825687E+03  d E =-.597593E-31  mag=    -0.0000
  in kB      -5.95982    -4.86993    -5.07186    -3.78426    -0.20301    -2.97883
  largest force 5.4 meV/Å
point 12
DAV:  14    -0.788256696476E+03   -0.62046E-06   -0.30087E-07  8456   0.393E-03
   1 F= -.78825670E+03 E0= -.78825670E+03  d E =-.790479E-31  mag=     0.0000
  in kB      -5.86839    -4.75315    -5.08142    -3.88274    -0.20052    -2.93977
  largest force 11.5 meV/Å
point 13
DAV:  49    -0.788256740788E+03   -0.15595E-05   -0.12987E-06  9920   0.728E-03
   1 F= -.78825674E+03 E0= -.78825674E+03  d E =-.761808E-38  mag=     0.0000
  in kB      -5.97447    -4.87854    -5.08142    -3.78381    -0.20215    -2.97894
  largest force 4.6 meV/Å
point 14
DAV:  14    -0.788256387828E+03   -0.24744E-05   -0.51272E-07  9824   0.972E-03
   1 F= -.78825639E+03 E0= -.78825639E+03  d E =-.552875E-31  mag=     0.0000
  in kB      -5.90402    -4.78802    -5.09268    -3.84036    -0.20961    -2.88184
  largest force 15.2 meV/Å
point 15
DAV:  14    -0.788256795859E+03   -0.88188E-06   -0.28686E-07  8592   0.539E-03
   1 F= -.78825680E+03 E0= -.78825680E+03  d E =-.747852E-32  mag=     0.0000
  in kB      -5.94214    -4.84168    -5.09024    -3.82243    -0.18920    -2.93788
  largest force 3.9 meV/Å
point 16
DAV:  14    -0.788256810005E+03   -0.17070E-05   -0.22133E-07  8064   0.648E-03
   1 F= -.78825681E+03 E0= -.78825681E+03  d E =-.139230E-31  mag=     0.0000
  in kB      -5.94905    -4.84765    -5.09582    -3.82448    -0.18916    -2.93726
  largest force 4.1 meV/Å
```

For ε₅ = −0.75%, ε₆ = −0.75%, the points were:

```
point 1
DAV:  43    -0.788237335508E+03   -0.21102E-05   -0.15230E-06  9904   0.121E-02
   1 F= -.78823734E+03 E0= -.78823734E+03  d E =-.269060E-40  mag=    -0.0000
  in kB      -3.59496    -4.34138    -2.85828     8.07245     0.20588    11.15451
  largest force 474.4 meV/Å
point 2
DAV:  11    -0.788250780597E+03   -0.15442E-05   -0.16175E-05 16920   0.151E-02
   1 F= -.78825078E+03 E0= -.78825078E+03  d E =-.173624E-38  mag=     0.0000
  in kB      -3.07833    -3.82287    -3.57864     3.20327     0.38278     2.52677
  largest force 52.9 meV/Å
point 3
DAV:  13    -0.788233179566E+03   -0.20290E-05   -0.15319E-05 13544   0.131E-02
   1 F= -.78823318E+03 E0= -.78823318E+03  d E =-.820261E-47  mag=     0.0000
  in kB      -3.61937    -5.19211    -5.82733     1.55639     0.43181    -0.16550
  largest force 227.2 meV/Å
point 4
DAV:  12    -0.788255945124E+03   -0.20104E-05   -0.12848E-05 15480   0.120E-02
   1 F= -.78825595E+03 E0= -.78825595E+03  d E =-.307270E-38  mag=     0.0000
  in kB      -2.21578    -3.66283    -3.40278     3.90085     0.33892     2.54056
  largest force 34.6 meV/Å
point 5
DAV:  14    -0.788254034195E+03   -0.79966E-06   -0.66193E-07  9704   0.684E-03
   1 F= -.78825403E+03 E0= -.78825403E+03  d E =-.225829E-43  mag=     0.0000
  in kB      -3.41273    -4.74447    -4.38014     3.80494     0.25483     3.31426
  largest force 39.0 meV/Å
point 6
DAV:  14    -0.788256576393E+03   -0.13688E-05   -0.51292E-07  9896   0.639E-03
   1 F= -.78825658E+03 E0= -.78825658E+03  d E =-.415036E-38  mag=     0.0000
  in kB      -2.94254    -4.00984    -3.89868     3.64904     0.35195     2.90904
  largest force 12.0 meV/Å
point 7
DAV:  14    -0.788256585531E+03   -0.74705E-06   -0.42118E-07  8808   0.534E-03
   1 F= -.78825659E+03 E0= -.78825659E+03  d E =-.332761E-39  mag=     0.0000
  in kB      -3.10694    -4.25497    -4.07428     3.69371     0.29583     2.91263
  largest force 10.8 meV/Å
point 8
DAV:  14    -0.788256757881E+03   -0.35223E-06   -0.28693E-07  8248   0.291E-03
   1 F= -.78825676E+03 E0= -.78825676E+03  d E =-.618549E-38  mag=     0.0000
  in kB      -2.88435    -4.06106    -3.90096     3.76476     0.30533     2.79557
  largest force 6.0 meV/Å
point 9
DAV:  14    -0.788256637140E+03   -0.19297E-06   -0.27728E-07  8632   0.309E-03
   1 F= -.78825664E+03 E0= -.78825664E+03  d E =-.733539E-38  mag=     0.0000
  in kB      -2.87972    -4.00522    -3.85177     3.71984     0.34666     2.85095
  largest force 9.3 meV/Å
point 10
DAV:  14    -0.788256786689E+03   -0.98560E-07   -0.33049E-07  8568   0.261E-03
   1 F= -.78825679E+03 E0= -.78825679E+03  d E =-.598701E-37  mag=     0.0000
  in kB      -2.93356    -4.08128    -3.92401     3.68924     0.33117     2.88511
  largest force 6.2 meV/Å
point 11
DAV:  14    -0.788256700820E+03    0.14916E-07   -0.28711E-07  8392   0.296E-03
   1 F= -.78825670E+03 E0= -.78825670E+03  d E =-.288773E-38  mag=     0.0000
  in kB      -2.96447    -4.11099    -3.93348     3.75080     0.27223     2.82308
  largest force 7.8 meV/Å
point 12
DAV:  42    -0.788256536571E+03   -0.19337E-05   -0.58349E-06 12744   0.712E-03
   1 F= -.78825654E+03 E0= -.78825654E+03  d E =-.193272E-38  mag=     0.0000
  in kB      -2.97841    -4.15732    -4.05031     3.76166     0.30549     2.80145
  largest force 9.2 meV/Å
point 13
DAV:  15    -0.788256028851E+03   -0.16060E-05   -0.43219E-06 10992   0.100E-02
   1 F= -.78825603E+03 E0= -.78825603E+03  d E =-.238269E-36  mag=     0.0000
  in kB      -2.96953    -4.08874    -3.99654     3.66622     0.36148     2.88692
  largest force 17.8 meV/Å
point 14
DAV:  14    -0.788256648641E+03   -0.19097E-06   -0.30037E-07  8992   0.360E-03
   1 F= -.78825665E+03 E0= -.78825665E+03  d E =-.114647E-35  mag=     0.0000
  in kB      -2.87370    -4.03696    -3.92076     3.67474     0.35199     2.81779
  largest force 4.5 meV/Å
point 15
DAV:  14    -0.788256556132E+03   -0.19647E-06   -0.22917E-07  8120   0.321E-03
   1 F= -.78825656E+03 E0= -.78825656E+03  d E =-.430355E-36  mag=     0.0000
  in kB      -2.93823    -4.09030    -3.96634     3.66122     0.31209     2.83996
  largest force 8.9 meV/Å
point 16
DAV:  14    -0.788256677429E+03   -0.98509E-07   -0.21407E-07  8224   0.233E-03
   1 F= -.78825668E+03 E0= -.78825668E+03  d E =-.151481E-35  mag=     0.0000
  in kB      -2.88812    -4.05933    -3.93455     3.73470     0.32693     2.83251
  largest force 2.8 meV/Å
point 17
DAV:  14    -0.788256681035E+03   -0.22541E-06   -0.75060E-08  8064   0.246E-03
   1 F= -.78825668E+03 E0= -.78825668E+03  d E =-.225851E-35  mag=     0.0000
  in kB      -2.88984    -4.06072    -3.93504     3.73459     0.32705     2.83286
  largest force 2.8 meV/Å
```

Less the offset, the relaxed stress is 0.195 0.085 0.109 0.019 0.294 0.382 GPa, and the opposite strain's -0.111 0.006 -0.007 -0.033 -0.283 -0.373. Half their difference is 0.153 0.039 0.058 0.026 0.289 0.378 GPa. Doubled, that is 0.306 0.079 0.116 0.052 0.577 0.756 GPa, against the whole strain's 0.307 0.084 0.114 0.054 0.573 0.747. The difference has a part of 0.0012 GPa that is common to the three normal stresses, and at most 0.0093 GPa besides. The first is read as noise in the pressure, which any strain would have, and over a normal strain of 1% it is 0.12 GPa in a constant. The second holds noise as well as any curvature, and over the whole strain's smallest component, 1.5%, it is 0.62 GPa.

### The tensor

A least-squares fit of a tensor with the crystal's symmetry to all these stresses has 7 to spare. It leaves at most 0.48 GPa unexplained in a constant, and a standard deviation of 0.26 GPa. With the atoms relaxed it is, in GPa:

```
   147.2     38.2     47.5      0.0     20.2      0.0
    38.2    213.0     39.8      0.0      5.5      0.0
    47.5     39.8    144.1      0.0      7.6      0.0
     0.0      0.0      0.0     36.1      0.0      3.6
    20.2      5.5      7.6      0.0     38.2      0.0
     0.0      0.0      0.0      3.6      0.0     49.8
```

With the atoms clamped it is:

```
   418.5     86.4    148.2      0.0      9.4      0.0
    86.4    423.6     76.3      0.0      1.5      0.0
   148.2     76.3    404.0      0.0     21.4      0.0
     0.0      0.0      0.0     95.2      0.0      2.4
     9.4      1.5     21.4      0.0    149.3      0.0
     0.0      0.0      0.0      2.4      0.0    107.6
```

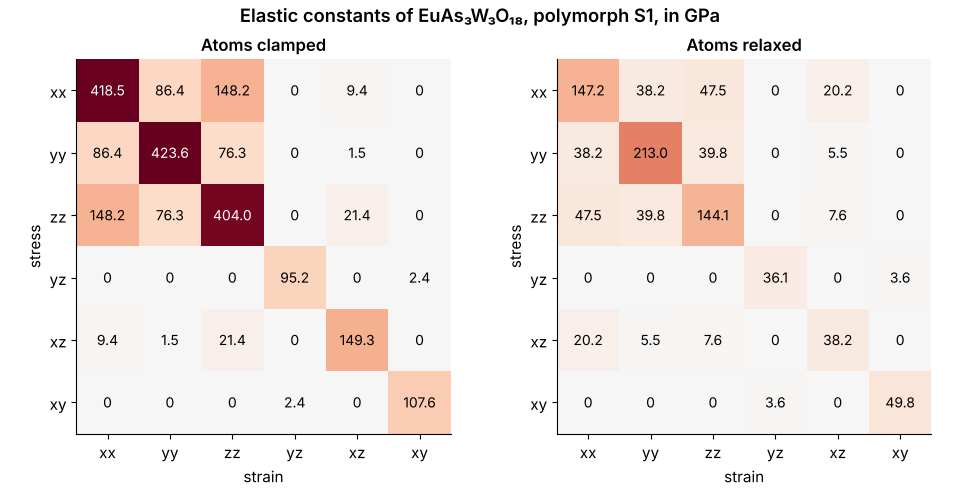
The elastic constants of polymorph S1 in GPa, with the atoms carried along by the strain (left) and after they relax (right). The atoms' own relaxation lowers the six diagonal constants by 50 to 74%.

The error bar of a constant is taken as the root of the summed squares of the fit's scatter and the change with the size of the strain, which is √(0.26² + 0.62²) = 0.68 GPa. A constant with an index of 1, 2 or 3 also has the noise in the pressure, which makes √(0.68² + 0.12²) = 0.69 GPa. It covers those alone, as far as the runs here test them. It leaves out the k-mesh, which wasn't tested, the cutoff, the Fourier grids, the limit on forces, the stress left in the unstrained cell, the functional's error and the effect of temperature.

A crystal is mechanically stable if every strain costs energy, which needs all six eigenvalues to be positive in Kelvin's form, where each shear's row and column is multiplied by √2. They are 65.5, 70.4, 101.3, 102.0, 150.8 and 262.2 GPa. It is mechanically stable, since the tensor's least eigenvalue is 65.5 GPa, for a strain in the proportions ε₁ = −0.3, ε₃ = 0.07, ε₅ = 1. This tests uniform strains only. The atoms relax within each strained cell's own size and symmetry, so an unstable vibration need not show.

### A polycrystal's moduli

The compliance is the tensor's inverse. In 1/TPa it is:

```
    8.30    -0.97    -2.27     0.00    -3.81     0.00
   -0.97     5.07    -1.08     0.00     0.00     0.00
   -2.27    -1.08     8.00     0.00    -0.25     0.00
    0.00     0.00     0.00    27.89     0.00    -2.02
   -3.81     0.00    -0.25     0.00    28.27     0.00
    0.00     0.00     0.00    -2.02     0.00    20.24
```

Voigt's bound gives every grain the same strain. With A = C₁₁ + C₂₂ + C₃₃ = 504.3, B = C₁₂ + C₁₃ + C₂₃ = 125.5 and D = C₄₄ + C₅₅ + C₆₆ = 124.1 GPa, the bulk modulus is (A + 2B)/9 = 83.9 GPa and the shear modulus (A − B + 3D)/15 = 50.1 GPa. Reuss's bound gives every grain the same stress. The same sums of the compliance are A′ = 21.37, B′ = -4.32 and D′ = 76.39 per TPa, so the bulk modulus is 1/(A′ + 2B′) = 78.5 GPa and the shear modulus 15/(4A′ − 4B′ + 3D′) = 45.2 GPa.

Hill's means of the two bounds are K = 81.2 GPa and G = 47.6 GPa. Young's modulus is then 9KG/(3K + G) = 119.5 GPa, and Poisson's ratio (3K − 2G)/(6K + 2G) = 0.255. The universal index of anisotropy comes from the ratios of the bounds, as 5 × 50.065/45.190 + 83.926/78.514 − 6 = 0.61, where an isotropic solid has 0.

Pugh's ratio K/G is 1.71. The larger it is, the more easily the crystal shears for its resistance to compression.

### How it depends on direction

Written with four indices, C_ijkl is the entry of Voigt's matrix, and S_ijkl is that of the compliance above, halved for each of its two pairs of indices that is a shear. Along a unit vector n, Young's modulus is 1/(S_ijkl n_i n_j n_k n_l), and the linear compressibility, by which a pressure shortens that direction, is S_ijkk n_i n_j. The shear modulus and Poisson's ratio also depend on a second direction at right angles, so the table has their ranges. The squares of the three sound speeds are the eigenvalues of C_ijkl n_j n_l over the density. The directions are those of the conventional cell.

| direction | Young's modulus (GPa) | linear compressibility (1/TPa) | shear modulus (GPa) | Poisson's ratio | sound speeds (km/s) |
| --- | --- | --- | --- | --- | --- |
| [1 0 0] | 120.5 | 5.06 | 35.4 to 49.4 | 0.12 to 0.27 | 2.37, 2.85, 4.96 |
| [0 1 0] | 197.3 | 3.02 | 35.2 to 50.7 | 0.19 to 0.21 | 2.40, 2.87, 5.89 |
| [0 0 1] | 124.3 | 4.87 | 34.6 to 35.6 | 0.13 to 0.26 | 2.41, 2.43, 4.83 |
| [1 1 0] | 118.4 | 4.68 | 35.0 to 59.4 | 0.18 to 0.26 | 2.37, 3.21, 4.93 |
| [1 0 1] | 121.1 | 2.83 | 43.8 to 50.6 | 0.13 to 0.53 | 2.71, 2.87, 5.11 |
| [1 0 −1] | 84.2 | 6.86 | 37.9 to 46.7 | 0.09 to 0.34 | 2.52, 2.77, 4.21 |
| [0 1 1] | 108.3 | 4.59 | 36.2 to 46.4 | 0.21 to 0.30 | 2.49, 2.93, 4.72 |
| [1 1 1] | 116.3 | 2.85 | 48.6 to 50.1 | 0.19 to 0.48 | 2.84, 2.96, 5.05 |
| [1 1 −1] | 84.3 | 6.53 | 39.7 to 49.3 | 0.11 to 0.34 | 2.66, 2.87, 4.23 |

Over all directions, given as Cartesian unit vectors, Young's modulus runs from 81.1 GPa along (0.80, 0.00, -0.60) to 197.3 GPa along (0.00, 1.00, 0.00), and the linear compressibility runs from 2.82 per TPa along (0.67, 0.00, 0.74) to 6.89 per TPa along (0.74, 0.00, -0.67). The shear modulus runs from 33.7 to 72.0 GPa, and Poisson's ratio from 0.08 to 0.53.

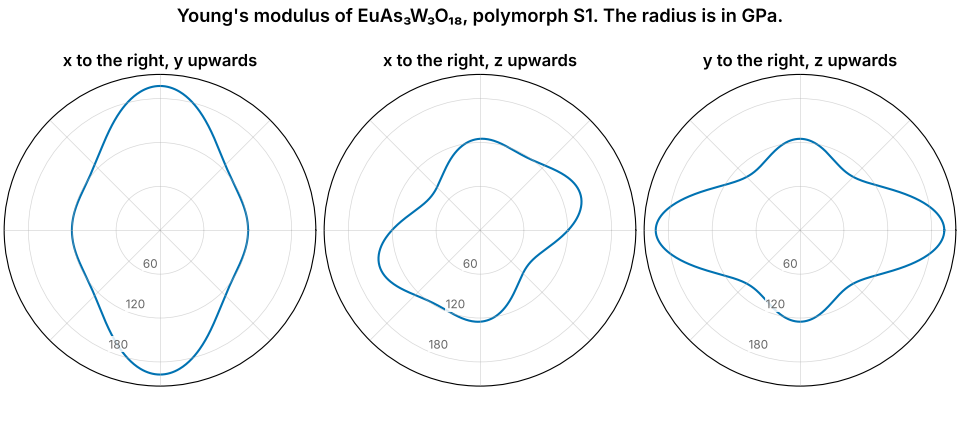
Young's modulus of polymorph S1 along each direction in the three Cartesian planes. An isotropic solid would give three equal circles. Over all directions, in these planes or not, it runs from 81.1 to 197.3 GPa.

### Sound and the Debye temperature

With the standard atomic masses, the cell's 2432.46 u in 657.84 Å³ make a density ρ of 6.140 g/cm³. In a polycrystal the longitudinal speed is √((K + 4G/3)/ρ) = 4.855 km/s and the transverse √(G/ρ) = 2.785 km/s. With these as v_l and v_t, Debye's mean speed is v = [(2/v_t³ + 1/v_l³)/3]^(−1/3) = 3.094 km/s. Averaging the single crystal's own 1/v³ over directions gives 3.052 km/s instead. With 50 atoms in the cell, Debye's wave number is k_D = (6π² N/V)^(1/3) = 1.6511 per Å, and the Debye temperature is ħ k_D v/k_B = 390 K. It governs the lattice's heat capacity at low temperatures, and ignores the optical branches.

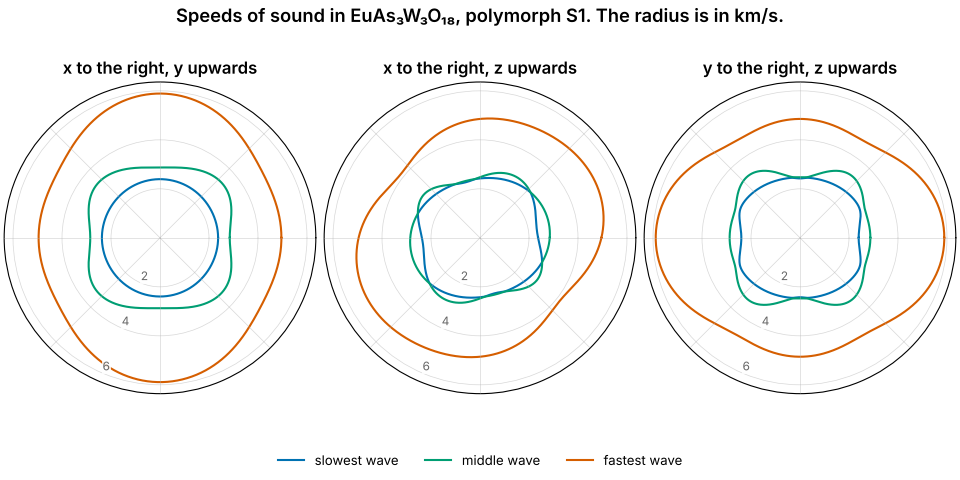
The phase speeds of the three sound waves of polymorph S1 along each direction in the three Cartesian planes. In these planes the slowest falls to 2.34 km/s, and the fastest reaches 5.89 km/s.

For error bars, the working above was repeated on 1,000 tensors. In each, every independent constant was shifted by a Gaussian draw with a standard deviation of 0.68 GPa. The noise in the pressure, 0.12 GPa, was drawn once for all the constants whose indices are both at most 3, and separately for each that has one such index. Half the range that holds the middle 68% of the results gives K = 81.2 ± 0.3 GPa, G = 47.6 ± 0.3 GPa, a Young's modulus of 119.5 ± 0.6 GPa, a Poisson's ratio of 0.255 ± 0.002, a longitudinal speed of 4.85 ± 0.01 km/s, a transverse speed of 2.79 ± 0.01 km/s and a Debye temperature of 390 ± 1 K. These leave out the uncertainty of Hill's mean itself, which the bounds put within ±2.7 GPa for K and ±2.4 GPa for G.

### Films

A film that is held to a substrate has an equal strain e in its plane and no stress on its faces. Its energy per volume is M e², where M is the plane's biaxial modulus, and its strain along the normal is proportional to e. The tensor gives these for the low-index planes:

| plane | biaxial modulus (GPa) | normal strain over e | energy at a misfit of 2% (meV/atom) |
| --- | --- | --- | --- |
| (1 0 0) | 192.7 | -0.55 | 6.3 |
| (0 1 0) | 178.9 | -0.37 | 5.9 |
| (0 0 1) | 186.0 | -0.58 | 6.1 |
| (1 1 0) | 166.6 | -0.51 | 5.5 |
| (1 0 1) | 160.7 | -0.63 | 5.3 |
| (1 0 −1) | 188.7 | -0.89 | 6.2 |
| (0 1 1) | 157.9 | -0.59 | 5.2 |
| (1 1 1) | 146.2 | -0.65 | 4.8 |
| (1 1 −1) | 162.5 | -0.66 | 5.3 |

### How far to trust it

These are the constants of a perfect crystal at 0 K without vibrations. Warming usually softens a crystal, and pores soften a polycrystal much more. No error bar here covers the functional's own error. The cell has no centre of inversion, so a strain may polarise it. These constants are at zero electric field, and the sound speeds leave out the stiffening that such a polarisation would bring.

## Ideal strength of EuAs3W3O18, polymorph S1

The ideal strength is the highest stress that a perfect crystal bears before it gives way. A real one fails at its flaws far sooner, but the ideal strength sets the limit, and shows which bonds go first and whether shear or tension is the easier way to fail.

The settings and the unstrained structure are those of the elastic constants: VASP with plane waves up to 600 eV and r²SCAN+rVV10 with a Hubbard U of 7.5 eV on Eu's f shell (fitted to HSE06's gap), in a cell of 50 atoms with a 4×3×2 k-mesh. There is no spin–orbit coupling. The spins are in the lowest collinear order that fits this cell. A larger cell may hold a lower one. A load is applied in steps, each to the last one's relaxed cell. One strain is imposed, and the other five and the atoms relax until those stresses match the unstrained cell's, to forces under 10 meV/Å, or 20 after eight points. A relaxation starts from a guess in the open learned potential PET-OMat, where that stays near the start. That guess could break a bond too soon, so where the stress falls by over 3% straight after its highest, the step is done again without it. A load ends once its stress has fallen by about 2% from its highest, or after twelve steps, or at a step that doesn't settle. So only the first peak is found, which may be a slip or a change of structure rather than a fracture. The first pull is across the most widely spaced planes. The shear slides the most widely spaced planes along their shortest repeat, in one sense only. The cell keeps whatever symmetry the load leaves it, so a weaker way of failing that breaks that symmetry, or needs a larger cell, would be missed. The numbers of k-points and of points in the Fourier grids stay as they were, so along a stretch the k-mesh gets finer and the grids coarser.

For each point the listings have VASP's last cycle, its energy in eV and its stress, and then the largest force. The stress is in kbar, in the order xx, yy, zz, xy, yz, zx, and is positive in compression. In the tables it is multiplied by −0.1 and resolved on the load. It is the true stress, and the strain is the engineering one. Normal stresses first have the finite basis's offset taken off, which is 0.400 GPa, with tension positive, times the unstrained volume over the cell's own. The unstrained cell keeps a stress of 0.050 0.054 0.056 0.000 0.005 0.000 GPa, with tension positive and in the order xx, yy, zz, yz, xz, xy. Indices are the conventional cell's, and Cartesian directions refer to the frame that has x along a and y along b. The unstrained cell's last point was:

```
DAV:  14    -0.788267293488E+03   -0.34033E-06   -0.14084E-07  8064   0.391E-03
   1 F= -.78826729E+03 E0= -.78826729E+03  d E =-.105694E-52  mag=     0.0000
  in kB      -4.49875    -4.53721    -4.56525     0.00000     0.00000    -0.05220
```

Gaps are followed on the k-mesh alone, whose points are in the calculated cell's reciprocal vectors, so the true one may be smaller.

The levels, in eV, are:

```
on the mesh  k = 0.0000 0.0000 0.0000  spin 1  highest filled 1.8324  lowest empty 5.2943
on the mesh  k = 0.5000 0.0000 0.0000  spin 2  highest filled 1.7982  lowest empty 5.1670
```

The gap is 5.1670 − 1.8324 = 3.3346 eV.

### The pull across (0 0 1)

In Cartesian axes the pull is along (0.00, 0.00, 1.00). Each step adds a strain of 4% to the last cell.

Step 1:

```
point 1
DAV:  36    -0.787043110867E+03   -0.14619E-05   -0.13616E-05 16128   0.338E-02
   1 F= -.78704311E+03 E0= -.78704311E+03  d E =-.644990E-38  mag=     0.0000
  in kB     -56.80346   -31.92107  -145.16662     0.00000     0.00000    -6.62039
  largest force 2507.6 meV/Å
point 2
DAV:  23    -0.787869483494E+03    0.18830E-05   -0.40121E-06 12384   0.103E-02
   1 F= -.78786948E+03 E0= -.78786948E+03  d E =-.284369E-18  mag=    -0.0000
  in kB      -5.38172    -4.71525   -40.80052     0.00000     0.00000     0.05688
  largest force 414.9 meV/Å
point 3
DAV:  18    -0.787872578973E+03    0.19159E-05   -0.15583E-06 10096   0.645E-03
   1 F= -.78787258E+03 E0= -.78787258E+03  d E =-.666037E-25  mag=    -0.0000
  in kB      -2.27608    -3.61922   -49.12871     0.00000     0.00000    -0.32278
  largest force 86.9 meV/Å
point 4
DAV:  17    -0.787885586155E+03   -0.19805E-05   -0.90599E-07  9608   0.697E-03
   1 F= -.78788559E+03 E0= -.78788559E+03  d E =-.666580E-16  mag=    -0.0000
  in kB      -4.27183    -4.36849   -50.38429     0.00000     0.00000    -0.02660
  largest force 140.7 meV/Å
point 5
DAV:  17    -0.787886893915E+03   -0.19967E-05   -0.17298E-06 10056   0.464E-03
   1 F= -.78788689E+03 E0= -.78788689E+03  d E =-.242871E-16  mag=    -0.0000
  in kB      -4.77482    -4.37932   -47.73718     0.00000     0.00000     0.03172
  largest force 46.6 meV/Å
point 6
DAV:  47    -0.787897881208E+03   -0.20010E-05   -0.25166E-06 11488   0.136E-02
   1 F= -.78789788E+03 E0= -.78789788E+03  d E =-.883587E-21  mag=    -0.0000
  in kB      -4.59477    -4.38600   -47.89418    -0.00000     0.00000     0.17295
  largest force 31.8 meV/Å
point 7
DAV:  15    -0.787897426122E+03   -0.17845E-05   -0.28652E-06 10504   0.798E-03
   1 F= -.78789743E+03 E0= -.78789743E+03  d E =-.465709E-21  mag=    -0.0000
  in kB      -4.82986    -4.47319   -47.61849     0.00000     0.00000    -0.01298
  largest force 32.3 meV/Å
point 8
DAV:  11    -0.787898716705E+03   -0.21384E-05   -0.36793E-06 11536   0.110E-02
   1 F= -.78789872E+03 E0= -.78789872E+03  d E =-.222101E-20  mag=    -0.0000
  in kB      -4.32813    -4.25740   -47.58546     0.00000     0.00000    -0.08549
  largest force 14.5 meV/Å
point 9
DAV:  10    -0.787898793917E+03   -0.19475E-05   -0.43493E-06 11448   0.111E-02
   1 F= -.78789879E+03 E0= -.78789879E+03  d E =-.191398E-20  mag=    -0.0000
  in kB      -4.48320    -4.46634   -47.62019     0.00000     0.00000    -0.04339
  largest force 12.1 meV/Å
point 10
DAV:  10    -0.787898878311E+03   -0.16682E-05   -0.28050E-06 10168   0.115E-02
   1 F= -.78789888E+03 E0= -.78789888E+03  d E =-.507009E-20  mag=    -0.0000
  in kB      -4.38958    -4.45619   -47.56128     0.00000     0.00000    -0.03291
  largest force 3.2 meV/Å
```

The last point's cell, positions and forces are:

```
  volume of cell :      674.51
      direct lattice vectors                 reciprocal lattice vectors
     0.000000000 -6.406817987  0.000000000     0.075510365 -0.156083722  0.004043230
     6.622324280  3.203408993 -0.013386404     0.151020730  0.000000000  0.008086459
    -0.851340431 -0.000000000 15.899425259     0.000127151  0.000000000  0.062902164

 POSITION                                       TOTAL-FORCE (eV/Angst)
 -----------------------------------------------------------------------------------
      0.90211     -4.56793      8.98074        -0.000162     -0.001465      0.000344
      4.02867     -1.38070     11.02927         0.000967     -0.001766     -0.001094
      0.69281     -1.29852     12.52691         0.000340     -0.000752     -0.000060
      0.49253     -1.93653      8.62190         0.001544     -0.001748     -0.002191
      0.27119     -5.13177     12.46265        -0.000869     -0.000674      0.000921
      3.82870      1.30790     10.24639         0.000199     -0.000295      0.000250
      5.67836      0.22645     13.70914         0.000883      0.001831     -0.000694
      5.64149      2.92481     15.31279        -0.001282      0.000919      0.001598
      4.97537     -0.43782      8.41849        -0.000017     -0.000253     -0.000541
      4.64267     -3.60673     12.46873        -0.000192      0.000047      0.001868
      2.96749      0.45063     12.74317        -0.001190     -0.001995     -0.000463
      1.79176     -3.44476     13.88164         0.000410     -0.000801     -0.000608
      1.67665     -0.25071     10.33926         0.001382     -0.001190     -0.001356
      5.78595     -3.23795     10.24700        -0.000615     -0.000708      0.001117
      3.40530     -2.80637      8.75130        -0.001517     -0.001134     -0.000507
      2.08933     -3.25467     11.22131         0.000383      0.000071     -0.000242
      1.76707      0.19027     15.44156        -0.000484     -0.000444     -0.001077
     -0.44499     -3.06207     10.90022         0.000687     -0.001410     -0.000063
      0.91820     -4.47029      0.67218         0.001544      0.001748     -0.002191
      4.25437     -1.30790      2.29668         0.000199      0.000295      0.000250
      0.69686     -1.27504      4.51294        -0.000869      0.000674      0.000921
      1.32778     -1.83889      1.03103        -0.000162      0.001465      0.000344
      1.11848     -5.10829      4.57720         0.000340      0.000752     -0.000060
      4.45434      1.38070      3.07956         0.000967      0.001766     -0.001094
      6.10403     -0.22645      5.75943         0.000883     -0.001831     -0.000694
      6.06716     -2.92481      7.36308        -0.001282     -0.000919      0.001598
      5.40104      0.43782      0.46878        -0.000017      0.000253     -0.000541
      5.06834     -2.80008      4.51902        -0.000192     -0.000047      0.001868
      3.39316     -0.45063      4.79346        -0.001190      0.001995     -0.000463
      2.21743     -2.96206      5.93193         0.000410      0.000801     -0.000608
      2.10232      0.25071      2.38955         0.001382      0.001190     -0.001356
      6.21162     -3.16887      2.29728        -0.000615      0.000708      0.001117
      3.83097     -3.60045      0.80159        -0.001517      0.001134     -0.000507
      2.51500     -3.15214      3.27160         0.000383     -0.000071     -0.000242
      2.19274     -0.19027      7.49185        -0.000484      0.000444     -0.001077
     -0.01932     -3.34475      2.95051         0.000687      0.001410     -0.000063
      3.11188      0.04506     11.16594         0.000854     -0.000238      0.000328
     -0.39909     -0.16197     11.93311        -0.000236     -0.000702      0.000379
     -0.25378     -3.33237      9.24717        -0.000190      0.000224     -0.000446
      3.53755     -0.04506      3.21623         0.000854      0.000238      0.000328
      0.02658     -6.24485      3.98340        -0.000236      0.000702      0.000379
      0.17189     -3.07445      1.29745        -0.000190     -0.000224     -0.000446
      3.74240      1.60685     14.56385        -0.001855     -0.002549     -0.000509
      4.16807     -1.60685      6.61414        -0.001855      0.002549     -0.000509
      3.65560     -3.19169     10.42348         0.001809     -0.001661      0.001659
      0.47194     -3.24117     12.73941        -0.000811     -0.001720      0.001111
      0.78160     -0.05015      8.48432        -0.000037     -0.001973      0.000277
      4.08127     -3.21513      2.47377         0.001809      0.001661      0.001659
      0.89761     -3.16565      4.78969        -0.000811      0.001720      0.001111
      1.20727      0.05015      0.53461        -0.000037      0.001973      0.000277
 -----------------------------------------------------------------------------------
    total drift:                               -0.020713     -0.000337      0.007497
```

The levels, in eV, are:

```
on the mesh  k = 0.0000 0.0000 0.0000  spin 1  highest filled 1.5689  lowest empty 4.7210
on the mesh  k = 0.0000 0.0000 0.5000  spin 2  highest filled 1.5258  lowest empty 4.7205
```

The gap is 4.7205 − 1.5689 = 3.1516 eV.

Step 2:

```
point 1
DAV:  36    -0.786003506298E+03   -0.15183E-05   -0.28457E-06 11632   0.700E-03
   1 F= -.78600351E+03 E0= -.78600351E+03  d E =-.126040E-16  mag=    -0.0000
  in kB     -54.45029   -30.01088  -177.80723    -0.00000    -0.00000    -6.62279
  largest force 2603.4 meV/Å
point 2
DAV:  24    -0.786833810168E+03   -0.11147E-05   -0.12512E-06  9576   0.615E-03
   1 F= -.78683381E+03 E0= -.78683381E+03  d E =-.904316E-59  mag=    -0.0000
  in kB      -7.28026    -5.82013   -67.78449     0.00000    -0.00000     0.50014
  largest force 569.5 meV/Å
point 3
DAV:  26    -0.786847398679E+03    0.14497E-06   -0.12700E-06  9336   0.574E-03
   1 F= -.78684740E+03 E0= -.78684740E+03  d E =-.193670E-65  mag=    -0.0000
  in kB       1.31420    -0.21101   -75.33887    -0.00000    -0.00000    -0.14997
  largest force 369.6 meV/Å
point 4
DAV:  19    -0.786875345919E+03   -0.20976E-05   -0.33428E-06 10800   0.120E-02
   1 F= -.78687535E+03 E0= -.78687535E+03  d E =-.156545E-45  mag=    -0.0000
  in kB      -3.67923    -3.14549   -83.52500    -0.00000    -0.00000    -0.23453
  largest force 203.8 meV/Å
point 5
DAV:  21    -0.786879904883E+03   -0.38465E-06   -0.17720E-06  9688   0.527E-03
   1 F= -.78687990E+03 E0= -.78687990E+03  d E =-.616064E-44  mag=     0.0000
  in kB      -6.94298    -5.77950   -80.60651     0.00000    -0.00000     0.14274
  largest force 185.8 meV/Å
point 6
DAV:  16    -0.786884361758E+03   -0.15624E-05   -0.13457E-06 10008   0.676E-03
   1 F= -.78688436E+03 E0= -.78688436E+03  d E =-.460685E-42  mag=    -0.0000
  in kB      -4.35000    -4.41542   -78.20925     0.00000    -0.00000     0.09328
  largest force 37.8 meV/Å
point 7
DAV:  37    -0.786885960538E+03    0.19455E-06   -0.52868E-06 12888   0.277E-02
   1 F= -.78688596E+03 E0= -.78688596E+03  d E =-.242392E-11  mag=    -0.0000
  in kB      -4.29673    -4.41484   -78.18449    -0.00000     0.00000     0.14343
  largest force 35.2 meV/Å
point 8
DAV:  11    -0.786884274897E+03   -0.16572E-05   -0.15686E-05 18560   0.170E-02
   1 F= -.78688427E+03 E0= -.78688427E+03  d E =-.254101E-62  mag=    -0.0000
  in kB      -4.75745    -4.25114   -78.13187     0.00000     0.00000     0.09963
  largest force 56.1 meV/Å
point 9
DAV:  11    -0.786886800280E+03   -0.58897E-06   -0.56947E-06 12208   0.103E-02
   1 F= -.78688680E+03 E0= -.78688680E+03  d E =-.219540E-55  mag=     0.0000
  in kB      -4.24529    -4.27251   -78.56660    -0.00000     0.00000    -0.09497
  largest force 11.1 meV/Å
point 10
DAV:  11    -0.786886561644E+03   -0.10051E-05   -0.32799E-06 11120   0.103E-02
   1 F= -.78688656E+03 E0= -.78688656E+03  d E =-.668958E-48  mag=     0.0000
  in kB      -4.36221    -4.36144   -78.36703     0.00000     0.00000    -0.03180
  largest force 18.5 meV/Å
```

The last point's cell, positions and forces are:

```
  volume of cell :      694.06
      direct lattice vectors                 reciprocal lattice vectors
    -0.000000024 -6.384187753 -0.000000001     0.076075951 -0.156636998  0.004416322
     6.575856595  3.192093851 -0.059902423     0.152151904 -0.000000001  0.008832644
    -0.960247157  0.000000000 16.541301948     0.000551001 -0.000000000  0.060486720

 POSITION                                       TOTAL-FORCE (eV/Angst)
 -----------------------------------------------------------------------------------
      0.82395     -4.55929      9.36265        -0.001469      0.001466      0.000005
      3.90567     -1.38635     11.44435        -0.002793     -0.001672      0.003367
      0.63125     -1.31765     12.92488        -0.000448     -0.001490      0.004180
      0.40261     -1.92416      9.04424        -0.001994     -0.000119     -0.001079
      0.20386     -5.13397     12.92385        -0.010596     -0.002911      0.003169
      3.73569      1.29105     10.68058        -0.001266     -0.003519     -0.002311
      5.58625      0.22758     14.12376         0.004015      0.002326      0.001173
      5.45495      2.91584     15.98061         0.006584      0.002293     -0.002373
      4.88012     -0.43520      8.69668        -0.001889     -0.001659     -0.000593
      4.53483     -3.61431     12.97496        -0.001042     -0.000407     -0.002950
      2.87306      0.42880     13.19278        -0.000030      0.004659      0.000311
      1.73222     -3.45688     14.33225         0.003103     -0.001145     -0.002352
      1.58660     -0.24480     10.72875        -0.004408      0.001819     -0.000441
      5.63104     -3.22735     10.68341        -0.002325      0.002837      0.006746
      3.25840     -2.81155      9.14385         0.004436      0.000342      0.009804
      1.98838     -3.27027     11.64983        -0.002530     -0.002160     -0.003344
      1.61882      0.19925     16.09379         0.001084      0.001537      0.001309
     -0.52727     -3.10282     11.31208         0.001308     -0.001586     -0.004582
      0.88273     -4.46003      0.77359        -0.001994      0.000119     -0.001079
      4.21582     -1.29105      2.40993        -0.001266      0.003519     -0.002311
      0.68399     -1.25022      4.65320        -0.010596      0.002911      0.003169
      1.30407     -1.82490      1.09200        -0.001469     -0.001466      0.000005
      1.11138     -5.06654      4.65423        -0.000448      0.001490      0.004180
      4.38580      1.38635      3.17370        -0.002793      0.001672      0.003367
      6.06638     -0.22758      5.85311         0.004015     -0.002326      0.001173
      5.93507     -2.91584      7.70996         0.006584     -0.002293     -0.002373
      5.36024      0.43520      0.42603        -0.001889      0.001659     -0.000593
      5.01495     -2.76988      4.70431        -0.001042      0.000407     -0.002950
      3.35319     -0.42880      4.92213        -0.000030     -0.004659      0.000311
      2.21234     -2.92731      6.06160         0.003103      0.001145     -0.002352
      2.06672      0.24480      2.45810        -0.004408     -0.001819     -0.000441
      6.11116     -3.15684      2.41276        -0.002325     -0.002837      0.006746
      3.73852     -3.57264      0.87320         0.004436     -0.000342      0.009804
      2.46850     -3.11392      3.37918        -0.002530      0.002160     -0.003344
      2.09894     -0.19925      7.82314         0.001084     -0.001537      0.001309
     -0.04715     -3.28137      3.04143         0.001308      0.001586     -0.004582
      2.99610      0.04344     11.60271         0.002816      0.002242      0.003190
     -0.50191     -0.17899     12.41077         0.010761      0.000174     -0.015016
     -0.34262     -3.33410      9.65365         0.001001     -0.001354      0.007843
      3.47622     -0.04344      3.33206         0.002816     -0.002242      0.003190
     -0.02178     -6.20520      4.14012         0.010761     -0.000174     -0.015016
      0.13750     -3.05009      1.38300         0.001001      0.001354      0.007843
      3.65998      1.55351     15.06475         0.002682     -0.003694      0.004660
      4.14011     -1.55351      6.79410         0.002682      0.003694      0.004660
      3.53744     -3.18119     10.80529         0.000675      0.003484     -0.009338
      0.41819     -3.25051     13.18116        -0.004689      0.003133     -0.000761
      0.71865     -0.05598      8.85667        -0.002984      0.001874     -0.000619
      4.01757     -3.20300      2.53464         0.000675     -0.003484     -0.009338
      0.89832     -3.13368      4.91051        -0.004689     -0.003133     -0.000761
      1.19878      0.05598      0.58601        -0.002984     -0.001874     -0.000619
 -----------------------------------------------------------------------------------
    total drift:                               -0.017757     -0.000249     -0.067526
```

The levels, in eV, are:

```
on the mesh  k = 0.0000 0.0000 0.0000  spin 1  highest filled 1.3365  lowest empty 4.1196
on the mesh  k = 0.0000 0.0000 0.5000  spin 1  highest filled 1.3199  lowest empty 4.1193
```

The gap is 4.1193 − 1.3365 = 2.7828 eV.

Step 3:

```
point 1
DAV:  36    -0.784473527106E+03    0.21293E-05   -0.76154E-06 12472   0.112E-02
   1 F= -.78447353E+03 E0= -.78447353E+03  d E =-.224513E-12  mag=     0.0000
  in kB     -52.26758   -28.16728  -200.11033     0.00000    -0.00000    -6.60756
  largest force 2782.2 meV/Å
point 2
DAV:  16    -0.785424511281E+03   -0.27170E-06   -0.10756E-05 15032   0.272E-02
   1 F= -.78542451E+03 E0= -.78542451E+03  d E =-.878649E-20  mag=    -0.0000
  in kB      -4.88086    -4.55339   -90.92037     0.00000    -0.00000    -2.05313
  largest force 590.1 meV/Å
point 3
DAV:  29    -0.785491796443E+03    0.10968E-05   -0.73170E-07  8544   0.418E-03
   1 F= -.78549180E+03 E0= -.78549180E+03  d E =-.402234E-18  mag=     0.0000
  in kB      -0.11664    -1.87755   -87.43911     0.00000    -0.00000    -0.90182
  largest force 113.4 meV/Å
point 4
DAV:  36    -0.785499772752E+03   -0.23353E-05   -0.42060E-07  8408   0.351E-03
   1 F= -.78549977E+03 E0= -.78549977E+03  d E =-.169352E-17  mag=    -0.0000
  in kB      -1.40425    -3.12300   -81.08947     0.00000    -0.00000     0.03554
  largest force 257.9 meV/Å
point 5
DAV:  71    -0.785500561824E+03   -0.17710E-07   -0.38373E-07  8536   0.524E-03
   1 F= -.78550056E+03 E0= -.78550056E+03  d E =-.945422E-20  mag=    -0.0000
  in kB      -1.41730    -3.10983   -81.06835     0.00000     0.00000     0.00107
  largest force 257.6 meV/Å
point 6
DAV:  30    -0.785502694345E+03   -0.67349E-06   -0.40126E-07  8288   0.302E-03
   1 F= -.78550269E+03 E0= -.78550269E+03  d E =-.229552E-33  mag=     0.0000
  in kB      -4.55940    -5.57648   -80.88527     0.00000     0.00000    -0.80355
  largest force 195.2 meV/Å
point 7
DAV:  30    -0.785519232582E+03   -0.23476E-05   -0.28308E-06 10104   0.793E-03
   1 F= -.78551923E+03 E0= -.78551923E+03  d E =-.100349E-12  mag=    -0.0000
  in kB      -4.11216    -4.38214   -80.61307     0.00000     0.00000    -0.07783
  largest force 107.7 meV/Å
point 8
DAV:  21    -0.785525900545E+03    0.29794E-06   -0.36356E-07  8264   0.356E-03
   1 F= -.78552590E+03 E0= -.78552590E+03  d E =-.220994E-14  mag=     0.0000
  in kB      -3.96282    -3.84771   -79.34553     0.00000     0.00000    -0.23702
  largest force 39.4 meV/Å
point 9
DAV:  75    -0.785526013621E+03    0.66352E-06   -0.48093E-06 12530   0.348E-02
   1 F= -.78552601E+03 E0= -.78552601E+03  d E =-.853874E-61  mag=     0.0000
  in kB      -3.92510    -3.77463   -79.30746     0.00000    -0.00000    -0.25806
  largest force 39.7 meV/Å
point 10
DAV:  19    -0.785525373959E+03   -0.17957E-05   -0.28169E-07  8510   0.332E-03
   1 F= -.78552537E+03 E0= -.78552537E+03  d E =-.203058E-63  mag=     0.0000
  in kB      -4.25547    -4.09313   -78.84089     0.00000    -0.00000    -0.14859
  largest force 32.1 meV/Å
point 11
DAV:  16    -0.785527239957E+03    0.57847E-06   -0.10491E-06  9810   0.614E-03
   1 F= -.78552724E+03 E0= -.78552724E+03  d E =-.743872E-60  mag=     0.0000
  in kB      -4.09949    -4.12370   -79.00760     0.00000    -0.00000    -0.15846
  largest force 9.9 meV/Å
point 12
DAV:  12    -0.785527532107E+03   -0.15609E-05   -0.25727E-06 10080   0.102E-02
   1 F= -.78552753E+03 E0= -.78552753E+03  d E =-.106896E-60  mag=     0.0000
  in kB      -4.08590    -4.27490   -78.34304     0.00000    -0.00000    -0.06555
  largest force 15.3 meV/Å
```

The last point's cell, positions and forces are:

```
  volume of cell :      725.79
      direct lattice vectors                 reciprocal lattice vectors
     0.000000000 -6.387448550 -0.000000000     0.075836149 -0.156557034  0.006599895
     6.616310830  3.193724275 -0.265994110     0.151672298  0.000000000  0.013199790
    -1.499859631  0.000000000 17.234149866     0.002340930 -0.000000000  0.058228057

 POSITION                                       TOTAL-FORCE (eV/Angst)
 -----------------------------------------------------------------------------------
      0.44500     -4.61870      9.77636        -0.002594      0.000190      0.000396
      3.53541     -1.46099     11.81357         0.003626     -0.001665     -0.005535
      0.29824     -1.40253     13.33336        -0.001222      0.004105     -0.001087
      0.01790     -1.96048      9.47667         0.000661     -0.003001      0.000969
     -0.14196     -5.21439     13.40019         0.001009     -0.008979     -0.005483
      3.38076      1.20350     11.05217        -0.000267     -0.001336      0.004197
      5.32600      0.17319     14.38631        -0.000847     -0.001476     -0.002695
      4.86614      2.96069     16.49821         0.004970      0.006151     -0.000737
      4.59280     -0.48065      8.82432         0.002132      0.005775     -0.006716
      4.26432     -3.69514     13.38013         0.002844     -0.002327     -0.005410
      2.53670      0.34859     13.57294         0.001544     -0.002268     -0.001218
      1.42661     -3.53925     14.74786         0.002896     -0.002822      0.004973
      1.19737     -0.29449     11.13381        -0.007059     -0.003102     -0.003257
      5.23547     -3.29810     11.01001        -0.000743     -0.001937      0.002981
      2.79396     -2.91023      9.55608        -0.000133     -0.001541      0.004027
      1.63976     -3.37282     12.09058         0.000479      0.000806     -0.002846
      0.96771      0.19717     16.82210         0.006815      0.004360      0.001799
     -0.89500     -3.21085     11.73509         0.000625      0.002204     -0.000206
      0.76782     -4.42697      0.85960         0.000661      0.003001      0.000969
      4.13069     -1.20350      2.43509        -0.000267      0.001336      0.004197
      0.60797     -1.17306      4.78311         0.001009      0.008979     -0.005483
      1.19493     -1.76875      1.15929        -0.002594     -0.000190      0.000396
      1.04817     -4.98492      4.71629        -0.001222     -0.004105     -0.001087
      4.28534      1.46099      3.19650         0.003626      0.001665     -0.005535
      6.07593     -0.17319      5.76923        -0.000847      0.001476     -0.002695
      5.61607     -2.96069      7.88113         0.004970     -0.006151     -0.000737
      5.34273      0.48065      0.20724         0.002132     -0.005775     -0.006716
      5.01425     -2.69231      4.76305         0.002844      0.002327     -0.005410
      3.28663     -0.34859      4.95587         0.001544      0.002268     -0.001218
      2.17654     -2.84820      6.13078         0.002896      0.002822      0.004973
      1.94730      0.29449      2.51674        -0.007059      0.003102     -0.003257
      5.98540     -3.08934      2.39293        -0.000743      0.001937      0.002981
      3.54389     -3.47722      0.93900        -0.000133      0.001541      0.004027
      2.38969     -3.01463      3.47350         0.000479     -0.000806     -0.002846
      1.71764     -0.19717      8.20503         0.006815     -0.004360      0.001799
     -0.14507     -3.17659      3.11801         0.000625     -0.002204     -0.000206
      2.63061     -0.03192     11.97231         0.002752      0.000933      0.003760
     -0.86419     -0.25605     12.90831         0.003758      0.009582      0.007179
     -0.71555     -3.38926     10.06818        -0.000097     -0.001660      0.003580
      3.38054      0.03192      3.35524         0.002752     -0.000933      0.003760
     -0.11426     -6.13139      4.29124         0.003758     -0.009582      0.007179
      0.03438     -2.99819      1.45111        -0.000097      0.001660      0.003580
      3.40833      1.50133     15.34941        -0.001816      0.007698      0.003666
      4.15826     -1.50133      6.73233        -0.001816     -0.007698      0.003666
      3.16173     -3.26305     11.18107        -0.001136      0.000889      0.001532
      0.09574     -3.33218     13.61317        -0.004173     -0.004777     -0.002725
      0.36337     -0.10332      9.24535        -0.014023      0.005931     -0.001145
      3.91166     -3.12440      2.56400        -0.001136     -0.000889      0.001532
      0.84567     -3.05527      4.99609        -0.004173      0.004777     -0.002725
      1.11330      0.10332      0.62827        -0.014023     -0.005931     -0.001145
 -----------------------------------------------------------------------------------
    total drift:                               -0.014654     -0.000371     -0.002393
```

The levels, in eV, are:

```
on the mesh  k = 0.5000 0.0000 0.5000  spin 2  highest filled 0.9638  lowest empty 3.5854
on the mesh  k = 0.5000 0.0000 0.0000  spin 2  highest filled 0.9625  lowest empty 3.5852
```

The gap is 3.5852 − 0.9638 = 2.6214 eV.

Step 4:

```
point 1
DAV:  69    -0.783044173663E+03    0.13495E-05   -0.11903E-06  9600   0.542E-03
   1 F= -.78304417E+03 E0= -.78304417E+03  d E =-.648400E-49  mag=     0.0000
  in kB     -50.03169   -26.84744  -195.00511     0.00000     0.00000    -6.90128
  largest force 2985.1 meV/Å
point 2
DAV:  25    -0.784050688453E+03   -0.16967E-05   -0.60525E-07  9544   0.510E-03
   1 F= -.78405069E+03 E0= -.78405069E+03  d E =-.167226E-29  mag=     0.0000
  in kB      -4.46485    -4.75826   -93.89826     0.00000     0.00000    -4.23120
  largest force 476.0 meV/Å
point 3
DAV:  28    -0.784161769130E+03    0.42709E-06   -0.69013E-06 12808   0.379E-02
   1 F= -.78416177E+03 E0= -.78416177E+03  d E =-.359349E-36  mag=    -0.0000
  in kB      -1.27424    -2.11478   -85.66850     0.00000     0.00000    -4.07789
  largest force 125.5 meV/Å
point 4
DAV:  82    -0.784010359924E+03    0.43459E-07   -0.99477E-07 10128   0.201E-02
   1 F= -.78401036E+03 E0= -.78401036E+03  d E =-.439224E-42  mag=    -0.0000
  in kB      -1.35794    -2.51474   -85.65519    -0.00000     0.00000    -4.58500
  largest force 114.9 meV/Å
point 5
DAV:  61    -0.784087341110E+03    0.19677E-05   -0.20347E-06 10056   0.636E-03
   1 F= -.78408734E+03 E0= -.78408734E+03  d E =-.247200E-60  mag=     0.0000
  in kB      -2.23164    -2.76729   -77.89227    -0.00000     0.00000    -3.01435
  largest force 98.1 meV/Å
point 6
DAV:  65    -0.784085151756E+03   -0.12971E-05   -0.44810E-07 10125   0.958E-03
   1 F= -.78408515E+03 E0= -.78408515E+03  d E =-.775472E-11  mag=     0.0000
  in kB      -2.21132    -2.69068   -77.91451     0.00000     0.00000    -3.04080
  largest force 98.1 meV/Å
point 7
DAV:  35    -0.784123931151E+03   -0.15471E-05   -0.24306E-07  9720   0.380E-03
   1 F= -.78412393E+03 E0= -.78412393E+03  d E =-.871692E-16  mag=    -0.0000
  in kB      -4.39355    -3.58469   -73.25728     0.00000     0.00000    -1.31636
  largest force 139.2 meV/Å
point 8
DAV:  19    -0.784143865374E+03   -0.50675E-06   -0.45438E-06 13875   0.876E-03
   1 F= -.78414387E+03 E0= -.78414387E+03  d E =-.529479E-20  mag=    -0.0000
  in kB      -3.32178    -3.98349   -64.77302    -0.00000     0.00000     0.60640
  largest force 146.9 meV/Å
point 9
DAV:  14    -0.784143893084E+03    0.19003E-05   -0.66454E-06 15315   0.107E-02
   1 F= -.78414389E+03 E0= -.78414389E+03  d E =-.291943E-21  mag=    -0.0000
  in kB      -3.01878    -3.78719   -67.30957    -0.00000     0.00000     1.51264
  largest force 95.0 meV/Å
point 10
DAV:  40    -0.784126791711E+03   -0.19246E-05   -0.10949E-06 11445   0.150E-02
   1 F= -.78412679E+03 E0= -.78412679E+03  d E =-.454826E-12  mag=     0.0000
  in kB      -3.66883    -5.51499   -68.47245    -0.00000     0.00000     1.08679
  largest force 206.0 meV/Å
point 11
DAV:  17    -0.784155826888E+03   -0.23470E-05   -0.72229E-06 17175   0.128E-02
   1 F= -.78415583E+03 E0= -.78415583E+03  d E =-.106031E-19  mag=    -0.0000
  in kB      -4.05257    -3.65874   -67.41610    -0.00000     0.00000     0.66726
  largest force 24.5 meV/Å
point 12
DAV:  16    -0.784157883917E+03   -0.23229E-05   -0.52496E-06 14880   0.164E-02
   1 F= -.78415788E+03 E0= -.78415788E+03  d E =-.312324E-21  mag=     0.0000
  in kB      -4.03540    -3.96152   -66.60390    -0.00000     0.00000     0.52795
  largest force 34.5 meV/Å
point 13
DAV:  36    -0.784154952491E+03   -0.56789E-07   -0.64853E-07 10110   0.567E-03
   1 F= -.78415495E+03 E0= -.78415495E+03  d E =-.130684E-78  mag=     0.0000
  in kB      -3.72053    -4.61697   -66.10404    -0.00000     0.00000     0.84838
  largest force 65.9 meV/Å
point 14
DAV:  12    -0.784158992565E+03    0.65618E-06   -0.16561E-05 18615   0.239E-02
   1 F= -.78415899E+03 E0= -.78415899E+03  d E =-.723979E-21  mag=    -0.0000
  in kB      -3.86891    -3.87911   -66.20004    -0.00000     0.00000     0.68245
  largest force 10.0 meV/Å
```

The last point's cell, positions and forces are:

```
  volume of cell :      767.39
      direct lattice vectors                 reciprocal lattice vectors
    -0.000000000 -6.406742495  0.000000000     0.075203411 -0.156085562  0.010235391
     6.732828392  3.203371248 -0.618604663     0.150406822  0.000000000  0.020470782
    -2.451951871 -0.000000000 18.015446702     0.005164588  0.000000000  0.056210836

 POSITION                                       TOTAL-FORCE (eV/Angst)
 -----------------------------------------------------------------------------------
     -0.18976     -4.71436     10.23095        -0.000162      0.000400      0.001774
      2.93401     -1.52954     12.14748         0.003334      0.000660      0.001243
     -0.34648     -1.49715     13.77334        -0.002375     -0.002757     -0.009313
     -0.60770     -2.02654      9.96338         0.002319      0.000220     -0.002384
     -0.72460     -5.32259     13.86697         0.001351      0.001883     -0.005031
      2.77650      1.12751     11.46622        -0.000720      0.002200     -0.001013
     -1.88769     -3.13750     15.10050         0.000328      0.005394      0.004346
      3.93691     -3.35166     16.93992        -0.003161     -0.000572     -0.000478
      4.15278     -0.54002      8.80178        -0.000785     -0.000749      0.000102
      3.78498      2.66152     13.70149        -0.001617     -0.000090      0.000901
      1.96583      0.24975     13.97791        -0.002296     -0.000975      0.001930
      0.83613     -3.62571     15.15102         0.004098     -0.000104     -0.002584
      0.54916     -0.35149     11.59937        -0.000153     -0.001623      0.000573
      4.60000     -3.39253     11.25099        -0.001158      0.002904      0.002875
      2.09030     -3.03105      9.94450         0.000527      0.001747     -0.001515
      1.04468     -3.44971     12.51020        -0.000621     -0.002204      0.001481
     -0.09383      0.23778     17.72161         0.001256      0.001965      0.000996
     -1.54924     -3.34849     12.16935        -0.000518     -0.001432     -0.001489
      0.61828     -4.38020      0.95566         0.002319     -0.000220     -0.002384
      4.00247     -1.12751      2.45849        -0.000720     -0.002200     -0.001013
      0.50138     -1.08415      4.85925         0.001351     -0.001883     -0.005031
      1.03622     -1.69238      1.22323        -0.000162     -0.000400      0.001774
      0.87950     -4.90960      4.76562        -0.002375      0.002757     -0.009313
      4.15999      1.52954      3.13976         0.003334     -0.000660      0.001243
     -0.66171     -3.26924      6.09278         0.000328     -0.005394      0.004346
      5.16289     -3.05508      7.93220        -0.003161      0.000572     -0.000478
      5.37875      0.54002     -0.20594        -0.000785      0.000749      0.000102
      5.01095     -2.66152      4.69377        -0.001617      0.000090      0.000901
      3.19181     -0.24975      4.97019        -0.002296      0.000975      0.001930
      2.06211     -2.78103      6.14330         0.004098      0.000104     -0.002584
      1.77513      0.35149      2.59165        -0.000153      0.001623      0.000573
      5.82598     -3.01421      2.24327        -0.001158     -0.002904      0.002875
      3.31627     -3.37569      0.93678         0.000527     -0.001747     -0.001515
      2.27065     -2.95703      3.50248        -0.000621      0.002204      0.001481
      1.13215     -0.23778      8.71388         0.001256     -0.001965      0.000996
     -0.32327     -3.05825      3.16162        -0.000518      0.001432     -0.001489
      2.02411     -0.11224     12.36627        -0.000049      0.003819     -0.004016
     -1.51915     -0.32881     13.45589         0.000425     -0.008703      0.001260
     -1.34541     -3.47732     10.49873        -0.000787     -0.000663      0.000703
      3.25009      0.11224      3.35855        -0.000049     -0.003819     -0.004016
     -0.29317     -6.07793      4.44816         0.000425      0.008703      0.001260
     -0.11944     -2.92942      1.49101        -0.000787      0.000663      0.000703
      2.85163      1.53349     15.60861        -0.000910      0.001478     -0.002659
      4.07761     -1.53349      6.60089        -0.000910     -0.001478     -0.002659
      2.53801     -3.34737     11.54762        -0.003170      0.000850      0.003398
     -0.52702     -3.42809     14.04053         0.000731      0.003570      0.006463
     -0.23887     -0.17869      9.70668         0.004113     -0.000612      0.002439
      3.76398     -3.05937      2.53990        -0.003170     -0.000850      0.003398
      0.69895     -2.97865      5.03281         0.000731     -0.003570      0.006463
      0.98710      0.17869      0.69896         0.004113      0.000612      0.002439
 -----------------------------------------------------------------------------------
    total drift:                               -0.010680     -0.000015      0.048154
```

The levels, in eV, are:

```
on the mesh  k = 0.0000 0.0000 0.0000  spin 1  highest filled 0.4614  lowest empty 2.9651
on the mesh  k = 0.5000 0.0000 0.0000  spin 2  highest filled 0.4533  lowest empty 2.9640
```

The gap is 2.9640 − 0.4614 = 2.5026 eV.

The table follows the longest of each kind of bond that the unstrained crystal has, which are the contacts within 1.2 times an atom's nearest distance and under 1 Å longer than the sum of the covalent radii, or else under 1.1 times that sum, counting only a cation's distances to anions. Together, the steps are:

| strain (%) | stress (GPa) | energy (meV/atom) | volume (Å³/atom) | space group | gap on the mesh (eV) | cell's moment (μB) | largest atom's moment (μB) | longest As–O (Å) | longest Eu–O (Å) | longest W–O (Å) |
| --- | --- | --- | --- | --- | --- | --- | --- | --- | --- | --- |
| 0.00 | 0.056 | 0.00 | 13.157 | Cc | 3.335 | 0.00 | 5.91 | 1.731 | 2.572 | 2.329 |
| 4.00 | 4.366 | 7.37 | 13.490 | Cc | 3.152 | 0.00 | 5.92 | 1.734 | 2.584 | 2.403 |
| 8.16 | 7.457 | 27.61 | 13.881 | Cc | 2.783 | 0.00 | 5.94 | 1.731 | 2.807 | 2.515 |
| 12.53 | 7.472 | 54.80 | 14.516 | Cc | 2.621 | 0.00 | 5.93 | 1.719 | 3.438 | 2.677 |
| 17.36 | 6.277 | 82.17 | 15.348 | Cc | 2.503 | 0.00 | 5.92 | 1.714 | 4.168 | 2.875 |

In the relaxed steps the other five stresses stay within 0.072 GPa of the unstrained cell's. The first step's rise in stress over its strain is 107.7 GPa, where the elastic tensor, calculated separately, gives 125.0 for a very small one. The work of a step is the mean of stress times volume at its two ends, times its logarithmic strain, summed over the components. Up to step 3 that comes to 52.7 meV per atom, against a rise in energy of 54.8.

The highest stress is 7.47 GPa, at step 3, so the peak lies at a strain between 8.2 and 17.4%. If the curve bends downwards, no step rises by more than the one before it, so the peak is at most 2 × 7.457 − 4.366 = 10.55 GPa. The strength is then 7.47 to 10.55 GPa. At step 4 the bond that has stretched most in proportion, which need not be the longest, is Eu–O, from 2.44 Å at rest to 4.17.

### The shear on (0 0 −1) along [0 −1 0]

In Cartesian axes the plane's normal is (0.00, 0.00, -1.00), and the side that it faces slides along (0.00, -1.00, 0.00). Each step adds a strain of 5.3% to the last cell.

Step 1:

```
point 1
DAV:  41    -0.787711893157E+03    0.75010E-06   -0.87816E-06 14152   0.151E-02
   1 F= -.78771189E+03 E0= -.78771189E+03  d E =-.727226E-27  mag=    -0.0000
  in kB      -4.17837    -4.17571    -3.76422    -1.30317   -50.68092    -0.00242
  largest force 1443.0 meV/Å
point 2
DAV:  47    -0.788021184989E+03    0.82536E-06   -0.17187E-06 10336   0.921E-03
   1 F= -.78802118E+03 E0= -.78802118E+03  d E =-.362045E-27  mag=     0.0000
  in kB      -5.77268    -5.62445    -6.60655    -0.30428   -16.91771    -0.48319
  largest force 248.2 meV/Å
point 3
DAV:  22    -0.788034231209E+03   -0.22554E-05   -0.16098E-06 10248   0.534E-03
   1 F= -.78803423E+03 E0= -.78803423E+03  d E =-.217194E-31  mag=     0.0000
  in kB      -3.15306    -3.20998    -2.54490     0.15495   -15.97415     0.08996
  largest force 213.9 meV/Å
point 4
DAV:  14    -0.788041002045E+03   -0.71310E-06   -0.54379E-06 12104   0.118E-02
   1 F= -.78804100E+03 E0= -.78804100E+03  d E =-.117142E-25  mag=     0.0000
  in kB      -3.73911    -3.67284    -2.99164    -0.59304   -19.74120     0.00315
  largest force 190.5 meV/Å
point 5
DAV:  22    -0.788035324131E+03   -0.54163E-06   -0.32132E-06 10456   0.730E-03
   1 F= -.78803532E+03 E0= -.78803532E+03  d E =-.922238E-35  mag=     0.0000
  in kB      -5.34360    -5.59398    -6.75309     0.63184   -20.60368    -0.35071
  largest force 219.9 meV/Å
point 6
DAV:  44    -0.788041373883E+03   -0.19678E-05   -0.23039E-06 10536   0.103E-02
   1 F= -.78804137E+03 E0= -.78804137E+03  d E =-.425214E-34  mag=     0.0000
  in kB      -3.71328    -3.65176    -2.97193    -0.66703   -19.75437     0.00297
  largest force 187.4 meV/Å
point 7
DAV:  15    -0.788020299783E+03    0.62363E-06   -0.19102E-05 18360   0.251E-02
   1 F= -.78802030E+03 E0= -.78802030E+03  d E =-.261645E-36  mag=     0.0000
  in kB      -7.27847    -6.64267    -7.03268    -0.11895   -18.00357    -0.01460
  largest force 248.7 meV/Å
point 8
DAV:  18    -0.788057325436E+03   -0.18577E-05   -0.22130E-06 10336   0.868E-03
   1 F= -.78805733E+03 E0= -.78805733E+03  d E =-.625524E-31  mag=     0.0000
  in kB      -4.01921    -3.83748    -4.32637     0.01480   -18.67106     0.10228
  largest force 40.8 meV/Å
point 9
DAV:  13    -0.788058072985E+03   -0.18330E-05   -0.23688E-06 10416   0.800E-03
   1 F= -.78805807E+03 E0= -.78805807E+03  d E =-.108321E-30  mag=     0.0000
  in kB      -4.69466    -4.44260    -4.86839     0.09461   -18.83253     0.02126
  largest force 30.6 meV/Å
point 10
DAV:  12    -0.788057971253E+03   -0.19965E-05   -0.15727E-06 10040   0.815E-03
   1 F= -.78805797E+03 E0= -.78805797E+03  d E =-.418880E-29  mag=     0.0000
  in kB      -4.63923    -4.53773    -4.64011    -0.11687   -18.64621    -0.11697
  largest force 35.6 meV/Å
point 11
DAV:  11    -0.788059188332E+03   -0.17559E-05   -0.76811E-06 12552   0.123E-02
   1 F= -.78805919E+03 E0= -.78805919E+03  d E =-.913640E-28  mag=     0.0000
  in kB      -4.37197    -4.39681    -4.42110     0.05524   -18.54047    -0.04444
  largest force 27.6 meV/Å
point 12
DAV:  10    -0.788058966198E+03   -0.23002E-05   -0.87087E-06 14464   0.158E-02
   1 F= -.78805897E+03 E0= -.78805897E+03  d E =-.883412E-28  mag=     0.0000
  in kB      -4.42829    -4.42160    -4.70962    -0.01766   -18.48507    -0.00504
  largest force 40.0 meV/Å
point 13
DAV:  11    -0.788059959975E+03   -0.17985E-05   -0.55517E-06 11960   0.101E-02
   1 F= -.78805996E+03 E0= -.78805996E+03  d E =-.776475E-28  mag=     0.0000
  in kB      -4.45548    -4.40404    -4.44594    -0.02134   -18.55745    -0.03158
  largest force 11.5 meV/Å
```

The last point's cell, positions and forces are:

```
  volume of cell :      659.23
      direct lattice vectors                 reciprocal lattice vectors
     0.014135476 -6.432967768  0.000010952     0.074392202 -0.155285761  0.012376187
     6.684370478  3.201785056 -0.005931557     0.149452696  0.000328414  0.008210092
    -0.843139959  0.816713161 15.315457754     0.000057829  0.000000238  0.065296681

 POSITION                                       TOTAL-FORCE (eV/Angst)
 -----------------------------------------------------------------------------------
      0.93045     -4.08967      8.57232         0.000284      0.000213     -0.000793
      4.05680     -0.86329     10.66723        -0.000232     -0.002984     -0.001535
      0.68120     -0.73285     12.10587         0.000049     -0.000500      0.001051
      0.53536     -1.46490      8.27915        -0.001749     -0.002097      0.001092
      0.28869     -4.58622     12.11161        -0.000404     -0.002794     -0.001001
      3.89428      1.83851      9.87096         0.000175     -0.001844     -0.000541
      5.69977      0.81424     13.28051         0.000862     -0.001467      0.000181
      5.70191      3.78242     14.66250         0.000388      0.002247     -0.002972
      5.02198      0.01953      8.11252         0.002494      0.000936     -0.002377
      4.71964     -3.04819     12.01816         0.001943      0.000884     -0.000187
      3.01010      1.02713     12.34388         0.000349     -0.000356     -0.001045
      1.76773     -2.80661     13.45863        -0.000196     -0.000107     -0.001718
      1.71156      0.29642      9.98102        -0.001238      0.001575      0.000810
      5.88509     -2.70395      9.84509        -0.001006      0.000412      0.000047
      3.45972     -2.33005      8.41180         0.001950      0.000062      0.000276
      2.12658     -2.75746     10.83774         0.001714      0.000586     -0.001187
      1.76950      1.06626     14.83705         0.001668      0.002008      0.001638
     -0.42831     -2.57754     10.50651         0.000709     -0.001101      0.000963
      0.92361     -4.37408      0.53556         0.000390     -0.000262     -0.001803
      4.26872     -1.16240      2.16154        -0.000467      0.001394     -0.005429
      0.72138     -1.11179      4.31187        -0.005262      0.002681     -0.000002
      1.32715     -1.72986      1.00799        -0.000101     -0.000327     -0.000649
      1.14194     -4.95867      4.51897         0.002990      0.002767      0.001326
      4.54152      1.54349      2.96006        -0.000514      0.001578      0.005890
      6.19849      0.00316      5.62647        -0.003967     -0.001552     -0.002094
      6.17213     -2.53550      7.01939         0.000682     -0.000610     -0.001591
      5.45201      0.52613      0.49250        -0.002726      0.003554      0.000450
      5.15324     -2.64192      4.34380         0.002941      0.003451     -0.001231
      3.42345     -0.25703      4.62007        -0.003377     -0.010535      0.002995
      2.26256     -2.75171      5.79186        -0.002242      0.002988      0.004679
      2.12517      0.44558      2.28689        -0.000860     -0.000006      0.000048
      6.31387     -3.00097      2.16569        -0.000317     -0.000726     -0.002147
      3.92703     -3.48882      0.72072        -0.001024     -0.004696      0.002265
      2.57433     -3.04278      3.15962         0.000657      0.005550      0.002105
      2.23755      0.27232      7.17085         0.000061      0.000695      0.000897
      0.00846     -3.29272      2.86595         0.001185      0.000572     -0.000490
      3.16522      0.57656     10.78397        -0.000654     -0.000550      0.000798
     -0.37041      0.43264     11.51365         0.000979      0.000939     -0.000487
     -0.23040     -2.86687      8.85206        -0.002289     -0.002133      0.001812
      3.58925      0.14078      3.04796        -0.004359     -0.000769     -0.005570
      0.07680     -6.07815      3.84753         0.002898      0.002705     -0.001100
      0.20226     -2.99833      1.22270         0.004907     -0.002857      0.000578
      3.74094      2.39495     14.03600         0.004339      0.002037     -0.000066
      4.23709     -1.31212      6.39660         0.006115     -0.000931      0.003098
      3.70664     -2.69478     10.09122        -0.003367     -0.000334      0.000718
      0.43142     -2.66797     12.32549        -0.002126     -0.003950     -0.000799
      0.81815      0.42745      8.13893         0.002148     -0.001089     -0.001012
      4.15387     -3.06419      2.38876         0.000564      0.002026      0.003100
      0.94419     -2.99333      4.66148        -0.003731      0.000464     -0.001034
      1.16777      0.15026      0.47043        -0.001234      0.002256      0.002042
 -----------------------------------------------------------------------------------
    total drift:                                0.031627     -0.009043      0.015670
```

The levels, in eV, are:

```
on the mesh  k = 0.0000 0.0000 0.0000  spin 2  highest filled 1.8136  lowest empty 5.2572
on the mesh  k = 0.5000 0.0000 0.0000  spin 2  highest filled 1.7980  lowest empty 5.1522
```

The gap is 5.1522 − 1.8136 = 3.3386 eV.

Step 2:

```
point 1
DAV:  36    -0.787112184562E+03   -0.19844E-05   -0.34017E-06 11792   0.964E-03
   1 F= -.78711218E+03 E0= -.78711218E+03  d E =-.158676E-15  mag=    -0.0000
  in kB      -3.73175    -4.81495    -2.85910    -1.28145   -68.29023    -0.35164
  largest force 1470.1 meV/Å
point 2
DAV:  22    -0.787449295382E+03   -0.16525E-05   -0.99828E-07 10376   0.670E-03
   1 F= -.78744930E+03 E0= -.78744930E+03  d E =-.320613E-18  mag=    -0.0000
  in kB      -6.12675    -5.43279    -6.17233    -0.41348   -34.08512    -0.66252
  largest force 267.1 meV/Å
point 3
DAV:  21    -0.787459165245E+03   -0.87237E-06   -0.55387E-07  8816   0.365E-03
   1 F= -.78745917E+03 E0= -.78745917E+03  d E =-.251406E-19  mag=     0.0000
  in kB      -3.11068    -2.09606    -2.47928    -0.37538   -31.57619     0.02080
  largest force 249.8 meV/Å
point 4
DAV:  13    -0.787479117432E+03   -0.20823E-05   -0.11866E-05 16088   0.193E-02
   1 F= -.78747912E+03 E0= -.78747912E+03  d E =-.104888E-18  mag=     0.0000
  in kB      -3.04517    -3.85458    -3.50058    -0.16703   -34.32009    -0.12450
  largest force 168.5 meV/Å
point 5
DAV:  19    -0.787474329285E+03   -0.46792E-06   -0.95158E-07  9488   0.462E-03
   1 F= -.78747433E+03 E0= -.78747433E+03  d E =-.674586E-17  mag=     0.0000
  in kB      -6.06036    -6.11529    -5.49494     0.34761   -34.88424    -0.05129
  largest force 233.6 meV/Å
point 6
DAV:  18    -0.787487107021E+03   -0.21031E-06   -0.44833E-07  9024   0.555E-03
   1 F= -.78748711E+03 E0= -.78748711E+03  d E =-.208122E-17  mag=     0.0000
  in kB      -4.40869    -4.52295    -4.40526    -0.11575   -33.94289    -0.03991
  largest force 31.7 meV/Å
point 7
DAV:  47    -0.787488439634E+03   -0.21751E-05   -0.69542E-06 13456   0.147E-02
   1 F= -.78748844E+03 E0= -.78748844E+03  d E =-.222087E-21  mag=     0.0000
  in kB      -4.36434    -4.49932    -4.38307    -0.12749   -33.94088    -0.03286
  largest force 29.6 meV/Å
point 8
DAV:  14    -0.787481459637E+03   -0.19266E-05   -0.58562E-06 12256   0.145E-02
   1 F= -.78748146E+03 E0= -.78748146E+03  d E =-.104412E-21  mag=     0.0000
  in kB      -5.34944    -5.10313    -5.12719     0.10692   -33.11651     0.08698
  largest force 67.7 meV/Å
point 9
DAV:  13    -0.787491187513E+03   -0.22297E-05   -0.28830E-06 10992   0.971E-03
   1 F= -.78749119E+03 E0= -.78749119E+03  d E =-.129183E-20  mag=     0.0000
  in kB      -4.36176    -4.44523    -4.36990     0.04979   -33.45580    -0.01828
  largest force 14.9 meV/Å
point 10
DAV:  18    -0.787491778503E+03   -0.59100E-06   -0.15088E-06  9872   0.443E-03
   1 F= -.78749178E+03 E0= -.78749178E+03  d E =-.595631E-21  mag=     0.0000
  in kB      -4.68551    -4.76535    -4.72295    -0.10741   -32.89367    -0.06291
  largest force 40.2 meV/Å
point 11
DAV:  12    -0.787492378511E+03   -0.13645E-05   -0.32348E-06 10856   0.858E-03
   1 F= -.78749238E+03 E0= -.78749238E+03  d E =-.117588E-20  mag=     0.0000
  in kB      -4.97327    -4.94784    -4.90490     0.07161   -33.05576    -0.01221
  largest force 26.6 meV/Å
point 12
DAV:  12    -0.787492871124E+03   -0.20418E-05   -0.32461E-06 10912   0.884E-03
   1 F= -.78749287E+03 E0= -.78749287E+03  d E =-.477019E-20  mag=     0.0000
  in kB      -4.57312    -4.62985    -4.63287     0.01712   -32.93470    -0.07057
  largest force 23.4 meV/Å
point 13
DAV:  45    -0.787492860671E+03   -0.63010E-06   -0.57529E-07  8912   0.487E-03
   1 F= -.78749286E+03 E0= -.78749286E+03  d E =-.284437E-23  mag=     0.0000
  in kB      -4.64397    -4.72197    -4.70963     0.02386   -32.92851    -0.07379
  largest force 22.5 meV/Å
point 14
DAV:  13    -0.787487869972E+03   -0.21911E-05   -0.28207E-06 10672   0.786E-03
   1 F= -.78748787E+03 E0= -.78748787E+03  d E =-.126459E-20  mag=     0.0000
  in kB      -4.88362    -4.50408    -4.71754     0.06781   -33.26231     0.00087
  largest force 63.5 meV/Å
point 15
DAV:  11    -0.787493623080E+03    0.20951E-06   -0.15027E-05 16136   0.154E-02
   1 F= -.78749362E+03 E0= -.78749362E+03  d E =-.135224E-20  mag=     0.0000
  in kB      -4.33485    -4.35637    -4.43864    -0.07140   -32.89360    -0.02258
  largest force 12.5 meV/Å
```

The last point's cell, positions and forces are:

```
  volume of cell :      663.86
      direct lattice vectors                 reciprocal lattice vectors
     0.036750716 -6.425484606 -0.000028816     0.073716313 -0.155208756  0.020770203
     6.690715733  3.174185899 -0.026646498     0.149090584  0.000852689  0.008605627
    -0.898451162  1.634594553 15.403503183     0.000258049  0.000001185  0.064935223

 POSITION                                       TOTAL-FORCE (eV/Angst)
 -----------------------------------------------------------------------------------
      0.91667     -3.54635      8.53568        -0.002106     -0.000057     -0.001200
      3.96694     -0.28654     10.73148        -0.000556     -0.000664     -0.003796
      0.61185     -0.15975     12.07536         0.003458      0.000013     -0.002084
      0.55139     -0.93263      8.44598         0.001139     -0.001444      0.001415
      0.30098     -4.01197     12.26120        -0.007064     -0.003416      0.001227
      3.91662      2.40552      9.97725         0.001479      0.000254      0.001881
      5.65498      1.38690     13.30479         0.006213      0.009771     -0.004081
      5.62749      4.61450     14.74794        -0.000685     -0.002466     -0.001535
      5.02032      0.53640      8.08322        -0.001456     -0.000215      0.000250
      4.70192     -2.43312     12.09468        -0.000445      0.001220      0.000183
      2.97614      1.63028     12.45050        -0.001329     -0.001266      0.001377
      1.72533     -2.12367     13.49894         0.000878     -0.004468     -0.000751
      1.68091      0.94590     10.05048         0.001658      0.002958      0.000155
      5.85670     -2.08196      9.90466        -0.000353      0.003866      0.001417
      3.41658     -1.80217      8.47147         0.000102     -0.002133     -0.000855
      2.09607     -2.23374     10.88649         0.001986     -0.001929     -0.000755
      1.69692      1.91444     14.94435         0.003138     -0.000546      0.001200
     -0.47003     -2.14302     10.55655         0.001854     -0.004014     -0.003846
      0.95761     -4.28472      0.51508        -0.000648     -0.000215      0.000077
      4.24728     -1.05616      2.14383        -0.000192      0.001349      0.001248
      0.73815     -0.96996      4.23607         0.005983     -0.000880     -0.000626
      1.32083     -1.63821      1.05752        -0.000950      0.001081      0.002363
      1.15780     -4.80521      4.56449        -0.000289     -0.000736     -0.000143
      4.56581      1.63400      2.93614        -0.000513     -0.001172      0.001867
      6.22597      0.19499      5.59682        -0.000476      0.005330      0.003665
      6.16068     -2.14327      7.08889        -0.005915     -0.000773     -0.000348
      5.49037      0.54941      0.45499         0.000187     -0.000148      0.002357
      5.19264     -2.52109      4.31732        -0.001326     -0.000610     -0.001411
      3.41010     -0.12373      4.60484         0.001413     -0.000080      0.001322
      2.27915     -2.54129      5.80657         0.003806     -0.003024     -0.000757
      2.11152      0.57796      2.29160        -0.002069     -0.000165     -0.000666
      6.33421     -2.87482      2.12872        -0.000215      0.000931     -0.001511
      3.94343     -3.41021      0.72058         0.003389      0.000469     -0.002871
      2.60372     -2.94885      3.17331        -0.004037     -0.002072     -0.003190
      2.21219      0.76534      7.21189         0.004838      0.000269     -0.003970
      0.02053     -3.22617      2.87421        -0.002470      0.000466      0.000670
      3.12376      1.17995     10.88937         0.000687      0.001248      0.000146
     -0.42496      1.05953     11.58469         0.004089     -0.003254     -0.001195
     -0.25474     -2.35634      8.89136         0.000190      0.000855      0.002294
      3.58355      0.25320      3.02646         0.000916     -0.000447     -0.001004
      0.07064      0.51850      3.83352        -0.004670      0.000213      0.004844
      0.22348     -2.93398      1.23699         0.002233     -0.000377     -0.002731
      3.65612      3.14851     14.10994         0.001082      0.010147     -0.001385
      4.26226     -0.96056      6.44649        -0.002430     -0.008115     -0.009181
      3.67821     -2.11836     10.15939        -0.002646      0.002314      0.000374
      0.37211     -2.07363     12.37249        -0.005053     -0.003061      0.007773
      0.81807      0.94628      8.20475        -0.002963      0.000534      0.006140
      4.17759     -2.96180      2.38208         0.002494      0.001355      0.005492
      0.98414     -2.82588      4.66477        -0.003028      0.000250     -0.001423
      1.13715      0.22105      0.47974         0.000670      0.002857      0.001581
 -----------------------------------------------------------------------------------
    total drift:                               -0.002633      0.008107     -0.002692
```

The levels, in eV, are:

```
on the mesh  k = 0.2500 0.0000 0.0000  spin 2  highest filled 1.7398  lowest empty 5.0856
on the mesh  k = 0.5000 0.0000 0.0000  spin 1  highest filled 1.7267  lowest empty 5.0533
```

The gap is 5.0533 − 1.7398 = 3.3135 eV.

Step 3:

```
point 1
DAV:  39    -0.786228723952E+03   -0.15309E-06   -0.74002E-06 12952   0.106E-02
   1 F= -.78622872E+03 E0= -.78622872E+03  d E =-.854578E-18  mag=     0.0001
  in kB      -4.41266    -5.86294    -2.45385    -1.16098   -81.33432    -1.32234
  largest force 1428.1 meV/Å
point 2
DAV:  16    -0.786610918963E+03    0.71309E-06   -0.14990E-05 16616   0.440E-02
   1 F= -.78661092E+03 E0= -.78661092E+03  d E =-.290339E-80  mag=     0.0000
  in kB      -4.90865    -4.19445    -4.07924    -0.83493   -48.36395    -0.89433
  largest force 208.8 meV/Å
point 3
DAV:  22    -0.786580627695E+03   -0.36873E-06   -0.91449E-07  9512   0.463E-03
   1 F= -.78658063E+03 E0= -.78658063E+03  d E =-.356128E-16  mag=     0.0000
  in kB      -4.28193    -3.73581    -3.29864    -0.76848   -40.08979    -0.46439
  largest force 420.9 meV/Å
point 4
DAV:  25    -0.786642816970E+03   -0.17044E-05   -0.37184E-06 10840   0.714E-03
   1 F= -.78664282E+03 E0= -.78664282E+03  d E =-.103907E-20  mag=     0.0000
  in kB      -3.41359    -3.96882    -2.66277    -0.22806   -44.84828    -0.62010
  largest force 83.6 meV/Å
point 5
DAV:  21    -0.786665816452E+03    0.19418E-05   -0.11365E-06  9680   0.749E-03
   1 F= -.78666582E+03 E0= -.78666582E+03  d E =-.330722E-18  mag=     0.0000
  in kB      -4.54918    -5.11973    -4.38754     0.00578   -41.63396     0.00376
  largest force 100.5 meV/Å
point 6
DAV:  98    -0.786668416985E+03    0.67645E-07   -0.31104E-07  8400   0.499E-03
   1 F= -.78666842E+03 E0= -.78666842E+03  d E =-.265183E-18  mag=     0.0000
  in kB      -4.47438    -5.10907    -4.38911     0.00258   -41.59840    -0.01338
  largest force 105.4 meV/Å
point 7
DAV:  21    -0.786697679068E+03   -0.13642E-05   -0.13192E-06  9896   0.664E-03
   1 F= -.78669768E+03 E0= -.78669768E+03  d E =-.753281E-17  mag=     0.0000
  in kB      -4.75526    -4.88929    -4.93794     0.48763   -38.40904     0.17347
  largest force 102.6 meV/Å
point 8
DAV:  33    -0.786738630950E+03    0.19759E-05   -0.61559E-06 12752   0.947E-03
   1 F= -.78673863E+03 E0= -.78673863E+03  d E =-.935145E-64  mag=     0.0000
  in kB      -5.61810    -4.61006    -5.91901     1.88315   -35.22302     0.97549
  largest force 235.7 meV/Å
point 9
DAV:  21    -0.786784527640E+03   -0.24822E-05   -0.10371E-06  9712   0.471E-03
   1 F= -.78678453E+03 E0= -.78678453E+03  d E =-.208802E-42  mag=    -0.0000
  in kB      -5.93603    -5.73723    -6.27370     1.80561   -32.04037     1.25901
  largest force 370.8 meV/Å
point 10
DAV:  33    -0.786815756725E+03   -0.91067E-06   -0.51851E-07  8656   0.612E-03
   1 F= -.78681576E+03 E0= -.78681576E+03  d E =-.490716E-38  mag=    -0.0000
  in kB      -2.89471    -3.88354    -3.63429    -0.89391   -28.18122    -0.08944
  largest force 357.3 meV/Å
point 11
DAV:  50    -0.786825662044E+03   -0.13184E-05   -0.11277E-06 10296   0.443E-03
   1 F= -.78682566E+03 E0= -.78682566E+03  d E =-.551209E-58  mag=     0.0000
  in kB      -3.11499    -4.08192    -3.77609    -0.75045   -27.96782    -0.25348
  largest force 347.4 meV/Å
point 12
DAV:  26    -0.786837740891E+03    0.78435E-07   -0.13769E-06  9744   0.510E-03
   1 F= -.78683774E+03 E0= -.78683774E+03  d E =-.273229E-43  mag=     0.0000
  in kB      -7.13515    -6.25746    -6.59165     0.14048   -28.09004     0.94150
  largest force 278.5 meV/Å
point 13
DAV:  19    -0.786855147901E+03    0.12898E-05   -0.11883E-06  9872   0.601E-03
   1 F= -.78685515E+03 E0= -.78685515E+03  d E =-.102552E-43  mag=     0.0000
  in kB      -5.59799    -5.17955    -5.81514     0.55749   -25.02327     0.79717
  largest force 161.3 meV/Å
point 14
DAV:  28    -0.786851459346E+03   -0.18695E-05   -0.59523E-07  8536   0.406E-03
   1 F= -.78685146E+03 E0= -.78685146E+03  d E =-.154042E-46  mag=    -0.0000
  in kB      -3.07698    -3.77212    -3.44330     0.78131   -26.82683    -0.44909
  largest force 208.9 meV/Å
point 15
DAV:  21    -0.786880997644E+03   -0.36824E-07   -0.27637E-06 10832   0.824E-03
   1 F= -.78688100E+03 E0= -.78688100E+03  d E =-.269274E-45  mag=     0.0000
  in kB      -3.60581    -3.95679    -4.22539     0.23375   -25.85170     0.25859
  largest force 60.1 meV/Å
point 16
DAV:  64    -0.786881684282E+03    0.12449E-05   -0.75752E-07  9960   0.145E-02
   1 F= -.78688168E+03 E0= -.78688168E+03  d E =-.555302E-13  mag=     0.0000
  in kB      -3.59868    -3.98763    -4.20066     0.26562   -25.88609     0.24122
  largest force 61.4 meV/Å
point 17
DAV:  19    -0.786847647867E+03   -0.23251E-05   -0.43886E-06 10880   0.909E-03
   1 F= -.78684765E+03 E0= -.78684765E+03  d E =-.543125E-58  mag=     0.0000
  in kB      -7.45107    -6.33639    -6.66449     0.19284   -26.93890    -0.02256
  largest force 214.6 meV/Å
point 18
DAV:  18    -0.786891766909E+03   -0.13816E-05   -0.33772E-06 10200   0.624E-03
   1 F= -.78689177E+03 E0= -.78689177E+03  d E =-.176850E-11  mag=     0.0000
  in kB      -3.84907    -3.94487    -4.08359     0.18872   -26.37469    -0.04706
  largest force 34.7 meV/Å
point 19
DAV:  12    -0.786889383989E+03   -0.16961E-05   -0.40037E-06 12430   0.977E-03
   1 F= -.78688938E+03 E0= -.78688938E+03  d E =-.173406E-66  mag=     0.0000
  in kB      -4.81369    -4.27041    -4.61609    -0.14154   -26.24314    -0.04715
  largest force 47.7 meV/Å
point 20
DAV:  11    -0.786893905156E+03    0.21719E-05   -0.77687E-06 13400   0.120E-02
   1 F= -.78689391E+03 E0= -.78689391E+03  d E =-.190053E-11  mag=     0.0000
  in kB      -4.28660    -4.43674    -4.42141     0.10050   -26.18276    -0.03144
  largest force 13.1 meV/Å
point 21
DAV:  12    -0.786894891481E+03   -0.21995E-05   -0.12434E-06  9120   0.984E-03
   1 F= -.78689489E+03 E0= -.78689489E+03  d E =-.283659E-11  mag=     0.0000
  in kB      -4.92611    -4.78136    -4.89626    -0.04343   -26.09113    -0.00701
  largest force 20.7 meV/Å
point 22
DAV:  12    -0.786895713155E+03   -0.14804E-05   -0.16077E-06  9540   0.867E-03
   1 F= -.78689571E+03 E0= -.78689571E+03  d E =-.160630E-11  mag=     0.0000
  in kB      -5.04262    -4.95914    -5.01028    -0.04226   -26.19502    -0.12421
  largest force 22.1 meV/Å
```

The last point's cell, positions and forces are:

```
  volume of cell :      674.37
      direct lattice vectors                 reciprocal lattice vectors
    -0.055276565 -6.421964722  0.000193684     0.075842769 -0.156367555  0.027917782
     6.726991661  3.267564816  0.026773100     0.149250089 -0.001284441  0.007204714
    -0.735547689  2.441411290 15.672573301    -0.000255898  0.000004127  0.063793079

 POSITION                                       TOTAL-FORCE (eV/Angst)
 -----------------------------------------------------------------------------------
      0.97004     -2.67270      8.76670        -0.004880     -0.003345      0.008457
      4.02700      0.59391     10.94532        -0.002461      0.005813     -0.006661
      0.71124      0.63640     12.29635        -0.011721      0.000183     -0.001249
      0.69199     -0.05572      8.82158        -0.008538     -0.010347     -0.002520
      0.31649     -3.20374     12.54383        -0.003615     -0.002299     -0.010405
      4.05736      3.27805     10.26534        -0.006336      0.001058      0.004281
      5.77730      2.33404     13.61673        -0.007694     -0.000011     -0.013270
      5.94062      5.29260     14.88460        -0.003043     -0.000121      0.002876
      5.20329      1.61655      8.28647         0.005336      0.001619      0.005945
      4.72374     -1.53788     12.37920         0.002966      0.000094      0.000958
      3.10267      2.47709     12.74327        -0.002794     -0.003394     -0.003351
      1.80003     -1.34830     13.76739        -0.011430      0.005197      0.003196
      1.77113      1.89498     10.34650         0.011779     -0.015524     -0.001453
      5.91870     -1.17103     10.22063        -0.000926      0.005288      0.001557
      3.50560     -0.94567      8.72202         0.000291     -0.004028      0.002801
      2.15231     -1.37289     11.13890         0.008877      0.006001      0.003435
      1.96391      2.55965     15.31194        -0.006843     -0.004238      0.002856
     -0.43441     -1.37167     10.82642         0.004635      0.005084     -0.011738
      0.93480     -4.48138      0.37705        -0.000630      0.004534      0.002666
      4.10857     -1.15394      2.21456         0.000760     -0.001000      0.011044
      0.84976     -1.14596      3.98336         0.010880     -0.001187      0.001710
      1.31692     -1.84093      1.02633        -0.004828      0.002862     -0.002352
      0.98916     -4.92263      4.68546        -0.000206      0.000329     -0.001763
      4.57067      1.45208      2.98459        -0.011104     -0.012524     -0.009679
      6.08101      0.49467      5.48588        -0.002570      0.001699     -0.012001
      6.15108     -1.18775      7.50640         0.008443      0.001051      0.000869
      5.50971      0.46375      0.49291         0.015365     -0.009121     -0.004753
      5.33408     -2.70194      4.09975        -0.000206     -0.004462     -0.002756
      3.39145     -0.24270      4.77233         0.001275      0.020385     -0.008354
      2.05784     -2.71353      5.88543        -0.012846     -0.000272      0.002363
      2.02027      0.50840      2.43878        -0.002306      0.000860     -0.003514
      6.34755     -2.96562      1.94327        -0.000215      0.001351      0.001330
      3.98588     -3.50466      0.79052        -0.002168      0.009650      0.005402
      2.59762     -3.11849      3.25683         0.015187     -0.004798      0.001989
      2.29596      1.55115      7.50121         0.001671     -0.001640      0.006565
      0.04565     -3.57764      2.78464         0.004958      0.000200      0.003931
      3.22406      2.07155     11.17251        -0.005363     -0.006659     -0.000783
     -0.33525      1.87243     11.86284         0.011359      0.000866      0.003691
     -0.16249     -1.46773      9.16767         0.012271      0.012632      0.004671
      3.54761      0.12658      3.17542         0.008853      0.005491      0.013594
      0.32183      0.41802      3.55865         0.001422     -0.006733      0.006754
      0.21749     -3.16091      1.17340        -0.009828      0.005583     -0.007858
      3.83196      3.92124     14.46048        -0.006043      0.006521     -0.001971
      4.27699      0.15621      6.80658         0.002724     -0.015339     -0.003968
      3.74337     -1.24477     10.42516        -0.007333     -0.002502     -0.000302
      0.45628     -1.26769     12.64032         0.010255     -0.008878      0.005442
      0.89948      1.81780      8.50359        -0.006163     -0.001189     -0.003578
      4.18186     -3.08242      2.48736        -0.008758     -0.001727      0.003444
      0.90716     -2.93102      4.63360         0.005781      0.012959      0.006386
      1.13283     -0.00268      0.40467         0.005762      0.004029     -0.003936
 -----------------------------------------------------------------------------------
    total drift:                               -0.011607      0.009385     -0.016986
```

The levels, in eV, are:

```
on the mesh  k = -0.2500 0.3333 0.5000  spin 2  highest filled 1.7663  lowest empty 4.7150
on the mesh  k = 0.0000 0.3333 0.0000  spin 2  highest filled 1.7574  lowest empty 4.7062
```

The gap is 4.7062 − 1.7663 = 2.9399 eV.

The table follows the longest of each kind of bond that the unstrained crystal has, which are the contacts within 1.2 times an atom's nearest distance and under 1 Å longer than the sum of the covalent radii, or else under 1.1 times that sum, counting only a cation's distances to anions. Together, the steps are:

| strain (%) | stress (GPa) | energy (meV/atom) | volume (Å³/atom) | space group | gap on the mesh (eV) | cell's moment (μB) | largest atom's moment (μB) | longest As–O (Å) | longest Eu–O (Å) | longest W–O (Å) |
| --- | --- | --- | --- | --- | --- | --- | --- | --- | --- | --- |
| 0.00 | 0.000 | 0.00 | 13.157 | Cc | 3.335 | 0.00 | 5.91 | 1.731 | 2.572 | 2.329 |
| 5.33 | 1.856 | 4.15 | 13.185 | P1 | 3.339 | 0.00 | 5.90 | 1.739 | 2.666 | 2.367 |
| 10.66 | 3.289 | 15.47 | 13.277 | P1 | 3.313 | 0.00 | 5.89 | 1.747 | 2.799 | 2.425 |
| 16.02 | 2.620 | 27.43 | 13.487 | P1 | 2.940 | 0.00 | 5.89 | 1.780 | 4.076 | 2.370 |

In the relaxed steps the other five stresses stay within 0.064 GPa of the unstrained cell's. The first step's rise in stress over its strain is 34.8 GPa, where the elastic tensor, calculated separately, gives 35.9 for a very small one. The work of a step is the mean of stress times volume at its two ends, times its logarithmic strain, summed over the components. Up to step 2 that comes to 15.4 meV per atom, against a rise in energy of 15.5.

The highest stress is 3.29 GPa, at step 2, so the peak lies at a strain between 5.3 and 16.0%. If the curve bends downwards, no step rises by more than the one before it, so the peak is at most 2 × 3.289 − 1.856 = 4.72 GPa. The strength is then 3.29 to 4.72 GPa. At step 3 the bond that has stretched most in proportion, which need not be the longest, is Eu–O, from 2.51 Å at rest to 4.08.

### All the loads

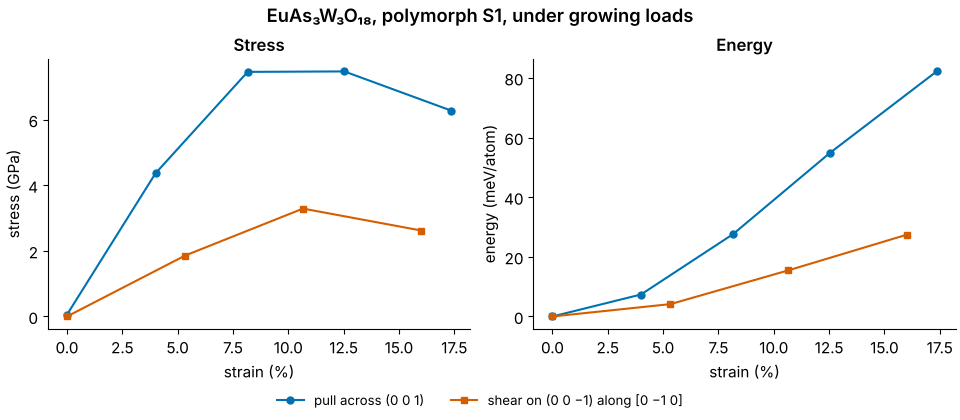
The stress (left) and the energy (right) of polymorph S1 along each load, with the other strains and the atoms relaxed at every step. A curve's peak, which lies near its highest point, is its ideal strength.

In the shear on (0 0 −1) along [0 −1 0], step 3 stopped short of the limits, with a force of 22 meV/Å. These strengths are for a perfect crystal at 0 K, with its symmetry kept, and along these loads alone. The weakest direction may be another, and vibrations and flaws would lower them all. Their ranges come from the steps' size alone, and leave out the k-mesh and the functional's error.

## Vibrations at the zone centre, in DFT: polymorph S1 of EuAs3W3O18

### The relaxed cell

A calculation with spin can converge on a state that isn't the lowest. With a U, here 3.07 eV on Eu, several fillings of a partly filled shell can each be self-consistent too. So a single point in r²SCAN+rVV10+U came before the relaxation, on a coarse k-mesh and with scf.lower_state_search set to standard. At that setting our DFT code can try other magnetic orders of the same cell and keep a lower one. It doesn't always try any, and no setting proves that a state is the lowest.

That run ended at an energy of -129564.7281 eV, with a net moment of 12.00 μB in its cell. The magnetic atoms kept the relative signs that they started with. The relaxed cell has a net moment of 12.00 μB, with parallel moments on 2 Eu. The table has each atom that was given a starting moment or ended either run with at least 0.3 μB. These moments needn't add up to the cell's.

| Atom | Start (μB) | After the single point (μB) | Relaxed (μB) |
|---|---:|---:|---:|
| Eu1 | 5.88 | 5.88 | 5.87 |
| Eu2 | 5.88 | 5.88 | 5.87 |

Frequencies are curvatures of the energy at its minimum, and a low one moves a lot with a small error in the structure. So the cell and the atoms were relaxed again with the settings that give the forces: r²SCAN+rVV10 with a Hubbard U of 3.07 eV on Eu in our DFT code, with projector-augmented waves up to 500 eV and a mesh of 5×5×2 k-points through Γ. All the runs here are without spin–orbit coupling. Our DFT code's steps follow, between which the energy can also shift slightly as the basis follows the cell. The aim was forces under 0.004 eV/Å and stresses under 0.01 GPa.

| Step | Energy above the lowest (meV/atom) | Largest force component (eV/Å) | Pressure (GPa) |
| --- | --- | --- | --- |
| 1 | 0.462 | 0.1655 | -0.458 |
| 2 | 0.186 | 0.0989 | 0.328 |
| 3 | 0.086 | 0.0473 | 0.086 |
| 4 | 0.033 | 0.0273 | 0.010 |
| 5 | 0.006 | 0.0224 | 0.001 |
| 6 | 0.001 | 0.0082 | -0.005 |
| 7 | 0.000 | 0.0066 | -0.004 |
| 8 | 0.000 | 0.0036 | 0.003 |
| 9 | 0.076 | 0.0035 | 0.005 |

The volume went from 13.265 to 13.147 Å³ per atom. The total energy at rest is -2591.2950 eV per atom, which compares only with runs of the same build and settings and the same U. The space group is Cc and the point group m. The gap on this mesh is 1.53 eV. The primitive cell that it returned, averaged over that symmetry, has these vectors, as rows in Å. They fix the Cartesian axes x, y and z of every tensor below:

```
  0.0000   -6.4340    0.0000
 -6.6890    3.2170   -0.0085
  0.8671    0.0000  -15.2726
```

The conventional cell, to whose axes a, b and c the modes' labels refer, is:

```
-13.3779    0.0000   -0.0170
  0.0000    6.4340    0.0000
  0.8671    0.0000  -15.2726
```

| Atom | Fractional coordinates in the primitive cell | Moment (μB) |
| --- | --- | --- |
| O1 | 0.61206 0.79230 0.43739 | 0.00 |
| O2 | 0.87112 0.30089 0.30446 | 0.00 |
| O3 | 0.10250 0.79610 0.20717 | 0.00 |
| O4 | 0.23515 0.85708 0.46281 | 0.00 |
| O5 | 0.73243 0.85921 0.21285 | 0.00 |
| O6 | 0.46974 0.33949 0.35693 | 0.00 |
| O7 | 0.48420 0.03249 0.13155 | -0.01 |
| O8 | 0.05234 0.02250 0.04211 | -0.01 |
| O9 | 0.66450 0.18255 0.46841 | -0.01 |
| O10 | 0.16342 0.19615 0.21508 | 0.00 |
| O11 | 0.65803 0.44934 0.19566 | -0.01 |
| O12 | 0.34765 0.62047 0.12133 | -0.01 |
| O13 | 0.87535 0.66155 0.34953 | 0.00 |
| O14 | 0.02967 0.03902 0.35712 | 0.00 |
| O15 | 0.14829 0.41060 0.45169 | -0.01 |
| O16 | 0.30710 0.59192 0.29307 | 0.00 |
| O17 | 0.77312 0.60996 0.03170 | -0.01 |
| O18 | 0.46621 0.97699 0.31348 | 0.00 |
| O19 | 0.62193 0.85708 0.96281 | 0.00 |
| O20 | 0.86974 0.33949 0.85693 | 0.00 |
| O21 | 0.12678 0.85921 0.71285 | 0.00 |
| O22 | 0.18024 0.79230 0.93739 | 0.00 |
| O23 | 0.69359 0.79610 0.70717 | 0.00 |
| O24 | 0.42977 0.30089 0.80446 | 0.00 |
| O25 | 0.54829 0.03249 0.63155 | -0.01 |
| O26 | 0.97016 0.02250 0.54211 | -0.01 |
| O27 | 0.51806 0.18255 0.96841 | -0.01 |
| O28 | 0.03273 0.19615 0.71508 | 0.00 |
| O29 | 0.79131 0.44934 0.69566 | -0.01 |
| O30 | 0.27282 0.62047 0.62133 | -0.01 |
| O31 | 0.78619 0.66155 0.84953 | 0.00 |
| O32 | 0.00934 0.03902 0.85712 | 0.00 |
| O33 | 0.26231 0.41060 0.95169 | -0.01 |
| O34 | 0.28482 0.59192 0.79307 | 0.00 |
| O35 | 0.83684 0.60996 0.53170 | -0.01 |
| O36 | 0.51078 0.97699 0.81348 | 0.00 |
| As1 | 0.71808 0.43727 0.29825 | 0.00 |
| As2 | 0.00705 0.96019 0.24790 | 0.00 |
| As3 | 0.50365 0.96130 0.42133 | 0.00 |
| As4 | 0.71918 0.43727 0.79825 | 0.00 |
| As5 | 0.95314 0.96019 0.74790 | 0.00 |
| As6 | 0.45765 0.96130 0.92133 | 0.00 |
| Eu1 | 0.40385 0.31950 0.08271 | 5.87 |
| Eu2 | 0.91565 0.31950 0.58271 | 5.87 |
| W1 | 0.18578 0.36218 0.34233 | 0.00 |
| W2 | 0.42170 0.82868 0.19491 | 0.00 |
| W3 | 0.91935 0.81577 0.46915 | 0.00 |
| W4 | 0.17640 0.36218 0.84233 | 0.00 |
| W5 | 0.40698 0.82868 0.69491 | 0.00 |
| W6 | 0.89642 0.81577 0.96915 | 0.00 |

The spins are collinear and parallel, with 12.0 μB in the cell: parallel moments on 2 Eu; started from the lowest order of the magnetic calculations.

The U is the same as in the magnetic calculations, where it is matched to HSE06. A U belongs to its program's projectors, so this one is our DFT code's alone.

### Displaced cells and force constants

Each atom that symmetry doesn't relate to an earlier one was moved by 0.015 Å, in as many directions as its site's symmetry needs, and in both senses unless symmetry turns one into the other. That takes 150 cells, where there would be 300 without symmetry. Our DFT code returned these energies in eV (at zero smearing) and forces along x, y and z in eV/Å, with the shifts in Å:

```
at rest; energy -129564.750107
O1 -0.00006 0.00032 0.00098
O2 -0.00056 0.00032 0.00013
O3 -0.00042 -0.00042 0.00123
O4 -0.00038 -0.00218 0.00029
O5 0.00053 0.00326 0.00014
O6 0.00000 -0.00074 -0.00063
O7 0.00052 0.00050 -0.00145
O8 -0.00003 0.00042 -0.00147
O9 0.00020 0.00055 0.00077
O10 -0.00088 0.00051 0.00005
O11 -0.00049 0.00033 0.00203
O12 -0.00075 0.00062 -0.00011
O13 0.00019 0.00075 0.00028
O14 0.00101 0.00104 -0.00077
O15 -0.00122 -0.00143 0.00221
O16 -0.00045 -0.00045 -0.00023
O17 0.00182 0.00039 -0.00064
O18 0.00041 -0.00117 0.00137
O19 -0.00038 0.00218 0.00029
O20 0.00000 0.00074 -0.00063
O21 0.00053 -0.00326 0.00014
O22 -0.00006 -0.00032 0.00098
O23 -0.00042 0.00042 0.00123
O24 -0.00056 -0.00032 0.00013
O25 0.00052 -0.00050 -0.00145
O26 -0.00003 -0.00042 -0.00147
O27 0.00020 -0.00055 0.00077
O28 -0.00088 -0.00051 0.00005
O29 -0.00049 -0.00033 0.00203
O30 -0.00075 -0.00062 -0.00011
O31 0.00019 -0.00075 0.00028
O32 0.00101 -0.00104 -0.00077
O33 -0.00122 0.00143 0.00221
O34 -0.00045 0.00045 -0.00023
O35 0.00182 -0.00039 -0.00064
O36 0.00041 0.00117 0.00137
As1 0.00090 -0.00354 -0.00201
As2 0.00012 -0.00226 -0.00015
As3 0.00053 0.00107 -0.00307
As4 0.00090 0.00354 -0.00201
As5 0.00012 0.00226 -0.00015
As6 0.00053 -0.00107 -0.00307
Eu1 0.00006 0.00025 0.00114
Eu2 0.00006 -0.00025 0.00114
W1 -0.00022 0.00346 -0.00246
W2 0.00085 -0.00003 0.00283
W3 -0.00165 -0.00046 -0.00046
W4 -0.00022 -0.00346 -0.00246
W5 0.00085 0.00003 0.00283
W6 -0.00165 0.00046 -0.00046

O1 moved by 0.00000 -0.01500 0.00000; energy -129564.746872
O1 -0.14002 0.43145 0.09059
O2 0.00406 -0.00278 0.00004
O3 -0.00236 -0.00574 0.00174
O4 -0.01483 -0.13589 0.02173
O5 0.00070 0.00871 0.00071
O6 0.00344 0.00171 -0.00082
O7 0.00158 -0.00002 -0.00478
O8 -0.00066 0.00010 -0.00256
O9 0.02838 0.00006 0.01295
O10 -0.00213 -0.00010 0.00222
O11 0.00170 0.00168 0.00492
O12 -0.00530 0.00171 -0.00293
O13 0.02296 -0.02617 0.03332
O14 -0.01213 -0.00801 0.01228
O15 -0.00426 -0.00375 0.00463
O16 -0.01175 -0.00413 -0.00339
O17 0.00235 0.00058 -0.00133
O18 0.00973 -0.01804 -0.02966
O19 -0.00031 0.00213 -0.00054
O20 0.00004 0.00044 -0.00145
O21 0.00075 -0.00469 -0.00090
O22 -0.00002 -0.00016 0.00026
O23 -0.00043 0.00166 0.00021
O24 -0.00056 0.00002 -0.00051
O25 -0.00046 -0.00049 0.00094
O26 -0.03109 -0.01332 -0.02358
O27 0.00008 -0.00045 -0.00047
O28 -0.00177 -0.00042 -0.00272
O29 0.00012 -0.00037 0.00040
O30 -0.00165 -0.00219 0.00009
O31 -0.00046 -0.00073 -0.00127
O32 0.00130 -0.00113 -0.00220
O33 -0.00121 0.00083 -0.00012
O34 -0.00021 0.00054 -0.00061
O35 0.03080 -0.01878 -0.01706
O36 0.00028 0.00126 -0.00008
As1 -0.02301 -0.00855 -0.01022
As2 0.00039 -0.00078 -0.01021
As3 0.12140 -0.12291 -0.03707
As4 0.00116 0.00311 0.00024
As5 -0.00031 0.00214 0.00443
As6 0.00039 -0.00114 -0.00042
Eu1 -0.00002 -0.00008 0.00353
Eu2 -0.00423 -0.00668 -0.00672
W1 0.01437 0.00435 -0.00648
W2 0.01438 -0.00268 0.02425
W3 -0.00276 -0.07059 -0.05739
W4 0.00024 -0.00290 0.00093
W5 0.00281 0.00063 0.00237
W6 -0.00145 0.00053 0.00278

O1 moved by 0.00000 0.01500 0.00000; energy -129564.746889
O1 0.15539 -0.42921 -0.08775
O2 -0.00509 0.00332 0.00021
O3 0.00150 0.00485 0.00072
O4 0.01361 0.13187 -0.02122
O5 0.00037 -0.00216 -0.00049
O6 -0.00343 -0.00313 -0.00049
O7 -0.00048 0.00100 0.00184
O8 0.00061 0.00077 -0.00044
O9 -0.02767 0.00084 -0.01089
O10 0.00033 0.00112 -0.00217
O11 -0.00258 -0.00096 -0.00075
O12 0.00374 -0.00045 0.00269
O13 -0.02191 0.02712 -0.03163
O14 0.01399 0.01016 -0.01367
O15 0.00189 0.00085 -0.00020
O16 0.01078 0.00311 0.00293
O17 0.00130 0.00021 0.00003
O18 -0.00921 0.01559 0.03273
O19 -0.00043 0.00221 0.00111
O20 -0.00005 0.00103 0.00018
O21 0.00032 -0.00184 0.00114
O22 -0.00009 -0.00047 0.00170
O23 -0.00040 -0.00081 0.00224
O24 -0.00056 -0.00066 0.00076
O25 0.00145 -0.00052 -0.00375
O26 0.02985 0.01283 0.01978
O27 0.00031 -0.00068 0.00203
O28 -0.00007 -0.00061 0.00268
O29 -0.00101 -0.00035 0.00372
O30 0.00002 0.00083 -0.00031
O31 0.00084 -0.00078 0.00182
O32 0.00072 -0.00096 0.00063
O33 -0.00118 0.00197 0.00440
O34 -0.00068 0.00037 0.00011
O35 -0.02584 0.01757 0.01499
O36 0.00054 0.00107 0.00279
As1 0.02443 0.00123 0.00604
As2 -0.00014 -0.00382 0.00995
As3 -0.13528 0.13905 0.03415
As4 0.00066 0.00398 -0.00433
As5 0.00054 0.00237 -0.00461
As6 0.00062 -0.00099 -0.00568
Eu1 0.00001 0.00058 -0.00108
Eu2 0.00424 0.00603 0.00875
W1 -0.01460 0.00271 0.00164
W2 -0.01263 0.00268 -0.01833
W3 -0.00118 0.05512 0.05204
W4 -0.00066 -0.00398 -0.00569
W5 -0.00100 -0.00051 0.00337
W6 -0.00187 0.00038 -0.00365

O1 moved by -0.01352 0.00650 -0.00002; energy -129564.747032
O1 0.30146 -0.33072 -0.05337
O2 -0.00523 0.00126 0.00028
O3 0.00188 0.00352 0.00143
O4 0.01734 0.07175 -0.01384
O5 0.00098 -0.00040 -0.00004
O6 -0.00579 -0.00086 -0.00130
O7 0.00018 0.00062 0.00066
O8 0.00023 0.00058 -0.00095
O9 -0.03697 0.01004 -0.01442
O10 -0.00179 0.00107 -0.00070
O11 -0.00215 -0.00078 -0.00112
O12 0.00323 -0.00014 0.00145
O13 -0.01499 0.02661 -0.02546
O14 0.00194 -0.00268 -0.00079
O15 -0.00438 -0.00378 0.00047
O16 0.00135 -0.00240 -0.00383
O17 0.00166 0.00031 -0.00037
O18 -0.00176 0.01307 0.02637
O19 -0.00043 0.00220 0.00075
O20 -0.00002 0.00084 -0.00029
O21 0.00066 -0.00278 0.00071
O22 -0.00010 -0.00041 0.00138
O23 -0.00021 -0.00014 0.00196
O24 -0.00053 -0.00039 0.00036
O25 0.00277 -0.00029 -0.00399
O26 0.01737 -0.01063 0.00034
O27 0.00020 -0.00059 0.00142
O28 -0.00005 -0.00069 0.00083
O29 -0.00107 0.00011 0.00206
O30 -0.00001 -0.00068 0.00177
O31 0.00038 -0.00073 0.00094
O32 0.00102 -0.00099 -0.00010
O33 -0.00115 0.00167 0.00326
O34 -0.00067 0.00040 0.00006
O35 -0.01356 0.02143 0.00985
O36 0.00056 0.00110 0.00234
As1 0.02113 -0.00207 0.00573
As2 -0.00225 -0.00441 0.00280
As3 -0.23472 0.20305 0.04255
As4 0.00074 0.00366 -0.00273
As5 -0.00040 0.00214 -0.00247
As6 0.00065 -0.00102 -0.00461
Eu1 0.00031 0.00089 0.00069
Eu2 0.00856 0.00891 0.01251
W1 0.00445 0.00554 0.00224
W2 -0.01328 0.00319 -0.01221
W3 -0.04254 -0.01328 0.02184
W4 -0.00028 -0.00368 -0.00395
W5 -0.00296 0.00013 0.00153
W6 -0.00177 0.00044 -0.00203

O1 moved by 0.01352 -0.00650 0.00002; energy -129564.747165
O1 -0.28182 0.30848 0.05025
O2 0.00409 -0.00069 -0.00001
O3 -0.00269 -0.00429 0.00105
O4 -0.01782 -0.07491 0.01418
O5 0.00008 0.00684 0.00028
O6 0.00583 -0.00054 0.00012
O7 0.00090 0.00038 -0.00352
O8 -0.00020 0.00032 -0.00201
O9 0.03566 -0.00828 0.01589
O10 -0.00001 -0.00002 0.00067
O11 0.00130 0.00152 0.00531
O12 -0.00468 0.00138 -0.00161
O13 0.01544 -0.02552 0.02648
O14 0.00028 0.00491 -0.00092
O15 0.00210 0.00103 0.00368
O16 -0.00228 0.00146 0.00328
O17 0.00197 0.00046 -0.00090
O18 0.00239 -0.01492 -0.02262
O19 -0.00031 0.00215 -0.00015
O20 0.00000 0.00064 -0.00094
O21 0.00040 -0.00370 -0.00043
O22 0.00000 -0.00022 0.00061
O23 -0.00061 0.00094 0.00051
O24 -0.00060 -0.00027 -0.00008
O25 -0.00175 -0.00074 0.00113
O26 -0.01735 0.01022 -0.00331
O27 0.00021 -0.00058 0.00024
O28 -0.00179 -0.00035 -0.00086
O29 0.00031 -0.00090 0.00221
O30 -0.00171 -0.00066 -0.00193
O31 0.00006 -0.00078 -0.00029
O32 0.00099 -0.00109 -0.00142
O33 -0.00119 0.00113 0.00104
O34 -0.00022 0.00051 -0.00055
O35 0.01723 -0.02274 -0.01138
O36 0.00027 0.00122 0.00042
As1 -0.01924 -0.00507 -0.00999
As2 0.00252 -0.00018 -0.00295
As3 0.21695 -0.17816 -0.04375
As4 0.00110 0.00349 -0.00164
As5 0.00061 0.00238 0.00213
As6 0.00030 -0.00110 -0.00162
Eu1 -0.00044 -0.00039 0.00168
Eu2 -0.00842 -0.00925 -0.01007
W1 -0.00488 0.00134 -0.00693
W2 0.01471 -0.00315 0.01766
W3 0.03932 0.01046 -0.02328
W4 -0.00013 -0.00319 -0.00087
W5 0.00472 -0.00005 0.00425
W6 -0.00160 0.00046 0.00099

O1 moved by 0.00085 0.00000 -0.01498; energy -129564.749318
O1 -0.02935 0.09813 0.10274
O2 -0.00064 0.00012 0.00132
O3 -0.00157 -0.00246 -0.00010
O4 -0.00909 -0.02425 0.01415
O5 0.00082 0.00460 -0.00161
O6 0.00076 0.00024 0.00049
O7 0.00227 0.00000 -0.00461
O8 -0.00161 -0.00026 -0.00374
O9 -0.00245 0.00182 0.01127
O10 0.00055 0.00019 -0.00046
O11 -0.00040 0.00006 0.00148
O12 -0.00450 0.00148 -0.00299
O13 -0.00296 0.01294 0.00475
O14 0.00673 0.00994 -0.00110
O15 -0.00045 -0.00388 0.01208
O16 -0.01145 -0.00539 -0.00370
O17 0.00313 0.00078 -0.00217
O18 0.01006 -0.01905 -0.01275
O19 -0.00018 0.00154 -0.00132
O20 0.00001 0.00057 -0.00161
O21 0.00041 -0.00249 -0.00146
O22 0.00003 0.00040 -0.00050
O23 -0.00057 -0.00003 -0.00040
O24 -0.00064 0.00006 -0.00087
O25 0.00122 0.00033 -0.00351
O26 -0.01928 -0.02369 -0.01169
O27 -0.00055 -0.00001 -0.00189
O28 -0.00170 -0.00073 -0.00267
O29 -0.00054 0.00016 -0.00013
O30 -0.00118 -0.00016 -0.00204
O31 -0.00083 -0.00079 -0.00255
O32 0.00142 -0.00115 -0.00313
O33 -0.00123 0.00038 -0.00176
O34 0.00118 0.00049 -0.00195
O35 0.00793 -0.01328 -0.00338
O36 -0.00033 0.00130 -0.00318
As1 -0.00029 -0.00346 -0.00350
As2 -0.00154 -0.00267 0.00276
As3 0.03980 -0.02748 -0.05728
As4 0.00138 0.00314 0.00154
As5 0.00076 0.00225 0.00500
As6 0.00041 -0.00144 0.00261
Eu1 0.00058 0.00043 0.00775
Eu2 0.00300 -0.00172 -0.00037
W1 0.00337 0.00502 -0.01575
W2 0.00914 -0.00051 0.01978
W3 -0.00066 -0.00859 -0.05352
W4 -0.00042 -0.00289 0.00307
W5 0.00074 -0.00079 0.01109
W6 -0.00125 0.00075 0.00586

O1 moved by -0.00085 0.00000 0.01498; energy -129564.749351
O1 0.02857 -0.09645 -0.10019
O2 -0.00050 0.00055 -0.00108
O3 0.00075 0.00165 0.00256
O4 0.00833 0.02003 -0.01358
O5 0.00023 0.00191 0.00191
O6 -0.00079 -0.00176 -0.00176
O7 -0.00124 0.00100 0.00173
O8 0.00155 0.00111 0.00080
O9 0.00285 -0.00071 -0.00967
O10 -0.00233 0.00084 0.00054
O11 -0.00059 0.00059 0.00256
O12 0.00303 -0.00025 0.00279
O13 0.00327 -0.01142 -0.00441
O14 -0.00476 -0.00793 -0.00050
O15 -0.00201 0.00103 -0.00769
O16 0.01074 0.00463 0.00335
O17 0.00050 0.00001 0.00090
O18 -0.00959 0.01723 0.01597
O19 -0.00058 0.00282 0.00191
O20 -0.00001 0.00091 0.00035
O21 0.00066 -0.00403 0.00174
O22 -0.00015 -0.00105 0.00247
O23 -0.00027 0.00086 0.00287
O24 -0.00048 -0.00070 0.00113
O25 -0.00018 -0.00132 0.00059
O26 0.01883 0.02246 0.00864
O27 0.00095 -0.00110 0.00343
O28 -0.00007 -0.00030 0.00276
O29 -0.00045 -0.00082 0.00422
O30 -0.00030 -0.00106 0.00182
O31 0.00122 -0.00073 0.00311
O32 0.00059 -0.00094 0.00160
O33 -0.00121 0.00248 0.00618
O34 -0.00208 0.00042 0.00149
O35 -0.00429 0.01232 0.00210
O36 0.00116 0.00103 0.00592
As1 0.00224 -0.00360 -0.00041
As2 0.00179 -0.00182 -0.00301
As3 -0.03763 0.02863 0.05002
As4 0.00042 0.00395 -0.00557
As5 -0.00052 0.00228 -0.00530
As6 0.00064 -0.00069 -0.00875
Eu1 -0.00045 0.00008 -0.00546
Eu2 -0.00288 0.00113 0.00259
W1 -0.00384 0.00190 0.01092
W2 -0.00753 0.00042 -0.01424
W3 -0.00242 0.00738 0.05292
W4 -0.00003 -0.00402 -0.00799
W5 0.00094 0.00085 -0.00543
W6 -0.00204 0.00017 -0.00678

O2 moved by 0.00000 -0.01500 0.00000; energy -129564.746376
O1 -0.00045 -0.00277 0.00075
O2 -0.11178 0.49590 0.08012
O3 0.00311 -0.00083 0.00193
O4 0.00004 -0.00267 0.00089
O5 0.00352 0.00548 0.00192
O6 0.00315 -0.11936 0.01594
O7 -0.00625 0.00118 0.00024
O8 -0.00022 -0.00002 0.00005
O9 -0.00262 0.00034 0.00843
O10 0.01526 -0.02692 0.02147
O11 0.01155 -0.03930 -0.02801
O12 0.00013 -0.00152 0.00267
O13 0.03667 -0.00896 0.02259
O14 0.03290 -0.01601 -0.00524
O15 -0.00460 -0.00529 -0.03325
O16 -0.04329 -0.02309 0.01233
O17 0.00449 0.00097 -0.00340
O18 -0.01751 -0.00899 0.00316
O19 -0.00041 0.00182 -0.00006
O20 0.00006 0.00066 -0.00110
O21 0.00038 -0.00265 -0.00032
O22 -0.00015 0.00002 0.00059
O23 -0.00048 0.00000 0.00081
O24 -0.00053 -0.00009 -0.00036
O25 0.00058 -0.00032 -0.00116
O26 0.00592 -0.00205 -0.00010
O27 -0.00110 0.00039 -0.00094
O28 -0.00079 -0.00084 -0.00107
O29 -0.00089 0.00034 0.00042
O30 -0.00311 -0.00079 -0.00268
O31 -0.00028 -0.00075 -0.00095
O32 0.00126 -0.00109 -0.00174
O33 -0.00091 0.00069 0.00027
O34 0.00023 0.00045 -0.00098
O35 0.00178 -0.00021 0.00082
O36 0.00002 0.00126 -0.00059
As1 0.12773 -0.18410 -0.04291
As2 -0.02425 -0.00556 -0.00347
As3 0.00696 0.00126 -0.00519
As4 0.00093 0.00331 -0.00012
As5 0.00018 0.00218 0.00107
As6 0.00146 -0.00140 -0.00120
Eu1 0.00948 0.01166 0.01039
Eu2 -0.00367 -0.00649 0.00869
W1 -0.04414 -0.06545 -0.04545
W2 0.02177 -0.00089 -0.00828
W3 -0.02024 0.00322 -0.01437
W4 -0.00036 -0.00321 -0.00013
W5 0.00269 0.00016 0.00596
W6 -0.00423 0.00032 0.00161

O2 moved by 0.00000 0.01500 0.00000; energy -129564.746345
O1 0.00033 0.00332 0.00122
O2 0.13041 -0.50334 -0.07714
O3 -0.00392 0.00002 0.00055
O4 -0.00081 -0.00171 -0.00029
O5 -0.00253 0.00103 -0.00165
O6 -0.00325 0.11781 -0.01744
O7 0.00717 -0.00019 -0.00311
O8 0.00015 0.00088 -0.00299
O9 0.00301 0.00067 -0.00670
O10 -0.01669 0.02742 -0.02070
O11 -0.01312 0.04014 0.03282
O12 -0.00163 0.00275 -0.00284
O13 -0.03612 0.01008 -0.02181
O14 -0.03005 0.01783 0.00356
O15 0.00208 0.00301 0.03647
O16 0.04091 0.02205 -0.01206
O17 -0.00084 -0.00018 0.00211
O18 0.01842 0.00655 -0.00045
O19 -0.00035 0.00253 0.00064
O20 -0.00007 0.00082 -0.00017
O21 0.00068 -0.00386 0.00059
O22 0.00003 -0.00066 0.00137
O23 -0.00037 0.00082 0.00165
O24 -0.00059 -0.00055 0.00060
O25 0.00046 -0.00066 -0.00172
O26 -0.00588 0.00117 -0.00282
O27 0.00149 -0.00150 0.00247
O28 -0.00098 -0.00020 0.00115
O29 -0.00011 -0.00099 0.00363
O30 0.00157 -0.00045 0.00241
O31 0.00065 -0.00076 0.00148
O32 0.00076 -0.00100 0.00020
O33 -0.00153 0.00217 0.00412
O34 -0.00112 0.00045 0.00050
O35 0.00185 -0.00057 -0.00206
O36 0.00080 0.00107 0.00331
As1 -0.14247 0.20034 0.04068
As2 0.02436 0.00077 0.00316
As3 -0.00566 0.00102 -0.00100
As4 0.00087 0.00378 -0.00387
As5 0.00006 0.00235 -0.00136
As6 -0.00040 -0.00074 -0.00490
Eu1 -0.00931 -0.01112 -0.00806
Eu2 0.00365 0.00582 -0.00628
W1 0.04112 0.05818 0.03543
W2 -0.01954 0.00089 0.01367
W3 0.01664 -0.00410 0.01315
W4 -0.00009 -0.00370 -0.00475
W5 -0.00096 -0.00010 -0.00026
W6 0.00093 0.00060 -0.00249

O2 moved by -0.01352 0.00650 -0.00002; energy -129564.747370
O1 -0.00258 0.00583 0.00088
O2 0.24755 -0.33774 -0.03517
O3 -0.00418 -0.00097 0.00081
O4 -0.00312 -0.00499 0.00129
O5 -0.00528 0.00226 -0.00135
O6 0.00021 0.04765 -0.00841
O7 0.00258 -0.00035 -0.00273
O8 0.00000 0.00077 -0.00273
O9 -0.00024 -0.00123 0.00483
O10 -0.00896 0.02214 -0.01424
O11 -0.00155 0.02910 0.02441
O12 -0.00402 0.00231 -0.00227
O13 -0.04353 0.02054 -0.02498
O14 -0.02724 0.02164 0.00472
O15 0.00418 -0.00388 0.01649
O16 0.00700 -0.01242 -0.00600
O17 0.00009 0.00007 0.00103
O18 -0.00950 -0.00851 0.00112
O19 -0.00033 0.00235 0.00034
O20 -0.00005 0.00078 -0.00042
O21 0.00061 -0.00365 0.00029
O22 0.00001 -0.00048 0.00108
O23 -0.00041 0.00072 0.00136
O24 -0.00058 -0.00044 0.00035
O25 0.00016 -0.00056 -0.00121
O26 -0.00601 0.00157 -0.00340
O27 0.00118 -0.00128 0.00176
O28 -0.00102 -0.00032 0.00050
O29 -0.00023 -0.00072 0.00286
O30 0.00039 -0.00051 0.00102
O31 0.00038 -0.00076 0.00080
O32 0.00089 -0.00102 -0.00035
O33 -0.00147 0.00189 0.00323
O34 -0.00079 0.00046 0.00013
O35 0.00174 -0.00033 -0.00242
O36 0.00063 0.00112 0.00229
As1 -0.18595 0.23498 0.02823
As2 0.02262 -0.00458 0.00203
As3 0.00609 0.00199 -0.01050
As4 0.00095 0.00366 -0.00291
As5 0.00010 0.00231 -0.00044
As6 -0.00023 -0.00084 -0.00370
Eu1 -0.00700 -0.00735 -0.00515
Eu2 0.00085 0.00136 -0.00360
W1 -0.00809 -0.00792 0.00438
W2 0.00421 0.00204 0.01155
W3 0.01962 -0.00361 0.01754
W4 -0.00015 -0.00358 -0.00352
W5 0.00027 -0.00004 0.00138
W6 0.00022 0.00053 -0.00116

O2 moved by 0.01352 -0.00650 0.00002; energy -129564.747463
O1 0.00244 -0.00508 0.00111
O2 -0.23573 0.31338 0.03323
O3 0.00334 0.00008 0.00168
O4 0.00233 0.00053 -0.00070
O5 0.00644 0.00430 0.00168
O6 0.00002 -0.04782 0.00682
O7 -0.00151 0.00132 -0.00019
O8 -0.00006 0.00009 -0.00022
O9 0.00056 0.00231 -0.00317
O10 0.00713 -0.02141 0.01460
O11 0.00044 -0.02772 -0.01954
O12 0.00252 -0.00105 0.00203
O13 0.04219 -0.01825 0.02469
O14 0.02957 -0.02003 -0.00646
O15 -0.00661 0.00133 -0.01200
O16 -0.00759 0.01190 0.00567
O17 0.00353 0.00072 -0.00229
O18 0.01033 0.00630 0.00164
O19 -0.00043 0.00201 0.00025
O20 0.00004 0.00070 -0.00084
O21 0.00045 -0.00287 -0.00001
O22 -0.00013 -0.00017 0.00088
O23 -0.00044 0.00012 0.00111
O24 -0.00053 -0.00020 -0.00010
O25 0.00088 -0.00043 -0.00168
O26 0.00583 -0.00237 0.00040
O27 -0.00076 0.00016 -0.00021
O28 -0.00076 -0.00070 -0.00041
O29 -0.00076 0.00006 0.00122
O30 -0.00187 -0.00072 -0.00123
O31 0.00000 -0.00075 -0.00025
O32 0.00112 -0.00106 -0.00118
O33 -0.00097 0.00098 0.00119
O34 -0.00011 0.00044 -0.00059
O35 0.00195 -0.00047 0.00112
O36 0.00020 0.00121 0.00047
As1 0.17571 -0.21856 -0.03021
As2 -0.02222 0.00004 -0.00238
As3 -0.00492 0.00017 0.00427
As4 0.00085 0.00343 -0.00111
As5 0.00014 0.00222 0.00015
As6 0.00127 -0.00129 -0.00243
Eu1 0.00708 0.00780 0.00738
Eu2 -0.00075 -0.00187 0.00583
W1 0.00750 0.01353 -0.00939
W2 -0.00262 -0.00211 -0.00576
W3 -0.02271 0.00260 -0.01811
W4 -0.00030 -0.00333 -0.00141
W5 0.00142 0.00010 0.00427
W6 -0.00350 0.00039 0.00024

O2 moved by 0.00085 0.00000 -0.01498; energy -129564.749362
O1 0.00024 -0.00005 0.00221
O2 -0.01346 0.08675 0.09875
O3 -0.00043 -0.00091 0.00408
O4 0.00005 -0.00182 0.00140
O5 -0.00021 0.00453 0.00236
O6 -0.00375 -0.02102 0.00926
O7 -0.00396 0.00061 -0.00041
O8 -0.00155 -0.00018 -0.00243
O9 0.00698 0.00432 -0.00964
O10 -0.00541 0.01033 0.00405
O11 0.00992 -0.03053 -0.00935
O12 0.00161 -0.00046 0.00117
O13 -0.00381 0.00457 0.01157
O14 0.00725 -0.00523 0.00462
O15 -0.00524 -0.02539 -0.01496
O16 -0.00638 0.00518 0.01313
O17 0.00380 0.00085 -0.00257
O18 0.00198 -0.00069 0.01112
O19 -0.00033 0.00152 -0.00072
O20 0.00008 0.00049 -0.00150
O21 0.00034 -0.00243 -0.00087
O22 -0.00012 0.00032 -0.00002
O23 -0.00048 -0.00015 0.00027
O24 -0.00054 0.00016 -0.00076
O25 0.00199 -0.00008 -0.00317
O26 0.00129 -0.00082 -0.00170
O27 -0.00109 0.00031 -0.00161
O28 -0.00089 -0.00100 -0.00206
O29 -0.00093 0.00067 -0.00080
O30 -0.00279 -0.00104 -0.00216
O31 -0.00076 -0.00073 -0.00206
O32 0.00143 -0.00111 -0.00256
O33 -0.00100 0.00042 -0.00103
O34 0.00079 0.00045 -0.00156
O35 0.00097 -0.00019 -0.00077
O36 -0.00018 0.00129 -0.00211
As1 0.01493 -0.01314 -0.05170
As2 0.00230 -0.00429 -0.01257
As3 -0.00458 -0.00104 -0.01088
As4 0.00111 0.00307 0.00147
As5 0.00033 0.00211 0.00273
As6 0.00108 -0.00143 0.00083
Eu1 0.00403 0.00489 0.01131
Eu2 0.00018 -0.00127 0.01039
W1 -0.00602 -0.01729 -0.05618
W2 0.00460 0.00169 -0.00771
W3 -0.00206 -0.00010 -0.00106
W4 -0.00041 -0.00301 0.00185
W5 0.00126 0.00013 0.00816
W6 -0.00215 0.00068 0.00424

O2 moved by -0.00085 0.00000 0.01498; energy -129564.749371
O1 -0.00036 0.00066 -0.00023
O2 0.01088 -0.08377 -0.09771
O3 -0.00042 0.00008 -0.00162
O4 -0.00080 -0.00254 -0.00080
O5 0.00129 0.00198 -0.00210
O6 0.00379 0.01968 -0.01056
O7 0.00504 0.00040 -0.00249
O8 0.00148 0.00103 -0.00052
O9 -0.00642 -0.00308 0.01086
O10 0.00362 -0.00929 -0.00403
O11 -0.01122 0.03177 0.01376
O12 -0.00312 0.00169 -0.00140
O13 0.00425 -0.00313 -0.01088
O14 -0.00515 0.00726 -0.00613
O15 0.00269 0.02187 0.01881
O16 0.00553 -0.00589 -0.01354
O17 -0.00017 -0.00006 0.00130
O18 -0.00125 -0.00171 -0.00837
O19 -0.00043 0.00284 0.00131
O20 -0.00008 0.00099 0.00024
O21 0.00072 -0.00409 0.00115
O22 -0.00001 -0.00096 0.00198
O23 -0.00036 0.00098 0.00220
O24 -0.00058 -0.00080 0.00102
O25 -0.00094 -0.00091 0.00027
O26 -0.00131 -0.00004 -0.00122
O27 0.00149 -0.00141 0.00314
O28 -0.00088 -0.00003 0.00215
O29 -0.00006 -0.00133 0.00487
O30 0.00129 -0.00020 0.00193
O31 0.00114 -0.00078 0.00261
O32 0.00058 -0.00098 0.00103
O33 -0.00145 0.00244 0.00544
O34 -0.00168 0.00046 0.00109
O35 0.00265 -0.00060 -0.00047
O36 0.00101 0.00104 0.00485
As1 -0.01147 0.00393 0.04712
As2 -0.00202 -0.00022 0.01226
As3 0.00565 0.00320 0.00467
As4 0.00069 0.00401 -0.00548
As5 -0.00009 0.00242 -0.00303
As6 -0.00003 -0.00070 -0.00696
Eu1 -0.00392 -0.00441 -0.00900
Eu2 -0.00010 0.00073 -0.00806
W1 0.00552 0.02373 0.05153
W2 -0.00294 -0.00174 0.01346
W3 -0.00130 -0.00082 0.00001
W4 -0.00004 -0.00390 -0.00677
W5 0.00044 -0.00007 -0.00250
W6 -0.00114 0.00024 -0.00514

O3 moved by 0.00000 -0.01500 0.00000; energy -129564.746621
O1 0.00175 -0.00502 -0.00097
O2 -0.00135 -0.00013 -0.00042
O3 -0.11272 0.46591 -0.12435
O4 0.00121 0.00277 -0.00128
O5 -0.00930 -0.14006 -0.01824
O6 -0.00009 -0.00367 -0.00008
O7 -0.03378 -0.02098 0.01499
O8 -0.00003 0.00008 -0.00649
O9 -0.00158 -0.00066 -0.00255
O10 0.02139 -0.00343 0.00676
O11 -0.00946 -0.00514 -0.00380
O12 0.02322 -0.02193 0.01506
O13 -0.01390 -0.00539 0.02153
O14 0.01168 -0.00554 0.00830
O15 -0.00132 -0.00213 0.00375
O16 0.02428 -0.01301 -0.01883
O17 0.00108 -0.00076 -0.00123
O18 -0.01189 -0.01827 -0.03439
O19 0.00001 -0.00008 0.00132
O20 -0.00013 0.00109 -0.00013
O21 0.00060 -0.00337 0.00065
O22 -0.00004 0.00093 0.00143
O23 -0.00038 0.00039 0.00173
O24 -0.00070 -0.00074 0.00070
O25 0.00008 -0.00071 -0.00091
O26 0.00139 -0.00153 0.00077
O27 0.00011 -0.00023 0.00326
O28 -0.00054 -0.00035 0.00116
O29 -0.00049 -0.00065 0.00323
O30 -0.00002 -0.00041 0.00074
O31 0.00015 -0.00071 0.00053
O32 0.00108 -0.00104 -0.00024
O33 -0.00070 0.00179 0.00478
O34 -0.00125 0.00042 0.00046
O35 0.00089 0.00012 0.00135
O36 0.00082 0.00106 0.00328
As1 0.01513 -0.00193 0.00264
As2 0.14194 -0.14674 0.07365
As3 -0.00388 0.00192 0.01480
As4 0.00147 0.00365 -0.00356
As5 -0.00011 0.00234 -0.00166
As6 -0.00057 -0.00085 -0.00749
Eu1 -0.00195 -0.00164 0.00546
Eu2 0.00014 0.00080 -0.00125
W1 -0.02421 0.00654 -0.00324
W2 -0.01597 -0.08152 0.05430
W3 -0.00286 0.00077 -0.01236
W4 -0.00051 -0.00377 -0.00533
W5 0.00059 -0.00001 0.00019
W6 0.00074 0.00180 0.00204

O3 moved by 0.00000 0.01500 0.00000; energy -129564.746629
O1 -0.00184 0.00558 0.00293
O2 0.00022 0.00072 0.00066
O3 0.12781 -0.46271 0.13275
O4 -0.00194 -0.00706 0.00186
O5 0.00992 0.14738 0.01825
O6 0.00008 0.00213 -0.00118
O7 0.03336 0.02210 -0.01721
O8 0.00000 0.00075 0.00345
O9 0.00197 0.00175 0.00406
O10 -0.02292 0.00413 -0.00661
O11 0.00843 0.00563 0.00768
O12 -0.02345 0.02238 -0.01439
O13 0.01422 0.00657 -0.02086
O14 -0.00964 0.00744 -0.00987
O15 -0.00113 -0.00075 0.00070
O16 -0.02463 0.01189 0.01787
O17 0.00253 0.00148 -0.00005
O18 0.01241 0.01601 0.03632
O19 -0.00076 0.00438 -0.00069
O20 0.00013 0.00040 -0.00111
O21 0.00047 -0.00317 -0.00035
O22 -0.00008 -0.00155 0.00055
O23 -0.00046 0.00045 0.00076
O24 -0.00042 0.00008 -0.00042
O25 0.00094 -0.00029 -0.00196
O26 -0.00140 0.00066 -0.00367
O27 0.00030 -0.00088 -0.00163
O28 -0.00122 -0.00067 -0.00102
O29 -0.00050 -0.00002 0.00089
O30 -0.00144 -0.00082 -0.00092
O31 0.00024 -0.00080 0.00005
O32 0.00093 -0.00104 -0.00126
O33 -0.00173 0.00109 -0.00026
O34 0.00031 0.00049 -0.00090
O35 0.00271 -0.00089 -0.00258
O36 0.00002 0.00127 -0.00046
As1 -0.01299 -0.00495 -0.00655
As2 -0.15575 0.15434 -0.08228
As3 0.00484 0.00021 -0.02077
As4 0.00034 0.00345 -0.00052
As5 0.00035 0.00219 0.00129
As6 0.00158 -0.00129 0.00120
Eu1 0.00194 0.00212 -0.00309
Eu2 -0.00005 -0.00129 0.00343
W1 0.02339 0.00039 -0.00177
W2 0.01626 0.06624 -0.04624
W3 -0.00047 -0.00166 0.01119
W4 0.00006 -0.00316 0.00029
W5 0.00109 0.00007 0.00535
W6 -0.00401 -0.00078 -0.00290

O3 moved by -0.01352 0.00650 -0.00002; energy -129564.747161
O1 0.00060 0.00090 0.00088
O2 -0.00247 0.00373 0.00024
O3 0.28630 -0.32128 0.13486
O4 -0.00030 -0.00365 0.00071
O5 0.01334 0.07980 0.01174
O6 -0.00284 -0.00080 -0.00097
O7 0.01552 -0.01088 -0.00040
O8 0.00120 0.00114 0.00399
O9 0.00072 0.00116 0.00136
O10 -0.03248 0.01353 -0.01285
O11 -0.00507 -0.00504 0.00381
O12 -0.01143 0.02084 -0.00769
O13 0.00307 -0.00351 0.00722
O14 -0.00402 0.00582 -0.00897
O15 -0.00058 -0.00025 -0.00031
O16 -0.02337 0.01469 0.01640
O17 0.00331 0.00031 -0.00246
O18 0.00584 -0.00155 0.00686
O19 -0.00032 0.00310 -0.00010
O20 0.00005 0.00056 -0.00091
O21 0.00049 -0.00316 -0.00013
O22 0.00014 -0.00084 0.00066
O23 -0.00044 0.00039 0.00097
O24 -0.00051 -0.00009 -0.00017
O25 0.00083 -0.00037 -0.00179
O26 0.00087 -0.00061 -0.00214
O27 0.00038 -0.00069 -0.00023
O28 -0.00103 -0.00062 -0.00055
O29 -0.00054 -0.00012 0.00132
O30 -0.00119 -0.00074 -0.00060
O31 0.00025 -0.00078 0.00007
O32 0.00105 -0.00105 -0.00109
O33 -0.00157 0.00130 0.00092
O34 -0.00001 0.00048 -0.00062
O35 0.00302 -0.00076 -0.00112
O36 0.00025 0.00124 0.00036
As1 0.00437 -0.00127 -0.00893
As2 -0.24298 0.21792 -0.11840
As3 0.00102 -0.00075 -0.00667
As4 0.00065 0.00348 -0.00108
As5 0.00023 0.00223 0.00065
As6 0.00066 -0.00139 -0.00107
Eu1 0.00526 0.00465 -0.00344
Eu2 0.00008 -0.00071 0.00278
W1 0.02417 -0.00155 0.00631
W2 -0.02851 -0.01270 -0.02368
W3 -0.00832 0.00118 0.00193
W4 -0.00006 -0.00333 -0.00095
W5 0.00096 0.00004 0.00431
W6 -0.00659 0.00003 -0.00100

O3 moved by 0.01352 -0.00650 0.00002; energy -129564.747283
O1 -0.00074 -0.00021 0.00112
O2 0.00133 -0.00297 0.00003
O3 -0.26933 0.29842 -0.11930
O4 -0.00048 -0.00077 -0.00009
O5 -0.01200 -0.07176 -0.01126
O6 0.00281 -0.00083 -0.00030
O7 -0.01433 0.01251 -0.00257
O8 -0.00123 -0.00027 -0.00685
O9 -0.00027 -0.00004 0.00023
O10 0.02911 -0.01198 0.01271
O11 0.00406 0.00573 0.00033
O12 0.01003 -0.02000 0.00765
O13 -0.00282 0.00491 -0.00649
O14 0.00582 -0.00351 0.00696
O15 -0.00187 -0.00256 0.00458
O16 0.02252 -0.01590 -0.01706
O17 0.00034 0.00047 0.00114
O18 -0.00482 -0.00046 -0.00360
O19 -0.00044 0.00127 0.00067
O20 -0.00005 0.00092 -0.00036
O21 0.00057 -0.00336 0.00040
O22 -0.00026 0.00020 0.00129
O23 -0.00040 0.00044 0.00149
O24 -0.00061 -0.00054 0.00042
O25 0.00022 -0.00062 -0.00112
O26 -0.00090 -0.00024 -0.00083
O27 0.00005 -0.00043 0.00176
O28 -0.00074 -0.00042 0.00064
O29 -0.00046 -0.00053 0.00273
O30 -0.00032 -0.00050 0.00037
O31 0.00012 -0.00073 0.00047
O32 0.00097 -0.00103 -0.00045
O33 -0.00088 0.00157 0.00349
O34 -0.00088 0.00043 0.00015
O35 0.00064 -0.00003 -0.00015
O36 0.00058 0.00109 0.00237
As1 -0.00243 -0.00580 0.00484
As2 0.22631 -0.20118 0.10507
As3 0.00008 0.00287 0.00025
As4 0.00115 0.00360 -0.00291
As5 0.00001 0.00230 -0.00092
As6 0.00038 -0.00075 -0.00502
Eu1 -0.00512 -0.00404 0.00557
Eu2 0.00001 0.00017 -0.00043
W1 -0.02437 0.00838 -0.01091
W2 0.03022 0.01087 0.02917
W3 0.00485 -0.00207 -0.00277
W4 -0.00039 -0.00358 -0.00395
W5 0.00074 0.00002 0.00138
W6 0.00323 0.00090 0.00014

O3 moved by 0.00085 0.00000 -0.01498; energy -129564.749064
O1 0.00030 0.00096 -0.00025
O2 -0.00057 0.00080 0.00299
O3 0.06478 -0.12303 0.14163
O4 -0.00055 -0.00280 -0.00067
O5 0.00615 0.02139 0.01307
O6 0.00118 0.00034 0.00161
O7 0.01573 0.02387 -0.00413
O8 0.00022 -0.00120 -0.00595
O9 -0.00153 0.00038 -0.00189
O10 0.00278 -0.00205 0.01166
O11 -0.00003 0.00190 0.00999
O12 -0.00456 0.01192 -0.00163
O13 0.01760 0.01537 -0.02215
O14 -0.00789 0.00828 0.00066
O15 -0.00231 -0.00206 0.00340
O16 -0.00045 -0.00612 0.00317
O17 0.00199 -0.00056 -0.00247
O18 -0.00729 -0.02146 -0.00776
O19 -0.00007 0.00097 -0.00130
O20 -0.00001 0.00058 -0.00162
O21 0.00035 -0.00247 -0.00125
O22 0.00024 0.00068 -0.00062
O23 -0.00048 -0.00007 -0.00012
O24 -0.00062 0.00010 -0.00084
O25 0.00197 -0.00003 -0.00327
O26 -0.00239 0.00082 -0.00452
O27 0.00057 -0.00056 -0.00075
O28 -0.00100 -0.00098 -0.00254
O29 -0.00085 0.00067 -0.00114
O30 -0.00240 -0.00120 -0.00198
O31 -0.00124 -0.00073 -0.00292
O32 0.00164 -0.00113 -0.00311
O33 -0.00128 0.00079 -0.00049
O34 0.00083 0.00047 -0.00173
O35 0.00327 -0.00111 -0.00302
O36 -0.00006 0.00130 -0.00268
As1 -0.00692 -0.00655 -0.01709
As2 -0.08966 0.07967 -0.08315
As3 0.00046 -0.00037 0.00270
As4 0.00163 0.00294 0.00207
As5 0.00032 0.00209 0.00407
As6 -0.00073 -0.00154 0.00231
Eu1 -0.00268 0.00095 -0.00116
Eu2 0.00121 -0.00015 0.00766
W1 0.00735 0.00506 -0.01294
W2 0.00395 -0.00404 -0.04090
W3 0.00053 -0.00138 0.01004
W4 -0.00053 -0.00306 0.00211
W5 0.00107 0.00017 0.00918
W6 0.00001 0.00213 0.00775

O3 moved by -0.00085 0.00000 0.01498; energy -129564.749099
O1 -0.00043 -0.00027 0.00223
O2 -0.00055 -0.00018 -0.00271
O3 -0.06427 0.11980 -0.13950
O4 -0.00021 -0.00161 0.00128
O5 -0.00502 -0.01451 -0.01269
O6 -0.00116 -0.00178 -0.00285
O7 -0.01487 -0.02315 0.00116
O8 -0.00032 0.00208 0.00309
O9 0.00193 0.00074 0.00343
O10 -0.00464 0.00306 -0.01149
O11 -0.00097 -0.00125 -0.00588
O12 0.00298 -0.01074 0.00140
O13 -0.01665 -0.01339 0.02199
O14 0.00951 -0.00587 -0.00246
O15 -0.00015 -0.00082 0.00105
O16 -0.00059 0.00521 -0.00348
O17 0.00167 0.00138 0.00122
O18 0.00795 0.01876 0.01057
O19 -0.00069 0.00340 0.00188
O20 0.00000 0.00089 0.00035
O21 0.00071 -0.00405 0.00152
O22 -0.00037 -0.00134 0.00259
O23 -0.00037 0.00090 0.00258
O24 -0.00049 -0.00073 0.00109
O25 -0.00092 -0.00096 0.00037
O26 0.00232 -0.00165 0.00153
O27 -0.00017 -0.00054 0.00227
O28 -0.00078 -0.00005 0.00262
O29 -0.00014 -0.00132 0.00520
O30 0.00090 -0.00004 0.00175
O31 0.00162 -0.00078 0.00347
O32 0.00037 -0.00095 0.00157
O33 -0.00117 0.00206 0.00488
O34 -0.00172 0.00043 0.00126
O35 0.00038 0.00031 0.00172
O36 0.00089 0.00103 0.00541
As1 0.00867 -0.00052 0.01294
As2 0.08856 -0.08304 0.08434
As3 0.00061 0.00247 -0.00894
As4 0.00016 0.00414 -0.00607
As5 -0.00007 0.00244 -0.00435
As6 0.00179 -0.00060 -0.00841
Eu1 0.00284 -0.00048 0.00349
Eu2 -0.00110 -0.00037 -0.00535
W1 -0.00751 0.00185 0.00781
W2 -0.00204 0.00472 0.04614
W3 -0.00384 0.00044 -0.01081
W4 0.00009 -0.00384 -0.00701
W5 0.00062 -0.00011 -0.00350
W6 -0.00334 -0.00121 -0.00865

O4 moved by 0.00000 -0.01500 0.00000; energy -129564.746136
O1 0.01711 -0.13368 -0.01985
O2 -0.00382 -0.00017 0.00030
O3 0.00034 0.00447 0.00067
O4 0.17664 0.53201 -0.13963
O5 0.00050 -0.00365 -0.00086
O6 -0.00359 -0.00338 -0.00014
O7 -0.00036 0.00139 0.00156
O8 0.00054 0.00075 -0.00054
O9 -0.03474 -0.03294 -0.01248
O10 0.00043 0.00149 -0.00256
O11 -0.00272 -0.00063 -0.00116
O12 0.00534 -0.00137 0.00288
O13 -0.01920 -0.01175 -0.02738
O14 0.01256 -0.00855 -0.01912
O15 0.00121 -0.00284 0.00098
O16 0.00509 -0.00098 -0.00194
O17 0.00133 0.00019 0.00000
O18 -0.00275 -0.01288 0.04459
O19 -0.00041 0.00210 0.00101
O20 -0.00008 0.00111 0.00028
O21 0.00022 -0.00109 0.00124
O22 -0.00006 -0.00036 0.00161
O23 -0.00036 -0.00179 0.00243
O24 -0.00058 -0.00066 0.00077
O25 0.00207 -0.00285 -0.00671
O26 0.03030 -0.03534 0.02161
O27 0.00024 -0.00065 0.00190
O28 0.00021 -0.00070 0.00316
O29 -0.00123 -0.00008 0.00383
O30 0.00056 -0.00048 -0.00192
O31 0.00085 -0.00079 0.00182
O32 0.00074 -0.00094 0.00069
O33 -0.00118 0.00196 0.00437
O34 -0.00033 0.00034 -0.00026
O35 -0.03756 -0.01479 0.01723
O36 0.00034 0.00110 0.00208
As1 0.02021 -0.00348 0.00289
As2 0.00213 -0.00415 0.01050
As3 -0.11696 -0.18258 0.08253
As4 0.00074 0.00404 -0.00439
As5 0.00080 0.00222 -0.00574
As6 0.00059 -0.00107 -0.00520
Eu1 -0.00017 0.00066 -0.00062
Eu2 0.00278 0.00829 0.01071
W1 -0.01100 0.00526 0.00009
W2 -0.01617 0.00315 -0.01740
W3 -0.02573 -0.10209 0.04999
W4 -0.00098 -0.00406 -0.00574
W5 -0.00204 -0.00023 0.00550
W6 -0.00183 0.00041 -0.00352

O4 moved by 0.00000 0.01500 0.00000; energy -129564.746078
O1 -0.01696 0.13407 0.02257
O2 0.00276 0.00079 -0.00004
O3 -0.00118 -0.00535 0.00178
O4 -0.16817 -0.53495 0.13112
O5 0.00055 0.01024 0.00109
O6 0.00363 0.00194 -0.00109
O7 0.00148 -0.00042 -0.00452
O8 -0.00060 0.00011 -0.00247
O9 0.03460 0.03431 0.01447
O10 -0.00222 -0.00046 0.00262
O11 0.00183 0.00134 0.00530
O12 -0.00695 0.00265 -0.00314
O13 0.01986 0.01306 0.02849
O14 -0.01069 0.01056 0.01777
O15 -0.00368 0.00003 0.00347
O16 -0.00604 0.00009 0.00148
O17 0.00233 0.00059 -0.00131
O18 0.00340 0.01095 -0.04196
O19 -0.00034 0.00225 -0.00045
O20 0.00007 0.00035 -0.00156
O21 0.00085 -0.00546 -0.00099
O22 -0.00005 -0.00027 0.00034
O23 -0.00048 0.00265 0.00000
O24 -0.00055 0.00004 -0.00054
O25 -0.00106 0.00197 0.00386
O26 -0.03181 0.03513 -0.02560
O27 0.00015 -0.00048 -0.00035
O28 -0.00204 -0.00035 -0.00325
O29 0.00032 -0.00061 0.00023
O30 -0.00222 -0.00078 0.00176
O31 -0.00049 -0.00072 -0.00130
O32 0.00128 -0.00116 -0.00228
O33 -0.00121 0.00083 -0.00013
O34 -0.00055 0.00057 -0.00024
O35 0.04281 0.01397 -0.01932
O36 0.00049 0.00123 0.00061
As1 -0.01856 -0.00364 -0.00709
As2 -0.00193 -0.00033 -0.01073
As3 0.10496 0.16275 -0.07790
As4 0.00107 0.00302 0.00036
As5 -0.00059 0.00234 0.00559
As6 0.00042 -0.00106 -0.00087
Eu1 0.00018 -0.00016 0.00311
Eu2 -0.00252 -0.00887 -0.00849
W1 0.01060 0.00161 -0.00498
W2 0.01808 -0.00322 0.02344
W3 0.02634 0.12090 -0.05273
W4 0.00057 -0.00281 0.00102
W5 0.00381 0.00020 0.00015
W6 -0.00149 0.00051 0.00270

O4 moved by -0.01352 0.00650 -0.00002; energy -129564.749471
O1 0.00401 0.04527 0.00304
O2 -0.00168 0.00093 0.00029
O3 0.00003 -0.00113 0.00136
O4 0.05495 -0.07943 -0.00123
O5 0.00146 0.00466 0.00116
O6 -0.00127 -0.00084 -0.00006
O7 0.00060 0.00035 -0.00208
O8 -0.00019 0.00033 -0.00166
O9 -0.00109 -0.01044 0.00124
O10 -0.00233 -0.00010 0.00122
O11 -0.00091 0.00015 0.00119
O12 -0.00078 0.00076 -0.00055
O13 -0.00144 -0.00432 -0.00407
O14 -0.00561 0.01181 0.01353
O15 -0.00723 -0.00049 0.00101
O16 -0.00286 0.00009 -0.00031
O17 0.00199 0.00044 -0.00082
O18 0.00696 -0.00234 -0.00143
O19 -0.00040 0.00224 0.00018
O20 0.00003 0.00060 -0.00090
O21 0.00078 -0.00398 0.00000
O22 -0.00009 -0.00035 0.00088
O23 -0.00022 0.00103 0.00100
O24 -0.00052 -0.00014 -0.00012
O25 0.00202 0.00009 -0.00222
O26 -0.00027 0.02242 -0.01016
O27 0.00019 -0.00053 0.00055
O28 -0.00081 -0.00065 -0.00107
O29 -0.00058 0.00006 0.00089
O30 -0.00113 -0.00024 0.00384
O31 -0.00008 -0.00073 -0.00019
O32 0.00118 -0.00108 -0.00113
O33 -0.00120 0.00129 0.00170
O34 -0.00062 0.00049 -0.00001
O35 0.00938 -0.01172 -0.00215
O36 0.00057 0.00119 0.00156
As1 0.00420 -0.00337 -0.00085
As2 -0.00327 -0.00083 -0.00557
As3 -0.03992 -0.01877 0.00652
As4 0.00088 0.00336 -0.00100
As5 -0.00059 0.00239 0.00122
As6 0.00059 -0.00105 -0.00280
Eu1 0.00025 0.00064 0.00192
Eu2 0.00470 0.00047 0.00367
W1 0.01022 0.00171 -0.00119
W2 0.00103 -0.00117 0.00619
W3 -0.02712 0.04414 -0.01170
W4 0.00017 -0.00331 -0.00161
W5 -0.00237 -0.00043 0.00054
W6 -0.00161 0.00049 0.00025

O4 moved by 0.01352 -0.00650 0.00002; energy -129564.749484
O1 -0.00408 -0.04519 -0.00096
O2 0.00055 -0.00025 -0.00003
O3 -0.00086 0.00028 0.00110
O4 -0.05811 0.07259 0.00300
O5 -0.00039 0.00190 -0.00088
O6 0.00124 -0.00070 -0.00119
O7 0.00044 0.00065 -0.00082
O8 0.00013 0.00052 -0.00129
O9 0.00140 0.01133 0.00031
O10 0.00056 0.00112 -0.00110
O11 -0.00009 0.00050 0.00287
O12 -0.00073 0.00048 0.00034
O13 0.00170 0.00577 0.00448
O14 0.00756 -0.00952 -0.01481
O15 0.00496 -0.00242 0.00346
O16 0.00195 -0.00100 -0.00012
O17 0.00164 0.00035 -0.00045
O18 -0.00616 0.00002 0.00414
O19 -0.00036 0.00212 0.00041
O20 -0.00004 0.00088 -0.00036
O21 0.00028 -0.00253 0.00028
O22 -0.00004 -0.00029 0.00109
O23 -0.00063 -0.00020 0.00147
O24 -0.00060 -0.00050 0.00037
O25 -0.00098 -0.00107 -0.00066
O26 0.00028 -0.02288 0.00704
O27 0.00022 -0.00058 0.00099
O28 -0.00097 -0.00038 0.00117
O29 -0.00041 -0.00071 0.00318
O30 -0.00036 -0.00102 -0.00413
O31 0.00046 -0.00078 0.00075
O32 0.00083 -0.00101 -0.00040
O33 -0.00124 0.00157 0.00272
O34 -0.00028 0.00042 -0.00046
O35 -0.00582 0.01064 0.00096
O36 0.00026 0.00114 0.00117
As1 -0.00232 -0.00372 -0.00313
As2 0.00346 -0.00368 0.00524
As3 0.04268 0.02325 -0.01381
As4 0.00091 0.00372 -0.00302
As5 0.00083 0.00214 -0.00152
As6 0.00047 -0.00109 -0.00333
Eu1 -0.00012 -0.00014 0.00036
Eu2 -0.00459 -0.00103 -0.00139
W1 -0.01064 0.00519 -0.00381
W2 0.00075 0.00110 -0.00049
W3 0.02448 -0.04436 0.01062
W4 -0.00062 -0.00360 -0.00331
W5 0.00410 0.00049 0.00513
W6 -0.00168 0.00043 -0.00117

O4 moved by 0.00085 0.00000 -0.01498; energy -129564.749002
O1 -0.00596 0.02246 0.01499
O2 0.00096 0.00089 0.00128
O3 -0.00077 -0.00206 0.00024
O4 -0.07501 -0.14462 0.14300
O5 -0.00019 0.00601 -0.00161
O6 -0.00038 -0.00213 0.00077
O7 0.00198 -0.00041 -0.00469
O8 -0.00172 -0.00032 -0.00382
O9 0.00017 0.00095 0.01218
O10 0.00062 0.00075 -0.00040
O11 -0.00095 -0.00013 0.00053
O12 -0.00614 0.00245 -0.00347
O13 -0.00736 -0.01019 -0.00211
O14 0.00689 -0.00898 -0.00517
O15 -0.00084 -0.00356 0.01058
O16 -0.00470 0.00039 0.00068
O17 0.00328 0.00083 -0.00230
O18 0.00751 0.01974 -0.02982
O19 -0.00015 0.00145 -0.00145
O20 -0.00001 0.00062 -0.00158
O21 0.00026 -0.00187 -0.00175
O22 0.00005 0.00050 -0.00063
O23 -0.00038 -0.00057 -0.00036
O24 -0.00068 0.00003 -0.00090
O25 0.00144 -0.00224 -0.00646
O26 -0.00720 0.01951 -0.00432
O27 -0.00068 0.00008 -0.00217
O28 -0.00184 -0.00071 -0.00232
O29 -0.00055 0.00000 0.00023
O30 0.00052 -0.00172 -0.00320
O31 -0.00083 -0.00077 -0.00265
O32 0.00136 -0.00106 -0.00322
O33 -0.00125 0.00030 -0.00205
O34 0.00156 0.00047 -0.00233
O35 0.01032 0.01418 -0.00087
O36 -0.00050 0.00127 -0.00388
As1 0.00128 -0.00446 -0.00325
As2 -0.00136 -0.00192 0.00306
As3 0.06241 0.09920 -0.09355
As4 0.00148 0.00318 0.00147
As5 0.00120 0.00146 0.00491
As6 0.00044 -0.00151 0.00324
Eu1 0.00086 0.00055 0.00822
Eu2 0.00178 -0.00059 -0.00180
W1 -0.00126 0.00438 -0.01144
W2 0.01379 -0.00186 0.02019
W3 0.00343 -0.00906 -0.04457
W4 -0.00065 -0.00291 0.00332
W5 -0.00092 0.00121 0.01305
W6 -0.00131 0.00076 0.00621

O4 moved by -0.00085 0.00000 0.01498; energy -129564.749011
O1 0.00594 -0.02202 -0.01305
O2 -0.00212 -0.00024 -0.00105
O3 -0.00006 0.00126 0.00221
O4 0.07639 0.14487 -0.14237
O5 0.00126 0.00043 0.00189
O6 0.00036 0.00064 -0.00204
O7 -0.00095 0.00142 0.00184
O8 0.00166 0.00118 0.00088
O9 0.00010 0.00007 -0.01070
O10 -0.00240 0.00028 0.00047
O11 -0.00005 0.00077 0.00351
O12 0.00473 -0.00124 0.00330
O13 0.00778 0.01184 0.00252
O14 -0.00496 0.01122 0.00360
O15 -0.00161 0.00073 -0.00625
O16 0.00389 -0.00132 -0.00114
O17 0.00035 -0.00004 0.00104
O18 -0.00715 -0.02283 0.03381
O19 -0.00061 0.00291 0.00205
O20 0.00000 0.00086 0.00033
O21 0.00080 -0.00464 0.00203
O22 -0.00017 -0.00115 0.00261
O23 -0.00047 0.00139 0.00284
O24 -0.00044 -0.00067 0.00116
O25 -0.00042 0.00118 0.00347
O26 0.00722 -0.02023 0.00149
O27 0.00108 -0.00119 0.00372
O28 0.00007 -0.00032 0.00244
O29 -0.00044 -0.00067 0.00388
O30 -0.00194 0.00045 0.00292
O31 0.00122 -0.00074 0.00322
O32 0.00064 -0.00102 0.00170
O33 -0.00119 0.00257 0.00648
O34 -0.00246 0.00043 0.00186
O35 -0.00677 -0.01483 -0.00034
O36 0.00133 0.00106 0.00664
As1 0.00068 -0.00259 -0.00066
As2 0.00161 -0.00262 -0.00329
As3 -0.06287 -0.10000 0.08629
As4 0.00032 0.00391 -0.00553
As5 -0.00095 0.00307 -0.00525
As6 0.00062 -0.00062 -0.00940
Eu1 -0.00074 -0.00005 -0.00596
Eu2 -0.00170 0.00008 0.00403
W1 0.00076 0.00251 0.00664
W2 -0.01232 0.00186 -0.01480
W3 -0.00678 0.00702 0.04384
W4 0.00020 -0.00400 -0.00827
W5 0.00258 -0.00115 -0.00741
W6 -0.00199 0.00016 -0.00716

O5 moved by 0.00000 -0.01500 0.00000; energy -129564.745422
O1 -0.00145 0.00573 0.00227
O2 -0.00058 0.00254 0.00143
O3 0.01480 -0.14450 0.02000
O4 -0.00218 -0.00909 0.00298
O5 0.16856 0.62343 0.16269
O6 -0.00156 -0.00250 -0.00152
O7 0.02725 -0.02792 -0.01929
O8 0.00041 -0.00199 0.00297
O9 0.00199 0.00197 0.00357
O10 -0.03194 -0.01968 -0.00252
O11 0.00667 0.00054 0.00890
O12 -0.03662 -0.01568 -0.02099
O13 0.00732 -0.00352 -0.00722
O14 -0.01477 -0.01146 -0.02422
O15 -0.00151 -0.00026 -0.00065
O16 -0.02356 -0.00846 0.01458
O17 0.00257 0.00081 0.00013
O18 0.00983 -0.02692 0.04231
O19 -0.00062 0.00434 -0.00110
O20 0.00014 0.00027 -0.00135
O21 0.00042 -0.00296 -0.00066
O22 0.00010 -0.00174 0.00024
O23 -0.00048 0.00032 0.00045
O24 -0.00042 0.00027 -0.00069
O25 0.00128 -0.00017 -0.00235
O26 -0.00052 0.00045 -0.00407
O27 0.00059 -0.00095 -0.00209
O28 -0.00128 -0.00078 -0.00164
O29 -0.00059 0.00023 0.00010
O30 -0.00194 -0.00095 -0.00149
O31 0.00002 -0.00079 -0.00051
O32 0.00102 -0.00105 -0.00176
O33 -0.00192 0.00108 -0.00129
O34 0.00072 0.00050 -0.00130
O35 0.00395 -0.00120 -0.00258
O36 -0.00008 0.00129 -0.00141
As1 -0.00884 -0.00339 -0.00743
As2 -0.14005 -0.27128 -0.10676
As3 0.00494 -0.00353 -0.02482
As4 0.00035 0.00334 0.00044
As5 0.00043 0.00215 0.00222
As6 0.00123 -0.00131 0.00275
Eu1 0.00305 0.00238 -0.00601
Eu2 -0.00003 -0.00161 0.00532
W1 0.03108 -0.00107 0.00140
W2 -0.00734 -0.08363 -0.04847
W3 -0.00785 0.00050 0.01315
W4 0.00006 -0.00305 0.00169
W5 0.00120 0.00008 0.00691
W6 -0.00382 -0.00082 -0.00225

O5 moved by 0.00000 0.01500 0.00000; energy -129564.745572
O1 0.00136 -0.00515 -0.00026
O2 -0.00045 -0.00191 -0.00113
O3 -0.01514 0.14294 -0.01767
O4 0.00145 0.00482 -0.00241
O5 -0.15512 -0.60641 -0.15365
O6 0.00159 0.00105 0.00027
O7 -0.02766 0.02927 0.01717
O8 -0.00045 0.00296 -0.00597
O9 -0.00160 -0.00089 -0.00205
O10 0.02981 0.02082 0.00244
O11 -0.00793 0.00016 -0.00506
O12 0.03655 0.01695 0.02172
O13 -0.00690 0.00510 0.00777
O14 0.01676 0.01382 0.02260
O15 -0.00094 -0.00260 0.00507
O16 0.02294 0.00749 -0.01535
O17 0.00104 -0.00001 -0.00145
O18 -0.00933 0.02479 -0.04060
O19 -0.00012 -0.00004 0.00171
O20 -0.00015 0.00123 0.00011
O21 0.00065 -0.00358 0.00097
O22 -0.00022 0.00114 0.00176
O23 -0.00036 0.00052 0.00204
O24 -0.00071 -0.00093 0.00097
O25 -0.00026 -0.00083 -0.00051
O26 0.00050 -0.00131 0.00117
O27 -0.00017 -0.00016 0.00374
O28 -0.00048 -0.00024 0.00179
O29 -0.00040 -0.00090 0.00403
O30 0.00048 -0.00028 0.00132
O31 0.00037 -0.00072 0.00109
O32 0.00099 -0.00103 0.00026
O33 -0.00051 0.00180 0.00583
O34 -0.00167 0.00041 0.00087
O35 -0.00036 0.00043 0.00135
O36 0.00093 0.00104 0.00424
As1 0.01079 -0.00373 0.00348
As2 0.12520 0.23719 0.09408
As3 -0.00402 0.00584 0.01883
As4 0.00147 0.00375 -0.00454
As5 -0.00020 0.00238 -0.00259
As6 -0.00022 -0.00077 -0.00905
Eu1 -0.00294 -0.00182 0.00839
Eu2 0.00012 0.00112 -0.00317
W1 -0.03190 0.00794 -0.00629
W2 0.01208 0.10208 0.05776
W3 0.00462 -0.00150 -0.01433
W4 -0.00051 -0.00387 -0.00675
W5 0.00048 -0.00003 -0.00139
W6 0.00055 0.00168 0.00143

O5 moved by -0.01352 0.00650 -0.00002; energy -129564.749394
O1 0.00107 -0.00189 0.00073
O2 -0.00511 0.00206 -0.00138
O3 0.00163 0.05290 -0.00136
O4 0.00132 0.00081 -0.00148
O5 0.04914 -0.11893 -0.00999
O6 -0.00205 -0.00226 -0.00058
O7 -0.00251 0.02357 0.00806
O8 0.00110 0.00087 -0.00056
O9 -0.00037 0.00005 -0.00053
O10 -0.00275 -0.00796 -0.00386
O11 -0.01544 0.00210 -0.00099
O12 0.00705 -0.00645 0.00219
O13 -0.00589 0.00580 0.00958
O14 0.00653 0.00103 -0.00047
O15 -0.00087 -0.00161 0.00187
O16 -0.00275 -0.00377 0.00055
O17 0.00253 0.00049 -0.00266
O18 -0.00066 0.01503 -0.01838
O19 -0.00016 0.00152 0.00066
O20 -0.00005 0.00085 -0.00047
O21 0.00055 -0.00329 0.00032
O22 0.00009 0.00011 0.00121
O23 -0.00041 0.00040 0.00141
O24 -0.00061 -0.00045 0.00031
O25 0.00040 -0.00057 -0.00129
O26 0.00100 -0.00072 -0.00060
O27 0.00012 -0.00047 0.00164
O28 -0.00078 -0.00047 0.00042
O29 -0.00050 -0.00043 0.00243
O30 -0.00051 -0.00056 0.00017
O31 0.00027 -0.00073 0.00038
O32 0.00106 -0.00104 -0.00059
O33 -0.00112 0.00157 0.00295
O34 -0.00068 0.00044 -0.00001
O35 0.00192 -0.00030 0.00019
O36 0.00055 0.00113 0.00202
As1 0.01318 -0.00638 -0.00468
As2 -0.02175 -0.00544 -0.00002
As3 -0.00218 0.00400 0.00693
As4 0.00107 0.00358 -0.00249
As5 0.00005 0.00229 -0.00068
As6 0.00010 -0.00099 -0.00480
Eu1 0.00352 0.00213 0.00193
Eu2 0.00013 0.00013 0.00043
W1 0.00300 0.00488 0.00247
W2 -0.02086 0.04129 0.01668
W3 -0.00558 -0.00123 -0.00672
W4 -0.00029 -0.00357 -0.00339
W5 0.00073 0.00003 0.00196
W6 -0.00419 0.00043 0.00052

O5 moved by 0.01352 -0.00650 0.00002; energy -129564.749363
O1 -0.00120 0.00253 0.00124
O2 0.00392 -0.00147 0.00158
O3 -0.00240 -0.05429 0.00389
O4 -0.00208 -0.00517 0.00206
O5 -0.05051 0.12200 0.00905
O6 0.00205 0.00082 -0.00069
O7 0.00354 -0.02208 -0.01071
O8 -0.00116 -0.00001 -0.00239
O9 0.00077 0.00105 0.00207
O10 0.00090 0.00880 0.00394
O11 0.01493 -0.00155 0.00512
O12 -0.00858 0.00742 -0.00250
O13 0.00637 -0.00439 -0.00922
O14 -0.00451 0.00106 -0.00107
O15 -0.00157 -0.00126 0.00255
O16 0.00179 0.00285 -0.00098
O17 0.00111 0.00029 0.00141
O18 0.00152 -0.01718 0.02086
O19 -0.00060 0.00285 -0.00007
O20 0.00005 0.00063 -0.00079
O21 0.00051 -0.00323 -0.00004
O22 -0.00021 -0.00075 0.00076
O23 -0.00044 0.00043 0.00106
O24 -0.00051 -0.00019 -0.00006
O25 0.00064 -0.00042 -0.00161
O26 -0.00108 -0.00012 -0.00236
O27 0.00029 -0.00065 -0.00010
O28 -0.00099 -0.00056 -0.00033
O29 -0.00049 -0.00023 0.00164
O30 -0.00099 -0.00068 -0.00039
O31 0.00012 -0.00078 0.00018
O32 0.00095 -0.00104 -0.00094
O33 -0.00133 0.00130 0.00146
O34 -0.00022 0.00047 -0.00046
O35 0.00171 -0.00049 -0.00147
O36 0.00027 0.00120 0.00073
As1 -0.01141 -0.00072 0.00071
As2 0.02325 0.00400 0.00080
As3 0.00323 -0.00184 -0.01306
As4 0.00073 0.00351 -0.00153
As5 0.00020 0.00224 0.00038
As6 0.00095 -0.00113 -0.00135
Eu1 -0.00334 -0.00169 0.00034
Eu2 -0.00003 -0.00064 0.00186
W1 -0.00344 0.00208 -0.00740
W2 0.02325 -0.04046 -0.01068
W3 0.00237 0.00029 0.00583
W4 -0.00016 -0.00334 -0.00152
W5 0.00096 0.00003 0.00370
W6 0.00091 0.00049 -0.00143

O5 moved by 0.00085 0.00000 -0.01498; energy -129564.749276
O1 0.00002 0.00093 -0.00080
O2 -0.00110 0.00193 0.00238
O3 0.00308 -0.01815 0.01402
O4 0.00022 -0.00319 -0.00137
O5 0.05854 0.15255 0.11390
O6 -0.00094 -0.00220 0.00203
O7 0.00788 -0.01850 -0.00403
O8 -0.00050 0.00143 -0.00571
O9 -0.00100 0.00020 -0.00074
O10 -0.00042 0.00077 0.01246
O11 0.00032 0.00243 0.01041
O12 -0.01178 -0.01385 -0.00320
O13 0.00717 -0.00467 -0.00360
O14 -0.01413 -0.01622 -0.01111
O15 -0.00226 -0.00138 0.00293
O16 -0.00239 0.00338 0.00512
O17 0.00162 0.00082 -0.00215
O18 -0.00253 0.01776 -0.00003
O19 -0.00001 0.00106 -0.00156
O20 0.00000 0.00055 -0.00164
O21 0.00034 -0.00245 -0.00129
O22 0.00006 0.00071 -0.00060
O23 -0.00048 -0.00008 -0.00015
O24 -0.00061 0.00013 -0.00088
O25 0.00197 -0.00002 -0.00330
O26 -0.00167 0.00041 -0.00438
O27 0.00057 -0.00061 -0.00082
O28 -0.00103 -0.00098 -0.00260
O29 -0.00086 0.00068 -0.00121
O30 -0.00248 -0.00121 -0.00211
O31 -0.00124 -0.00072 -0.00296
O32 0.00163 -0.00110 -0.00314
O33 -0.00134 0.00079 -0.00067
O34 0.00089 0.00047 -0.00179
O35 0.00428 -0.00100 -0.00271
O36 -0.00008 0.00122 -0.00288
As1 -0.00468 -0.00478 -0.01379
As2 -0.04833 -0.09558 -0.07405
As3 0.00234 0.00071 0.00181
As4 0.00161 0.00294 0.00217
As5 0.00035 0.00207 0.00416
As6 -0.00073 -0.00085 0.00251
Eu1 -0.00140 -0.00021 -0.00174
Eu2 0.00103 -0.00044 0.00785
W1 0.01234 0.00437 -0.01384
W2 0.00044 -0.00737 -0.04130
W3 -0.00585 0.00005 0.01029
W4 -0.00052 -0.00303 0.00232
W5 0.00116 0.00018 0.00947
W6 0.00050 0.00004 0.00835

O5 moved by -0.00085 0.00000 0.01498; energy -129564.749274
O1 -0.00015 -0.00025 0.00274
O2 -0.00003 -0.00129 -0.00210
O3 -0.00378 0.01718 -0.01150
O4 -0.00099 -0.00124 0.00198
O5 -0.05665 -0.14446 -0.11472
O6 0.00093 0.00072 -0.00326
O7 -0.00685 0.01974 0.00109
O8 0.00042 -0.00062 0.00283
O9 0.00140 0.00091 0.00231
O10 -0.00144 0.00020 -0.01232
O11 -0.00132 -0.00175 -0.00630
O12 0.01025 0.01523 0.00297
O13 -0.00660 0.00602 0.00399
O14 0.01565 0.01774 0.00900
O15 -0.00020 -0.00149 0.00151
O16 0.00135 -0.00428 -0.00546
O17 0.00205 -0.00004 0.00090
O18 0.00331 -0.01993 0.00300
O19 -0.00075 0.00332 0.00214
O20 -0.00001 0.00092 0.00038
O21 0.00072 -0.00407 0.00156
O22 -0.00018 -0.00136 0.00257
O23 -0.00037 0.00092 0.00261
O24 -0.00051 -0.00076 0.00113
O25 -0.00092 -0.00097 0.00039
O26 0.00160 -0.00126 0.00140
O27 -0.00017 -0.00050 0.00234
O28 -0.00074 -0.00005 0.00268
O29 -0.00013 -0.00134 0.00527
O30 0.00098 -0.00003 0.00189
O31 0.00162 -0.00079 0.00351
O32 0.00038 -0.00099 0.00160
O33 -0.00111 0.00207 0.00506
O34 -0.00178 0.00044 0.00132
O35 -0.00062 0.00020 0.00142
O36 0.00090 0.00112 0.00561
As1 0.00637 -0.00233 0.00967
As2 0.04811 0.09055 0.07571
As3 -0.00124 0.00136 -0.00810
As4 0.00018 0.00415 -0.00617
As5 -0.00010 0.00245 -0.00445
As6 0.00179 -0.00128 -0.00862
Eu1 0.00157 0.00069 0.00406
Eu2 -0.00093 -0.00008 -0.00554
W1 -0.01253 0.00257 0.00876
W2 0.00123 0.00668 0.04652
W3 0.00252 -0.00093 -0.01106
W4 0.00008 -0.00388 -0.00721
W5 0.00053 -0.00012 -0.00379
W6 -0.00381 0.00088 -0.00927

O6 moved by 0.00000 -0.01500 0.00000; energy -129564.746547
O1 0.00098 0.00271 0.00205
O2 -0.00447 -0.11810 -0.02007
O3 -0.00181 -0.00328 0.00223
O4 -0.00174 -0.00482 -0.00116
O5 -0.00205 0.00147 -0.00145
O6 0.08087 0.47429 -0.09722
O7 0.00552 -0.00108 -0.00297
O8 -0.00044 0.00062 -0.00314
O9 0.00726 -0.01237 -0.01185
O10 -0.01070 -0.00598 -0.01610
O11 -0.00448 -0.00122 0.03159
O12 -0.00028 0.00155 -0.00268
O13 -0.04592 -0.02217 -0.00748
O14 -0.03069 -0.01123 -0.00528
O15 -0.00129 -0.03296 0.03680
O16 0.03810 -0.01561 -0.02760
O17 -0.00081 0.00019 0.00218
O18 0.01559 -0.00630 0.00735
O19 -0.00040 0.00255 0.00041
O20 -0.00002 0.00075 -0.00041
O21 0.00064 -0.00373 0.00032
O22 -0.00003 -0.00061 0.00115
O23 -0.00039 0.00076 0.00138
O24 -0.00056 -0.00040 0.00037
O25 0.00086 -0.00050 -0.00226
O26 -0.00681 0.00109 -0.00352
O27 0.00100 -0.00101 0.00161
O28 -0.00108 -0.00028 0.00064
O29 -0.00015 -0.00079 0.00294
O30 0.00147 -0.00059 0.00232
O31 0.00045 -0.00077 0.00095
O32 0.00081 -0.00101 -0.00019
O33 -0.00143 0.00188 0.00321
O34 -0.00082 0.00046 0.00019
O35 0.00070 -0.00164 -0.00256
O36 0.00063 0.00110 0.00244
As1 -0.08886 -0.11872 0.08894
As2 0.01856 -0.00359 0.00040
As3 -0.00871 0.00251 -0.00484
As4 0.00087 0.00367 -0.00298
As5 0.00017 0.00231 -0.00057
As6 0.00003 -0.00085 -0.00385
Eu1 -0.00567 -0.00927 -0.00553
Eu2 0.00546 0.00803 -0.00644
W1 0.03787 -0.12176 0.01452
W2 -0.01972 0.00382 0.01208
W3 0.02194 -0.00597 0.01822
W4 -0.00010 -0.00359 -0.00366
W5 -0.00126 -0.00012 0.00103
W6 0.00094 0.00055 -0.00148

O6 moved by 0.00000 0.01500 0.00000; energy -129564.746489
O1 -0.00100 -0.00214 -0.00005
O2 0.00357 0.11906 0.02116
O3 0.00096 0.00252 0.00027
O4 0.00099 0.00051 0.00178
O5 0.00308 0.00501 0.00177
O6 -0.06999 -0.48304 0.08274
O7 -0.00460 0.00212 0.00010
O8 0.00037 0.00023 0.00020
O9 -0.00661 0.01369 0.01346
O10 0.00893 0.00673 0.01633
O11 0.00341 0.00228 -0.02772
O12 -0.00118 -0.00035 0.00253
O13 0.04567 0.02377 0.00817
O14 0.03326 0.01339 0.00386
O15 -0.00115 0.03106 -0.03418
O16 -0.04051 0.01451 0.02807
O17 0.00452 0.00059 -0.00352
O18 -0.01484 0.00411 -0.00459
O19 -0.00035 0.00179 0.00017
O20 0.00002 0.00075 -0.00085
O21 0.00042 -0.00275 -0.00007
O22 -0.00009 -0.00001 0.00081
O23 -0.00043 0.00004 0.00106
O24 -0.00057 -0.00027 -0.00011
O25 0.00023 -0.00049 -0.00064
O26 0.00688 -0.00199 0.00051
O27 -0.00061 -0.00009 -0.00012
O28 -0.00074 -0.00077 -0.00070
O29 -0.00066 0.00004 0.00124
O30 -0.00314 -0.00070 -0.00260
O31 -0.00005 -0.00074 -0.00039
O32 0.00121 -0.00108 -0.00138
O33 -0.00100 0.00096 0.00115
O34 -0.00005 0.00044 -0.00069
O35 0.00296 0.00091 0.00127
O36 0.00018 0.00123 0.00023
As1 0.08201 0.09679 -0.08183
As2 -0.01822 -0.00083 -0.00082
As3 0.00975 -0.00055 -0.00147
As4 0.00097 0.00343 -0.00125
As5 0.00003 0.00222 0.00032
As6 0.00104 -0.00130 -0.00223
Eu1 0.00585 0.00996 0.00811
Eu2 -0.00568 -0.00878 0.00916
W1 -0.03961 0.14932 -0.01741
W2 0.02190 -0.00393 -0.00678
W3 -0.02551 0.00503 -0.01934
W4 -0.00035 -0.00330 -0.00115
W5 0.00304 0.00018 0.00482
W6 -0.00430 0.00038 0.00061

O6 moved by -0.01352 0.00650 -0.00002; energy -129564.748927
O1 -0.00485 0.00236 0.00097
O2 0.00272 0.05459 0.00586
O3 -0.00271 0.00081 0.00171
O4 -0.00262 -0.00428 0.00043
O5 -0.00111 0.00255 -0.00017
O6 0.10546 -0.14311 -0.03801
O7 -0.00155 0.00123 -0.00127
O8 -0.00014 0.00045 -0.00146
O9 -0.00616 0.01362 0.01318
O10 -0.00049 -0.00387 -0.00285
O11 0.00667 -0.00054 -0.00126
O12 -0.00303 0.00063 0.00057
O13 -0.00425 -0.00769 0.00024
O14 -0.00086 -0.00617 -0.00032
O15 0.00143 0.01263 -0.01165
O16 -0.02592 0.02797 0.02006
O17 0.00217 0.00052 -0.00112
O18 -0.02381 0.00934 -0.00676
O19 -0.00037 0.00208 0.00024
O20 -0.00001 0.00076 -0.00067
O21 0.00049 -0.00318 0.00006
O22 -0.00006 -0.00023 0.00092
O23 -0.00044 0.00038 0.00116
O24 -0.00057 -0.00034 0.00009
O25 0.00004 -0.00057 -0.00081
O26 -0.00036 -0.00021 -0.00195
O27 0.00010 -0.00047 0.00061
O28 -0.00091 -0.00055 -0.00013
O29 -0.00053 -0.00030 0.00197
O30 -0.00147 -0.00056 -0.00112
O31 0.00014 -0.00075 0.00012
O32 0.00104 -0.00105 -0.00092
O33 -0.00119 0.00133 0.00200
O34 -0.00037 0.00046 -0.00034
O35 0.00174 -0.00031 -0.00086
O36 0.00037 0.00118 0.00111
As1 -0.04010 -0.04228 0.02269
As2 0.00525 -0.00078 0.00142
As3 0.01422 -0.00275 -0.00852
As4 0.00094 0.00352 -0.00189
As5 0.00014 0.00226 0.00008
As6 0.00056 -0.00110 -0.00282
Eu1 0.00025 0.00103 0.00277
Eu2 -0.00299 -0.00420 0.00279
W1 -0.03773 0.08908 -0.00232
W2 0.01916 -0.00106 0.00204
W3 0.00199 0.00046 0.00314
W4 -0.00026 -0.00341 -0.00216
W5 0.00190 0.00009 0.00334
W6 -0.00190 0.00044 -0.00015

O6 moved by 0.01352 -0.00650 0.00002; energy -129564.748938
O1 0.00469 -0.00176 0.00097
O2 -0.00373 -0.05401 -0.00540
O3 0.00182 -0.00155 0.00077
O4 0.00185 -0.00006 0.00014
O5 0.00213 0.00386 0.00043
O6 -0.10789 0.13599 0.03758
O7 0.00250 -0.00020 -0.00159
O8 0.00007 0.00041 -0.00148
O9 0.00660 -0.01274 -0.01193
O10 -0.00141 0.00479 0.00283
O11 -0.00761 0.00124 0.00516
O12 0.00158 0.00058 -0.00073
O13 0.00454 0.00903 0.00033
O14 0.00277 0.00818 -0.00126
O15 -0.00383 -0.01530 0.01580
O16 0.02435 -0.02801 -0.01989
O17 0.00150 0.00027 -0.00018
O18 0.02539 -0.01205 0.00980
O19 -0.00039 0.00227 0.00035
O20 0.00000 0.00073 -0.00059
O21 0.00057 -0.00334 0.00022
O22 -0.00006 -0.00040 0.00105
O23 -0.00040 0.00045 0.00131
O24 -0.00054 -0.00030 0.00016
O25 0.00101 -0.00042 -0.00209
O26 0.00032 -0.00064 -0.00099
O27 0.00030 -0.00063 0.00092
O28 -0.00086 -0.00048 0.00021
O29 -0.00046 -0.00035 0.00209
O30 -0.00004 -0.00068 0.00089
O31 0.00024 -0.00076 0.00043
O32 0.00097 -0.00103 -0.00062
O33 -0.00125 0.00152 0.00240
O34 -0.00053 0.00045 -0.00013
O35 0.00190 -0.00046 -0.00041
O36 0.00046 0.00115 0.00162
As1 0.04328 0.03639 -0.02818
As2 -0.00489 -0.00376 -0.00163
As3 -0.01309 0.00489 0.00249
As4 0.00086 0.00356 -0.00211
As5 0.00011 0.00227 -0.00037
As6 0.00050 -0.00104 -0.00331
Eu1 -0.00008 -0.00047 -0.00038
Eu2 0.00308 0.00366 -0.00045
W1 0.03809 -0.07786 -0.00218
W2 -0.01727 0.00103 0.00327
W3 -0.00532 -0.00141 -0.00412
W4 -0.00019 -0.00350 -0.00274
W5 -0.00020 -0.00003 0.00233
W6 -0.00141 0.00049 -0.00075

O6 moved by 0.00085 0.00000 -0.01498; energy -129564.748668
O1 -0.00063 -0.00005 0.00204
O2 -0.00105 0.01647 0.01014
O3 -0.00035 0.00013 0.00339
O4 0.00066 -0.00150 0.00178
O5 0.00033 0.00247 0.00281
O6 -0.09223 -0.09046 0.18714
O7 -0.00235 0.00129 -0.00027
O8 -0.00135 -0.00001 -0.00255
O9 0.00896 -0.01128 -0.00754
O10 -0.01150 -0.01272 -0.00751
O11 0.00763 0.01179 -0.02218
O12 0.00159 -0.00058 0.00111
O13 0.00089 0.00029 0.01294
O14 0.00620 0.00513 0.00778
O15 -0.00069 0.01644 0.00844
O16 -0.00243 -0.01150 0.00830
O17 0.00472 0.00074 -0.00377
O18 -0.00096 0.00076 0.00979
O19 -0.00024 0.00126 -0.00065
O20 0.00006 0.00051 -0.00148
O21 0.00036 -0.00253 -0.00088
O22 -0.00008 0.00050 0.00001
O23 -0.00049 -0.00008 0.00025
O24 -0.00055 0.00015 -0.00074
O25 0.00197 -0.00005 -0.00314
O26 0.00056 -0.00073 -0.00201
O27 -0.00102 0.00019 -0.00133
O28 -0.00094 -0.00094 -0.00198
O29 -0.00085 0.00055 -0.00070
O30 -0.00221 -0.00107 -0.00153
O31 -0.00079 -0.00072 -0.00212
O32 0.00147 -0.00111 -0.00259
O33 -0.00100 0.00043 -0.00082
O34 0.00070 0.00046 -0.00149
O35 -0.00034 -0.00111 -0.00080
O36 -0.00013 0.00128 -0.00193
As1 0.07749 0.11106 -0.13570
As2 0.00530 -0.00141 -0.01297
As3 -0.00637 0.00018 -0.01094
As4 0.00121 0.00307 0.00144
As5 0.00036 0.00212 0.00283
As6 0.00084 -0.00144 0.00047
Eu1 0.00412 0.00670 0.01287
Eu2 0.00140 0.00080 0.00773
W1 0.00413 -0.04600 -0.05741
W2 0.00094 0.00037 -0.00542
W3 -0.00098 0.00239 -0.00460
W4 -0.00042 -0.00304 0.00161
W5 0.00087 0.00008 0.00794
W6 -0.00280 0.00071 0.00430

O6 moved by -0.00085 0.00000 0.01498; energy -129564.748637
O1 0.00052 0.00069 -0.00006
O2 0.00003 -0.01648 -0.01005
O3 -0.00049 -0.00097 -0.00095
O4 -0.00141 -0.00288 -0.00119
O5 0.00073 0.00407 -0.00256
O6 0.09588 0.09765 -0.19070
O7 0.00345 -0.00030 -0.00266
O8 0.00130 0.00087 -0.00041
O9 -0.00842 0.01209 0.00893
O10 0.00989 0.01403 0.00774
O11 -0.00912 -0.01164 0.02756
O12 -0.00312 0.00184 -0.00135
O13 -0.00059 0.00120 -0.01251
O14 -0.00427 -0.00311 -0.00929
O15 -0.00179 -0.01923 -0.00382
O16 0.00157 0.01059 -0.00896
O17 -0.00112 0.00004 0.00254
O18 0.00176 -0.00308 -0.00713
O19 -0.00052 0.00311 0.00124
O20 -0.00007 0.00097 0.00023
O21 0.00070 -0.00400 0.00116
O22 -0.00004 -0.00115 0.00197
O23 -0.00036 0.00091 0.00223
O24 -0.00057 -0.00079 0.00100
O25 -0.00093 -0.00094 0.00025
O26 -0.00064 -0.00012 -0.00094
O27 0.00144 -0.00131 0.00290
O28 -0.00084 -0.00009 0.00209
O29 -0.00013 -0.00122 0.00480
O30 0.00073 -0.00017 0.00133
O31 0.00118 -0.00079 0.00270
O32 0.00054 -0.00097 0.00108
O33 -0.00144 0.00244 0.00525
O34 -0.00161 0.00045 0.00103
O35 0.00395 0.00030 -0.00048
O36 0.00097 0.00105 0.00470
As1 -0.07923 -0.12481 0.13363
As2 -0.00501 -0.00307 0.01279
As3 0.00740 0.00196 0.00479
As4 0.00058 0.00402 -0.00550
As5 -0.00012 0.00241 -0.00315
As6 0.00020 -0.00069 -0.00663
Eu1 -0.00409 -0.00633 -0.01070
Eu2 -0.00127 -0.00127 -0.00553
W1 -0.00433 0.05214 0.05194
W2 0.00068 -0.00044 0.01122
W3 -0.00227 -0.00331 0.00364
W4 -0.00002 -0.00388 -0.00655
W5 0.00081 -0.00002 -0.00233
W6 -0.00047 0.00021 -0.00525

O7 moved by 0.00000 -0.01500 0.00000; energy -129564.749455
O1 -0.00018 -0.00018 0.00049
O2 -0.00117 0.00098 0.00018
O3 -0.02351 -0.02181 0.02326
O4 -0.00011 -0.00129 -0.00060
O5 0.01232 -0.02557 -0.01857
O6 0.00002 -0.00233 0.00016
O7 -0.06979 0.08597 0.04472
O8 -0.00337 -0.00709 -0.00617
O9 -0.00027 0.00019 -0.00049
O10 0.00048 -0.00837 0.00637
O11 0.00127 0.00291 0.00590
O12 0.01530 -0.00304 0.00832
O13 0.00022 -0.00060 0.00169
O14 0.00166 -0.00088 -0.00010
O15 -0.00143 -0.00117 0.00078
O16 0.01310 -0.00276 -0.01118
O17 0.00174 0.00002 0.00015
O18 -0.00117 0.00107 -0.00282
O19 0.00015 -0.00022 0.00206
O20 0.00008 0.00073 -0.00107
O21 0.00046 -0.00294 -0.00033
O22 -0.00030 -0.00032 0.00016
O23 -0.00045 0.00021 0.00077
O24 -0.00056 -0.00015 -0.00029
O25 0.00107 -0.00033 -0.00211
O26 -0.00038 -0.00032 -0.00215
O27 0.00077 0.00315 -0.00233
O28 -0.00103 -0.00073 -0.00096
O29 -0.00063 0.00007 0.00086
O30 -0.00147 -0.00084 -0.00091
O31 -0.00023 -0.00103 -0.00081
O32 0.00110 -0.00118 -0.00148
O33 -0.00065 0.00004 -0.00022
O34 0.00006 0.00047 -0.00080
O35 0.00226 -0.00042 -0.00107
O36 -0.00001 0.00138 -0.00010
As1 0.00256 -0.00437 -0.00536
As2 0.00388 0.02575 -0.00447
As3 0.00026 0.00176 0.00077
As4 0.00093 0.00325 -0.00043
As5 0.00027 0.00219 0.00116
As6 0.00167 -0.00403 -0.00091
Eu1 -0.00663 -0.00271 -0.00132
Eu2 0.00027 -0.00044 0.00397
W1 -0.00716 0.00502 -0.00261
W2 0.05808 -0.04314 -0.03985
W3 -0.00208 -0.00051 0.00092
W4 -0.00020 -0.00306 -0.00058
W5 0.00098 0.00008 0.00518
W6 0.00186 0.00656 0.00226

O7 moved by 0.00000 0.01500 0.00000; energy -129564.749455
O1 0.00005 0.00085 0.00150
O2 0.00004 -0.00038 0.00004
O3 0.02323 0.02128 -0.02118
O4 -0.00065 -0.00310 0.00121
O5 -0.01087 0.03164 0.01842
O6 -0.00002 0.00089 -0.00143
O7 0.07378 -0.08787 -0.04933
O8 0.00340 0.00817 0.00341
O9 0.00068 0.00093 0.00207
O10 -0.00235 0.00960 -0.00649
O11 -0.00221 -0.00227 -0.00187
O12 -0.01711 0.00441 -0.00890
O13 0.00018 0.00211 -0.00118
O14 0.00028 0.00296 -0.00150
O15 -0.00101 -0.00170 0.00367
O16 -0.01448 0.00173 0.01106
O17 0.00191 0.00077 -0.00144
O18 0.00205 -0.00342 0.00577
O19 -0.00089 0.00463 -0.00142
O20 -0.00009 0.00074 -0.00019
O21 0.00061 -0.00359 0.00062
O22 0.00018 -0.00036 0.00183
O23 -0.00039 0.00063 0.00171
O24 -0.00055 -0.00049 0.00054
O25 -0.00004 -0.00067 -0.00077
O26 0.00033 -0.00053 -0.00079
O27 -0.00032 -0.00429 0.00375
O28 -0.00075 -0.00030 0.00108
O29 -0.00035 -0.00074 0.00324
O30 -0.00001 -0.00039 0.00071
O31 0.00064 -0.00048 0.00141
O32 0.00090 -0.00090 -0.00003
O33 -0.00181 0.00285 0.00464
O34 -0.00096 0.00044 0.00035
O35 0.00136 -0.00036 -0.00020
O36 0.00084 0.00095 0.00288
As1 -0.00082 -0.00274 0.00140
As2 -0.00360 -0.03021 0.00431
As3 0.00080 0.00035 -0.00704
As4 0.00084 0.00384 -0.00362
As5 -0.00003 0.00234 -0.00150
As6 -0.00057 0.00188 -0.00528
Eu1 0.00646 0.00350 0.00380
Eu2 -0.00018 -0.00007 -0.00174
W1 0.00699 0.00191 -0.00231
W2 -0.05947 0.04544 0.04791
W3 -0.00121 -0.00042 -0.00184
W4 -0.00024 -0.00385 -0.00437
W5 0.00071 -0.00003 0.00042
W6 -0.00527 -0.00567 -0.00329

O7 moved by -0.01352 0.00650 -0.00002; energy -129564.746627
O1 0.00010 0.00146 0.00281
O2 -0.00114 -0.00603 -0.00400
O3 0.00984 -0.02139 0.00564
O4 -0.00081 -0.00340 0.00201
O5 0.00424 0.04020 0.01530
O6 0.00017 0.00453 -0.00357
O7 0.46235 -0.10103 -0.27635
O8 0.00508 0.00699 0.00197
O9 0.00180 0.00164 0.00464
O10 0.00337 0.01219 -0.01028
O11 -0.01926 -0.00084 -0.01630
O12 -0.05496 0.01553 -0.02450
O13 -0.00385 -0.00008 -0.00018
O14 0.00055 0.00205 -0.00026
O15 -0.00080 -0.00284 0.00682
O16 -0.03794 -0.00077 0.02940
O17 0.00173 0.00067 -0.00253
O18 0.00942 -0.00341 0.01278
O19 0.00158 0.00180 0.00044
O20 -0.00041 0.00044 0.00089
O21 0.00078 -0.00408 0.00166
O22 0.00193 0.00059 0.00203
O23 -0.00028 0.00088 0.00275
O24 -0.00092 -0.00046 0.00164
O25 -0.00122 -0.00107 0.00073
O26 0.00137 -0.00106 0.00100
O27 0.00033 -0.00111 0.01761
O28 -0.00061 0.00011 0.00306
O29 -0.00002 -0.00164 0.00593
O30 0.00175 0.00012 0.00251
O31 0.00134 -0.00058 0.00318
O32 0.00069 -0.00084 0.00144
O33 -0.00321 0.00455 0.00678
O34 -0.00176 0.00051 0.00143
O35 0.00027 -0.00002 0.00110
O36 0.00228 0.00058 0.00753
As1 0.00523 0.00032 0.01835
As2 -0.02291 -0.01814 -0.00208
As3 0.00139 -0.00013 -0.01356
As4 0.00138 0.00439 -0.00728
As5 -0.00028 0.00255 -0.00446
As6 -0.00941 0.00218 -0.01484
Eu1 0.02359 -0.01749 0.00538
Eu2 -0.00086 0.00035 -0.00775
W1 0.01807 0.00404 -0.00574
W2 -0.39161 0.08598 0.25002
W3 -0.00081 -0.00050 -0.00687
W4 0.00012 -0.00440 -0.00740
W5 -0.00021 -0.00027 -0.00525
W6 -0.00747 -0.00309 -0.00358

O7 moved by 0.01352 -0.00650 0.00002; energy -129564.746524
O1 -0.00021 -0.00081 -0.00081
O2 0.00005 0.00670 0.00428
O3 -0.01111 0.02037 -0.00279
O4 0.00006 -0.00099 -0.00139
O5 -0.00338 -0.03397 -0.01504
O6 -0.00016 -0.00602 0.00231
O7 -0.48526 0.10350 0.29491
O8 -0.00493 -0.00602 -0.00493
O9 -0.00138 -0.00047 -0.00297
O10 -0.00509 -0.01099 0.01016
O11 0.01805 0.00146 0.02020
O12 0.05428 -0.01435 0.02442
O13 0.00420 0.00155 0.00080
O14 0.00155 0.00003 -0.00125
O15 -0.00153 0.00008 -0.00262
O16 0.03761 -0.00016 -0.03035
O17 0.00179 0.00004 0.00128
O18 -0.00879 0.00112 -0.00985
O19 -0.00233 0.00265 0.00007
O20 0.00039 0.00105 -0.00213
O21 0.00029 -0.00242 -0.00139
O22 -0.00201 -0.00126 -0.00010
O23 -0.00054 -0.00006 -0.00029
O24 -0.00021 -0.00020 -0.00137
O25 0.00235 0.00009 -0.00365
O26 -0.00134 0.00015 -0.00397
O27 0.00028 -0.00018 -0.01579
O28 -0.00119 -0.00116 -0.00305
O29 -0.00081 0.00088 -0.00171
O30 -0.00328 -0.00137 -0.00271
O31 -0.00095 -0.00093 -0.00259
O32 0.00133 -0.00124 -0.00298
O33 0.00085 -0.00168 -0.00232
O34 0.00085 0.00040 -0.00192
O35 0.00335 -0.00074 -0.00237
O36 -0.00143 0.00174 -0.00477
As1 -0.00343 -0.00734 -0.02251
As2 0.02289 0.01373 0.00163
As3 -0.00045 0.00224 0.00726
As4 0.00047 0.00273 0.00302
As5 0.00049 0.00199 0.00417
As6 0.01022 -0.00425 0.00888
Eu1 -0.02522 0.01912 -0.00254
Eu2 0.00066 -0.00089 0.01018
W1 -0.01862 0.00277 0.00104
W2 0.41872 -0.08827 -0.26636
W3 -0.00256 -0.00039 0.00584
W4 -0.00054 -0.00249 0.00253
W5 0.00190 0.00032 0.01096
W6 0.00417 0.00392 0.00261

O7 moved by 0.00085 0.00000 -0.01498; energy -129564.747772
O1 0.00067 -0.00306 -0.00224
O2 -0.00111 0.00239 0.00140
O3 0.00854 0.01754 -0.00166
O4 0.00041 0.00091 -0.00301
O5 0.00162 -0.01650 -0.00271
O6 -0.00057 -0.00256 0.00070
O7 -0.32950 0.05298 0.29566
O8 -0.00156 -0.00430 -0.00248
O9 -0.00192 -0.00075 -0.00385
O10 -0.00468 -0.00097 0.00522
O11 0.00138 0.00279 0.01173
O12 0.01690 -0.00444 0.04879
O13 0.00143 0.00124 -0.00071
O14 0.00125 0.00088 -0.00108
O15 -0.00139 -0.00026 -0.00203
O16 0.01712 -0.00010 -0.01246
O17 -0.00030 -0.00030 0.00215
O18 -0.00125 -0.00189 -0.02499
O19 -0.00388 0.00750 -0.00486
O20 0.00034 0.00157 -0.00239
O21 0.00026 -0.00230 -0.00180
O22 -0.00187 -0.00272 -0.00116
O23 -0.00054 -0.00013 -0.00067
O24 -0.00013 -0.00060 -0.00166
O25 0.00275 0.00021 -0.00421
O26 -0.00229 0.00045 -0.00459
O27 0.00938 -0.00415 -0.02252
O28 -0.00092 -0.00122 -0.00343
O29 -0.00096 0.00116 -0.00255
O30 -0.00377 -0.00153 -0.00318
O31 -0.00160 -0.00087 -0.00354
O32 0.00174 -0.00116 -0.00362
O33 0.00006 -0.00002 0.00119
O34 0.00071 0.00044 -0.00215
O35 0.00384 -0.00089 -0.00279
O36 -0.00147 0.00171 -0.00643
As1 0.00176 -0.00503 -0.00905
As2 0.01063 0.00089 0.00016
As3 0.00164 0.00285 0.01280
As4 0.00086 0.00249 0.00438
As5 0.00027 0.00196 0.00549
As6 0.00842 -0.00338 0.01651
Eu1 -0.02324 0.01528 -0.01648
Eu2 0.00112 -0.00064 0.01171
W1 -0.00762 0.00317 0.00092
W2 0.29343 -0.05613 -0.28769
W3 -0.00150 -0.00072 0.00628
W4 -0.00083 -0.00277 0.00183
W5 0.00229 0.00041 0.01301
W6 0.00411 0.00056 0.00208

O7 moved by -0.00085 0.00000 0.01498; energy -129564.747760
O1 -0.00076 0.00366 0.00423
O2 0.00000 -0.00174 -0.00111
O3 -0.00932 -0.01837 0.00436
O4 -0.00115 -0.00525 0.00361
O5 -0.00058 0.02295 0.00312
O6 0.00056 0.00109 -0.00192
O7 0.31433 -0.04904 -0.29296
O8 0.00154 0.00523 -0.00058
O9 0.00233 0.00193 0.00555
O10 0.00290 0.00198 -0.00522
O11 -0.00218 -0.00208 -0.00756
O12 -0.01849 0.00573 -0.04813
O13 -0.00100 0.00026 0.00139
O14 0.00077 0.00121 -0.00041
O15 -0.00094 -0.00253 0.00633
O16 -0.01798 -0.00078 0.01188
O17 0.00396 0.00109 -0.00347
O18 0.00215 -0.00045 0.02730
O19 0.00320 -0.00330 0.00557
O20 -0.00036 -0.00012 0.00117
O21 0.00081 -0.00421 0.00209
O22 0.00179 0.00215 0.00319
O23 -0.00028 0.00095 0.00315
O24 -0.00101 -0.00003 0.00195
O25 -0.00165 -0.00121 0.00133
O26 0.00233 -0.00136 0.00164
O27 -0.00939 0.00303 0.02491
O28 -0.00090 0.00018 0.00345
O29 0.00014 -0.00193 0.00681
O30 0.00227 0.00029 0.00301
O31 0.00203 -0.00063 0.00418
O32 0.00026 -0.00093 0.00210
O33 -0.00238 0.00280 0.00305
O34 -0.00160 0.00047 0.00167
O35 -0.00023 0.00013 0.00153
O36 0.00233 0.00061 0.00928
As1 0.00001 -0.00208 0.00474
As2 -0.01048 -0.00534 -0.00057
As3 -0.00065 -0.00073 -0.01903
As4 0.00098 0.00464 -0.00872
As5 -0.00006 0.00257 -0.00583
As6 -0.00757 0.00134 -0.02293
Eu1 0.02307 -0.01472 0.01907
Eu2 -0.00133 0.00012 -0.00937
W1 0.00719 0.00369 -0.00578
W2 -0.27511 0.05303 0.28641
W3 -0.00188 -0.00017 -0.00741
W4 0.00043 -0.00410 -0.00664
W5 -0.00063 -0.00036 -0.00740
W6 -0.00746 0.00034 -0.00300

O8 moved by 0.00000 -0.01500 0.00000; energy -129564.749309
O1 -0.00005 -0.00004 0.00029
O2 -0.00040 -0.00014 -0.00047
O3 0.00020 -0.00074 -0.00038
O4 -0.00032 -0.00185 -0.00046
O5 -0.00017 0.00076 0.00111
O6 0.00011 -0.00054 -0.00106
O7 0.00424 -0.00724 -0.00612
O8 0.09316 0.10644 0.06236
O9 -0.00028 0.00023 -0.00056
O10 -0.00155 0.00324 -0.00213
O11 -0.00144 -0.00202 -0.00189
O12 -0.00186 0.00113 0.00064
O13 -0.00060 0.00080 -0.00154
O14 0.00147 0.00118 -0.00182
O15 -0.00112 -0.00075 -0.00001
O16 0.00049 -0.00067 -0.00119
O17 -0.01535 -0.00253 0.00866
O18 0.00012 -0.00143 -0.00069
O19 -0.00836 -0.03278 -0.01984
O20 -0.00099 0.00229 -0.00036
O21 0.00044 -0.00236 -0.00072
O22 0.01797 -0.01341 0.02529
O23 0.00032 -0.00070 0.00002
O24 -0.00199 -0.00196 0.00045
O25 0.00117 -0.00038 -0.00233
O26 -0.00095 -0.00004 -0.00264
O27 0.00003 -0.01465 0.00878
O28 -0.00029 -0.00077 -0.00084
O29 -0.00175 0.00098 -0.00087
O30 -0.00160 -0.00091 -0.00105
O31 -0.00971 -0.00315 -0.01651
O32 0.00246 0.00056 -0.00331
O33 -0.00215 0.00367 0.00622
O34 -0.00023 -0.00032 -0.00013
O35 0.00260 -0.00059 -0.00150
O36 0.00161 -0.00120 0.00016
As1 0.00084 -0.00326 0.00046
As2 -0.00011 -0.00552 0.00166
As3 0.00056 0.00131 -0.00050
As4 0.00930 0.00061 0.00075
As5 -0.00160 0.00214 0.00285
As6 -0.00993 0.02736 -0.00586
Eu1 -0.00232 -0.00854 -0.00270
Eu2 0.00046 -0.00083 0.00525
W1 -0.00049 0.00309 0.00050
W2 -0.00275 0.00615 0.00604
W3 -0.00135 -0.00072 0.00280
W4 -0.00190 -0.00379 -0.00438
W5 0.00117 0.00073 0.00501
W6 -0.06711 -0.04891 -0.05738

O8 moved by 0.00000 0.01500 0.00000; energy -129564.749337
O1 -0.00005 0.00065 0.00167
O2 -0.00073 0.00078 0.00072
O3 -0.00101 -0.00006 0.00282
O4 -0.00042 -0.00250 0.00104
O5 0.00126 0.00570 -0.00088
O6 -0.00013 -0.00095 -0.00018
O7 -0.00296 0.00801 0.00303
O8 -0.09104 -0.10270 -0.06431
O9 0.00066 0.00091 0.00216
O10 -0.00023 -0.00220 0.00215
O11 0.00065 0.00277 0.00612
O12 0.00035 0.00011 -0.00082
O13 0.00102 0.00071 0.00213
O14 0.00055 0.00090 0.00026
O15 -0.00124 -0.00204 0.00426
O16 -0.00133 -0.00023 0.00067
O17 0.01869 0.00320 -0.00966
O18 0.00070 -0.00091 0.00338
O19 0.00797 0.03773 0.02092
O20 0.00095 -0.00078 -0.00087
O21 0.00063 -0.00412 0.00097
O22 -0.01771 0.01271 -0.02293
O23 -0.00114 0.00149 0.00242
O24 0.00083 0.00128 -0.00018
O25 -0.00005 -0.00060 -0.00060
O26 0.00092 -0.00084 -0.00036
O27 0.00026 0.01320 -0.00693
O28 -0.00152 -0.00028 0.00084
O29 0.00083 -0.00168 0.00497
O30 0.00007 -0.00034 0.00082
O31 0.00979 0.00179 0.01668
O32 -0.00043 -0.00266 0.00173
O33 -0.00014 -0.00091 -0.00196
O34 -0.00062 0.00122 -0.00037
O35 0.00105 -0.00018 0.00020
O36 -0.00078 0.00353 0.00269
As1 0.00101 -0.00390 -0.00475
As2 0.00032 0.00101 -0.00189
As3 0.00042 0.00082 -0.00562
As4 -0.00723 0.00646 -0.00489
As5 0.00178 0.00239 -0.00308
As6 0.01090 -0.02956 -0.00043
Eu1 0.00144 0.00885 0.00500
Eu2 -0.00055 0.00030 -0.00276
W1 0.00007 0.00380 -0.00524
W2 0.00427 -0.00618 -0.00022
W3 -0.00200 -0.00019 -0.00372
W4 0.00147 -0.00307 -0.00041
W5 0.00046 -0.00068 0.00068
W6 0.06202 0.04721 0.05476

O8 moved by -0.01352 0.00650 -0.00002; energy -129564.748124
O1 -0.00008 -0.00012 -0.00015
O2 -0.00068 0.00034 -0.00099
O3 0.00052 -0.00028 0.00226
O4 -0.00031 -0.00179 -0.00090
O5 0.00215 0.00470 -0.00062
O6 -0.00032 -0.00117 -0.00166
O7 0.00267 0.00074 -0.00070
O8 0.30953 0.03582 0.20666
O9 -0.00049 0.00004 -0.00146
O10 -0.00117 -0.00059 -0.01227
O11 -0.00219 -0.00238 -0.00262
O12 -0.00339 0.00133 0.00070
O13 -0.00133 0.00064 -0.00234
O14 0.00271 0.00132 -0.00374
O15 -0.00085 -0.00018 -0.00234
O16 -0.00028 -0.00041 -0.00091
O17 -0.03603 -0.01114 0.00606
O18 0.00023 -0.00120 -0.00090
O19 0.01628 -0.01069 0.00321
O20 -0.00289 0.00625 -0.00038
O21 0.00139 -0.00317 -0.00093
O22 -0.00358 0.03263 -0.02627
O23 0.00076 -0.00038 -0.00030
O24 -0.00331 -0.00496 0.00098
O25 0.00148 -0.00021 -0.00309
O26 -0.00149 0.00022 -0.00338
O27 0.00950 -0.00696 0.00893
O28 -0.00037 -0.00053 0.00032
O29 -0.00367 0.00236 -0.00406
O30 -0.00257 -0.00108 -0.00181
O31 -0.02401 0.00168 -0.03417
O32 0.00699 -0.00115 0.00168
O33 -0.01104 0.00215 0.02012
O34 -0.00462 0.00112 0.00041
O35 0.00332 -0.00077 -0.00220
O36 0.00188 0.00190 -0.00298
As1 0.00161 -0.00325 0.00084
As2 -0.00772 -0.00117 0.00548
As3 0.00068 0.00128 0.00071
As4 0.01976 0.00002 0.00384
As5 -0.00500 0.00250 0.00364
As6 -0.02414 -0.00869 0.00014
Eu1 0.00584 0.01487 -0.00455
Eu2 0.00104 -0.00187 0.00851
W1 0.00119 0.00223 0.00557
W2 -0.00025 -0.00261 0.00315
W3 -0.00174 -0.00068 0.00522
W4 0.00369 -0.00613 -0.01793
W5 0.00291 0.00056 0.00882
W6 -0.25261 -0.04115 -0.16354

O8 moved by 0.01352 -0.00650 0.00002; energy -129564.748090
O1 -0.00002 0.00075 0.00213
O2 -0.00045 0.00029 0.00124
O3 -0.00132 -0.00052 0.00023
O4 -0.00044 -0.00256 0.00150
O5 -0.00108 0.00177 0.00092
O6 0.00031 -0.00030 0.00042
O7 -0.00143 0.00022 -0.00225
O8 -0.31819 -0.03983 -0.22072
O9 0.00090 0.00111 0.00310
O10 -0.00055 0.00163 0.01222
O11 0.00137 0.00310 0.00676
O12 0.00182 -0.00009 -0.00092
O13 0.00174 0.00087 0.00294
O14 -0.00067 0.00077 0.00220
O15 -0.00150 -0.00261 0.00661
O16 -0.00060 -0.00050 0.00042
O17 0.04015 0.01212 -0.00705
O18 0.00061 -0.00114 0.00366
O19 -0.01718 0.01484 -0.00289
O20 0.00288 -0.00475 -0.00087
O21 -0.00033 -0.00333 0.00120
O22 0.00351 -0.03371 0.02864
O23 -0.00159 0.00119 0.00275
O24 0.00220 0.00431 -0.00072
O25 -0.00037 -0.00077 0.00017
O26 0.00148 -0.00111 0.00040
O27 -0.00899 0.00585 -0.00729
O28 -0.00142 -0.00052 -0.00030
O29 0.00282 -0.00311 0.00828
O30 0.00102 -0.00017 0.00160
O31 0.02458 -0.00328 0.03502
O32 -0.00498 -0.00096 -0.00334
O33 0.00855 0.00060 -0.01565
O34 0.00370 -0.00021 -0.00088
O35 0.00032 0.00000 0.00091
O36 -0.00104 0.00041 0.00571
As1 0.00023 -0.00389 -0.00510
As2 0.00786 -0.00337 -0.00590
As3 0.00029 0.00083 -0.00690
As4 -0.01790 0.00707 -0.00803
As5 0.00523 0.00203 -0.00387
As6 0.02507 0.00663 -0.00621
Eu1 -0.00655 -0.01464 0.00698
Eu2 -0.00116 0.00135 -0.00611
W1 -0.00161 0.00466 -0.01034
W2 0.00191 0.00256 0.00254
W3 -0.00161 -0.00022 -0.00620
W4 -0.00415 -0.00077 0.01302
W5 -0.00121 -0.00049 -0.00310
W6 0.25784 0.04787 0.17308

O8 moved by 0.00085 0.00000 -0.01498; energy -129564.748136
O1 0.00003 -0.00071 -0.00119
O2 -0.00124 0.00191 -0.00074
O3 0.00321 -0.00541 -0.00315
O4 -0.00011 -0.00126 -0.00194
O5 0.00364 0.00770 -0.00399
O6 -0.00078 -0.00242 -0.00163
O7 0.00179 -0.00404 -0.00217
O8 0.23789 0.05686 0.27737
O9 -0.00104 -0.00028 -0.00315
O10 -0.00974 0.00024 -0.02384
O11 -0.00099 0.00010 0.00358
O12 0.00085 -0.00003 0.00392
O13 -0.00093 0.00096 -0.00326
O14 0.00293 0.00151 -0.00596
O15 -0.00050 0.00089 -0.00604
O16 0.00091 -0.00076 -0.00198
O17 -0.02075 -0.00253 0.04587
O18 -0.00040 -0.00136 -0.00365
O19 0.00065 -0.01972 -0.00222
O20 -0.00136 0.00228 -0.00121
O21 0.00021 -0.00066 -0.00268
O22 -0.00858 0.01960 -0.00863
O23 -0.00016 -0.00174 -0.00164
O24 -0.00182 -0.00130 -0.00024
O25 0.00294 0.00017 -0.00433
O26 -0.00248 0.00062 -0.00518
O27 0.00752 -0.00324 0.01016
O28 0.00098 -0.00146 -0.00450
O29 -0.00221 0.00191 -0.00403
O30 -0.00361 -0.00152 -0.00339
O31 -0.01150 -0.00078 -0.02042
O32 0.00306 -0.00241 -0.01505
O33 -0.00013 0.00267 0.00751
O34 -0.00031 0.00054 -0.00216
O35 0.00425 -0.00103 -0.00321
O36 0.00130 0.00096 -0.00222
As1 0.00236 -0.00384 -0.00148
As2 -0.00784 -0.00314 0.02006
As3 0.00064 0.00146 0.00460
As4 0.01062 0.00105 0.00492
As5 -0.00082 0.00190 0.00971
As6 -0.01640 0.00050 -0.00316
Eu1 0.01859 0.01485 -0.01837
Eu2 0.00083 -0.00145 0.01383
W1 0.00160 0.00089 0.01177
W2 -0.00374 0.00186 0.00385
W3 -0.00200 -0.00076 0.00945
W4 -0.00330 -0.00377 -0.00281
W5 0.00105 0.00033 0.01182
W6 -0.20508 -0.05621 -0.26873

O8 moved by -0.00085 0.00000 0.01498; energy -129564.748063
O1 -0.00012 0.00132 0.00315
O2 0.00010 -0.00123 0.00102
O3 -0.00392 0.00445 0.00551
O4 -0.00062 -0.00310 0.00253
O5 -0.00251 -0.00108 0.00417
O6 0.00076 0.00092 0.00040
O7 -0.00079 0.00504 -0.00063
O8 -0.25114 -0.05921 -0.28666
O9 0.00144 0.00145 0.00478
O10 0.00755 0.00079 0.02316
O11 0.00033 0.00077 0.00083
O12 -0.00251 0.00134 -0.00406
O13 0.00137 0.00054 0.00389
O14 -0.00089 0.00059 0.00439
O15 -0.00179 -0.00362 0.01014
O16 -0.00178 -0.00014 0.00147
O17 0.02463 0.00328 -0.04816
O18 0.00122 -0.00097 0.00637
O19 -0.00138 0.02401 0.00266
O20 0.00133 -0.00086 -0.00002
O21 0.00087 -0.00584 0.00293
O22 0.00869 -0.02035 0.01052
O23 -0.00065 0.00255 0.00409
O24 0.00068 0.00067 0.00050
O25 -0.00177 -0.00115 0.00138
O26 0.00252 -0.00153 0.00217
O27 -0.00709 0.00192 -0.00816
O28 -0.00284 0.00040 0.00445
O29 0.00139 -0.00266 0.00821
O30 0.00207 0.00026 0.00317
O31 0.01173 -0.00072 0.02097
O32 -0.00104 0.00038 0.01389
O33 -0.00211 0.00003 -0.00346
O34 -0.00054 0.00036 0.00162
O35 -0.00060 0.00027 0.00191
O36 -0.00043 0.00136 0.00497
As1 -0.00050 -0.00330 -0.00301
As2 0.00795 -0.00140 -0.02006
As3 0.00031 0.00067 -0.01075
As4 -0.00871 0.00603 -0.00921
As5 0.00101 0.00264 -0.00996
As6 0.01702 -0.00262 -0.00308
Eu1 -0.01860 -0.01427 0.02060
Eu2 -0.00111 0.00090 -0.01121
W1 -0.00199 0.00591 -0.01633
W2 0.00556 -0.00191 0.00186
W3 -0.00141 -0.00013 -0.01042
W4 0.00294 -0.00305 -0.00174
W5 0.00060 -0.00028 -0.00602
W6 0.21483 0.06054 0.27527

O9 moved by 0.00000 -0.01500 0.00000; energy -129564.749302
O1 0.00992 0.00012 0.00284
O2 -0.00260 0.00025 0.00371
O3 -0.00032 -0.00164 0.00105
O4 -0.02837 -0.03576 -0.00085
O5 0.00067 0.00471 -0.00022
O6 0.00836 -0.01378 -0.01180
O7 0.00156 0.00012 -0.00275
O8 -0.00074 0.00012 -0.00241
O9 0.10880 0.10724 0.09133
O10 -0.00035 -0.00020 0.00050
O11 -0.00046 0.00090 0.00089
O12 -0.00424 0.00140 -0.00167
O13 0.00019 -0.00064 0.00057
O14 0.00189 -0.00152 0.00048
O15 -0.00790 -0.01348 0.01365
O16 -0.00279 -0.00106 0.00072
O17 0.00245 0.00057 -0.00137
O18 -0.00892 0.00149 -0.01593
O19 -0.00035 0.00209 -0.00034
O20 0.00013 0.00023 -0.00139
O21 0.00064 -0.00371 0.00021
O22 -0.00008 -0.00019 0.00044
O23 -0.00045 0.00079 0.00124
O24 -0.00018 0.00070 -0.00076
O25 -0.00075 0.00326 0.00214
O26 0.01399 -0.01452 0.00181
O27 -0.00006 -0.00037 -0.00029
O28 0.00102 -0.00181 -0.00206
O29 -0.00173 0.00384 -0.00383
O30 -0.00556 -0.00297 -0.00146
O31 -0.00092 -0.00069 -0.00160
O32 0.00159 -0.00109 -0.00190
O33 -0.00116 0.00088 0.00027
O34 -0.00033 0.00050 -0.00056
O35 -0.00163 -0.00059 0.00154
O36 0.00034 0.00119 0.00018
As1 -0.00069 -0.00887 -0.00009
As2 -0.00139 -0.00193 -0.00088
As3 -0.06986 -0.05072 -0.04236
As4 0.00054 0.00294 0.00239
As5 -0.00118 0.00260 0.00032
As6 0.00049 -0.00119 -0.00123
Eu1 0.00040 0.00053 0.00418
Eu2 -0.01137 -0.02719 -0.03098
W1 0.00024 0.01665 -0.01169
W2 0.00692 -0.00091 0.01002
W3 -0.00834 0.03445 -0.00795
W4 0.00009 -0.00311 0.00021
W5 0.00385 -0.00026 0.00333
W6 -0.00137 0.00063 0.00241

O9 moved by 0.00000 0.01500 0.00000; energy -129564.749334
O1 -0.00996 0.00067 -0.00080
O2 0.00147 0.00039 -0.00345
O3 -0.00049 0.00080 0.00142
O4 0.02829 0.03172 0.00148
O5 0.00041 0.00181 0.00050
O6 -0.00858 0.01253 0.01085
O7 -0.00042 0.00088 -0.00016
O8 0.00084 0.00083 -0.00060
O9 -0.10645 -0.10336 -0.08721
O10 -0.00154 0.00126 -0.00058
O11 -0.00023 -0.00008 0.00344
O12 0.00267 -0.00013 0.00150
O13 0.00030 0.00215 0.00014
O14 0.00012 0.00358 -0.00193
O15 0.00574 0.01076 -0.00988
O16 0.00190 0.00018 -0.00124
O17 0.00119 0.00020 0.00008
O18 0.00979 -0.00392 0.01880
O19 -0.00037 0.00225 0.00095
O20 -0.00016 0.00127 0.00021
O21 0.00045 -0.00274 0.00004
O22 0.00000 -0.00042 0.00155
O23 -0.00033 -0.00001 0.00122
O24 -0.00097 -0.00139 0.00106
O25 0.00179 -0.00433 -0.00482
O26 -0.01357 0.01326 -0.00512
O27 0.00047 -0.00087 0.00208
O28 -0.00298 0.00071 0.00173
O29 0.00145 -0.00487 0.00840
O30 0.00363 0.00157 0.00132
O31 0.00142 -0.00083 0.00235
O32 0.00044 -0.00101 0.00034
O33 -0.00108 0.00183 0.00384
O34 -0.00053 0.00040 0.00003
O35 0.00533 -0.00014 -0.00294
O36 0.00049 0.00113 0.00257
As1 0.00247 0.00176 -0.00437
As2 0.00160 -0.00259 0.00050
As3 0.06871 0.05096 0.03506
As4 0.00138 0.00431 -0.00741
As5 0.00127 0.00194 -0.00056
As6 0.00033 -0.00092 -0.00503
Eu1 -0.00073 -0.00001 -0.00166
Eu2 0.01008 0.02631 0.03243
W1 -0.00051 -0.00999 0.00723
W2 -0.00523 0.00085 -0.00423
W3 0.00462 -0.03556 0.00656
W4 -0.00045 -0.00371 -0.00480
W5 -0.00193 0.00034 0.00267
W6 -0.00211 0.00023 -0.00352

O9 moved by -0.01352 0.00650 -0.00002; energy -129564.747713
O1 -0.02781 0.02524 -0.00344
O2 -0.00126 -0.00217 0.00451
O3 -0.00071 -0.00149 -0.00026
O4 -0.00435 -0.01869 -0.00007
O5 0.00069 0.00425 -0.00078
O6 -0.00706 0.01132 0.01206
O7 0.00153 0.00023 -0.00274
O8 -0.00053 0.00020 -0.00227
O9 0.37452 0.04803 0.15237
O10 0.00163 0.00018 0.00060
O11 -0.00132 0.00001 0.00283
O12 -0.00371 0.00126 -0.00144
O13 -0.00563 0.00358 -0.00512
O14 0.00343 0.00227 -0.00270
O15 -0.00238 -0.00623 0.00637
O16 -0.00563 -0.00014 0.00070
O17 0.00225 0.00052 -0.00118
O18 -0.00116 -0.00496 -0.01292
O19 -0.00037 0.00217 -0.00021
O20 0.00018 0.00023 -0.00136
O21 0.00057 -0.00338 0.00044
O22 -0.00008 -0.00027 0.00056
O23 -0.00028 0.00033 0.00157
O24 -0.00032 0.00041 -0.00062
O25 0.00127 -0.00264 0.00559
O26 0.00316 0.00565 0.00405
O27 0.00008 -0.00046 0.00000
O28 0.00158 -0.00175 -0.00243
O29 -0.00141 0.00160 -0.00228
O30 -0.00521 -0.00212 -0.00081
O31 -0.00082 -0.00063 -0.00127
O32 0.00169 -0.00111 -0.00180
O33 -0.00116 0.00097 0.00056
O34 -0.00044 0.00036 -0.00046
O35 -0.01615 0.00258 0.00395
O36 0.00044 0.00125 0.00079
As1 0.01125 -0.00223 -0.00884
As2 -0.00281 -0.00188 0.00248
As3 -0.32619 -0.04388 -0.15089
As4 0.00066 0.00280 0.00158
As5 -0.00162 0.00237 -0.00086
As6 0.00041 -0.00112 -0.00180
Eu1 0.00006 0.00016 0.00305
Eu2 -0.00214 0.00195 0.00197
W1 0.00015 0.00121 -0.00662
W2 0.00751 -0.00184 0.01128
W3 0.00511 -0.02287 -0.00842
W4 0.00017 -0.00310 -0.00006
W5 0.00368 0.00120 0.00245
W6 -0.00141 0.00059 0.00196

O9 moved by 0.01352 -0.00650 0.00002; energy -129564.747636
O1 0.02917 -0.02556 0.00566
O2 0.00022 0.00280 -0.00430
O3 -0.00010 0.00066 0.00273
O4 0.00366 0.01459 0.00068
O5 0.00038 0.00226 0.00106
O6 0.00702 -0.01250 -0.01303
O7 -0.00041 0.00076 -0.00016
O8 0.00057 0.00072 -0.00069
O9 -0.39452 -0.05501 -0.16368
O10 -0.00346 0.00087 -0.00060
O11 0.00052 0.00074 0.00141
O12 0.00221 -0.00001 0.00127
O13 0.00610 -0.00214 0.00581
O14 -0.00144 -0.00020 0.00119
O15 0.00023 0.00359 -0.00235
O16 0.00477 -0.00075 -0.00120
O17 0.00137 0.00024 -0.00009
O18 0.00199 0.00275 0.01594
O19 -0.00037 0.00219 0.00082
O20 -0.00020 0.00126 0.00014
O21 0.00050 -0.00311 -0.00017
O22 -0.00002 -0.00037 0.00143
O23 -0.00054 0.00049 0.00090
O24 -0.00082 -0.00108 0.00091
O25 -0.00041 0.00164 -0.00828
O26 -0.00328 -0.00661 -0.00730
O27 0.00034 -0.00072 0.00168
O28 -0.00344 0.00070 0.00233
O29 0.00072 -0.00246 0.00665
O30 0.00346 0.00081 0.00060
O31 0.00127 -0.00089 0.00195
O32 0.00032 -0.00098 0.00027
O33 -0.00117 0.00181 0.00369
O34 -0.00046 0.00055 -0.00003
O35 0.01989 -0.00348 -0.00542
O36 0.00039 0.00108 0.00198
As1 -0.00951 -0.00488 0.00448
As2 0.00305 -0.00265 -0.00281
As3 0.34582 0.05410 0.15690
As4 0.00119 0.00435 -0.00605
As5 0.00181 0.00215 0.00056
As6 0.00053 -0.00100 -0.00444
Eu1 -0.00026 0.00035 -0.00064
Eu2 0.00208 -0.00236 0.00055
W1 -0.00058 0.00552 0.00202
W2 -0.00589 0.00179 -0.00563
W3 -0.00835 0.02256 0.00765
W4 -0.00056 -0.00376 -0.00471
W5 -0.00177 -0.00113 0.00338
W6 -0.00199 0.00029 -0.00303

O9 moved by 0.00085 0.00000 -0.01498; energy -129564.748528
O1 -0.00981 0.01100 0.01096
O2 0.00757 0.00818 -0.00995
O3 -0.00133 -0.00361 -0.00145
O4 -0.00556 -0.01406 0.01139
O5 0.00044 0.00595 -0.00139
O6 0.00817 -0.01395 -0.00905
O7 0.00410 -0.00078 -0.00586
O8 -0.00313 -0.00087 -0.00565
O9 0.18883 0.08378 0.22123
O10 0.00001 0.00080 -0.00118
O11 -0.00002 -0.00117 -0.00144
O12 -0.00974 0.00262 -0.00531
O13 0.00394 0.00057 0.00616
O14 -0.00056 0.00189 0.00085
O15 -0.00249 -0.00708 0.02027
O16 -0.00304 -0.00024 0.00064
O17 0.00441 0.00111 -0.00362
O18 -0.02720 -0.00751 -0.03791
O19 -0.00007 0.00105 -0.00262
O20 0.00026 -0.00027 -0.00279
O21 0.00009 -0.00052 -0.00143
O22 0.00005 0.00094 -0.00164
O23 -0.00043 -0.00189 -0.00027
O24 -0.00023 0.00151 -0.00228
O25 0.01777 0.00284 -0.02513
O26 0.01204 -0.00817 0.00823
O27 -0.00129 0.00047 -0.00406
O28 0.00157 -0.00243 -0.00410
O29 -0.00364 0.00490 -0.00822
O30 -0.00432 -0.00353 0.00101
O31 -0.00271 -0.00058 -0.00593
O32 0.00231 -0.00114 -0.00476
O33 -0.00116 -0.00060 -0.00520
O34 0.00287 0.00031 -0.00358
O35 -0.01080 0.00273 0.00608
O36 -0.00072 0.00139 -0.00676
As1 -0.01044 -0.00126 0.00184
As2 -0.00138 -0.00094 0.00164
As3 -0.14393 -0.03140 -0.12611
As4 0.00095 0.00169 0.00951
As5 0.00004 0.00215 0.00375
As6 0.00034 -0.00182 0.00686
Eu1 0.00137 0.00083 0.01421
Eu2 -0.01373 -0.03052 -0.05398
W1 -0.00144 0.00368 -0.01626
W2 0.01485 -0.00375 0.02631
W3 -0.00366 -0.00080 -0.02398
W4 -0.00081 -0.00247 0.00735
W5 -0.00766 -0.00023 0.01241
W6 -0.00060 0.00114 0.01124

O9 moved by -0.00085 0.00000 0.01498; energy -129564.748569
O1 0.00952 -0.01016 -0.00910
O2 -0.00891 -0.00773 0.01052
O3 0.00054 0.00286 0.00389
O4 0.00463 0.00937 -0.01086
O5 0.00063 0.00048 0.00163
O6 -0.00834 0.01271 0.00790
O7 -0.00297 0.00178 0.00296
O8 0.00320 0.00182 0.00256
O9 -0.19231 -0.08198 -0.21714
O10 -0.00191 0.00027 0.00099
O11 -0.00061 0.00202 0.00574
O12 0.00817 -0.00133 0.00514
O13 -0.00352 0.00096 -0.00559
O14 0.00258 0.00019 -0.00243
O15 0.00037 0.00450 -0.01637
O16 0.00221 -0.00067 -0.00121
O17 -0.00074 -0.00034 0.00227
O18 0.02875 0.00549 0.04167
O19 -0.00064 0.00327 0.00320
O20 -0.00028 0.00173 0.00159
O21 0.00099 -0.00592 0.00170
O22 -0.00012 -0.00153 0.00362
O23 -0.00036 0.00266 0.00274
O24 -0.00090 -0.00216 0.00256
O25 -0.01624 -0.00374 0.02167
O26 -0.01188 0.00720 -0.01123
O27 0.00167 -0.00177 0.00592
O28 -0.00346 0.00132 0.00388
O29 0.00310 -0.00573 0.01249
O30 0.00251 0.00218 -0.00112
O31 0.00315 -0.00092 0.00657
O32 -0.00028 -0.00095 0.00319
O33 -0.00103 0.00325 0.00917
O34 -0.00369 0.00058 0.00301
O35 0.01419 -0.00343 -0.00729
O36 0.00155 0.00093 0.00951
As1 0.01234 -0.00591 -0.00618
As2 0.00159 -0.00359 -0.00182
As3 0.15007 0.03483 0.11940
As4 0.00090 0.00550 -0.01414
As5 0.00011 0.00238 -0.00405
As6 0.00041 -0.00027 -0.01312
Eu1 -0.00172 -0.00030 -0.01154
Eu2 0.01171 0.02769 0.05431
W1 0.00111 0.00315 0.01189
W2 -0.01330 0.00371 -0.02052
W3 0.00022 -0.00010 0.02269
W4 0.00043 -0.00434 -0.01184
W5 0.00943 0.00030 -0.00655
W6 -0.00285 -0.00028 -0.01226

O10 moved by 0.00000 -0.01500 0.00000; energy -129564.749340
O1 0.00026 -0.00031 0.00067
O2 0.01040 -0.02658 0.01040
O3 0.01200 -0.00418 -0.00062
O4 -0.00059 -0.00120 0.00051
O5 -0.01826 -0.01688 -0.00067
O6 -0.00787 -0.00706 -0.01457
O7 0.00920 -0.00856 -0.00243
O8 0.00007 0.00317 -0.00177
O9 -0.00053 -0.00017 0.00101
O10 0.06058 0.10186 -0.04711
O11 -0.00737 -0.00936 -0.00208
O12 -0.00203 -0.00030 -0.00134
O13 0.00145 -0.00059 -0.00072
O14 -0.00830 0.01094 0.01224
O15 -0.00212 -0.00499 0.00702
O16 0.00330 0.00022 -0.00236
O17 0.00010 -0.00037 -0.00012
O18 0.00100 -0.00390 -0.00148
O19 -0.00014 0.00200 0.00050
O20 -0.00008 0.00098 -0.00021
O21 0.00061 -0.00353 0.00061
O22 0.00009 -0.00023 0.00121
O23 -0.00039 0.00058 0.00170
O24 -0.00062 -0.00064 0.00061
O25 -0.00008 -0.00071 -0.00078
O26 0.00009 -0.00067 -0.00053
O27 0.00219 -0.00184 0.00281
O28 -0.00075 -0.00028 0.00111
O29 -0.00035 -0.00079 0.00335
O30 -0.00003 -0.00035 0.00067
O31 0.00045 -0.00074 0.00114
O32 0.00088 -0.00100 0.00001
O33 -0.00145 0.00292 0.00469
O34 -0.00111 0.00047 0.00040
O35 0.00026 -0.00009 0.00010
O36 0.00083 0.00108 0.00301
As1 -0.00132 0.01356 0.00809
As2 -0.04479 -0.05172 0.02462
As3 0.00032 0.00150 -0.00095
As4 0.00106 0.00381 -0.00361
As5 -0.00005 0.00235 -0.00153
As6 -0.00064 -0.00065 -0.00464
Eu1 -0.00124 -0.00741 0.00503
Eu2 0.00007 0.00022 -0.00211
W1 -0.00146 -0.01503 -0.00287
W2 -0.00557 0.02850 0.01080
W3 0.00228 0.00009 -0.00387
W4 -0.00026 -0.00396 -0.00487
W5 0.00072 -0.00004 0.00039
W6 -0.00083 -0.00014 -0.00145

O10 moved by 0.00000 0.01500 0.00000; energy -129564.749362
O1 -0.00038 0.00092 0.00129
O2 -0.01177 0.02776 -0.01052
O3 -0.01267 0.00339 0.00309
O4 -0.00017 -0.00315 0.00007
O5 0.01981 0.02362 0.00092
O6 0.00781 0.00564 0.01311
O7 -0.00800 0.00941 -0.00042
O8 -0.00016 -0.00231 -0.00124
O9 0.00093 0.00126 0.00051
O10 -0.06021 -0.09969 0.04628
O11 0.00621 0.00988 0.00613
O12 0.00055 0.00156 0.00114
O13 -0.00115 0.00211 0.00123
O14 0.01008 -0.00908 -0.01358
O15 -0.00034 0.00211 -0.00244
O16 -0.00412 -0.00111 0.00185
O17 0.00352 0.00115 -0.00114
O18 -0.00016 0.00153 0.00413
O19 -0.00061 0.00235 0.00009
O20 0.00008 0.00050 -0.00104
O21 0.00046 -0.00299 -0.00033
O22 -0.00021 -0.00041 0.00077
O23 -0.00046 0.00026 0.00077
O24 -0.00050 0.00000 -0.00035
O25 0.00112 -0.00028 -0.00211
O26 -0.00017 -0.00018 -0.00240
O27 -0.00178 0.00072 -0.00124
O28 -0.00102 -0.00075 -0.00100
O29 -0.00064 0.00012 0.00074
O30 -0.00145 -0.00089 -0.00087
O31 -0.00007 -0.00077 -0.00058
O32 0.00113 -0.00108 -0.00153
O33 -0.00100 -0.00003 -0.00023
O34 0.00020 0.00044 -0.00085
O35 0.00335 -0.00068 -0.00136
O36 0.00000 0.00125 -0.00023
As1 0.00316 -0.02071 -0.01209
As2 0.04310 0.04612 -0.02402
As3 0.00072 0.00064 -0.00512
As4 0.00074 0.00328 -0.00043
As5 0.00029 0.00218 0.00121
As6 0.00168 -0.00148 -0.00153
Eu1 0.00117 0.00783 -0.00237
Eu2 0.00003 -0.00071 0.00435
W1 0.00092 0.02179 -0.00211
W2 0.00711 -0.02872 -0.00506
W3 -0.00543 -0.00104 0.00291
W4 -0.00019 -0.00296 -0.00009
W5 0.00096 0.00010 0.00522
W6 -0.00245 0.00107 0.00051

O10 moved by -0.01352 0.00650 -0.00002; energy -129564.747732
O1 -0.00161 -0.00054 0.00235
O2 -0.00649 0.02672 -0.00860
O3 -0.02626 0.02085 0.00420
O4 -0.00114 -0.00140 0.00153
O5 -0.00637 -0.01569 0.00006
O6 -0.00033 -0.00681 -0.00439
O7 0.00165 0.00567 -0.00412
O8 -0.00062 -0.00127 -0.00927
O9 0.00332 0.00144 0.00173
O10 0.35377 0.00823 -0.07431
O11 -0.00410 -0.00365 0.00497
O12 -0.01191 0.00285 -0.00378
O13 -0.00829 0.00087 0.00162
O14 -0.00481 -0.00881 0.02574
O15 0.00479 0.00948 -0.02872
O16 -0.01882 0.00168 -0.00237
O17 0.00016 -0.00011 -0.00057
O18 0.00119 0.00059 0.00870
O19 0.00012 0.00121 -0.00061
O20 -0.00011 0.00075 -0.00082
O21 0.00044 -0.00276 -0.00021
O22 0.00039 0.00045 0.00020
O23 -0.00041 0.00002 0.00093
O24 -0.00064 -0.00025 -0.00008
O25 0.00109 -0.00028 -0.00175
O26 0.00080 -0.00093 -0.00014
O27 0.00270 -0.00185 0.00236
O28 -0.00065 -0.00077 -0.00075
O29 -0.00069 0.00015 0.00088
O30 -0.00210 -0.00083 -0.00134
O31 -0.00046 -0.00076 -0.00103
O32 0.00137 -0.00106 -0.00162
O33 -0.00128 0.00145 0.00186
O34 -0.00013 0.00046 -0.00071
O35 -0.00162 0.00061 0.00039
O36 0.00058 0.00114 0.00040
As1 0.01518 -0.00731 -0.00764
As2 -0.26164 -0.01213 0.07172
As3 -0.00105 0.00074 -0.00923
As4 0.00152 0.00335 -0.00094
As5 -0.00003 0.00224 0.00082
As6 -0.00185 -0.00095 -0.00115
Eu1 -0.00823 0.00334 -0.00209
Eu2 -0.00196 -0.00327 0.00609
W1 -0.03494 -0.00149 0.03016
W2 0.00926 -0.01760 -0.00071
W3 0.00826 -0.00182 -0.00644
W4 -0.00041 -0.00344 -0.00142
W5 0.00147 0.00008 0.00473
W6 0.00088 0.00139 0.00343

O10 moved by 0.01352 -0.00650 0.00002; energy -129564.747619
O1 0.00152 0.00114 -0.00037
O2 0.00539 -0.02570 0.00871
O3 0.02681 -0.02242 -0.00172
O4 0.00041 -0.00293 -0.00093
O5 0.00755 0.02246 0.00016
O6 0.00047 0.00542 0.00333
O7 -0.00068 -0.00470 0.00133
O8 0.00059 0.00224 0.00618
O9 -0.00291 -0.00024 -0.00004
O10 -0.37658 -0.01341 0.08359
O11 0.00353 0.00454 -0.00058
O12 0.01029 -0.00163 0.00369
O13 0.00876 0.00065 -0.00099
O14 0.00645 0.01112 -0.02753
O15 -0.00714 -0.01208 0.03268
O16 0.01766 -0.00258 0.00160
O17 0.00352 0.00092 -0.00075
O18 -0.00039 -0.00295 -0.00604
O19 -0.00084 0.00310 0.00121
O20 0.00007 0.00067 -0.00039
O21 0.00063 -0.00374 0.00048
O22 -0.00047 -0.00103 0.00179
O23 -0.00041 0.00079 0.00154
O24 -0.00050 -0.00037 0.00035
O25 0.00005 -0.00072 -0.00116
O26 -0.00074 0.00000 -0.00284
O27 -0.00231 0.00052 -0.00040
O28 -0.00119 -0.00029 0.00070
O29 -0.00008 -0.00093 0.00338
O30 0.00056 -0.00042 0.00115
O31 0.00090 -0.00075 0.00167
O32 0.00064 -0.00102 0.00009
O33 -0.00093 0.00121 0.00217
O34 -0.00073 0.00044 0.00020
O35 0.00523 -0.00136 -0.00167
O36 0.00028 0.00118 0.00242
As1 -0.01338 0.00002 0.00309
As2 0.28253 0.01312 -0.07928
As3 0.00195 0.00136 0.00307
As4 0.00032 0.00379 -0.00342
As5 0.00024 0.00229 -0.00112
As6 0.00254 -0.00112 -0.00522
Eu1 0.00797 -0.00284 0.00455
Eu2 0.00164 0.00275 -0.00360
W1 0.03375 0.00840 -0.03611
W2 -0.00732 0.01806 0.00648
W3 -0.01162 0.00094 0.00535
W4 0.00004 -0.00338 -0.00321
W5 0.00017 -0.00003 0.00097
W6 -0.00429 -0.00053 -0.00449

O10 moved by 0.00085 0.00000 -0.01498; energy -129564.748334
O1 0.00031 0.00261 0.00045
O2 -0.00637 0.02057 0.00421
O3 -0.01016 0.00520 0.01204
O4 -0.00027 -0.00487 -0.00020
O5 -0.00419 0.00222 0.01221
O6 -0.01079 -0.01660 -0.00831
O7 -0.00786 0.00683 0.00342
O8 -0.01427 -0.00155 -0.02512
O9 0.00098 0.00109 -0.00024
O10 -0.13602 -0.04978 0.22971
O11 0.00323 0.00897 0.01885
O12 0.00720 -0.00119 0.00483
O13 0.00101 0.00081 0.00596
O14 0.04793 0.01193 -0.05786
O15 0.00340 0.00720 -0.02399
O16 -0.01841 -0.00007 0.01274
O17 0.00194 0.00168 0.00078
O18 0.00260 -0.00160 0.01279
O19 -0.00007 -0.00095 -0.00199
O20 0.00008 0.00001 -0.00260
O21 0.00014 -0.00155 -0.00251
O22 -0.00044 0.00233 -0.00166
O23 -0.00054 -0.00066 -0.00134
O24 -0.00058 0.00085 -0.00198
O25 0.00347 0.00051 -0.00473
O26 -0.00005 0.00040 -0.00607
O27 -0.00353 0.00144 -0.00377
O28 -0.00121 -0.00159 -0.00535
O29 -0.00123 0.00184 -0.00465
O30 -0.00479 -0.00179 -0.00443
O31 -0.00242 -0.00060 -0.00600
O32 0.00204 -0.00122 -0.00528
O33 -0.00019 -0.00180 -0.00583
O34 0.00240 0.00043 -0.00341
O35 0.00793 -0.00210 -0.00388
O36 -0.00087 0.00143 -0.00660
As1 0.00887 -0.00492 -0.02811
As2 0.12894 0.02062 -0.11385
As3 0.00192 -0.00017 -0.00789
As4 0.00191 0.00228 0.00600
As5 0.00060 0.00188 0.00773
As6 0.00028 -0.00197 0.00468
Eu1 -0.00382 -0.00106 -0.01077
Eu2 -0.00005 -0.00329 0.01674
W1 0.00441 -0.00387 -0.02970
W2 0.00594 -0.00350 -0.02301
W3 -0.01876 0.00241 0.01191
W4 -0.00066 -0.00197 0.00832
W5 0.00178 0.00032 0.01551
W6 0.00827 0.00282 0.01230

O10 moved by -0.00085 0.00000 0.01498; energy -129564.748350
O1 -0.00040 -0.00194 0.00157
O2 0.00527 -0.01985 -0.00381
O3 0.00898 -0.00571 -0.00957
O4 -0.00048 0.00047 0.00084
O5 0.00491 0.00375 -0.01195
O6 0.01059 0.01477 0.00689
O7 0.00912 -0.00585 -0.00644
O8 0.01462 0.00253 0.02256
O9 -0.00054 0.00014 0.00202
O10 0.13326 0.05026 -0.22670
O11 -0.00394 -0.00822 -0.01463
O12 -0.00898 0.00251 -0.00513
O13 -0.00055 0.00067 -0.00519
O14 -0.04440 -0.00943 0.05440
O15 -0.00555 -0.00982 0.02766
O16 0.01718 -0.00080 -0.01311
O17 0.00167 -0.00096 -0.00212
O18 -0.00178 -0.00071 -0.00983
O19 -0.00066 0.00532 0.00259
O20 -0.00010 0.00145 0.00138
O21 0.00094 -0.00495 0.00279
O22 0.00036 -0.00297 0.00365
O23 -0.00028 0.00148 0.00381
O24 -0.00055 -0.00149 0.00225
O25 -0.00233 -0.00151 0.00183
O26 0.00016 -0.00135 0.00309
O27 0.00403 -0.00271 0.00557
O28 -0.00064 0.00053 0.00530
O29 0.00049 -0.00264 0.00894
O30 0.00326 0.00054 0.00426
O31 0.00287 -0.00091 0.00667
O32 -0.00004 -0.00087 0.00376
O33 -0.00207 0.00453 0.00997
O34 -0.00327 0.00048 0.00291
O35 -0.00423 0.00133 0.00258
O36 0.00172 0.00090 0.00942
As1 -0.00705 -0.00214 0.02352
As2 -0.12536 -0.02445 0.11444
As3 -0.00098 0.00227 0.00145
As4 -0.00008 0.00486 -0.01042
As5 -0.00041 0.00265 -0.00804
As6 0.00056 -0.00013 -0.01094
Eu1 0.00266 0.00074 0.01475
Eu2 -0.00033 0.00273 -0.01421
W1 -0.00703 0.01138 0.02173
W2 -0.00419 0.00341 0.02878
W3 0.01513 -0.00323 -0.01303
W4 0.00029 -0.00487 -0.01302
W5 -0.00013 -0.00027 -0.00983
W6 -0.01175 -0.00195 -0.01334

O11 moved by 0.00000 -0.01500 0.00000; energy -129564.749192
O1 -0.00066 0.00162 0.00070
O2 0.01216 -0.03972 -0.03072
O3 -0.00908 -0.00585 0.00232
O4 -0.00103 -0.00315 -0.00018
O5 0.00266 0.00348 0.00236
O6 -0.00184 -0.00259 0.01101
O7 0.00045 0.00304 0.00095
O8 -0.00422 -0.00198 -0.00202
O9 0.00004 0.00114 -0.00072
O10 -0.00998 -0.00904 0.00803
O11 0.00338 0.12129 0.18819
O12 0.00993 -0.00805 0.00292
O13 -0.01073 0.00373 -0.01618
O14 0.00097 -0.00123 0.00221
O15 -0.00196 -0.00350 0.00061
O16 -0.00644 -0.00660 0.00600
O17 0.00309 0.00286 -0.00105
O18 0.00187 -0.00135 0.00470
O19 -0.00096 0.00247 -0.00008
O20 0.00022 0.00039 -0.00153
O21 0.00038 -0.00270 -0.00089
O22 -0.00061 -0.00036 0.00044
O23 -0.00048 0.00010 0.00022
O24 -0.00045 0.00026 -0.00085
O25 0.00179 -0.00008 -0.00294
O26 -0.00361 0.00085 -0.00400
O27 -0.00404 0.00367 -0.00441
O28 -0.00131 -0.00098 -0.00229
O29 -0.00058 0.00042 -0.00043
O30 -0.00224 -0.00110 -0.00172
O31 -0.00047 -0.00076 -0.00152
O32 0.00111 -0.00112 -0.00230
O33 -0.00002 -0.00143 -0.00342
O34 0.00095 0.00045 -0.00157
O35 0.00269 -0.00058 -0.00217
O36 -0.00055 0.00130 -0.00216
As1 0.01308 -0.06895 -0.12162
As2 0.00788 -0.00586 -0.00795
As3 0.00071 0.00003 -0.00352
As4 0.00060 0.00304 0.00102
As5 0.00048 0.00207 0.00282
As6 0.00419 -0.00180 0.00024
Eu1 -0.01444 -0.02757 -0.03097
Eu2 0.00050 -0.00063 0.00711
W1 0.00671 0.04031 -0.00642
W2 -0.00544 0.00846 -0.00891
W3 0.00497 -0.00240 0.00804
W4 -0.00020 -0.00243 0.00255
W5 0.00103 0.00015 0.00806
W6 -0.00051 0.00067 0.00210

O11 moved by 0.00000 0.01500 0.00000; energy -129564.749192
O1 0.00058 -0.00101 0.00130
O2 -0.01284 0.03991 0.03038
O3 0.00819 0.00504 0.00011
O4 0.00031 -0.00119 0.00080
O5 -0.00152 0.00297 -0.00212
O6 0.00182 0.00076 -0.01213
O7 0.00063 -0.00205 -0.00389
O8 0.00444 0.00300 -0.00103
O9 0.00038 0.00012 0.00252
O10 0.00830 0.01029 -0.00831
O11 -0.00465 -0.12289 -0.18439
O12 -0.01178 0.00949 -0.00308
O13 0.01124 -0.00212 0.01689
O14 0.00107 0.00329 -0.00380
O15 -0.00025 0.00079 0.00344
O16 0.00559 0.00577 -0.00662
O17 0.00056 -0.00215 -0.00029
O18 -0.00106 -0.00098 -0.00197
O19 0.00025 0.00186 0.00070
O20 -0.00026 0.00103 0.00034
O21 0.00070 -0.00380 0.00118
O22 0.00055 -0.00025 0.00157
O23 -0.00033 0.00071 0.00226
O24 -0.00069 -0.00089 0.00114
O25 -0.00062 -0.00092 0.00004
O26 0.00377 -0.00183 0.00101
O27 0.00453 -0.00506 0.00643
O28 -0.00056 -0.00009 0.00220
O29 -0.00007 -0.00128 0.00480
O30 0.00070 -0.00016 0.00157
O31 0.00095 -0.00075 0.00223
O32 0.00088 -0.00097 0.00080
O33 -0.00211 0.00407 0.00738
O34 -0.00181 0.00046 0.00105
O35 0.00093 -0.00016 0.00090
O36 0.00143 0.00102 0.00505
As1 -0.01136 0.06392 0.11655
As2 -0.00784 0.00131 0.00776
As3 0.00013 0.00206 -0.00275
As4 0.00125 0.00412 -0.00558
As5 -0.00029 0.00246 -0.00316
As6 -0.00352 -0.00027 -0.00664
Eu1 0.01433 0.02849 0.03516
Eu2 -0.00102 0.00010 -0.00456
W1 -0.00710 -0.03309 0.00204
W2 0.00727 -0.00845 0.01486
W3 -0.00854 0.00158 -0.00928
W4 -0.00013 -0.00437 -0.00714
W5 0.00060 -0.00012 -0.00239
W6 -0.00302 0.00016 -0.00330

O11 moved by -0.01352 0.00650 -0.00002; energy -129564.749482
O1 -0.00054 0.00165 0.00116
O2 -0.00154 0.02824 0.02282
O3 -0.00520 -0.00621 0.00072
O4 -0.00147 -0.00379 0.00002
O5 -0.01264 0.00989 -0.00075
O6 0.00621 -0.00345 0.00216
O7 -0.01728 0.00092 -0.00185
O8 -0.00057 0.00045 -0.00195
O9 -0.00070 0.00033 0.00178
O10 -0.00373 -0.00149 -0.00063
O11 0.07010 -0.04901 -0.10862
O12 -0.00623 0.00644 -0.00113
O13 -0.00172 -0.00498 -0.01663
O14 -0.00237 0.00217 -0.00119
O15 -0.00075 -0.00174 0.00483
O16 0.00451 0.00330 -0.00403
O17 -0.00009 -0.00065 0.00449
O18 -0.00094 -0.00088 0.00040
O19 -0.00058 0.00274 0.00036
O20 0.00005 0.00075 -0.00059
O21 0.00056 -0.00341 0.00022
O22 -0.00025 -0.00082 0.00111
O23 -0.00041 0.00054 0.00132
O24 -0.00052 -0.00035 0.00017
O25 0.00040 -0.00054 -0.00130
O26 -0.00217 0.00011 -0.00229
O27 0.00039 -0.00115 0.00049
O28 -0.00103 -0.00046 0.00014
O29 -0.00025 -0.00055 0.00248
O30 -0.00043 -0.00059 0.00024
O31 0.00044 -0.00078 0.00085
O32 0.00087 -0.00104 -0.00050
O33 -0.00142 0.00130 0.00174
O34 -0.00051 0.00046 -0.00008
O35 0.00215 -0.00041 -0.00110
O36 0.00039 0.00118 0.00168
As1 -0.04604 0.03998 0.10346
As2 0.01149 0.00125 0.00207
As3 0.00290 0.00167 -0.00470
As4 0.00065 0.00368 -0.00257
As5 0.00012 0.00228 -0.00038
As6 0.00132 -0.00122 -0.00289
Eu1 -0.00489 -0.00260 -0.00380
Eu2 0.00011 0.00003 -0.00047
W1 -0.00671 -0.01102 -0.00175
W2 0.01381 -0.00718 0.00235
W3 0.00357 -0.00240 0.00422
W4 -0.00015 -0.00352 -0.00277
W5 0.00070 0.00001 0.00233
W6 0.00040 0.00086 -0.00159

O11 moved by 0.01352 -0.00650 0.00002; energy -129564.749482
O1 0.00046 -0.00104 0.00082
O2 0.00050 -0.02819 -0.02308
O3 0.00439 0.00536 0.00173
O4 0.00074 -0.00055 0.00058
O5 0.01328 -0.00325 0.00098
O6 -0.00629 0.00190 -0.00333
O7 0.01873 0.00009 -0.00095
O8 0.00065 0.00051 -0.00106
O9 0.00112 0.00090 -0.00004
O10 0.00182 0.00252 0.00055
O11 -0.06818 0.04904 0.11186
O12 0.00470 -0.00513 0.00103
O13 0.00216 0.00638 0.01721
O14 0.00439 -0.00009 -0.00035
O15 -0.00151 -0.00099 -0.00076
O16 -0.00535 -0.00416 0.00347
O17 0.00375 0.00140 -0.00580
O18 0.00177 -0.00145 0.00233
O19 -0.00015 0.00159 0.00025
O20 -0.00007 0.00070 -0.00062
O21 0.00051 -0.00308 0.00004
O22 0.00017 0.00020 0.00088
O23 -0.00041 0.00027 0.00115
O24 -0.00062 -0.00029 0.00010
O25 0.00077 -0.00045 -0.00162
O26 0.00228 -0.00107 -0.00072
O27 0.00004 -0.00011 0.00130
O28 -0.00083 -0.00061 -0.00023
O29 -0.00045 -0.00027 0.00182
O30 -0.00112 -0.00067 -0.00043
O31 0.00001 -0.00073 -0.00019
O32 0.00114 -0.00104 -0.00102
O33 -0.00080 0.00137 0.00230
O34 -0.00034 0.00044 -0.00043
O35 0.00148 -0.00034 -0.00019
O36 0.00046 0.00114 0.00111
As1 0.04593 -0.04571 -0.10603
As2 -0.01129 -0.00573 -0.00233
As3 -0.00203 0.00043 -0.00150
As4 0.00119 0.00346 -0.00187
As5 0.00008 0.00226 0.00008
As6 -0.00049 -0.00089 -0.00341
Eu1 0.00413 0.00297 0.00607
Eu2 -0.00054 -0.00057 0.00307
W1 0.00628 0.01809 -0.00284
W2 -0.01228 0.00707 0.00339
W3 -0.00705 0.00156 -0.00534
W4 -0.00021 -0.00330 -0.00186
W5 0.00095 0.00003 0.00340
W6 -0.00387 0.00001 0.00051

O11 moved by 0.00085 0.00000 -0.01498; energy -129564.745118
O1 -0.00218 0.00305 0.00035
O2 0.00914 -0.03114 -0.01161
O3 -0.00071 -0.00564 0.00916
O4 -0.00277 -0.00530 -0.00129
O5 0.00132 0.00984 0.00853
O6 0.01065 0.02964 -0.02593
O7 -0.01673 0.00418 0.00698
O8 -0.00701 -0.00353 -0.00033
O9 0.00047 -0.00060 -0.00268
O10 0.00059 -0.00332 0.01675
O11 -0.04203 0.19340 0.67015
O12 0.01405 -0.00777 0.00911
O13 -0.02497 -0.00513 -0.03271
O14 0.00298 0.00052 0.00661
O15 -0.00201 0.00189 -0.00399
O16 -0.01344 -0.00022 0.01034
O17 0.01487 0.00281 -0.01555
O18 0.00416 -0.00166 0.01436
O19 -0.00082 0.00041 -0.00158
O20 0.00044 0.00005 -0.00341
O21 0.00004 -0.00132 -0.00313
O22 -0.00093 0.00128 -0.00128
O23 -0.00060 -0.00075 -0.00195
O24 -0.00042 0.00111 -0.00266
O25 0.00426 0.00071 -0.00592
O26 -0.00796 0.00235 -0.00799
O27 -0.00739 0.00545 -0.00961
O28 -0.00166 -0.00182 -0.00683
O29 -0.00119 0.00215 -0.00591
O30 -0.00541 -0.00201 -0.00529
O31 -0.00238 -0.00072 -0.00637
O32 0.00206 -0.00132 -0.00623
O33 0.00092 -0.00341 -0.01040
O34 0.00343 0.00045 -0.00422
O35 0.00361 -0.00110 -0.00471
O36 -0.00189 0.00161 -0.00919
As1 0.05437 -0.14204 -0.54397
As2 0.00121 -0.00237 -0.02260
As3 0.00136 0.00116 -0.00720
As4 0.00106 0.00208 0.00807
As5 0.00105 0.00173 0.00947
As6 0.00675 -0.00311 0.00732
Eu1 -0.01594 -0.02796 -0.04186
Eu2 0.00123 -0.00198 0.01962
W1 0.00483 -0.00688 -0.01816
W2 0.00427 0.00031 -0.03456
W3 0.01449 -0.00532 0.02158
W4 -0.00066 -0.00156 0.01122
W5 0.00167 0.00041 0.01892
W6 -0.00614 0.00137 0.01063

O11 moved by -0.00085 0.00000 0.01498; energy -129564.745427
O1 0.00208 -0.00237 0.00169
O2 -0.00995 0.03124 0.01179
O3 0.00008 0.00498 -0.00664
O4 0.00202 0.00088 0.00193
O5 -0.00006 -0.00348 -0.00823
O6 -0.01015 -0.03025 0.02373
O7 0.01783 -0.00323 -0.01007
O8 0.00728 0.00457 -0.00267
O9 -0.00004 0.00186 0.00453
O10 -0.00257 0.00422 -0.01679
O11 0.03438 -0.17865 -0.61760
O12 -0.01573 0.00909 -0.00945
O13 0.02479 0.00635 0.03250
O14 -0.00100 0.00159 -0.00803
O15 -0.00020 -0.00453 0.00806
O16 0.01242 -0.00075 -0.01068
O17 -0.01148 -0.00215 0.01459
O18 -0.00331 -0.00067 -0.01142
O19 0.00010 0.00395 0.00217
O20 -0.00046 0.00144 0.00220
O21 0.00104 -0.00518 0.00340
O22 0.00085 -0.00193 0.00327
O23 -0.00020 0.00156 0.00442
O24 -0.00071 -0.00178 0.00295
O25 -0.00308 -0.00171 0.00302
O26 0.00805 -0.00332 0.00497
O27 0.00797 -0.00676 0.01144
O28 -0.00020 0.00075 0.00673
O29 0.00056 -0.00301 0.01030
O30 0.00388 0.00075 0.00515
O31 0.00285 -0.00079 0.00706
O32 -0.00004 -0.00077 0.00472
O33 -0.00322 0.00615 0.01462
O34 -0.00431 0.00046 0.00373
O35 0.00000 0.00036 0.00342
O36 0.00274 0.00071 0.01203
As1 -0.04715 0.11892 0.49017
As2 -0.00105 -0.00220 0.02209
As3 -0.00051 0.00095 0.00072
As4 0.00080 0.00508 -0.01265
As5 -0.00088 0.00281 -0.00977
As6 -0.00591 0.00100 -0.01356
Eu1 0.01681 0.03102 0.04734
Eu2 -0.00183 0.00143 -0.01702
W1 -0.00500 0.01343 0.01315
W2 -0.00257 -0.00030 0.04025
W3 -0.01779 0.00441 -0.02266
W4 0.00029 -0.00529 -0.01596
W5 -0.00003 -0.00037 -0.01325
W6 0.00261 -0.00051 -0.01169

O12 moved by 0.00000 -0.01500 0.00000; energy -129564.749518
O1 -0.00039 0.00143 0.00185
O2 0.00030 -0.00184 -0.00092
O3 0.01146 -0.02243 0.01313
O4 -0.00120 -0.00423 0.00212
O5 -0.01512 -0.01315 -0.01544
O6 0.00049 0.00022 -0.00182
O7 0.01541 -0.00333 -0.00586
O8 0.00100 0.00095 -0.00221
O9 0.00130 0.00135 0.00286
O10 0.00110 -0.00042 -0.00176
O11 0.00190 -0.00842 -0.00618
O12 -0.06125 0.07832 -0.03832
O13 -0.00127 -0.00011 -0.00033
O14 0.00169 -0.00212 -0.00154
O15 -0.00112 -0.00181 0.00288
O16 -0.00325 0.00463 0.00389
O17 -0.00143 -0.00586 0.00326
O18 0.00269 -0.00282 0.01513
O19 -0.00089 0.00236 0.00136
O20 -0.00008 0.00078 -0.00018
O21 0.00063 -0.00359 0.00074
O22 0.00070 -0.00185 0.00060
O23 -0.00038 0.00062 0.00182
O24 -0.00059 -0.00050 0.00055
O25 -0.00018 -0.00071 -0.00058
O26 0.00063 -0.00072 -0.00054
O27 0.00293 -0.00301 0.00418
O28 -0.00081 -0.00025 0.00121
O29 -0.00028 -0.00083 0.00349
O30 0.00011 -0.00033 0.00084
O31 0.00067 -0.00089 0.00157
O32 0.00077 -0.00117 0.00030
O33 -0.00095 0.00402 0.00444
O34 -0.00129 0.00053 0.00051
O35 0.00113 -0.00035 0.00000
O36 0.00093 0.00126 0.00366
As1 -0.00014 -0.00043 0.00423
As2 -0.00395 0.01600 0.00109
As3 0.00133 -0.00173 -0.00930
As4 0.00073 0.00395 -0.00386
As5 -0.00004 0.00239 -0.00189
As6 -0.00125 -0.00234 -0.00357
Eu1 0.00425 -0.00857 0.00461
Eu2 -0.00048 -0.00034 -0.00205
W1 0.00187 0.00286 -0.00322
W2 0.04165 -0.02894 0.02913
W3 -0.00135 0.00056 -0.00190
W4 0.00005 -0.00420 -0.00460
W5 0.00069 -0.00010 -0.00025
W6 0.00132 0.00513 -0.00306

O12 moved by 0.00000 0.01500 0.00000; energy -129564.749548
O1 0.00026 -0.00074 0.00017
O2 -0.00140 0.00245 0.00116
O3 -0.01251 0.02191 -0.01093
O4 0.00043 -0.00021 -0.00148
O5 0.01592 0.01945 0.01544
O6 -0.00048 -0.00169 0.00056
O7 -0.01408 0.00417 0.00262
O8 -0.00103 -0.00006 -0.00087
O9 -0.00084 -0.00016 -0.00114
O10 -0.00300 0.00144 0.00171
O11 -0.00259 0.00902 0.01025
O12 0.05616 -0.07488 0.03565
O13 0.00169 0.00162 0.00091
O14 0.00026 0.00421 -0.00009
O15 -0.00123 -0.00099 0.00141
O16 0.00224 -0.00557 -0.00417
O17 0.00501 0.00651 -0.00444
O18 -0.00179 0.00058 -0.01166
O19 0.00015 0.00201 -0.00076
O20 0.00005 0.00066 -0.00103
O21 0.00044 -0.00292 -0.00045
O22 -0.00079 0.00122 0.00141
O23 -0.00045 0.00020 0.00066
O24 -0.00053 -0.00014 -0.00027
O25 0.00128 -0.00027 -0.00231
O26 -0.00061 -0.00018 -0.00241
O27 -0.00253 0.00170 -0.00232
O28 -0.00101 -0.00079 -0.00118
O29 -0.00057 0.00008 0.00074
O30 -0.00160 -0.00091 -0.00102
O31 -0.00024 -0.00062 -0.00093
O32 0.00123 -0.00092 -0.00181
O33 -0.00140 -0.00125 -0.00027
O34 0.00040 0.00038 -0.00099
O35 0.00249 -0.00041 -0.00126
O36 -0.00008 0.00107 -0.00082
As1 0.00191 -0.00667 -0.00839
As2 0.00410 -0.02047 -0.00142
As3 -0.00028 0.00380 0.00286
As4 0.00109 0.00316 -0.00042
As5 0.00026 0.00214 0.00155
As6 0.00205 0.00026 -0.00272
Eu1 -0.00365 0.00889 -0.00208
Eu2 0.00031 -0.00020 0.00439
W1 -0.00216 0.00402 -0.00158
W2 -0.03679 0.02730 -0.02079
W3 -0.00202 -0.00145 0.00091
W4 -0.00046 -0.00266 -0.00020
W5 0.00097 0.00014 0.00585
W6 -0.00457 -0.00426 0.00200

O12 moved by -0.01352 0.00650 -0.00002; energy -129564.747156
O1 0.00210 -0.00423 -0.00265
O2 -0.00384 0.00205 0.00258
O3 -0.00615 0.03036 -0.00742
O4 0.00265 0.00426 -0.00524
O5 -0.00060 -0.02263 -0.00344
O6 -0.00235 -0.00076 0.00195
O7 -0.05375 0.01682 0.01353
O8 -0.00340 -0.00068 0.00009
O9 -0.00472 -0.00286 -0.00833
O10 -0.01345 -0.00021 0.00722
O11 -0.00212 0.01382 0.01887
O12 0.39941 -0.08505 0.27666
O13 0.00435 0.00156 0.00174
O14 -0.00437 0.00158 -0.00059
O15 -0.00177 -0.00194 0.00313
O16 0.00410 -0.00339 0.00993
O17 0.00781 0.00565 -0.00470
O18 -0.00921 -0.00136 -0.06082
O19 0.00016 0.00079 0.00091
O20 0.00022 -0.00147 -0.00204
O21 0.00021 -0.00201 -0.00167
O22 0.00019 0.00119 0.00077
O23 -0.00055 -0.00033 -0.00049
O24 -0.00046 0.00194 -0.00183
O25 0.00306 0.00025 -0.00442
O26 -0.00239 0.00040 -0.00457
O27 -0.00725 0.00448 -0.00403
O28 -0.00197 -0.00129 -0.00422
O29 -0.00073 0.00113 -0.00269
O30 -0.00300 -0.00151 -0.00290
O31 -0.00018 -0.00061 -0.00215
O32 0.00076 -0.00111 -0.00326
O33 -0.00335 -0.00116 -0.01385
O34 0.00356 0.00051 -0.00322
O35 0.00413 -0.00074 -0.00275
O36 -0.00067 0.00133 -0.00362
As1 0.00323 -0.00720 -0.01649
As2 0.02142 -0.00414 0.00396
As3 -0.00629 0.00696 0.02242
As4 -0.00025 0.00287 0.00348
As5 0.00124 0.00190 0.00486
As6 0.00153 -0.00134 -0.00425
Eu1 0.01059 -0.00967 -0.00495
Eu2 0.00209 0.00103 0.01160
W1 0.00809 0.00426 -0.01082
W2 -0.33791 0.05520 -0.22566
W3 -0.00276 -0.00218 0.00441
W4 0.00049 -0.00161 0.01060
W5 -0.00025 0.00011 0.01223
W6 -0.00764 -0.00103 0.00216

O12 moved by 0.01352 -0.00650 0.00002; energy -129564.747198
O1 -0.00217 0.00485 0.00464
O2 0.00270 -0.00149 -0.00233
O3 0.00545 -0.03105 0.00989
O4 -0.00335 -0.00857 0.00582
O5 0.00203 0.02940 0.00401
O6 0.00232 -0.00063 -0.00319
O7 0.05434 -0.01585 -0.01686
O8 0.00373 0.00176 -0.00310
O9 0.00510 0.00403 0.01000
O10 0.01177 0.00135 -0.00751
O11 0.00145 -0.01321 -0.01482
O12 -0.38456 0.08709 -0.25820
O13 -0.00391 -0.00006 -0.00106
O14 0.00641 0.00055 -0.00092
O15 -0.00054 -0.00085 0.00116
O16 -0.00527 0.00250 -0.00986
O17 -0.00428 -0.00496 0.00339
O18 0.00980 -0.00084 0.06274
O19 -0.00081 0.00362 -0.00040
O20 -0.00026 0.00290 0.00084
O21 0.00086 -0.00450 0.00196
O22 -0.00020 -0.00185 0.00119
O23 -0.00027 0.00115 0.00297
O24 -0.00067 -0.00258 0.00212
O25 -0.00195 -0.00125 0.00153
O26 0.00246 -0.00134 0.00161
O27 0.00791 -0.00598 0.00621
O28 0.00014 0.00024 0.00422
O29 -0.00005 -0.00191 0.00696
O30 0.00149 0.00026 0.00274
O31 0.00062 -0.00089 0.00281
O32 0.00126 -0.00097 0.00175
O33 0.00116 0.00389 0.01806
O34 -0.00447 0.00039 0.00273
O35 -0.00051 -0.00002 0.00148
O36 0.00157 0.00099 0.00650
As1 -0.00136 0.00009 0.01205
As2 -0.02144 -0.00061 -0.00430
As3 0.00711 -0.00479 -0.02865
As4 0.00210 0.00427 -0.00786
As5 -0.00104 0.00263 -0.00520
As6 -0.00107 -0.00069 -0.00203
Eu1 -0.00918 0.00899 0.00824
Eu2 -0.00236 -0.00154 -0.00920
W1 -0.00813 0.00256 0.00596
W2 0.32157 -0.05488 0.21268
W3 -0.00065 0.00128 -0.00556
W4 -0.00085 -0.00522 -0.01530
W5 0.00189 -0.00006 -0.00661
W6 0.00410 0.00180 -0.00326

O12 moved by 0.00085 0.00000 -0.01498; energy -129564.747918
O1 0.00018 -0.00223 -0.00167
O2 -0.00144 0.00303 0.00124
O3 -0.00177 0.01295 -0.00011
O4 0.00041 0.00048 -0.00273
O5 -0.00659 -0.01601 -0.00267
O6 -0.00041 -0.00338 0.00045
O7 -0.01960 0.00821 0.04536
O8 0.00143 0.00124 0.00245
O9 -0.00178 -0.00080 -0.00396
O10 -0.00492 -0.00064 0.00429
O11 -0.00006 0.00282 0.01064
O12 0.26123 -0.03402 0.30822
O13 0.00046 0.00101 -0.00042
O14 0.00212 0.00062 -0.00125
O15 -0.00104 0.00038 -0.00387
O16 0.01306 0.00127 -0.03218
O17 0.00447 0.00374 -0.00274
O18 -0.00455 -0.00080 -0.02171
O19 0.00311 0.00405 -0.00260
O20 0.00005 -0.00158 -0.00197
O21 0.00019 -0.00193 -0.00178
O22 0.00207 -0.00055 -0.00079
O23 -0.00055 -0.00037 -0.00054
O24 -0.00054 0.00208 -0.00179
O25 0.00286 0.00026 -0.00421
O26 -0.00221 0.00045 -0.00472
O27 -0.00087 0.00051 0.00220
O28 -0.00184 -0.00124 -0.00412
O29 -0.00086 0.00120 -0.00289
O30 -0.00333 -0.00151 -0.00344
O31 -0.00035 -0.00066 -0.00212
O32 0.00093 -0.00101 -0.00344
O33 -0.00793 0.00115 -0.01502
O34 0.00387 0.00066 -0.00332
O35 0.00385 -0.00084 -0.00280
O36 0.00018 0.00112 -0.00339
As1 0.00315 -0.00447 -0.00756
As2 0.00610 0.00077 0.00050
As3 0.00031 0.00302 0.00974
As4 0.00006 0.00297 0.00370
As5 0.00116 0.00197 0.00530
As6 -0.00545 -0.00045 -0.00098
Eu1 0.02017 -0.01481 -0.01295
Eu2 0.00110 -0.00089 0.01270
W1 -0.01195 0.00295 0.00428
W2 -0.24544 0.03455 -0.28766
W3 -0.00178 -0.00096 0.00652
W4 0.00046 -0.00221 0.01026
W5 0.00004 0.00005 0.01261
W6 -0.00775 -0.00217 0.00098

O12 moved by -0.00085 0.00000 0.01498; energy -129564.747950
O1 -0.00029 0.00287 0.00365
O2 0.00031 -0.00237 -0.00096
O3 0.00102 -0.01379 0.00265
O4 -0.00117 -0.00485 0.00333
O5 0.00769 0.02247 0.00305
O6 0.00040 0.00188 -0.00168
O7 0.02048 -0.00715 -0.04731
O8 -0.00150 -0.00037 -0.00545
O9 0.00219 0.00193 0.00557
O10 0.00312 0.00168 -0.00422
O11 -0.00090 -0.00211 -0.00649
O12 -0.24854 0.03320 -0.30103
O13 -0.00005 0.00050 0.00102
O14 -0.00006 0.00147 -0.00024
O15 -0.00137 -0.00323 0.00826
O16 -0.01375 -0.00211 0.03075
O17 -0.00080 -0.00297 0.00142
O18 0.00537 -0.00151 0.02461
O19 -0.00392 0.00022 0.00326
O20 -0.00006 0.00308 0.00072
O21 0.00087 -0.00460 0.00207
O22 -0.00220 -0.00006 0.00278
O23 -0.00029 0.00121 0.00302
O24 -0.00058 -0.00273 0.00206
O25 -0.00182 -0.00126 0.00133
O26 0.00218 -0.00132 0.00179
O27 0.00123 -0.00161 -0.00064
O28 0.00007 0.00021 0.00422
O29 -0.00011 -0.00189 0.00702
O30 0.00183 0.00027 0.00325
O31 0.00074 -0.00085 0.00270
O32 0.00109 -0.00108 0.00193
O33 0.00571 0.00167 0.01967
O34 -0.00481 0.00024 0.00287
O35 -0.00023 0.00006 0.00154
O36 0.00065 0.00120 0.00616
As1 -0.00132 -0.00264 0.00338
As2 -0.00594 -0.00533 -0.00080
As3 0.00076 -0.00092 -0.01597
As4 0.00175 0.00413 -0.00780
As5 -0.00092 0.00256 -0.00563
As6 0.00651 -0.00166 -0.00522
Eu1 -0.02014 0.01533 0.01544
Eu2 -0.00105 0.00038 -0.01048
W1 0.01143 0.00395 -0.00922
W2 0.23280 -0.03259 0.28522
W3 -0.00153 0.00005 -0.00751
W4 -0.00089 -0.00468 -0.01520
W5 0.00167 0.00001 -0.00701
W6 0.00441 0.00309 -0.00183

O13 moved by 0.00000 -0.01500 0.00000; energy -129564.749400
O1 0.01588 -0.02613 0.01390
O2 0.01653 -0.00922 0.00498
O3 -0.00800 -0.00637 0.01527
O4 -0.01196 -0.01453 -0.01146
O5 0.00409 -0.00103 -0.00496
O6 -0.02006 -0.02359 -0.00227
O7 -0.00105 -0.00085 -0.00103
O8 -0.00013 0.00048 -0.00126
O9 0.00270 -0.00086 0.00065
O10 -0.00140 -0.00083 0.00009
O11 -0.00532 0.00325 -0.00391
O12 -0.00029 -0.00025 0.00018
O13 0.06434 0.09378 0.01091
O14 0.00131 0.00271 -0.00134
O15 -0.00051 -0.00430 0.00243
O16 0.00227 -0.00682 -0.00056
O17 0.00217 0.00048 -0.00091
O18 0.00028 -0.00262 0.00031
O19 -0.00039 0.00215 0.00031
O20 0.00000 0.00073 -0.00066
O21 0.00052 -0.00330 0.00011
O22 -0.00010 -0.00030 0.00101
O23 -0.00041 0.00046 0.00122
O24 -0.00056 -0.00031 0.00010
O25 0.00046 -0.00078 -0.00133
O26 -0.00152 -0.00293 -0.00146
O27 0.00002 -0.00048 0.00063
O28 -0.00088 -0.00050 -0.00009
O29 -0.00049 -0.00032 0.00199
O30 -0.00082 -0.00075 -0.00021
O31 0.00018 -0.00075 0.00024
O32 0.00102 -0.00104 -0.00082
O33 -0.00116 0.00134 0.00201
O34 -0.00044 0.00045 -0.00025
O35 0.00169 0.00378 -0.00133
O36 0.00039 0.00117 0.00132
As1 -0.06015 -0.04711 -0.03881
As2 0.00043 -0.01101 0.00020
As3 -0.00222 0.01602 0.00059
As4 0.00088 0.00352 -0.00194
As5 0.00009 0.00222 -0.00009
As6 0.00069 -0.00107 -0.00310
Eu1 0.00102 0.00230 0.00285
Eu2 -0.00124 -0.00088 0.00151
W1 -0.00417 0.03754 0.00337
W2 0.00256 0.01183 0.00220
W3 0.00489 -0.01245 0.00944
W4 -0.00020 -0.00341 -0.00232
W5 0.00099 0.00024 0.00283
W6 -0.00194 0.00032 -0.00048

O13 moved by 0.00000 0.01500 0.00000; energy -129564.749429
O1 -0.01629 0.02716 -0.01232
O2 -0.01734 0.00983 -0.00465
O3 0.00712 0.00560 -0.01268
O4 0.01114 0.01028 0.01191
O5 -0.00309 0.00759 0.00533
O6 0.02059 0.02236 0.00095
O7 0.00206 0.00186 -0.00185
O8 0.00007 0.00038 -0.00167
O9 -0.00230 0.00197 0.00086
O10 -0.00036 0.00186 0.00001
O11 0.00440 -0.00263 0.00811
O12 -0.00121 0.00148 -0.00038
O13 -0.06278 -0.09084 -0.00996
O14 0.00080 -0.00062 -0.00021
O15 -0.00191 0.00143 0.00191
O16 -0.00311 0.00576 0.00016
O17 0.00146 0.00030 -0.00036
O18 0.00054 0.00028 0.00239
O19 -0.00037 0.00222 0.00028
O20 -0.00001 0.00075 -0.00059
O21 0.00054 -0.00322 0.00017
O22 -0.00002 -0.00035 0.00096
O23 -0.00043 0.00037 0.00126
O24 -0.00056 -0.00033 0.00015
O25 0.00058 -0.00022 -0.00156
O26 0.00161 0.00200 -0.00137
O27 0.00039 -0.00063 0.00092
O28 -0.00089 -0.00053 0.00020
O29 -0.00050 -0.00034 0.00209
O30 -0.00068 -0.00049 -0.00001
O31 0.00021 -0.00076 0.00032
O32 0.00099 -0.00104 -0.00070
O33 -0.00129 0.00153 0.00242
O34 -0.00047 0.00046 -0.00021
O35 0.00196 -0.00458 0.00010
O36 0.00044 0.00116 0.00144
As1 0.06011 0.03837 0.03400
As2 -0.00023 0.00649 -0.00048
As3 0.00321 -0.01395 -0.00665
As4 0.00091 0.00357 -0.00209
As5 0.00016 0.00231 -0.00023
As6 0.00036 -0.00106 -0.00306
Eu1 -0.00090 -0.00180 -0.00058
Eu2 0.00129 0.00037 0.00081
W1 0.00359 -0.03072 -0.00827
W2 -0.00077 -0.01194 0.00341
W3 -0.00810 0.01136 -0.00994
W4 -0.00024 -0.00350 -0.00263
W5 0.00071 -0.00018 0.00280
W6 -0.00135 0.00061 -0.00046

O13 moved by -0.01352 0.00650 -0.00002; energy -129564.747788
O1 -0.01254 0.03234 -0.00796
O2 -0.03427 0.03671 -0.00689
O3 -0.00020 -0.01043 0.01035
O4 -0.00534 -0.01440 -0.00202
O5 -0.00408 0.01161 0.00849
O6 -0.01537 -0.03192 -0.00062
O7 -0.00283 0.00112 -0.00074
O8 -0.00184 -0.00030 -0.00275
O9 -0.00676 0.00115 0.00392
O10 -0.00865 0.00223 0.00026
O11 -0.00498 -0.01069 -0.01802
O12 0.00246 -0.00032 0.00020
O13 0.34816 0.01518 0.19734
O14 -0.06165 0.00384 0.00463
O15 -0.00295 -0.00206 0.01374
O16 0.00349 0.00326 -0.00067
O17 0.00383 0.00085 -0.00240
O18 -0.00221 -0.00095 0.00850
O19 -0.00035 0.00158 -0.00063
O20 0.00006 0.00051 -0.00150
O21 0.00053 -0.00308 -0.00115
O22 -0.00015 0.00027 0.00004
O23 -0.00038 0.00044 -0.00005
O24 -0.00057 0.00010 -0.00072
O25 0.00155 0.00002 -0.00310
O26 -0.02787 0.00943 -0.01352
O27 -0.00126 0.00038 -0.00167
O28 -0.00147 -0.00076 -0.00236
O29 -0.00049 0.00026 -0.00024
O30 -0.00091 -0.00097 -0.00057
O31 -0.00064 -0.00075 -0.00194
O32 0.00136 -0.00112 -0.00261
O33 -0.00090 0.00024 -0.00138
O34 0.00071 0.00048 -0.00146
O35 0.01586 -0.00348 0.00130
O36 -0.00018 0.00128 -0.00189
As1 -0.23022 -0.02588 -0.11467
As2 0.02744 0.00035 -0.02603
As3 0.01773 -0.00378 -0.01926
As4 0.00116 0.00312 0.00102
As5 0.00033 0.00210 0.00411
As6 0.00124 -0.00147 0.00063
Eu1 0.00290 0.00471 0.01223
Eu2 0.00465 -0.00029 0.00009
W1 0.00752 -0.01494 -0.01973
W2 -0.00382 -0.00123 0.00229
W3 -0.00584 -0.00263 -0.02634
W4 -0.00024 -0.00288 0.00204
W5 -0.00003 0.00000 0.00783
W6 -0.00199 0.00075 0.00390

O13 moved by 0.01352 -0.00650 0.00002; energy -129564.747727
O1 0.01239 -0.03125 0.00965
O2 0.03459 -0.03720 0.00761
O3 -0.00045 0.00969 -0.00804
O4 0.00474 0.01011 0.00266
O5 0.00513 -0.00494 -0.00805
O6 0.01548 0.03071 -0.00063
O7 0.00388 -0.00009 -0.00215
O8 0.00180 0.00117 -0.00021
O9 0.00719 -0.00002 -0.00236
O10 0.00688 -0.00128 -0.00013
O11 0.00396 0.01154 0.02230
O12 -0.00398 0.00157 -0.00041
O13 -0.36334 -0.01958 -0.20614
O14 0.06216 -0.00180 -0.00631
O15 0.00054 -0.00078 -0.00950
O16 -0.00460 -0.00421 0.00033
O17 -0.00019 -0.00006 0.00111
O18 0.00305 -0.00137 -0.00576
O19 -0.00041 0.00278 0.00123
O20 -0.00007 0.00097 0.00025
O21 0.00053 -0.00343 0.00142
O22 0.00003 -0.00091 0.00193
O23 -0.00046 0.00039 0.00251
O24 -0.00055 -0.00074 0.00098
O25 -0.00047 -0.00101 0.00019
O26 0.02781 -0.01028 0.01067
O27 0.00167 -0.00152 0.00326
O28 -0.00031 -0.00028 0.00244
O29 -0.00046 -0.00094 0.00434
O30 -0.00059 -0.00026 0.00035
O31 0.00103 -0.00076 0.00250
O32 0.00065 -0.00096 0.00108
O33 -0.00151 0.00260 0.00574
O34 -0.00161 0.00043 0.00098
O35 -0.01195 0.00269 -0.00236
O36 0.00101 0.00105 0.00464
As1 0.24799 0.02439 0.12139
As2 -0.02733 -0.00475 0.02561
As3 -0.01669 0.00582 0.01310
As4 0.00064 0.00398 -0.00510
As5 -0.00010 0.00243 -0.00441
As6 -0.00023 -0.00065 -0.00679
Eu1 -0.00284 -0.00417 -0.00991
Eu2 -0.00465 -0.00025 0.00229
W1 -0.00767 0.02244 0.01491
W2 0.00557 0.00101 0.00335
W3 0.00156 0.00153 0.02336
W4 -0.00019 -0.00402 -0.00692
W5 0.00171 0.00005 -0.00216
W6 -0.00133 0.00017 -0.00484

O13 moved by 0.00085 0.00000 -0.01498; energy -129564.748048
O1 -0.01294 0.03170 0.00516
O2 -0.01587 0.02060 0.01059
O3 0.01738 0.02130 -0.02050
O4 -0.01811 -0.02939 -0.00259
O5 0.00749 -0.00459 -0.00362
O6 -0.00253 -0.00631 0.01189
O7 0.00092 0.00192 -0.00253
O8 -0.00368 -0.00133 -0.00530
O9 -0.00544 0.00079 0.00627
O10 0.00048 -0.00051 0.00553
O11 -0.02614 -0.01523 -0.03005
O12 0.00014 0.00012 -0.00081
O13 0.20385 0.00678 0.28707
O14 -0.01017 0.00299 0.01490
O15 -0.00046 -0.00625 0.01863
O16 -0.00345 0.00105 0.00541
O17 0.00586 0.00130 -0.00467
O18 0.00096 -0.00045 0.02297
O19 -0.00014 0.00064 -0.00259
O20 0.00016 0.00005 -0.00299
O21 0.00026 -0.00247 -0.00305
O22 -0.00007 0.00121 -0.00180
O23 -0.00053 0.00018 -0.00190
O24 -0.00056 0.00088 -0.00217
O25 0.00319 0.00060 -0.00508
O26 -0.04508 0.01576 -0.02441
O27 -0.00243 0.00121 -0.00506
O28 -0.00198 -0.00136 -0.00630
O29 -0.00068 0.00144 -0.00448
O30 -0.00286 -0.00185 -0.00260
O31 -0.00224 -0.00072 -0.00581
O32 0.00205 -0.00124 -0.00567
O33 -0.00072 -0.00127 -0.00659
O34 0.00253 0.00051 -0.00345
O35 0.00359 -0.00084 -0.02557
O36 -0.00101 0.00146 -0.00734
As1 -0.11130 -0.02880 -0.12158
As2 -0.02648 -0.00278 -0.00701
As3 0.01813 0.00231 -0.03571
As4 0.00169 0.00231 0.00656
As5 0.00074 0.00185 0.00995
As6 0.00126 -0.00198 0.00744
Eu1 0.00444 0.00860 0.02095
Eu2 0.00461 0.00023 0.00652
W1 0.00021 -0.00334 -0.02902
W2 -0.00434 -0.00563 -0.00997
W3 0.02112 -0.01105 -0.08694
W4 -0.00035 -0.00206 0.00910
W5 0.00035 0.00034 0.01575
W6 -0.00184 0.00131 0.01253

O13 moved by -0.00085 0.00000 0.01498; energy -129564.748084
O1 0.01272 -0.03057 -0.00287
O2 0.01444 -0.01959 -0.01058
O3 -0.01859 -0.02260 0.02353
O4 0.01692 0.02417 0.00318
O5 -0.00652 0.01114 0.00395
O6 0.00205 0.00410 -0.01318
O7 0.00018 -0.00092 -0.00037
O8 0.00372 0.00227 0.00219
O9 0.00574 0.00035 -0.00449
O10 -0.00241 0.00160 -0.00567
O11 0.02609 0.01640 0.03509
O12 -0.00181 0.00117 0.00058
O13 -0.20402 -0.00686 -0.28132
O14 0.01223 -0.00092 -0.01621
O15 -0.00186 0.00342 -0.01408
O16 0.00267 -0.00189 -0.00600
O17 -0.00216 -0.00051 0.00330
O18 -0.00017 -0.00187 -0.01996
O19 -0.00059 0.00368 0.00315
O20 -0.00018 0.00138 0.00173
O21 0.00081 -0.00404 0.00328
O22 0.00000 -0.00180 0.00376
O23 -0.00029 0.00064 0.00433
O24 -0.00058 -0.00148 0.00241
O25 -0.00200 -0.00157 0.00212
O26 0.04392 -0.01630 0.02070
O27 0.00280 -0.00245 0.00688
O28 0.00013 0.00030 0.00618
O29 -0.00010 -0.00219 0.00864
O30 0.00136 0.00061 0.00242
O31 0.00264 -0.00079 0.00637
O32 -0.00003 -0.00085 0.00408
O33 -0.00149 0.00395 0.01056
O34 -0.00336 0.00040 0.00291
O35 0.00029 0.00005 0.02320
O36 0.00186 0.00086 0.01007
As1 0.11933 0.02287 0.11849
As2 0.02635 -0.00167 0.00718
As3 -0.01687 -0.00004 0.02893
As4 0.00016 0.00482 -0.01080
As5 -0.00051 0.00268 -0.01011
As6 -0.00050 -0.00008 -0.01362
Eu1 -0.00470 -0.00811 -0.01830
Eu2 -0.00498 -0.00071 -0.00410
W1 -0.00060 0.01026 0.02406
W2 0.00592 0.00565 0.01592
W3 -0.02764 0.01053 0.07947
W4 -0.00001 -0.00478 -0.01361
W5 0.00124 -0.00030 -0.00995
W6 -0.00159 -0.00044 -0.01341

O14 moved by 0.00000 -0.01500 0.00000; energy -129564.749406
O1 -0.00855 -0.00872 0.00935
O2 0.01426 -0.01650 -0.00521
O3 0.00168 -0.00693 0.00855
O4 0.00695 -0.01180 -0.00952
O5 -0.00546 -0.00933 -0.01703
O6 -0.01404 -0.01313 0.00271
O7 0.00072 -0.00142 -0.00160
O8 0.00034 0.00057 -0.00100
O9 0.00033 -0.00199 0.00160
O10 -0.00714 0.01059 0.01030
O11 -0.00031 -0.00191 0.00154
O12 -0.00166 -0.00255 -0.00058
O13 0.00402 0.00243 0.00242
O14 0.00401 0.09237 -0.01820
O15 0.00070 0.00007 0.00157
O16 0.00123 -0.00300 -0.00257
O17 0.00178 0.00054 -0.00064
O18 0.00183 -0.01190 0.00288
O19 -0.00039 0.00229 0.00031
O20 -0.00001 0.00077 -0.00056
O21 0.00053 -0.00327 0.00019
O22 -0.00007 -0.00040 0.00109
O23 -0.00041 0.00042 0.00132
O24 -0.00056 -0.00036 0.00019
O25 0.00038 -0.00064 -0.00135
O26 -0.00070 0.00119 -0.00012
O27 0.00029 -0.00061 0.00089
O28 -0.00089 -0.00048 0.00022
O29 -0.00047 -0.00040 0.00230
O30 -0.00060 -0.00074 -0.00014
O31 0.00028 -0.00076 0.00047
O32 0.00097 -0.00103 -0.00064
O33 -0.00124 0.00148 0.00241
O34 -0.00051 0.00046 -0.00016
O35 0.00159 -0.00088 -0.00065
O36 0.00044 0.00114 0.00156
As1 -0.00053 0.01038 -0.00697
As2 0.00203 -0.04226 0.01613
As3 0.00039 0.02025 -0.00275
As4 0.00087 0.00359 -0.00229
As5 0.00013 0.00222 -0.00040
As6 0.00056 -0.00095 -0.00325
Eu1 0.00081 0.00155 0.00021
Eu2 -0.00058 -0.00055 0.00005
W1 -0.00102 -0.01277 0.00533
W2 0.00111 0.02513 0.00188
W3 -0.00184 -0.01898 0.00112
W4 -0.00022 -0.00349 -0.00276
W5 0.00086 0.00020 0.00265
W6 -0.00185 0.00008 -0.00079

O14 moved by 0.00000 0.01500 0.00000; energy -129564.749434
O1 0.00865 0.00945 -0.00757
O2 -0.01571 0.01735 0.00559
O3 -0.00242 0.00605 -0.00586
O4 -0.00756 0.00732 0.00990
O5 0.00669 0.01595 0.01768
O6 0.01373 0.01150 -0.00396
O7 0.00032 0.00242 -0.00129
O8 -0.00041 0.00028 -0.00196
O9 0.00004 0.00311 -0.00009
O10 0.00537 -0.00943 -0.01036
O11 -0.00067 0.00259 0.00256
O12 0.00024 0.00378 0.00039
O13 -0.00384 -0.00090 -0.00194
O14 -0.00156 -0.09080 0.01907
O15 -0.00315 -0.00296 0.00290
O16 -0.00195 0.00212 0.00201
O17 0.00186 0.00026 -0.00063
O18 -0.00093 0.00935 -0.00003
O19 -0.00037 0.00207 0.00028
O20 0.00000 0.00071 -0.00070
O21 0.00053 -0.00325 0.00008
O22 -0.00005 -0.00024 0.00088
O23 -0.00043 0.00042 0.00115
O24 -0.00056 -0.00027 0.00006
O25 0.00068 -0.00035 -0.00156
O26 0.00064 -0.00204 -0.00283
O27 0.00011 -0.00050 0.00065
O28 -0.00089 -0.00055 -0.00013
O29 -0.00053 -0.00025 0.00176
O30 -0.00090 -0.00049 -0.00009
O31 0.00010 -0.00075 0.00008
O32 0.00104 -0.00106 -0.00090
O33 -0.00121 0.00138 0.00200
O34 -0.00038 0.00045 -0.00030
O35 0.00200 0.00011 -0.00059
O36 0.00039 0.00119 0.00118
As1 0.00233 -0.01747 0.00299
As2 -0.00223 0.03820 -0.01902
As3 0.00068 -0.01817 -0.00327
As4 0.00092 0.00349 -0.00172
As5 0.00012 0.00231 0.00011
As6 0.00050 -0.00118 -0.00288
Eu1 -0.00072 -0.00108 0.00212
Eu2 0.00071 0.00004 0.00225
W1 0.00082 0.01966 -0.01034
W2 0.00040 -0.02516 0.00361
W3 -0.00155 0.01805 -0.00197
W4 -0.00022 -0.00342 -0.00215
W5 0.00083 -0.00014 0.00302
W6 -0.00143 0.00085 -0.00011

O14 moved by -0.01352 0.00650 -0.00002; energy -129564.748618
O1 -0.00123 -0.00754 0.00228
O2 -0.02200 0.03643 0.00742
O3 -0.00159 0.01199 -0.00963
O4 -0.00506 0.01232 0.00966
O5 0.00175 -0.00567 -0.00598
O6 -0.00960 -0.02432 0.00181
O7 0.00023 0.00196 -0.00117
O8 0.00169 0.00078 0.00013
O9 0.00297 0.00245 -0.00087
O10 -0.00760 -0.01220 0.03661
O11 -0.00393 0.00135 0.00401
O12 -0.00544 0.00261 0.00081
O13 -0.06262 0.00028 -0.01423
O14 0.20306 -0.03633 0.02683
O15 -0.01020 0.00293 -0.01244
O16 -0.04047 -0.00005 0.02948
O17 0.00130 0.00003 -0.00064
O18 0.00047 0.00449 -0.00196
O19 -0.00032 0.00237 0.00061
O20 -0.00005 0.00090 -0.00025
O21 0.00059 -0.00327 0.00067
O22 0.00009 -0.00055 0.00131
O23 -0.00036 0.00035 0.00177
O24 -0.00057 -0.00052 0.00047
O25 0.00029 -0.00052 -0.00084
O26 0.00684 -0.00240 0.00013
O27 0.00110 -0.00107 0.00196
O28 -0.00057 -0.00042 0.00093
O29 -0.00066 -0.00037 0.00281
O30 -0.00119 -0.00037 -0.00021
O31 0.00051 -0.00077 0.00114
O32 0.00092 -0.00102 -0.00007
O33 -0.00137 0.00200 0.00369
O34 -0.00089 0.00045 0.00023
O35 -0.01427 0.00415 0.00489
O36 0.00069 0.00112 0.00264
As1 0.02466 -0.00482 0.00776
As2 -0.05953 0.01793 -0.04519
As3 -0.00876 -0.00702 0.00176
As4 0.00082 0.00376 -0.00325
As5 -0.00018 0.00236 -0.00176
As6 0.00000 -0.00091 -0.00444
Eu1 0.00133 0.00196 -0.00560
Eu2 0.00020 -0.00398 0.00439
W1 -0.00795 0.00977 -0.02474
W2 0.01460 -0.01207 -0.00310
W3 0.00402 0.00488 -0.01458
W4 -0.00022 -0.00374 -0.00422
W5 0.00117 -0.00010 0.00076
W6 -0.00264 0.00037 -0.00175

O14 moved by 0.01352 -0.00650 0.00002; energy -129564.748652
O1 0.00098 0.00810 -0.00021
O2 0.02051 -0.03498 -0.00680
O3 0.00078 -0.01287 0.01236
O4 0.00431 -0.01688 -0.00927
O5 -0.00090 0.01184 0.00602
O6 0.00973 0.02267 -0.00299
O7 0.00077 -0.00094 -0.00170
O8 -0.00177 0.00007 -0.00311
O9 -0.00252 -0.00134 0.00242
O10 0.00623 0.01301 -0.03648
O11 0.00294 -0.00057 0.00025
O12 0.00390 -0.00141 -0.00100
O13 0.06433 0.00126 0.01487
O14 -0.19669 0.03806 -0.02820
O15 0.00743 -0.00568 0.01642
O16 0.03836 -0.00080 -0.02899
O17 0.00233 0.00076 -0.00064
O18 0.00035 -0.00686 0.00479
O19 -0.00044 0.00198 -0.00003
O20 0.00005 0.00058 -0.00102
O21 0.00047 -0.00325 -0.00041
O22 -0.00021 -0.00009 0.00065
O23 -0.00049 0.00048 0.00069
O24 -0.00055 -0.00011 -0.00023
O25 0.00077 -0.00047 -0.00207
O26 -0.00692 0.00157 -0.00311
O27 -0.00070 -0.00004 -0.00043
O28 -0.00120 -0.00061 -0.00086
O29 -0.00034 -0.00028 0.00125
O30 -0.00033 -0.00088 -0.00004
O31 -0.00014 -0.00074 -0.00060
O32 0.00109 -0.00107 -0.00148
O33 -0.00108 0.00086 0.00071
O34 0.00000 0.00046 -0.00071
O35 0.01788 -0.00493 -0.00611
O36 0.00014 0.00121 0.00008
As1 -0.02269 -0.00244 -0.01190
As2 0.05919 -0.02201 0.04558
As3 0.00981 0.00924 -0.00801
As4 0.00098 0.00333 -0.00074
As5 0.00042 0.00216 0.00149
As6 0.00105 -0.00122 -0.00166
Eu1 -0.00125 -0.00157 0.00791
Eu2 -0.00011 0.00339 -0.00198
W1 0.00279 -0.00305 0.01913
W2 -0.01261 0.01228 0.00851
W3 -0.00632 -0.00581 0.01253
W4 -0.00023 -0.00317 -0.00067
W5 0.00053 0.00016 0.00494
W6 -0.00063 0.00056 0.00090

O14 moved by 0.00085 0.00000 -0.01498; energy -129564.746896
O1 0.00662 0.01413 0.00077
O2 0.00453 -0.00603 0.00535
O3 -0.00475 0.00788 0.00317
O4 0.00665 -0.02145 -0.00406
O5 -0.01009 -0.01887 -0.00942
O6 -0.00057 -0.00331 0.00751
O7 0.00141 0.00114 -0.00174
O8 -0.00394 -0.00065 -0.00697
O9 -0.00156 0.00173 0.00249
O10 0.03460 0.01364 -0.05544
O11 0.00063 0.00325 0.00917
O12 -0.00059 -0.00014 -0.00067
O13 0.00982 0.00018 0.01702
O14 0.00485 -0.01661 0.42523
O15 -0.01090 -0.00476 0.01682
O16 -0.00950 -0.00141 0.01073
O17 0.00353 0.00110 -0.00255
O18 0.00205 -0.00063 0.02149
O19 -0.00007 0.00068 -0.00217
O20 0.00012 0.00014 -0.00248
O21 0.00024 -0.00225 -0.00228
O22 -0.00002 0.00111 -0.00140
O23 -0.00053 -0.00008 -0.00115
O24 -0.00057 0.00066 -0.00169
O25 0.00268 0.00023 -0.00423
O26 0.00116 0.00219 -0.01624
O27 -0.00155 0.00061 -0.00340
O28 -0.00148 -0.00129 -0.00460
O29 -0.00084 0.00117 -0.00345
O30 -0.00299 -0.00168 -0.00291
O31 -0.00189 -0.00070 -0.00476
O32 0.00186 -0.00117 -0.00462
O33 -0.00110 -0.00044 -0.00419
O34 0.00193 0.00048 -0.00285
O35 0.03014 -0.00801 -0.01063
O36 -0.00066 0.00138 -0.00562
As1 -0.00387 -0.00250 -0.01771
As2 -0.03221 0.01381 -0.29637
As3 0.00933 0.00111 -0.02362
As4 0.00163 0.00249 0.00507
As5 0.00072 0.00193 0.00736
As6 0.00028 -0.00162 0.00525
Eu1 -0.00315 -0.00670 0.01467
Eu2 0.00095 0.00169 0.00849
W1 0.01398 0.01235 -0.07036
W2 -0.00332 0.00848 -0.01551
W3 -0.04478 0.00755 -0.00830
W4 -0.00049 -0.00243 0.00647
W5 0.00123 0.00031 0.01360
W6 0.00050 0.00127 0.01079

O14 moved by -0.00085 0.00000 0.01498; energy -129564.746728
O1 -0.00661 -0.01327 0.00127
O2 -0.00547 0.00633 -0.00526
O3 0.00413 -0.00906 -0.00044
O4 -0.00723 0.01670 0.00459
O5 0.01154 0.02610 0.01023
O6 0.00082 0.00218 -0.00888
O7 -0.00031 -0.00018 -0.00119
O8 0.00390 0.00150 0.00405
O9 0.00193 -0.00061 -0.00091
O10 -0.03819 -0.01319 0.05786
O11 -0.00162 -0.00269 -0.00528
O12 -0.00087 0.00138 0.00044
O13 -0.00949 0.00134 -0.01647
O14 -0.01212 0.02100 -0.45609
O15 0.00824 0.00191 -0.01233
O16 0.00935 0.00051 -0.01184
O17 0.00011 -0.00032 0.00126
O18 -0.00128 -0.00165 -0.01881
O19 -0.00069 0.00369 0.00276
O20 -0.00013 0.00134 0.00123
O21 0.00082 -0.00428 0.00256
O22 -0.00010 -0.00176 0.00337
O23 -0.00031 0.00092 0.00362
O24 -0.00055 -0.00130 0.00195
O25 -0.00164 -0.00123 0.00135
O26 -0.00125 -0.00297 0.01278
O27 0.00196 -0.00173 0.00495
O28 -0.00029 0.00026 0.00470
O29 -0.00015 -0.00184 0.00753
O30 0.00151 0.00044 0.00271
O31 0.00228 -0.00081 0.00533
O32 0.00015 -0.00091 0.00310
O33 -0.00135 0.00331 0.00862
O34 -0.00284 0.00043 0.00240
O35 -0.02586 0.00708 0.00906
O36 0.00149 0.00095 0.00838
As1 0.00554 -0.00453 0.01394
As2 0.04108 -0.02055 0.32453
As3 -0.00814 0.00106 0.01727
As4 0.00016 0.00460 -0.00909
As5 -0.00047 0.00260 -0.00767
As6 0.00078 -0.00051 -0.01140
Eu1 0.00334 0.00732 -0.01243
Eu2 -0.00086 -0.00216 -0.00630
W1 -0.01502 -0.00547 0.06618
W2 0.00480 -0.00855 0.02148
W3 0.04227 -0.00831 0.00605
W4 0.00004 -0.00449 -0.01141
W5 0.00046 -0.00025 -0.00798
W6 -0.00381 -0.00035 -0.01173

O15 moved by 0.00000 -0.01500 0.00000; energy -129564.749335
O1 -0.00381 -0.00198 -0.00167
O2 -0.00536 -0.00379 -0.02362
O3 0.00053 -0.00109 0.00066
O4 0.00001 -0.00360 -0.00182
O5 0.00089 0.00441 0.00021
O6 0.00015 -0.03305 0.01749
O7 -0.00091 0.00076 -0.00041
O8 0.00166 0.00110 0.00083
O9 -0.01086 -0.01121 -0.00508
O10 0.00913 -0.00307 0.00897
O11 -0.00187 -0.00175 0.00528
O12 -0.00155 0.00023 0.00164
O13 -0.00189 -0.00210 -0.00459
O14 0.00646 0.00256 -0.00378
O15 -0.00847 0.10388 -0.14914
O16 -0.01696 0.00087 0.00376
O17 0.00071 0.00008 0.00060
O18 -0.00153 -0.00159 -0.00407
O19 -0.00049 0.00272 0.00142
O20 -0.00012 0.00116 0.00036
O21 0.00054 -0.00363 0.00078
O22 -0.00005 -0.00086 0.00204
O23 -0.00046 0.00077 0.00187
O24 -0.00070 -0.00102 0.00111
O25 -0.00220 -0.00188 -0.00021
O26 -0.00197 0.00185 -0.00296
O27 0.00088 -0.00108 0.00277
O28 -0.00180 0.00096 0.00299
O29 0.00121 -0.00331 0.00725
O30 0.00067 0.00200 0.00022
O31 0.00152 -0.00084 0.00299
O32 0.00033 -0.00099 0.00107
O33 -0.00123 0.00228 0.00518
O34 -0.00141 0.00047 0.00090
O35 0.00870 -0.00578 -0.00209
O36 0.00083 0.00107 0.00426
As1 0.00804 0.01709 -0.00012
As2 -0.00649 -0.00401 0.00344
As3 0.00713 0.00139 0.00848
As4 0.00087 0.00431 -0.00637
As5 0.00087 0.00226 -0.00223
As6 0.00049 -0.00077 -0.00679
Eu1 -0.00002 0.00034 -0.00572
Eu2 -0.00327 -0.00835 0.00674
W1 0.02209 -0.05607 0.13002
W2 0.00795 -0.00065 0.00048
W3 -0.00660 0.00427 0.01026
W4 -0.00026 -0.00402 -0.00669
W5 0.00101 -0.00044 -0.00116
W6 -0.00238 0.00007 -0.00550

O15 moved by 0.00000 0.01500 0.00000; energy -129564.749280
O1 0.00373 0.00261 0.00374
O2 0.00435 0.00442 0.02425
O3 -0.00137 0.00029 0.00182
O4 -0.00070 -0.00073 0.00247
O5 0.00016 0.00206 0.00008
O6 -0.00010 0.03107 -0.01819
O7 0.00210 0.00023 -0.00253
O8 -0.00162 -0.00018 -0.00387
O9 0.01160 0.01285 0.00710
O10 -0.01131 0.00407 -0.00927
O11 0.00109 0.00255 -0.00094
O12 0.00006 0.00101 -0.00187
O13 0.00234 0.00361 0.00534
O14 -0.00460 -0.00047 0.00235
O15 0.00607 -0.10960 0.15469
O16 0.01639 -0.00182 -0.00437
O17 0.00293 0.00069 -0.00189
O18 0.00247 -0.00073 0.00702
O19 -0.00024 0.00162 -0.00084
O20 0.00010 0.00033 -0.00158
O21 0.00054 -0.00284 -0.00054
O22 -0.00004 0.00025 -0.00006
O23 -0.00033 0.00001 0.00057
O24 -0.00044 0.00033 -0.00083
O25 0.00346 0.00090 -0.00274
O26 0.00213 -0.00285 -0.00009
O27 -0.00047 -0.00011 -0.00112
O28 -0.00007 -0.00207 -0.00324
O29 -0.00172 0.00240 -0.00283
O30 -0.00233 -0.00327 -0.00038
O31 -0.00107 -0.00067 -0.00233
O32 0.00170 -0.00110 -0.00266
O33 -0.00106 0.00044 -0.00106
O34 0.00057 0.00044 -0.00144
O35 -0.00525 0.00518 0.00077
O36 -0.00001 0.00125 -0.00156
As1 -0.00619 -0.02420 -0.00433
As2 0.00694 -0.00046 -0.00390
As3 -0.00651 0.00069 -0.01507
As4 0.00102 0.00286 0.00172
As5 -0.00075 0.00228 0.00203
As6 0.00044 -0.00136 0.00063
Eu1 -0.00033 0.00014 0.00835
Eu2 0.00269 0.00786 -0.00435
W1 -0.02264 0.06603 -0.13634
W2 -0.00648 0.00061 0.00525
W3 0.00326 -0.00513 -0.01160
W4 -0.00012 -0.00280 0.00210
W5 0.00068 0.00048 0.00707
W6 -0.00102 0.00082 0.00451

O15 moved by -0.01352 0.00650 -0.00002; energy -129564.749406
O1 -0.00298 -0.00148 0.00261
O2 0.00552 -0.00102 0.00706
O3 -0.00024 -0.00020 0.00056
O4 -0.00567 0.00068 0.00130
O5 0.00059 0.00250 -0.00079
O6 0.00256 0.01315 -0.00768
O7 0.00144 0.00019 -0.00208
O8 -0.00039 0.00021 -0.00192
O9 0.00083 -0.00015 0.00264
O10 0.00000 0.00127 0.00029
O11 0.00019 0.00052 -0.00008
O12 -0.00097 0.00086 -0.00076
O13 -0.00029 0.00265 0.00308
O14 -0.00928 0.00210 -0.00832
O15 0.07813 -0.05484 0.14163
O16 0.02642 -0.00814 0.01635
O17 0.00243 0.00051 -0.00132
O18 0.00189 -0.00118 0.00402
O19 -0.00029 0.00190 -0.00023
O20 -0.00001 0.00073 -0.00087
O21 0.00032 -0.00246 -0.00026
O22 -0.00001 -0.00004 0.00051
O23 -0.00054 -0.00021 0.00089
O24 -0.00061 -0.00027 -0.00012
O25 -0.00003 -0.00041 -0.00097
O26 -0.00920 -0.00056 -0.00066
O27 -0.00012 -0.00034 -0.00011
O28 -0.00087 -0.00096 -0.00063
O29 -0.00054 -0.00032 0.00214
O30 -0.00376 -0.00201 -0.00659
O31 -0.00006 -0.00077 -0.00047
O32 0.00114 -0.00105 -0.00147
O33 -0.00122 0.00108 0.00096
O34 0.00026 0.00045 -0.00099
O35 -0.00401 0.00399 0.00023
O36 0.00011 0.00120 -0.00035
As1 -0.00390 -0.01077 -0.00617
As2 -0.00010 -0.00187 0.00404
As3 0.00568 0.00205 -0.00885
As4 0.00115 0.00336 -0.00100
As5 0.00049 0.00216 0.00061
As6 0.00051 -0.00122 -0.00119
Eu1 0.00068 0.00090 0.00373
Eu2 -0.00761 -0.00220 0.00780
W1 -0.08821 0.05738 -0.15580
W2 -0.00210 0.00012 0.00558
W3 0.01138 -0.00537 -0.00286
W4 -0.00051 -0.00328 -0.00079
W5 0.00362 0.00059 0.00591
W6 -0.00182 0.00054 0.00145

O15 moved by 0.01352 -0.00650 0.00002; energy -129564.749407
O1 0.00288 0.00207 -0.00058
O2 -0.00661 0.00142 -0.00692
O3 -0.00061 -0.00062 0.00196
O4 0.00475 -0.00499 -0.00067
O5 0.00046 0.00401 0.00112
O6 -0.00263 -0.01454 0.00655
O7 -0.00036 0.00082 -0.00081
O8 0.00040 0.00069 -0.00108
O9 -0.00049 0.00141 -0.00062
O10 -0.00218 -0.00019 -0.00052
O11 -0.00100 0.00023 0.00431
O12 -0.00052 0.00039 0.00057
O13 0.00081 -0.00111 -0.00234
O14 0.01145 -0.00006 0.00724
O15 -0.07792 0.05108 -0.13656
O16 -0.02745 0.00707 -0.01667
O17 0.00120 0.00026 0.00005
O18 -0.00102 -0.00114 -0.00109
O19 -0.00045 0.00244 0.00082
O20 -0.00002 0.00079 -0.00033
O21 0.00077 -0.00400 0.00051
O22 -0.00009 -0.00058 0.00146
O23 -0.00026 0.00100 0.00155
O24 -0.00053 -0.00040 0.00039
O25 0.00117 -0.00063 -0.00190
O26 0.00958 -0.00042 -0.00250
O27 0.00053 -0.00084 0.00177
O28 -0.00103 -0.00011 0.00048
O29 0.00004 -0.00061 0.00229
O30 0.00205 0.00070 0.00638
O31 0.00053 -0.00076 0.00117
O32 0.00088 -0.00104 -0.00009
O33 -0.00112 0.00170 0.00328
O34 -0.00112 0.00045 0.00047
O35 0.00762 -0.00466 -0.00157
O36 0.00071 0.00113 0.00306
As1 0.00551 0.00363 0.00188
As2 0.00058 -0.00262 -0.00457
As3 -0.00491 -0.00001 0.00238
As4 0.00076 0.00391 -0.00368
As5 -0.00032 0.00238 -0.00083
As6 0.00043 -0.00090 -0.00498
Eu1 -0.00084 -0.00043 -0.00129
Eu2 0.00680 0.00153 -0.00486
W1 0.08614 -0.04900 0.14958
W2 0.00372 -0.00017 0.00001
W3 -0.01493 0.00450 0.00160
W4 0.00011 -0.00361 -0.00393
W5 -0.00186 -0.00055 0.00003
W6 -0.00157 0.00035 -0.00247

O15 moved by 0.00085 0.00000 -0.01498; energy -129564.745157
O1 -0.00022 0.00284 0.01092
O2 -0.00174 -0.03426 -0.01661
O3 -0.00239 0.00114 0.00236
O4 -0.00185 -0.00353 0.00867
O5 -0.00122 0.00039 0.00080
O6 0.00151 0.03487 0.00542
O7 0.00509 -0.00093 -0.00537
O8 -0.00592 -0.00165 -0.00994
O9 0.01082 0.01293 0.02009
O10 -0.03264 0.00530 -0.02760
O11 0.00209 -0.00099 -0.00370
O12 0.00072 0.00132 -0.00606
O13 0.01340 0.00090 0.01740
O14 -0.01489 0.00030 0.01334
O15 0.07062 -0.14623 0.65570
O16 0.04555 0.00089 -0.02213
O17 0.00542 0.00142 -0.00465
O18 0.00552 0.00011 0.01857
O19 0.00017 -0.00006 -0.00393
O20 0.00024 -0.00012 -0.00352
O21 -0.00028 0.00045 -0.00284
O22 0.00007 0.00193 -0.00296
O23 -0.00046 -0.00223 -0.00150
O24 -0.00042 0.00141 -0.00300
O25 0.00475 0.00191 -0.00215
O26 0.02288 -0.00489 0.00499
O27 -0.00237 0.00119 -0.00642
O28 -0.00001 -0.00312 -0.00824
O29 -0.00289 0.00494 -0.01061
O30 -0.01759 -0.00315 -0.01790
O31 -0.00364 -0.00058 -0.00831
O32 0.00284 -0.00127 -0.00717
O33 -0.00095 -0.00175 -0.00889
O34 0.00391 0.00044 -0.00506
O35 -0.00795 0.00495 0.00461
O36 -0.00140 0.00159 -0.01086
As1 -0.02444 -0.00434 -0.00288
As2 0.02081 0.00132 -0.01282
As3 -0.00501 -0.00142 -0.03783
As4 0.00172 0.00200 0.00916
As5 -0.00047 0.00191 0.00815
As6 0.00027 -0.00216 0.01123
Eu1 -0.00041 -0.00063 0.02478
Eu2 -0.00096 -0.00682 -0.00190
W1 -0.06894 0.12973 -0.58301
W2 -0.02025 0.00244 0.01246
W3 -0.00800 0.00089 -0.04274
W4 -0.00089 -0.00183 0.01301
W5 0.00893 0.00070 0.02175
W6 0.00085 0.00173 0.01720

O15 moved by -0.00085 0.00000 0.01498; energy -129564.744986
O1 0.00031 -0.00213 -0.00891
O2 0.00066 0.03540 0.01681
O3 0.00164 -0.00194 0.00003
O4 0.00124 -0.00088 -0.00803
O5 0.00232 0.00608 -0.00062
O6 -0.00156 -0.03646 -0.00720
O7 -0.00395 0.00194 0.00246
O8 0.00602 0.00262 0.00688
O9 -0.01039 -0.01159 -0.01780
O10 0.03147 -0.00431 0.02823
O11 -0.00271 0.00180 0.00793
O12 -0.00239 -0.00003 0.00589
O13 -0.01293 0.00055 -0.01680
O14 0.01688 0.00186 -0.01533
O15 -0.08175 0.15619 -0.69865
O16 -0.04754 -0.00174 0.02189
O17 -0.00174 -0.00065 0.00330
O18 -0.00472 -0.00244 -0.01584
O19 -0.00089 0.00440 0.00451
O20 -0.00026 0.00157 0.00231
O21 0.00135 -0.00690 0.00310
O22 -0.00014 -0.00253 0.00494
O23 -0.00034 0.00299 0.00397
O24 -0.00071 -0.00204 0.00327
O25 -0.00350 -0.00281 -0.00071
O26 -0.02270 0.00390 -0.00795
O27 0.00275 -0.00247 0.00827
O28 -0.00187 0.00202 0.00806
O29 0.00230 -0.00577 0.01481
O30 0.01570 0.00178 0.01752
O31 0.00406 -0.00092 0.00893
O32 -0.00082 -0.00082 0.00561
O33 -0.00123 0.00440 0.01284
O34 -0.00475 0.00046 0.00451
O35 0.01149 -0.00567 -0.00583
O36 0.00224 0.00073 0.01362
As1 0.02635 -0.00271 -0.00151
As2 -0.02089 -0.00590 0.01296
As3 0.00553 0.00354 0.03155
As4 0.00009 0.00515 -0.01371
As5 0.00063 0.00262 -0.00846
As6 0.00049 0.00008 -0.01750
Eu1 0.00004 0.00122 -0.02213
Eu2 0.00116 0.00719 0.00250
W1 0.07745 -0.13705 0.62711
W2 0.02211 -0.00250 -0.00661
W3 0.00451 -0.00172 0.04144
W4 0.00054 -0.00498 -0.01751
W5 -0.00723 -0.00066 -0.01592
W6 -0.00433 -0.00088 -0.01822

O16 moved by 0.00000 -0.01500 0.00000; energy -129564.749516
O1 -0.00396 -0.00331 -0.00431
O2 -0.02459 -0.02210 0.00425
O3 0.01037 -0.01270 -0.00372
O4 -0.00004 -0.00272 0.00117
O5 -0.00712 -0.00480 0.00360
O6 0.02411 -0.01594 -0.01050
O7 -0.00077 -0.00181 -0.00123
O8 -0.00008 0.00021 -0.00178
O9 0.00024 -0.00007 0.00100
O10 0.00175 0.00118 0.00050
O11 0.00072 -0.00591 0.00242
O12 -0.00157 0.00574 0.00148
O13 0.00127 -0.00549 0.00176
O14 -0.00001 -0.00151 -0.00184
O15 -0.00893 -0.00016 0.00319
O16 0.01208 0.07926 -0.00204
O17 0.00172 0.00033 -0.00057
O18 0.00320 0.00307 0.00274
O19 -0.00036 0.00207 0.00028
O20 -0.00001 0.00075 -0.00063
O21 0.00052 -0.00322 0.00012
O22 -0.00004 -0.00024 0.00095
O23 -0.00043 0.00038 0.00121
O24 -0.00057 -0.00032 0.00013
O25 0.00046 -0.00048 -0.00144
O26 -0.00042 -0.00120 -0.00159
O27 0.00029 -0.00052 0.00093
O28 -0.00090 -0.00050 0.00006
O29 -0.00049 -0.00034 0.00206
O30 -0.00085 -0.00054 -0.00031
O31 0.00017 -0.00076 0.00023
O32 0.00101 -0.00104 -0.00079
O33 -0.00123 0.00144 0.00221
O34 -0.00043 0.00045 -0.00026
O35 0.00194 -0.00080 -0.00056
O36 0.00042 0.00116 0.00134
As1 -0.00136 0.02532 -0.00271
As2 -0.00152 0.00602 -0.00030
As3 0.00120 -0.00121 -0.00476
As4 0.00093 0.00355 -0.00199
As5 0.00015 0.00227 -0.00011
As6 0.00037 -0.00106 -0.00307
Eu1 -0.00097 -0.00033 -0.00036
Eu2 0.00033 0.00004 0.00072
W1 -0.00451 -0.03348 0.00989
W2 0.00101 -0.01253 0.00446
W3 -0.00235 0.00470 -0.00206
W4 -0.00025 -0.00347 -0.00243
W5 0.00093 -0.00003 0.00294
W6 -0.00143 0.00061 -0.00022

O16 moved by 0.00000 0.01500 0.00000; energy -129564.749502
O1 0.00378 0.00393 0.00616
O2 0.02413 0.02305 -0.00407
O3 -0.01161 0.01220 0.00638
O4 -0.00073 -0.00165 -0.00059
O5 0.00792 0.01116 -0.00322
O6 -0.02353 0.01418 0.00892
O7 0.00206 0.00268 -0.00176
O8 0.00003 0.00065 -0.00115
O9 0.00016 0.00115 0.00052
O10 -0.00361 -0.00015 -0.00052
O11 -0.00164 0.00645 0.00173
O12 0.00007 -0.00446 -0.00181
O13 -0.00097 0.00710 -0.00131
O14 0.00162 0.00360 0.00017
O15 0.00664 -0.00287 0.00146
O16 -0.00955 -0.08015 -0.00016
O17 0.00190 0.00047 -0.00069
O18 -0.00210 -0.00545 0.00006
O19 -0.00040 0.00230 0.00032
O20 0.00000 0.00073 -0.00063
O21 0.00054 -0.00331 0.00016
O22 -0.00009 -0.00041 0.00102
O23 -0.00041 0.00046 0.00126
O24 -0.00055 -0.00032 0.00013
O25 0.00059 -0.00051 -0.00146
O26 0.00031 0.00035 -0.00137
O27 0.00012 -0.00059 0.00061
O28 -0.00087 -0.00053 0.00003
O29 -0.00050 -0.00032 0.00202
O30 -0.00063 -0.00069 0.00012
O31 0.00022 -0.00075 0.00034
O32 0.00100 -0.00104 -0.00073
O33 -0.00122 0.00142 0.00221
O34 -0.00048 0.00046 -0.00020
O35 0.00169 0.00001 -0.00072
O36 0.00040 0.00117 0.00142
As1 0.00314 -0.03235 -0.00128
As2 0.00192 -0.01051 0.00037
As3 -0.00009 0.00332 -0.00137
As4 0.00085 0.00354 -0.00204
As5 0.00009 0.00226 -0.00019
As6 0.00069 -0.00107 -0.00307
Eu1 0.00103 0.00085 0.00258
Eu2 -0.00021 -0.00051 0.00151
W1 -0.00067 0.04019 -0.01255
W2 0.00109 0.01260 0.00077
W3 -0.00081 -0.00560 0.00119
W4 -0.00020 -0.00345 -0.00250
W5 0.00075 0.00008 0.00269
W6 -0.00186 0.00031 -0.00073

O16 moved by -0.01352 0.00650 -0.00002; energy -129564.746578
O1 -0.00136 -0.00826 -0.00689
O2 -0.00120 -0.02788 -0.00758
O3 -0.01768 0.02730 0.00290
O4 -0.00052 0.00309 -0.00398
O5 -0.00857 -0.01430 -0.00374
O6 -0.01834 0.04090 0.00120
O7 -0.03096 0.01404 0.01259
O8 0.00057 0.00136 -0.00008
O9 -0.00600 -0.00126 -0.00199
O10 -0.01870 0.00357 -0.01716
O11 0.00134 -0.00238 -0.00966
O12 0.00328 -0.00408 0.01140
O13 0.00497 0.00591 -0.00283
O14 -0.03714 0.00353 -0.01099
O15 0.02130 -0.01684 0.04437
O16 0.50565 -0.02694 -0.20373
O17 0.00131 0.00013 0.00006
O18 -0.05074 0.00002 -0.01921
O19 -0.00051 0.00213 0.00211
O20 -0.00008 0.00108 0.00041
O21 0.00082 -0.00436 0.00137
O22 -0.00019 -0.00057 0.00246
O23 -0.00032 0.00114 0.00240
O24 -0.00060 -0.00093 0.00124
O25 -0.00050 -0.00096 -0.00048
O26 -0.00390 -0.00028 -0.00155
O27 0.00022 -0.00067 0.00366
O28 -0.00088 0.00007 0.00256
O29 0.00009 -0.00161 0.00561
O30 0.00293 0.00010 0.00410
O31 0.00137 -0.00077 0.00304
O32 0.00052 -0.00098 0.00137
O33 -0.00094 0.00230 0.00609
O34 -0.00204 0.00043 0.00147
O35 0.00301 -0.00079 -0.00073
O36 0.00106 0.00102 0.00579
As1 -0.02022 -0.01105 0.01796
As2 0.02341 -0.00458 0.03078
As3 0.01313 0.00441 0.02562
As4 0.00069 0.00410 -0.00627
As5 -0.00014 0.00245 -0.00362
As6 0.00073 -0.00071 -0.00937
Eu1 0.00181 -0.00068 0.00262
Eu2 0.00348 0.00625 -0.01226
W1 -0.41419 0.01788 0.16656
W2 0.04477 -0.00864 -0.01784
W3 0.00297 0.00017 -0.00200
W4 -0.00001 -0.00396 -0.00778
W5 -0.00131 -0.00024 -0.00391
W6 -0.00236 0.00031 -0.00604

O16 moved by 0.01352 -0.00650 0.00002; energy -129564.746463
O1 0.00138 0.00893 0.00895
O2 -0.00043 0.02839 0.00799
O3 0.01651 -0.02753 -0.00021
O4 -0.00024 -0.00741 0.00453
O5 0.00958 0.02066 0.00398
O6 0.01847 -0.04294 -0.00271
O7 0.03132 -0.01274 -0.01522
O8 -0.00063 -0.00049 -0.00285
O9 0.00642 0.00235 0.00352
O10 0.01688 -0.00253 0.01732
O11 -0.00237 0.00306 0.01366
O12 -0.00446 0.00528 -0.01170
O13 -0.00450 -0.00439 0.00339
O14 0.03949 -0.00155 0.00953
O15 -0.02489 0.01429 -0.04088
O16 -0.53248 0.02247 0.21795
O17 0.00234 0.00066 -0.00134
O18 0.05003 -0.00239 0.02158
O19 -0.00025 0.00223 -0.00152
O20 0.00008 0.00040 -0.00167
O21 0.00024 -0.00216 -0.00109
O22 0.00006 -0.00008 -0.00049
O23 -0.00052 -0.00030 0.00007
O24 -0.00051 0.00029 -0.00098
O25 0.00154 -0.00003 -0.00240
O26 0.00388 -0.00057 -0.00137
O27 0.00018 -0.00044 -0.00212
O28 -0.00089 -0.00110 -0.00246
O29 -0.00108 0.00096 -0.00154
O30 -0.00444 -0.00134 -0.00433
O31 -0.00099 -0.00074 -0.00248
O32 0.00149 -0.00110 -0.00290
O33 -0.00150 0.00057 -0.00166
O34 0.00113 0.00048 -0.00193
O35 0.00061 0.00002 -0.00051
O36 -0.00023 0.00131 -0.00304
As1 0.02210 0.00400 -0.02199
As2 -0.02301 -0.00001 -0.03089
As3 -0.01220 -0.00216 -0.03163
As4 0.00110 0.00299 0.00224
As5 0.00038 0.00208 0.00331
As6 0.00034 -0.00142 0.00321
Eu1 -0.00160 0.00115 -0.00020
Eu2 -0.00342 -0.00681 0.01457
W1 0.44347 -0.00721 -0.18668
W2 -0.04366 0.00812 0.02455
W3 -0.00633 -0.00121 0.00096
W4 -0.00044 -0.00295 0.00285
W5 0.00301 0.00030 0.00954
W6 -0.00096 0.00061 0.00511

O16 moved by 0.00085 0.00000 -0.01498; energy -129564.748293
O1 -0.00535 -0.00222 -0.00225
O2 -0.00066 0.01472 0.01384
O3 0.01000 -0.01998 0.00512
O4 -0.00129 -0.00422 0.00139
O5 0.00926 0.01940 0.00601
O6 0.00917 -0.03077 0.00872
O7 0.02994 -0.01128 -0.01275
O8 -0.00127 -0.00056 -0.00333
O9 0.00209 0.00162 0.00185
O10 -0.00308 -0.00179 0.01382
O11 -0.00183 0.00689 0.01309
O12 0.01185 0.00471 -0.03092
O13 -0.00083 0.00022 0.00607
O14 0.03497 -0.00135 0.01286
O15 0.01829 0.00353 -0.02136
O16 -0.27108 -0.00208 0.22673
O17 0.00275 0.00084 -0.00165
O18 0.00631 -0.00165 0.02110
O19 -0.00013 0.00220 -0.00189
O20 0.00010 0.00029 -0.00194
O21 0.00025 -0.00212 -0.00150
O22 0.00010 0.00004 -0.00081
O23 -0.00052 -0.00030 -0.00033
O24 -0.00051 0.00045 -0.00126
O25 0.00214 0.00010 -0.00332
O26 0.00098 -0.00051 -0.00328
O27 -0.00019 -0.00023 -0.00277
O28 -0.00106 -0.00117 -0.00321
O29 -0.00106 0.00112 -0.00225
O30 -0.00388 -0.00140 -0.00361
O31 -0.00124 -0.00073 -0.00316
O32 0.00159 -0.00112 -0.00348
O33 -0.00151 0.00024 -0.00274
O34 0.00150 0.00048 -0.00230
O35 0.00269 -0.00059 -0.00170
O36 -0.00039 0.00133 -0.00402
As1 0.01198 -0.00102 -0.02749
As2 -0.01184 -0.00147 -0.03492
As3 0.00125 -0.00075 -0.01578
As4 0.00117 0.00286 0.00322
As5 0.00048 0.00203 0.00461
As6 0.00031 -0.00147 0.00433
Eu1 0.00000 -0.00072 0.00453
Eu2 -0.00102 -0.00455 0.01359
W1 0.20202 0.01808 -0.17349
W2 -0.04758 0.01325 -0.01825
W3 -0.00560 0.00160 0.00312
W4 -0.00041 -0.00277 0.00429
W5 0.00209 0.00026 0.01126
W6 -0.00093 0.00052 0.00626

O16 moved by -0.00085 0.00000 0.01498; energy -129564.748280
O1 0.00521 0.00281 0.00414
O2 -0.00078 -0.01439 -0.01352
O3 -0.01099 0.01943 -0.00270
O4 0.00056 -0.00017 -0.00082
O5 -0.00835 -0.01313 -0.00579
O6 -0.00934 0.02928 -0.00981
O7 -0.02956 0.01250 0.01020
O8 0.00122 0.00142 0.00040
O9 -0.00170 -0.00050 -0.00028
O10 0.00123 0.00283 -0.01388
O11 0.00086 -0.00631 -0.00915
O12 -0.01359 -0.00364 0.03210
O13 0.00132 0.00125 -0.00552
O14 -0.03242 0.00340 -0.01460
O15 -0.01968 -0.00638 0.02551
O16 0.26311 0.00103 -0.22909
O17 0.00088 -0.00006 0.00039
O18 -0.00542 -0.00070 -0.01845
O19 -0.00063 0.00216 0.00250
O20 -0.00011 0.00120 0.00069
O21 0.00082 -0.00442 0.00179
O22 -0.00022 -0.00069 0.00280
O23 -0.00032 0.00114 0.00282
O24 -0.00061 -0.00110 0.00153
O25 -0.00111 -0.00110 0.00044
O26 -0.00101 -0.00034 0.00036
O27 0.00059 -0.00089 0.00435
O28 -0.00071 0.00015 0.00334
O29 0.00008 -0.00179 0.00637
O30 0.00241 0.00017 0.00344
O31 0.00163 -0.00078 0.00375
O32 0.00042 -0.00097 0.00198
O33 -0.00093 0.00264 0.00720
O34 -0.00243 0.00043 0.00186
O35 0.00096 -0.00020 0.00045
O36 0.00123 0.00099 0.00683
As1 -0.01033 -0.00599 0.02364
As2 0.01226 -0.00302 0.03477
As3 -0.00031 0.00291 0.00968
As4 0.00062 0.00424 -0.00730
As5 -0.00025 0.00250 -0.00497
As6 0.00076 -0.00066 -0.01055
Eu1 0.00011 0.00125 -0.00219
Eu2 0.00112 0.00404 -0.01140
W1 -0.19419 -0.01054 0.16783
W2 0.04823 -0.01356 0.02522
W3 0.00218 -0.00255 -0.00406
W4 -0.00003 -0.00414 -0.00928
W5 -0.00041 -0.00020 -0.00571
W6 -0.00237 0.00040 -0.00725

O17 moved by 0.00000 -0.01500 0.00000; energy -129564.749587
O1 -0.00005 0.00050 0.00136
O2 -0.00065 0.00089 0.00057
O3 -0.00105 -0.00152 0.00022
O4 -0.00043 -0.00238 0.00072
O5 0.00084 0.00366 0.00058
O6 0.00004 -0.00095 -0.00027
O7 0.00063 0.00011 -0.00210
O8 -0.01418 -0.00233 -0.00504
O9 0.00045 0.00075 0.00152
O10 -0.00182 -0.00022 0.00133
O11 -0.00046 0.00284 0.00460
O12 0.00202 -0.00546 0.00334
O13 0.00074 0.00084 0.00121
O14 0.00067 0.00118 -0.00009
O15 -0.00122 -0.00173 0.00321
O16 -0.00076 -0.00052 0.00018
O17 0.03800 0.06863 -0.02179
O18 0.00055 -0.00139 0.00257
O19 0.01879 -0.01206 -0.01303
O20 0.00053 -0.00052 0.00011
O21 0.00081 -0.00404 0.00074
O22 -0.01596 -0.01862 0.01304
O23 -0.00026 0.00090 0.00195
O24 -0.00073 -0.00015 -0.00009
O25 0.00017 -0.00052 -0.00097
O26 0.00050 -0.00064 -0.00081
O27 -0.00307 -0.00084 -0.00234
O28 -0.00210 -0.00024 0.00164
O29 -0.00034 -0.00056 0.00281
O30 -0.00036 -0.00059 0.00036
O31 0.00159 0.00343 0.00072
O32 -0.00369 -0.00156 0.00633
O33 -0.00333 -0.00398 -0.00317
O34 0.00021 0.00005 -0.00002
O35 0.00142 -0.00028 -0.00021
O36 -0.00052 -0.00176 0.00091
As1 0.00057 -0.00399 -0.00388
As2 0.00065 -0.00399 0.00051
As3 0.00052 0.00093 -0.00448
As4 0.00000 0.00225 -0.00305
As5 -0.00135 0.00205 -0.00355
As6 0.00746 0.01714 0.00004
Eu1 0.00441 -0.00383 0.00462
Eu2 -0.00010 -0.00023 -0.00096
W1 -0.00021 0.00364 -0.00380
W2 -0.00186 0.00434 0.00067
W3 -0.00184 -0.00033 -0.00222
W4 0.00243 0.00004 0.00073
W5 0.00068 0.00006 0.00144
W6 -0.02832 -0.03905 0.01385

O17 moved by 0.00000 0.01500 0.00000; energy -129564.749590
O1 -0.00006 0.00012 0.00059
O2 -0.00047 -0.00026 -0.00033
O3 0.00020 0.00071 0.00223
O4 -0.00033 -0.00198 -0.00015
O5 0.00022 0.00283 -0.00031
O6 -0.00004 -0.00054 -0.00098
O7 0.00050 0.00087 -0.00081
O8 0.01447 0.00345 0.00256
O9 -0.00006 0.00036 0.00003
O10 0.00005 0.00128 -0.00126
O11 -0.00050 -0.00216 -0.00044
O12 -0.00356 0.00685 -0.00369
O13 -0.00035 0.00066 -0.00067
O14 0.00135 0.00090 -0.00147
O15 -0.00120 -0.00111 0.00113
O16 -0.00011 -0.00038 -0.00068
O17 -0.03854 -0.06962 0.02325
O18 0.00026 -0.00095 0.00013
O19 -0.01992 0.01673 0.01384
O20 -0.00053 0.00202 -0.00136
O21 0.00024 -0.00243 -0.00049
O22 0.01558 0.01773 -0.01082
O23 -0.00059 -0.00011 0.00050
O24 -0.00040 -0.00051 0.00034
O25 0.00092 -0.00046 -0.00195
O26 -0.00057 -0.00022 -0.00218
O27 0.00346 -0.00022 0.00384
O28 0.00036 -0.00082 -0.00165
O29 -0.00063 -0.00011 0.00128
O30 -0.00114 -0.00066 -0.00058
O31 -0.00125 -0.00493 -0.00031
O32 0.00593 -0.00057 -0.00824
O33 0.00100 0.00694 0.00767
O34 -0.00109 0.00086 -0.00047
O35 0.00222 -0.00050 -0.00108
O36 0.00134 0.00408 0.00194
As1 0.00123 -0.00312 -0.00018
As2 -0.00039 -0.00055 -0.00083
As3 0.00051 0.00120 -0.00162
As4 0.00188 0.00481 -0.00100
As5 0.00167 0.00248 0.00344
As6 -0.00644 -0.01933 -0.00616
Eu1 -0.00431 0.00451 -0.00242
Eu2 0.00014 -0.00028 0.00335
W1 -0.00023 0.00327 -0.00103
W2 0.00359 -0.00439 0.00508
W3 -0.00146 -0.00059 0.00135
W4 -0.00303 -0.00695 -0.00570
W5 0.00097 -0.00001 0.00422
W6 0.02912 0.04105 -0.01791

O17 moved by -0.01352 0.00650 -0.00002; energy -129564.747040
O1 0.00001 0.00071 0.00201
O2 -0.00109 0.00246 0.00169
O3 0.00103 -0.00058 0.00190
O4 -0.00040 -0.00255 0.00143
O5 0.00144 0.00376 -0.00017
O6 -0.00084 -0.00305 0.00180
O7 0.00035 0.00058 -0.00306
O8 -0.03957 -0.01377 -0.02300
O9 0.00082 0.00104 0.00279
O10 -0.00290 -0.00070 -0.00055
O11 -0.00186 0.00043 0.01280
O12 0.00251 0.00042 0.00101
O13 0.00211 0.00104 0.00362
O14 0.00063 0.00094 0.00045
O15 -0.00109 -0.00230 0.00503
O16 -0.00087 -0.00050 0.00039
O17 0.45910 0.00765 -0.27622
O18 0.00062 -0.00089 0.00379
O19 -0.01867 0.04488 0.01338
O20 -0.00080 0.00231 -0.00291
O21 0.00145 -0.00485 0.00214
O22 0.00383 -0.01796 0.00107
O23 0.00031 0.00101 0.00227
O24 -0.00062 -0.00038 -0.00055
O25 -0.00064 -0.00089 0.00010
O26 0.00158 -0.00103 0.00053
O27 -0.01782 0.00260 -0.00992
O28 -0.00446 0.00075 0.00461
O29 0.00014 -0.00103 0.00339
O30 0.00113 -0.00001 0.00165
O31 0.01351 -0.00243 0.00219
O32 -0.01324 -0.00062 0.02056
O33 -0.00306 -0.00251 -0.00447
O34 0.00052 0.00052 0.00052
O35 0.00082 -0.00008 0.00058
O36 -0.00114 0.00361 0.00596
As1 0.00088 -0.00580 -0.01024
As2 -0.00214 -0.00151 0.00208
As3 0.00056 0.00083 -0.00656
As4 -0.00194 0.00572 0.00253
As5 -0.00507 0.00195 -0.01051
As6 0.02354 -0.01544 -0.00598
Eu1 0.02247 0.01903 0.00454
Eu2 -0.00018 -0.00043 -0.00477
W1 0.00004 0.00414 -0.00497
W2 -0.00375 -0.00123 0.00136
W3 -0.00279 -0.00002 -0.00586
W4 0.00835 -0.00471 0.00347
W5 -0.00111 0.00027 -0.00263
W6 -0.42165 -0.02140 0.26082

O17 moved by 0.01352 -0.00650 0.00002; energy -129564.747162
O1 -0.00013 -0.00007 -0.00004
O2 -0.00003 -0.00184 -0.00144
O3 -0.00185 -0.00024 0.00061
O4 -0.00036 -0.00182 -0.00083
O5 -0.00036 0.00274 0.00049
O6 0.00085 0.00158 -0.00307
O7 0.00075 0.00040 0.00014
O8 0.03894 0.01441 0.01989
O9 -0.00041 0.00006 -0.00124
O10 0.00116 0.00173 0.00060
O11 0.00082 0.00022 -0.00878
O12 -0.00404 0.00081 -0.00121
O13 -0.00174 0.00047 -0.00307
O14 0.00140 0.00114 -0.00197
O15 -0.00135 -0.00056 -0.00061
O16 -0.00005 -0.00040 -0.00085
O17 -0.43555 -0.00158 0.25729
O18 0.00021 -0.00145 -0.00102
O19 0.01773 -0.03995 -0.01258
O20 0.00078 -0.00082 0.00167
O21 -0.00038 -0.00168 -0.00186
O22 -0.00363 0.01727 0.00073
O23 -0.00114 -0.00019 0.00020
O24 -0.00051 -0.00028 0.00080
O25 0.00169 -0.00010 -0.00299
O26 -0.00164 0.00018 -0.00348
O27 0.01839 -0.00371 0.01157
O28 0.00267 -0.00178 -0.00447
O29 -0.00115 0.00037 0.00068
O30 -0.00261 -0.00122 -0.00186
O31 -0.01295 0.00095 -0.00184
O32 0.01496 -0.00141 -0.02181
O33 0.00057 0.00534 0.00888
O34 -0.00143 0.00039 -0.00098
O35 0.00281 -0.00071 -0.00185
O36 0.00199 -0.00126 -0.00316
As1 0.00091 -0.00128 0.00623
As2 0.00229 -0.00303 -0.00244
As3 0.00050 0.00130 0.00041
As4 0.00385 0.00136 -0.00649
As5 0.00525 0.00258 0.01018
As6 -0.02252 0.01327 -0.00017
Eu1 -0.02208 -0.01838 -0.00223
Eu2 0.00028 -0.00009 0.00705
W1 -0.00048 0.00277 0.00005
W2 0.00540 0.00121 0.00425
W3 -0.00050 -0.00090 0.00493
W4 -0.00871 -0.00217 -0.00840
W5 0.00279 -0.00021 0.00827
W6 0.39864 0.01655 -0.24414

O17 moved by 0.00085 0.00000 -0.01498; energy -129564.747753
O1 -0.00009 -0.00040 -0.00062
O2 -0.00001 -0.00259 -0.00189
O3 -0.00277 -0.00098 -0.00078
O4 -0.00026 -0.00150 -0.00145
O5 -0.00142 0.00400 -0.00151
O6 0.00091 0.00228 -0.00391
O7 -0.00115 0.00131 0.00138
O8 0.01445 0.01049 0.04722
O9 -0.00080 -0.00018 -0.00231
O10 -0.00042 0.00112 0.00149
O11 0.00522 -0.00015 -0.01370
O12 -0.00362 0.00466 -0.00247
O13 -0.00200 0.00046 -0.00405
O14 0.00104 0.00104 -0.00277
O15 -0.00134 -0.00008 -0.00212
O16 0.00040 -0.00039 -0.00127
O17 -0.32543 -0.02352 0.29556
O18 -0.00009 -0.00132 -0.00291
O19 0.00736 -0.01836 -0.00008
O20 -0.00116 0.00257 -0.00072
O21 0.00044 -0.00117 -0.00208
O22 0.00425 0.01728 -0.00188
O23 -0.00006 -0.00159 -0.00119
O24 -0.00183 -0.00173 -0.00004
O25 0.00237 -0.00003 -0.00364
O26 -0.00226 0.00046 -0.00433
O27 0.00768 -0.00295 0.00843
O28 0.00085 -0.00135 -0.00349
O29 -0.00169 0.00121 -0.00215
O30 -0.00295 -0.00129 -0.00252
O31 0.00098 -0.00003 -0.02384
O32 0.00814 -0.00102 -0.01180
O33 -0.00073 0.00323 0.00808
O34 -0.00059 0.00038 -0.00140
O35 0.00345 -0.00084 -0.00259
O36 0.00104 0.00108 -0.00119
As1 0.00187 -0.00066 0.00751
As2 0.00533 -0.00163 0.00077
As3 0.00046 0.00145 0.00271
As4 0.01021 0.00102 0.00508
As5 -0.00109 0.00231 0.00933
As6 -0.01242 0.00020 -0.00216
Eu1 -0.02214 -0.01214 -0.01335
Eu2 0.00072 -0.00092 0.01045
W1 -0.00055 0.00235 0.00132
W2 0.00740 -0.00212 0.00615
W3 -0.00044 -0.00103 0.00746
W4 -0.00343 -0.00390 -0.00518
W5 0.00132 0.00036 0.00949
W6 0.30486 0.02459 -0.29702

O17 moved by -0.00085 0.00000 0.01498; energy -129564.747696
O1 -0.00002 0.00103 0.00258
O2 -0.00111 0.00320 0.00213
O3 0.00192 0.00011 0.00320
O4 -0.00049 -0.00286 0.00203
O5 0.00246 0.00254 0.00174
O6 -0.00090 -0.00372 0.00261
O7 0.00215 -0.00030 -0.00422
O8 -0.01453 -0.00976 -0.05116
O9 0.00119 0.00130 0.00384
O10 -0.00142 -0.00010 -0.00148
O11 -0.00588 0.00089 0.01753
O12 0.00199 -0.00334 0.00230
O13 0.00239 0.00105 0.00462
O14 0.00098 0.00105 0.00122
O15 -0.00106 -0.00274 0.00642
O16 -0.00130 -0.00052 0.00079
O17 0.34621 0.02582 -0.30271
O18 0.00090 -0.00102 0.00561
O19 -0.00797 0.02268 0.00055
O20 0.00114 -0.00114 -0.00054
O21 0.00061 -0.00535 0.00234
O22 -0.00425 -0.01792 0.00381
O23 -0.00079 0.00243 0.00366
O24 0.00071 0.00113 0.00029
O25 -0.00126 -0.00095 0.00071
O26 0.00221 -0.00132 0.00135
O27 -0.00727 0.00167 -0.00658
O28 -0.00265 0.00030 0.00350
O29 0.00077 -0.00190 0.00626
O30 0.00145 0.00005 0.00229
O31 -0.00073 -0.00145 0.02500
O32 -0.00608 -0.00106 0.01026
O33 -0.00165 -0.00046 -0.00383
O34 -0.00028 0.00053 0.00089
O35 0.00019 0.00006 0.00130
O36 -0.00019 0.00124 0.00390
As1 -0.00001 -0.00643 -0.01169
As2 -0.00508 -0.00290 -0.00103
As3 0.00058 0.00069 -0.00882
As4 -0.00848 0.00609 -0.00914
As5 0.00141 0.00222 -0.00958
As6 0.01314 -0.00224 -0.00410
Eu1 0.02238 0.01270 0.01544
Eu2 -0.00076 0.00040 -0.00799
W1 0.00012 0.00452 -0.00615
W2 -0.00564 0.00205 -0.00044
W3 -0.00288 0.00011 -0.00836
W4 0.00299 -0.00298 0.00045
W5 0.00035 -0.00031 -0.00375
W6 -0.32557 -0.02513 0.30297

O18 moved by 0.00000 -0.01500 0.00000; energy -129564.749413
O1 0.00755 -0.01657 -0.01697
O2 -0.01265 -0.00748 -0.00002
O3 -0.00916 -0.01757 -0.01923
O4 -0.00738 -0.01412 0.02108
O5 0.00602 -0.02273 0.01957
O6 0.00932 -0.00595 0.00182
O7 -0.00089 0.00274 -0.00227
O8 -0.00019 0.00016 -0.00168
O9 -0.00281 0.00328 -0.00592
O10 -0.00024 -0.00219 -0.00034
O11 -0.00026 0.00016 0.00159
O12 -0.00193 -0.00103 0.00015
O13 -0.00027 -0.00070 0.00098
O14 0.00215 -0.00945 -0.00020
O15 -0.00144 -0.00186 0.00346
O16 0.00277 0.00383 -0.00049
O17 0.00202 0.00018 -0.00078
O18 -0.00982 0.09343 0.05559
O19 -0.00037 0.00212 0.00019
O20 0.00001 0.00067 -0.00074
O21 0.00050 -0.00314 0.00008
O22 -0.00004 -0.00022 0.00085
O23 -0.00045 0.00031 0.00110
O24 -0.00055 -0.00023 0.00000
O25 0.00106 -0.00028 -0.00196
O26 0.00027 -0.00279 -0.00127
O27 0.00009 -0.00053 0.00054
O28 -0.00082 -0.00060 -0.00022
O29 -0.00057 -0.00019 0.00158
O30 -0.00101 -0.00053 -0.00009
O31 0.00006 -0.00075 -0.00003
O32 0.00107 -0.00106 -0.00098
O33 -0.00122 0.00134 0.00176
O34 -0.00028 0.00045 -0.00040
O35 0.00055 -0.00333 -0.00064
O36 0.00035 0.00120 0.00097
As1 0.00042 -0.00826 -0.00215
As2 0.00108 0.02730 0.00636
As3 0.00881 -0.04244 -0.06728
As4 0.00090 0.00346 -0.00150
As5 0.00014 0.00238 0.00012
As6 0.00052 -0.00117 -0.00260
Eu1 -0.00041 -0.00001 0.00220
Eu2 0.00129 0.00183 0.00280
W1 -0.00371 0.01391 -0.00215
W2 0.00795 -0.02108 0.00734
W3 0.00288 0.03046 -0.00168
W4 -0.00024 -0.00340 -0.00190
W5 0.00062 -0.00033 0.00333
W6 -0.00171 0.00077 0.00009

O18 moved by 0.00000 0.01500 0.00000; energy -129564.749371
O1 -0.00739 0.01707 0.01852
O2 0.01127 0.00807 0.00032
O3 0.00850 0.01671 0.02206
O4 0.00676 0.00973 -0.02074
O5 -0.00480 0.02899 -0.01880
O6 -0.00940 0.00446 -0.00309
O7 0.00198 -0.00175 -0.00067
O8 0.00013 0.00068 -0.00127
O9 0.00314 -0.00213 0.00735
O10 -0.00155 0.00323 0.00048
O11 -0.00073 0.00052 0.00253
O12 0.00030 0.00237 -0.00044
O13 0.00067 0.00221 -0.00040
O14 -0.00023 0.01179 -0.00136
O15 -0.00100 -0.00101 0.00098
O16 -0.00401 -0.00469 0.00008
O17 0.00162 0.00061 -0.00050
O18 0.01122 -0.09723 -0.05438
O19 -0.00039 0.00225 0.00039
O20 -0.00002 0.00080 -0.00052
O21 0.00056 -0.00339 0.00019
O22 -0.00009 -0.00042 0.00111
O23 -0.00039 0.00052 0.00136
O24 -0.00057 -0.00041 0.00025
O25 -0.00001 -0.00071 -0.00094
O26 -0.00036 0.00195 -0.00170
O27 0.00031 -0.00058 0.00098
O28 -0.00095 -0.00043 0.00030
O29 -0.00043 -0.00046 0.00247
O30 -0.00049 -0.00071 -0.00014
O31 0.00032 -0.00076 0.00057
O32 0.00094 -0.00102 -0.00056
O33 -0.00123 0.00152 0.00264
O34 -0.00061 0.00046 -0.00007
O35 0.00314 0.00252 -0.00066
O36 0.00047 0.00113 0.00176
As1 0.00134 0.00116 -0.00191
As2 -0.00094 -0.03187 -0.00693
As3 -0.00817 0.04600 0.06313
As4 0.00089 0.00362 -0.00249
As5 0.00010 0.00215 -0.00039
As6 0.00054 -0.00096 -0.00350
Eu1 0.00056 0.00049 0.00008
Eu2 -0.00120 -0.00234 -0.00049
W1 0.00349 -0.00698 -0.00287
W2 -0.00630 0.02104 -0.00195
W3 -0.00624 -0.03125 0.00090
W4 -0.00021 -0.00351 -0.00299
W5 0.00108 0.00039 0.00235
W6 -0.00159 0.00015 -0.00098

O18 moved by -0.01352 0.00650 -0.00002; energy -129564.749043
O1 -0.00121 0.01597 0.01743
O2 -0.01313 -0.01257 0.00067
O3 0.00346 -0.00402 0.00326
O4 0.00789 0.00016 -0.00183
O5 0.00120 0.02302 -0.01053
O6 -0.02242 0.01545 -0.00405
O7 0.00953 -0.00193 -0.00225
O8 -0.00027 0.00027 -0.00211
O9 -0.00414 -0.00903 -0.02177
O10 -0.00013 0.00222 0.00230
O11 -0.00136 0.00172 0.00557
O12 -0.00882 0.00340 -0.00519
O13 -0.00231 0.00126 0.00033
O14 0.00117 0.00693 0.00052
O15 -0.00050 -0.00298 0.00609
O16 -0.05059 0.00013 0.00252
O17 0.00200 0.00062 -0.00100
O18 0.13147 -0.05224 -0.00701
O19 -0.00026 0.00228 -0.00048
O20 0.00004 0.00057 -0.00108
O21 0.00046 -0.00286 -0.00029
O22 0.00002 -0.00025 0.00037
O23 -0.00040 0.00011 0.00086
O24 -0.00051 0.00000 -0.00035
O25 0.00194 -0.00021 -0.00283
O26 0.00181 -0.00048 -0.00073
O27 0.00024 -0.00048 -0.00023
O28 -0.00060 -0.00085 -0.00103
O29 -0.00082 0.00043 0.00022
O30 -0.00165 -0.00114 -0.00039
O31 -0.00036 -0.00073 -0.00091
O32 0.00127 -0.00106 -0.00163
O33 -0.00135 0.00111 0.00080
O34 0.00013 0.00045 -0.00086
O35 0.00041 0.00170 -0.00021
O36 0.00019 0.00121 -0.00030
As1 0.01620 -0.00194 -0.00748
As2 -0.00876 -0.01716 -0.01170
As3 -0.04609 0.03052 0.07552
As4 0.00097 0.00324 -0.00001
As5 0.00003 0.00218 0.00101
As6 0.00032 -0.00117 -0.00066
Eu1 0.00079 -0.00070 0.00087
Eu2 0.00272 0.00297 0.00608
W1 0.01573 -0.00127 -0.01345
W2 -0.02881 0.01330 -0.03082
W3 -0.00403 -0.01549 0.00024
W4 -0.00027 -0.00326 -0.00041
W5 0.00021 0.00018 0.00514
W6 -0.00141 0.00037 0.00182

O18 moved by 0.01352 -0.00650 0.00002; energy -129564.749076
O1 0.00118 -0.01559 -0.01589
O2 0.01190 0.01306 -0.00041
O3 -0.00432 0.00309 -0.00086
O4 -0.00873 -0.00474 0.00255
O5 -0.00023 -0.01676 0.01103
O6 0.02170 -0.01653 0.00256
O7 -0.00856 0.00293 -0.00078
O8 0.00023 0.00058 -0.00081
O9 0.00453 0.01004 0.02322
O10 -0.00164 -0.00117 -0.00218
O11 0.00035 -0.00106 -0.00148
O12 0.00735 -0.00214 0.00505
O13 0.00264 0.00023 0.00017
O14 0.00089 -0.00477 -0.00211
O15 -0.00196 0.00019 -0.00185
O16 0.05087 -0.00096 -0.00276
O17 0.00163 0.00017 -0.00026
O18 -0.12958 0.04923 0.00680
O19 -0.00050 0.00209 0.00108
O20 -0.00005 0.00091 -0.00018
O21 0.00060 -0.00367 0.00057
O22 -0.00014 -0.00040 0.00160
O23 -0.00044 0.00073 0.00161
O24 -0.00060 -0.00064 0.00061
O25 -0.00090 -0.00079 -0.00005
O26 -0.00186 -0.00038 -0.00221
O27 0.00017 -0.00064 0.00177
O28 -0.00117 -0.00018 0.00113
O29 -0.00017 -0.00109 0.00387
O30 0.00015 -0.00010 0.00017
O31 0.00075 -0.00078 0.00148
O32 0.00074 -0.00103 0.00011
O33 -0.00110 0.00176 0.00364
O34 -0.00104 0.00046 0.00040
O35 0.00322 -0.00250 -0.00106
O36 0.00064 0.00112 0.00306
As1 -0.01428 -0.00510 0.00347
As2 0.00894 0.01262 0.01143
As3 0.04569 -0.02742 -0.08008
As4 0.00082 0.00384 -0.00402
As5 0.00020 0.00235 -0.00133
As6 0.00074 -0.00096 -0.00549
Eu1 -0.00068 0.00121 0.00136
Eu2 -0.00267 -0.00356 -0.00381
W1 -0.01618 0.00795 0.00860
W2 0.03070 -0.01324 0.03820
W3 0.00073 0.01479 -0.00105
W4 -0.00018 -0.00366 -0.00454
W5 0.00150 -0.00012 0.00048
W6 -0.00189 0.00055 -0.00277

O18 moved by 0.00085 0.00000 -0.01498; energy -129564.745533
O1 0.01221 -0.03160 -0.01337
O2 0.00132 0.00324 0.00985
O3 -0.01143 -0.03470 -0.00814
O4 0.01736 0.04169 -0.03146
O5 -0.00145 0.04381 -0.00143
O6 -0.00502 0.00433 0.00764
O7 0.01037 -0.00365 -0.02649
O8 -0.00351 -0.00159 -0.00661
O9 -0.02411 -0.01632 -0.03889
O10 0.00580 -0.00231 0.01156
O11 0.00001 0.00350 0.01460
O12 -0.06136 0.01375 -0.02606
O13 0.00778 -0.00029 0.02218
O14 -0.00214 0.00236 0.01908
O15 -0.00097 -0.00680 0.01888
O16 -0.01971 0.00077 0.01806
O17 0.00506 0.00160 -0.00468
O18 0.00564 0.05870 0.61538
O19 0.00019 0.00144 -0.00487
O20 0.00024 -0.00034 -0.00390
O21 -0.00010 -0.00047 -0.00411
O22 0.00032 0.00111 -0.00350
O23 -0.00063 -0.00143 -0.00279
O24 -0.00048 0.00160 -0.00331
O25 0.00649 0.00096 -0.00880
O26 -0.00555 0.00088 -0.00553
O27 -0.00104 0.00068 -0.00749
O28 -0.00128 -0.00211 -0.00800
O29 -0.00161 0.00304 -0.00826
O30 -0.00539 -0.00287 -0.00511
O31 -0.00340 -0.00069 -0.00851
O32 0.00250 -0.00123 -0.00762
O33 -0.00171 -0.00142 -0.00982
O34 0.00438 0.00049 -0.00533
O35 0.00677 0.00008 -0.00296
O36 -0.00160 0.00155 -0.01193
As1 -0.00390 -0.00488 -0.03202
As2 -0.02037 -0.00256 -0.03823
As3 0.03843 -0.06177 -0.38406
As4 0.00178 0.00175 0.01113
As5 0.00123 0.00154 0.01197
As6 -0.00007 -0.00217 0.01477
Eu1 0.00287 -0.00245 0.01114
Eu2 0.00873 0.00924 0.02076
W1 0.00509 0.00191 -0.03635
W2 0.03535 -0.00733 -0.08182
W3 -0.00111 -0.01093 -0.02137
W4 -0.00069 -0.00179 0.01409
W5 -0.00037 0.00067 0.02431
W6 -0.00089 0.00097 0.01745

O18 moved by -0.00085 0.00000 0.01498; energy -129564.745735
O1 -0.01188 0.03173 0.01512
O2 -0.00205 -0.00245 -0.00962
O3 0.01092 0.03453 0.01061
O4 -0.01743 -0.04506 0.03104
O5 0.00259 -0.03788 0.00149
O6 0.00528 -0.00583 -0.00879
O7 -0.00951 0.00474 0.02445
O8 0.00352 0.00249 0.00366
O9 0.02370 0.01716 0.03976
O10 -0.00770 0.00336 -0.01168
O11 -0.00088 -0.00287 -0.01064
O12 0.06145 -0.01275 0.02671
O13 -0.00726 0.00176 -0.02150
O14 0.00407 -0.00039 -0.02065
O15 -0.00114 0.00405 -0.01464
O16 0.01808 -0.00161 -0.01871
O17 -0.00145 -0.00084 0.00343
O18 -0.01434 -0.05257 -0.58114
O19 -0.00093 0.00291 0.00548
O20 -0.00026 0.00187 0.00269
O21 0.00118 -0.00600 0.00438
O22 -0.00043 -0.00175 0.00549
O23 -0.00017 0.00222 0.00525
O24 -0.00065 -0.00229 0.00359
O25 -0.00542 -0.00200 0.00599
O26 0.00562 -0.00183 0.00242
O27 0.00143 -0.00179 0.00906
O28 -0.00060 0.00105 0.00789
O29 0.00103 -0.00394 0.01268
O30 0.00365 0.00154 0.00499
O31 0.00386 -0.00083 0.00921
O32 -0.00049 -0.00086 0.00608
O33 -0.00068 0.00424 0.01418
O34 -0.00528 0.00041 0.00485
O35 -0.00304 -0.00085 0.00160
O36 0.00242 0.00077 0.01468
As1 0.00524 -0.00216 0.02803
As2 0.02095 -0.00174 0.03842
As3 -0.03336 0.05589 0.33784
As4 0.00011 0.00548 -0.01576
As5 -0.00107 0.00299 -0.01225
As6 0.00113 0.00004 -0.02099
Eu1 -0.00300 0.00298 -0.00860
Eu2 -0.00896 -0.00963 -0.01841
W1 -0.00534 0.00492 0.03153
W2 -0.03051 0.00667 0.09664
W3 -0.00234 0.00984 0.02007
W4 0.00028 -0.00511 -0.01894
W5 0.00216 -0.00062 -0.01845
W6 -0.00247 -0.00007 -0.01849

As1 moved by 0.00000 -0.01500 0.00000; energy -129564.745253
O1 -0.00074 -0.00454 0.00105
O2 0.16665 -0.20296 -0.00049
O3 0.00284 0.00107 -0.00159
O4 -0.00014 -0.00214 -0.00060
O5 -0.00253 0.00342 -0.00125
O6 -0.09139 -0.10197 0.10684
O7 0.00444 -0.00029 -0.00272
O8 0.00056 0.00080 -0.00173
O9 -0.00091 -0.00471 0.00318
O10 0.00323 0.01759 -0.00108
O11 0.01531 -0.06741 -0.12766
O12 -0.00325 0.00374 -0.00112
O13 -0.04704 -0.04127 -0.02784
O14 0.00648 0.01492 0.00060
O15 0.00071 0.01939 0.00118
O16 0.00462 0.02833 0.00286
O17 -0.00088 -0.00006 0.00208
O18 -0.00017 -0.00589 -0.00003
O19 -0.00042 0.00270 0.00067
O20 -0.00005 0.00085 -0.00014
O21 0.00060 -0.00346 0.00075
O22 0.00006 -0.00075 0.00140
O23 -0.00039 0.00051 0.00184
O24 -0.00059 -0.00053 0.00062
O25 -0.00022 -0.00079 -0.00042
O26 0.00528 -0.00336 0.00128
O27 0.00137 -0.00121 0.00258
O28 -0.00079 -0.00026 0.00128
O29 -0.00029 -0.00090 0.00359
O30 -0.00019 -0.00022 0.00052
O31 0.00071 -0.00078 0.00159
O32 0.00074 -0.00099 0.00029
O33 -0.00122 0.00213 0.00390
O34 -0.00106 0.00046 0.00039
O35 0.00002 -0.00166 0.00179
O36 0.00082 0.00106 0.00326
As1 -0.02950 0.65256 0.09708
As2 -0.00637 -0.00332 0.00813
As3 0.00106 0.00760 -0.00222
As4 0.00080 0.00392 -0.00396
As5 0.00000 0.00235 -0.00208
As6 -0.00030 -0.00060 -0.00483
Eu1 -0.00615 -0.01244 -0.01814
Eu2 -0.00091 -0.00096 -0.00304
W1 -0.01232 -0.29345 -0.03476
W2 0.00215 -0.01003 0.00815
W3 -0.01143 0.00699 -0.01428
W4 -0.00007 -0.00381 -0.00452
W5 0.00097 -0.00008 0.00025
W6 -0.00005 0.00042 -0.00262

As1 moved by 0.00000 0.01500 0.00000; energy -129564.745197
O1 0.00065 0.00523 0.00098
O2 -0.15171 0.18149 -0.00138
O3 -0.00365 -0.00197 0.00409
O4 -0.00061 -0.00230 0.00123
O5 0.00356 0.00312 0.00156
O6 0.10001 0.11359 -0.11878
O7 -0.00331 0.00128 -0.00019
O8 -0.00052 0.00012 -0.00126
O9 0.00125 0.00591 -0.00137
O10 -0.00514 -0.01669 0.00121
O11 -0.01592 0.06562 0.13158
O12 0.00172 -0.00249 0.00093
O13 0.04950 0.04417 0.02937
O14 -0.00426 -0.01292 -0.00206
O15 -0.00315 -0.02191 0.00264
O16 -0.00640 -0.02934 -0.00273
O17 0.00452 0.00082 -0.00338
O18 0.00085 0.00352 0.00278
O19 -0.00032 0.00166 -0.00008
O20 0.00004 0.00061 -0.00110
O21 0.00047 -0.00305 -0.00049
O22 -0.00016 0.00012 0.00058
O23 -0.00043 0.00031 0.00062
O24 -0.00054 -0.00010 -0.00036
O25 0.00133 -0.00019 -0.00248
O26 -0.00537 0.00250 -0.00430
O27 -0.00097 0.00005 -0.00089
O28 -0.00104 -0.00079 -0.00129
O29 -0.00056 0.00016 0.00060
O30 -0.00135 -0.00103 -0.00074
O31 -0.00029 -0.00073 -0.00098
O32 0.00127 -0.00110 -0.00183
O33 -0.00109 0.00063 0.00030
O34 0.00019 0.00045 -0.00090
O35 0.00364 0.00090 -0.00311
O36 0.00003 0.00126 -0.00050
As1 0.00316 -0.64958 -0.08870
As2 0.00683 -0.00116 -0.00869
As3 0.00001 -0.00547 -0.00407
As4 0.00102 0.00321 -0.00027
As5 0.00023 0.00218 0.00180
As6 0.00122 -0.00148 -0.00136
Eu1 0.00598 0.01283 0.02067
Eu2 0.00070 0.00038 0.00547
W1 0.01389 0.30058 0.02907
W2 -0.00050 0.00999 -0.00240
W3 0.00820 -0.00796 0.01333
W4 -0.00032 -0.00306 -0.00022
W5 0.00071 0.00013 0.00546
W6 -0.00334 0.00046 0.00163

As1 moved by -0.01352 0.00650 -0.00002; energy -129564.745276
O1 0.01016 -0.01889 0.00048
O2 -0.18572 0.19290 0.00386
O3 0.00772 0.01163 -0.00407
O4 0.01114 0.01512 0.00165
O5 0.00996 -0.00567 -0.00384
O6 -0.03800 -0.03163 0.01716
O7 0.00396 0.00232 0.00014
O8 0.00045 0.00025 -0.00008
O9 0.01035 0.00148 -0.00972
O10 0.01066 -0.00890 0.00846
O11 -0.04680 0.03941 0.10036
O12 0.00200 -0.00163 0.00242
O13 -0.25197 -0.03791 -0.11219
O14 0.02185 -0.00627 -0.00427
O15 -0.00362 -0.00384 -0.02071
O16 -0.02530 -0.01496 0.00754
O17 0.00281 0.00028 -0.00099
O18 0.01546 0.00042 -0.00124
O19 -0.00044 0.00210 0.00065
O20 0.00004 0.00073 -0.00055
O21 0.00043 -0.00266 0.00051
O22 -0.00016 -0.00035 0.00123
O23 -0.00043 -0.00014 0.00163
O24 -0.00049 -0.00027 0.00011
O25 0.00132 -0.00039 -0.00190
O26 0.01999 -0.00659 0.00725
O27 -0.00072 -0.00001 0.00033
O28 -0.00030 -0.00079 0.00041
O29 -0.00094 0.00016 0.00154
O30 -0.00230 -0.00065 -0.00122
O31 0.00024 -0.00074 0.00046
O32 0.00104 -0.00105 -0.00057
O33 -0.00094 0.00110 0.00189
O34 -0.00036 0.00042 -0.00028
O35 -0.00069 0.00102 0.00656
O36 0.00032 0.00120 0.00135
As1 0.57391 -0.28312 0.00489
As2 -0.05544 -0.00243 0.01357
As3 -0.03243 -0.00183 0.02238
As4 0.00065 0.00351 -0.00191
As5 0.00000 0.00229 -0.00170
As6 0.00132 -0.00133 -0.00386
Eu1 0.00463 0.00735 0.00432
Eu2 -0.00141 -0.00140 0.01151
W1 0.01522 0.14163 0.01969
W2 -0.01234 0.00076 -0.01282
W3 -0.06275 0.01016 -0.05956
W4 -0.00036 -0.00344 -0.00273
W5 0.00140 0.00002 0.00280
W6 -0.00312 0.00059 -0.00090

As1 moved by 0.01352 -0.00650 0.00002; energy -129564.745289
O1 -0.01027 0.01963 0.00167
O2 0.19677 -0.21712 -0.00559
O3 -0.00843 -0.01239 0.00649
O4 -0.01199 -0.01975 -0.00101
O5 -0.00874 0.01215 0.00403
O6 0.03647 0.02860 -0.01731
O7 -0.00284 -0.00137 -0.00310
O8 -0.00035 0.00071 -0.00292
O9 -0.00999 -0.00030 0.01170
O10 -0.01229 0.00999 -0.00832
O11 0.04790 -0.04012 -0.09782
O12 -0.00375 0.00290 -0.00266
O13 0.23656 0.03375 0.10180
O14 -0.01961 0.00839 0.00277
O15 0.00126 0.00127 0.02460
O16 0.02372 0.01409 -0.00762
O17 0.00082 0.00049 -0.00033
O18 -0.01506 -0.00283 0.00415
O19 -0.00030 0.00226 -0.00006
O20 -0.00006 0.00073 -0.00069
O21 0.00063 -0.00383 -0.00024
O22 0.00007 -0.00027 0.00075
O23 -0.00040 0.00095 0.00084
O24 -0.00064 -0.00036 0.00015
O25 -0.00025 -0.00060 -0.00097
O26 -0.02021 0.00577 -0.01032
O27 0.00114 -0.00119 0.00144
O28 -0.00153 -0.00026 -0.00041
O29 0.00008 -0.00090 0.00264
O30 0.00072 -0.00062 0.00099
O31 0.00018 -0.00077 0.00015
O32 0.00097 -0.00104 -0.00095
O33 -0.00133 0.00164 0.00225
O34 -0.00051 0.00049 -0.00023
O35 0.00438 -0.00182 -0.00783
O36 0.00053 0.00112 0.00143
As1 -0.56849 0.31040 0.00436
As2 0.05491 -0.00239 -0.01388
As3 0.03365 0.00407 -0.02917
As4 0.00117 0.00362 -0.00230
As5 0.00024 0.00224 0.00141
As6 -0.00048 -0.00073 -0.00234
Eu1 -0.00495 -0.00688 -0.00199
Eu2 0.00130 0.00078 -0.00916
W1 -0.01500 -0.13547 -0.02455
W2 0.01453 -0.00058 0.01883
W3 0.05951 -0.01131 0.05853
W4 -0.00003 -0.00343 -0.00197
W5 0.00031 0.00003 0.00292
W6 -0.00030 0.00026 -0.00009

As1 moved by 0.00085 0.00000 -0.01498; energy -129564.743776
O1 0.00408 -0.00645 -0.00026
O2 0.01874 -0.04778 -0.04818
O3 -0.00613 0.00360 -0.01366
O4 0.00255 0.00168 -0.00086
O5 -0.00545 -0.00187 -0.01165
O6 0.07606 0.09277 -0.13655
O7 0.02124 -0.00286 -0.00717
O8 0.00493 0.00335 -0.00085
O9 -0.00691 0.00284 0.00521
O10 -0.00303 0.01078 -0.02665
O11 0.05939 -0.11147 -0.48968
O12 -0.01401 0.00715 -0.00622
O13 -0.13363 -0.03266 -0.12064
O14 0.00817 -0.00382 -0.01600
O15 -0.00449 0.00038 0.00247
O16 0.02263 -0.00108 -0.02508
O17 -0.00808 -0.00149 0.00814
O18 -0.00664 -0.00124 -0.02894
O19 -0.00024 0.00443 0.00384
O20 -0.00049 0.00135 0.00300
O21 0.00120 -0.00572 0.00435
O22 0.00054 -0.00245 0.00466
O23 -0.00012 0.00191 0.00534
O24 -0.00071 -0.00196 0.00363
O25 -0.00444 -0.00214 0.00489
O26 0.00659 -0.00283 0.00538
O27 0.00674 -0.00573 0.01302
O28 -0.00039 0.00104 0.00810
O29 0.00090 -0.00373 0.01264
O30 0.00474 0.00110 0.00609
O31 0.00377 -0.00079 0.00924
O32 -0.00061 -0.00075 0.00633
O33 -0.00112 0.00510 0.01360
O34 -0.00501 0.00041 0.00457
O35 0.00667 0.00056 0.00623
O36 0.00308 0.00063 0.01514
As1 0.01371 0.07791 0.84130
As2 0.00303 -0.00047 0.04529
As3 0.00829 0.00473 0.01728
As4 0.00028 0.00543 -0.01585
As5 -0.00101 0.00289 -0.01257
As6 -0.00474 0.00103 -0.01852
Eu1 -0.02144 -0.03433 -0.05463
Eu2 -0.00236 -0.00236 -0.02322
W1 -0.00248 0.04976 0.04541
W2 -0.00490 -0.00127 0.05119
W3 -0.04259 0.00046 -0.03570
W4 0.00076 -0.00501 -0.01779
W5 0.00011 -0.00041 -0.01758
W6 0.00283 -0.00067 -0.01802

As1 moved by -0.00085 0.00000 0.01498; energy -129564.743464
O1 -0.00421 0.00714 0.00220
O2 -0.02111 0.05044 0.04956
O3 0.00553 -0.00429 0.01624
O4 -0.00334 -0.00613 0.00140
O5 0.00663 0.00830 0.01201
O6 -0.07232 -0.08683 0.13289
O7 -0.02042 0.00382 0.00422
O8 -0.00492 -0.00244 -0.00218
O9 0.00704 -0.00153 -0.00334
O10 0.00103 -0.00989 0.02668
O11 -0.06560 0.12810 0.54305
O12 0.01236 -0.00586 0.00599
O13 0.12848 0.03316 0.12078
O14 -0.00613 0.00592 0.01448
O15 0.00228 -0.00298 0.00129
O16 -0.02389 0.00006 0.02488
O17 0.01166 0.00220 -0.00946
O18 0.00748 -0.00109 0.03173
O19 -0.00047 -0.00012 -0.00324
O20 0.00046 0.00014 -0.00421
O21 -0.00012 -0.00078 -0.00406
O22 -0.00062 0.00184 -0.00268
O23 -0.00068 -0.00110 -0.00286
O24 -0.00043 0.00128 -0.00334
O25 0.00559 0.00113 -0.00775
O26 -0.00649 0.00187 -0.00841
O27 -0.00616 0.00438 -0.01114
O28 -0.00147 -0.00210 -0.00818
O29 -0.00154 0.00286 -0.00823
O30 -0.00629 -0.00236 -0.00625
O31 -0.00333 -0.00072 -0.00858
O32 0.00263 -0.00134 -0.00786
O33 -0.00123 -0.00234 -0.00935
O34 0.00411 0.00050 -0.00504
O35 -0.00280 -0.00130 -0.00756
O36 -0.00222 0.00169 -0.01229
As1 -0.00306 -0.10959 -0.89345
As2 -0.00275 -0.00397 -0.04596
As3 -0.00712 -0.00254 -0.02338
As4 0.00160 0.00171 0.01128
As5 0.00117 0.00165 0.01226
As6 0.00553 -0.00317 0.01224
Eu1 0.02146 0.03539 0.05750
Eu2 0.00178 0.00168 0.02577
W1 0.00220 -0.04276 -0.04997
W2 0.00687 0.00114 -0.04576
W3 0.03871 -0.00138 0.03489
W4 -0.00115 -0.00186 0.01297
W5 0.00158 0.00046 0.02324
W6 -0.00627 0.00159 0.01706

As2 moved by 0.00000 -0.01500 0.00000; energy -129564.745015
O1 -0.00170 0.00191 0.00053
O2 -0.00453 -0.00282 -0.00209
O3 0.16600 -0.15616 0.09577
O4 0.00027 -0.00416 0.00072
O5 -0.11967 -0.23691 -0.09450
O6 0.00101 -0.00216 0.00026
O7 -0.00412 0.02853 0.00155
O8 -0.00037 -0.00283 -0.00237
O9 0.00082 0.00090 0.00220
O10 -0.03736 -0.04784 0.02026
O11 0.00159 -0.00328 0.00203
O12 0.00623 0.01878 0.00348
O13 -0.00112 -0.00801 -0.00035
O14 0.00416 -0.03926 0.01761
O15 -0.00167 -0.00318 0.00573
O16 0.00095 0.00779 0.00059
O17 0.00184 -0.00132 -0.00002
O18 -0.00201 0.02856 0.00084
O19 -0.00049 0.00212 0.00110
O20 -0.00001 0.00079 -0.00048
O21 0.00056 -0.00338 0.00034
O22 0.00013 -0.00044 0.00102
O23 -0.00042 0.00050 0.00141
O24 -0.00057 -0.00040 0.00029
O25 0.00024 -0.00057 -0.00115
O26 -0.00022 -0.00055 -0.00112
O27 -0.00007 -0.00024 0.00089
O28 -0.00090 -0.00043 0.00044
O29 -0.00040 -0.00053 0.00260
O30 -0.00040 -0.00049 0.00022
O31 0.00040 -0.00080 0.00071
O32 0.00091 -0.00109 -0.00043
O33 -0.00111 0.00144 0.00263
O34 -0.00066 0.00046 0.00000
O35 0.00228 -0.00061 -0.00066
O36 0.00046 0.00127 0.00212
As1 0.00021 -0.00459 -0.00029
As2 -0.00327 0.67818 -0.04078
As3 0.00221 -0.00616 -0.00756
As4 0.00083 0.00363 -0.00267
As5 0.00011 0.00231 -0.00073
As6 0.00075 -0.00211 -0.00414
Eu1 -0.00787 -0.00341 0.00691
Eu2 -0.00013 -0.00010 -0.00025
W1 0.00438 0.02644 -0.01304
W2 -0.00278 -0.27481 0.00213
W3 -0.00330 0.00433 0.00217
W4 -0.00018 -0.00351 -0.00318
W5 0.00078 -0.00004 0.00179
W6 -0.00174 0.00425 -0.00245

As2 moved by 0.00000 0.01500 0.00000; energy -129564.744853
O1 0.00154 -0.00112 0.00156
O2 0.00363 0.00351 0.00245
O3 -0.15368 0.14493 -0.08551
O4 -0.00106 -0.00033 -0.00006
O5 0.13524 0.27156 0.10676
O6 -0.00097 0.00060 -0.00152
O7 0.00439 -0.02743 -0.00422
O8 0.00035 0.00372 -0.00056
O9 -0.00035 0.00023 -0.00055
O10 0.03751 0.04999 -0.02065
O11 -0.00266 0.00391 0.00198
O12 -0.00736 -0.01770 -0.00341
O13 0.00164 0.00950 0.00092
O14 -0.00143 0.04118 -0.01704
O15 -0.00079 0.00037 -0.00142
O16 -0.00193 -0.00873 -0.00113
O17 0.00180 0.00211 -0.00129
O18 0.00258 -0.03062 0.00191
O19 -0.00027 0.00224 -0.00050
O20 0.00001 0.00070 -0.00077
O21 0.00050 -0.00315 -0.00005
O22 -0.00026 -0.00020 0.00096
O23 -0.00042 0.00034 0.00107
O24 -0.00055 -0.00024 -0.00002
O25 0.00079 -0.00042 -0.00172
O26 0.00018 -0.00029 -0.00184
O27 0.00049 -0.00087 0.00068
O28 -0.00087 -0.00060 -0.00032
O29 -0.00059 -0.00013 0.00150
O30 -0.00108 -0.00074 -0.00042
O31 -0.00001 -0.00071 -0.00014
O32 0.00109 -0.00099 -0.00108
O33 -0.00133 0.00144 0.00184
O34 -0.00026 0.00045 -0.00045
O35 0.00138 -0.00018 -0.00063
O36 0.00038 0.00105 0.00067
As1 0.00132 -0.00244 -0.00380
As2 -0.02836 -0.70154 0.01761
As3 -0.00113 0.00834 0.00079
As4 0.00096 0.00346 -0.00138
As5 0.00013 0.00222 0.00040
As6 0.00030 -0.00001 -0.00205
Eu1 0.00795 0.00403 -0.00458
Eu2 0.00020 -0.00044 0.00247
W1 -0.00437 -0.01979 0.00842
W2 0.00640 0.27475 0.00456
W3 -0.00011 -0.00530 -0.00292
W4 -0.00027 -0.00341 -0.00180
W5 0.00092 0.00010 0.00379
W6 -0.00158 -0.00334 0.00153

As2 moved by -0.01352 0.00650 -0.00002; energy -129564.744688
O1 -0.00158 -0.00015 -0.00044
O2 0.01313 -0.02018 0.00381
O3 -0.23124 0.18792 -0.12176
O4 -0.00311 0.00051 -0.00135
O5 -0.02492 -0.00749 -0.00495
O6 0.01253 0.01627 0.00439
O7 -0.01912 -0.00815 0.00568
O8 -0.00771 0.00168 -0.00864
O9 -0.00363 -0.00090 -0.00126
O10 -0.28650 -0.02079 0.09328
O11 0.01322 0.00881 0.00369
O12 0.01616 -0.01096 0.00504
O13 0.02806 0.00470 -0.02134
O14 -0.05844 0.02018 -0.04508
O15 -0.00428 -0.00665 0.01912
O16 0.02144 -0.00553 -0.01028
O17 -0.00018 0.00158 0.00365
O18 -0.00702 -0.01298 -0.01768
O19 -0.00073 0.00158 0.00092
O20 0.00003 0.00066 -0.00045
O21 0.00058 -0.00349 0.00027
O22 -0.00083 0.00011 0.00154
O23 -0.00041 0.00059 0.00135
O24 -0.00055 -0.00033 0.00026
O25 0.00035 -0.00060 -0.00144
O26 -0.00569 0.00111 -0.00277
O27 -0.00193 0.00043 0.00048
O28 -0.00110 -0.00040 0.00030
O29 -0.00024 -0.00066 0.00281
O30 0.00016 -0.00053 0.00077
O31 0.00034 -0.00070 0.00071
O32 0.00073 -0.00103 -0.00035
O33 -0.00050 0.00072 0.00174
O34 -0.00060 0.00042 -0.00002
O35 -0.00414 0.00106 -0.00205
O36 0.00033 0.00110 0.00213
As1 -0.05645 -0.00876 -0.00315
As2 0.66737 -0.27387 0.13988
As3 0.00319 0.00548 0.00878
As4 0.00076 0.00363 -0.00294
As5 0.00022 0.00226 -0.00057
As6 0.00195 -0.00064 -0.00547
Eu1 -0.01247 -0.01633 0.02192
Eu2 0.00132 0.00193 -0.00205
W1 -0.08838 0.01178 -0.08750
W2 -0.00097 0.13874 0.00876
W3 0.03423 -0.00861 0.01451
W4 -0.00016 -0.00321 -0.00260
W5 0.00015 0.00000 0.00176
W6 0.00665 -0.00030 -0.00340

As2 moved by 0.01352 -0.00650 0.00002; energy -129564.744677
O1 0.00156 0.00071 0.00236
O2 -0.01416 0.02088 -0.00340
O3 0.24752 -0.21133 0.13752
O4 0.00244 -0.00483 0.00194
O5 0.02454 0.01129 0.00429
O6 -0.01268 -0.01807 -0.00562
O7 0.01984 0.00937 -0.00848
O8 0.00772 -0.00076 0.00566
O9 0.00401 0.00202 0.00281
O10 0.26331 0.01617 -0.08555
O11 -0.01427 -0.00830 0.00026
O12 -0.01733 0.01211 -0.00509
O13 -0.02821 -0.00349 0.02270
O14 0.06087 -0.01856 0.04316
O15 0.00182 0.00385 -0.01479
O16 -0.02236 0.00474 0.00976
O17 0.00383 -0.00084 -0.00497
O18 0.00780 0.01083 0.02019
O19 -0.00002 0.00277 -0.00030
O20 -0.00004 0.00080 -0.00078
O21 0.00048 -0.00303 0.00002
O22 0.00073 -0.00075 0.00046
O23 -0.00043 0.00025 0.00114
O24 -0.00057 -0.00030 0.00001
O25 0.00071 -0.00040 -0.00145
O26 0.00577 -0.00201 -0.00015
O27 0.00236 -0.00161 0.00119
O28 -0.00069 -0.00063 -0.00021
O29 -0.00071 -0.00003 0.00134
O30 -0.00163 -0.00070 -0.00096
O31 0.00008 -0.00081 -0.00010
O32 0.00127 -0.00106 -0.00114
O33 -0.00184 0.00208 0.00257
O34 -0.00030 0.00049 -0.00044
O35 0.00790 -0.00186 0.00082
O36 0.00051 0.00123 0.00070
As1 0.05912 0.00217 -0.00080
As2 -0.66102 0.30176 -0.16008
As3 -0.00220 -0.00338 -0.01475
As4 0.00102 0.00347 -0.00120
As5 0.00002 0.00227 0.00021
As6 -0.00096 -0.00148 -0.00082
Eu1 0.01225 0.01694 -0.01935
Eu2 -0.00130 -0.00245 0.00430
W1 0.08719 -0.00543 0.08169
W2 0.00326 -0.13961 -0.00268
W3 -0.03836 0.00792 -0.01581
W4 -0.00026 -0.00367 -0.00227
W5 0.00151 0.00005 0.00382
W6 -0.01008 0.00120 0.00232

As2 moved by 0.00085 0.00000 -0.01498; energy -129564.745705
O1 -0.00158 -0.00980 0.00389
O2 -0.00046 -0.00152 -0.01241
O3 -0.07488 0.06803 -0.08230
O4 -0.00111 0.00833 0.00353
O5 -0.04263 -0.08864 -0.07533
O6 0.00114 -0.00131 -0.01377
O7 -0.00239 -0.00405 -0.00174
O8 0.00757 0.00223 0.01918
O9 0.00303 -0.00010 0.00252
O10 0.11141 0.02709 -0.11556
O11 -0.00260 -0.00789 -0.02036
O12 0.00332 0.00207 0.00055
O13 -0.03034 0.00105 -0.00717
O14 -0.04135 0.01961 -0.32574
O15 0.00547 0.00261 -0.01145
O16 0.03211 -0.00069 -0.03252
O17 0.00468 0.00100 0.00017
O18 -0.00864 0.00545 -0.03641
O19 -0.00155 0.00782 0.00523
O20 0.00004 0.00118 0.00234
O21 0.00108 -0.00563 0.00445
O22 -0.00040 -0.00482 0.00606
O23 -0.00027 0.00187 0.00543
O24 -0.00031 -0.00153 0.00301
O25 -0.00361 -0.00181 0.00395
O26 0.00592 -0.00346 0.00874
O27 -0.00020 -0.00109 0.00477
O28 -0.00046 0.00084 0.00794
O29 0.00052 -0.00321 0.01153
O30 0.00398 0.00109 0.00555
O31 0.00489 -0.00083 0.01049
O32 -0.00090 -0.00078 0.00657
O33 -0.00144 0.00355 0.01035
O34 -0.00426 0.00042 0.00431
O35 -0.01096 0.00301 0.00817
O36 0.00182 0.00091 0.01350
As1 0.02391 0.00525 0.04472
As2 0.11433 -0.03297 0.60012
As3 -0.00757 0.00371 0.00949
As4 -0.00174 0.00543 -0.01427
As5 -0.00056 0.00283 -0.01328
As6 0.00445 -0.00054 -0.01746
Eu1 0.01503 0.00848 -0.00386
Eu2 -0.00306 -0.00055 -0.01733
W1 -0.10802 -0.00646 0.07776
W2 -0.00851 0.00353 0.04115
W3 0.03148 -0.00048 -0.06183
W4 0.00091 -0.00473 -0.01624
W5 0.00011 -0.00041 -0.01645
W6 -0.01740 -0.00410 -0.02995

As2 moved by -0.00085 0.00000 0.01498; energy -129564.745867
O1 0.00146 0.01036 -0.00189
O2 -0.00070 0.00234 0.01265
O3 0.07586 -0.07061 0.08361
O4 0.00036 -0.01264 -0.00290
O5 0.04428 0.09646 0.07388
O6 -0.00121 -0.00043 0.01244
O7 0.00313 0.00514 -0.00091
O8 -0.00776 -0.00138 -0.02272
O9 -0.00260 0.00121 -0.00103
O10 -0.11587 -0.02646 0.11437
O11 0.00160 0.00855 0.02453
O12 -0.00456 -0.00088 -0.00051
O13 0.03000 0.00041 0.00744
O14 0.03452 -0.01533 0.29532
O15 -0.00794 -0.00539 0.01556
O16 -0.03314 -0.00021 0.03209
O17 -0.00121 -0.00026 -0.00137
O18 0.00945 -0.00770 0.03896
O19 0.00082 -0.00359 -0.00467
O20 -0.00004 0.00031 -0.00361
O21 -0.00002 -0.00087 -0.00420
O22 0.00028 0.00426 -0.00413
O23 -0.00057 -0.00105 -0.00298
O24 -0.00082 0.00089 -0.00276
O25 0.00468 0.00083 -0.00687
O26 -0.00591 0.00261 -0.01175
O27 0.00065 -0.00003 -0.00316
O28 -0.00131 -0.00188 -0.00789
O29 -0.00153 0.00257 -0.00750
O30 -0.00550 -0.00234 -0.00580
O31 -0.00457 -0.00068 -0.01003
O32 0.00293 -0.00130 -0.00817
O33 -0.00099 -0.00068 -0.00591
O34 0.00336 0.00049 -0.00480
O35 0.01462 -0.00380 -0.00944
O36 -0.00099 0.00142 -0.01079
As1 -0.02179 -0.01226 -0.04842
As2 -0.10424 0.02704 -0.56658
As3 0.00855 -0.00161 -0.01557
As4 0.00358 0.00164 0.01030
As5 0.00081 0.00170 0.01306
As6 -0.00350 -0.00159 0.01132
Eu1 -0.01515 -0.00807 0.00583
Eu2 0.00316 -0.00002 0.01977
W1 0.10750 0.01337 -0.08214
W2 0.01039 -0.00368 -0.03579
W3 -0.03483 -0.00035 0.06019
W4 -0.00138 -0.00218 0.01136
W5 0.00159 0.00047 0.02217
W6 0.01460 0.00516 0.02945

As3 moved by 0.00000 -0.01500 0.00000; energy -129564.745472
O1 0.15525 -0.13685 -0.02034
O2 0.00050 0.00036 -0.00192
O3 -0.00201 0.00049 -0.00030
O4 -0.10075 -0.16470 0.08893
O5 0.00151 -0.00150 -0.00017
O6 -0.00349 0.00086 -0.00172
O7 -0.00042 0.00121 0.00029
O8 0.00037 0.00070 -0.00109
O9 -0.07744 -0.04924 -0.03653
O10 -0.00101 0.00096 -0.00129
O11 -0.00020 -0.00065 0.00219
O12 0.00448 -0.00215 0.00220
O13 0.00213 0.01567 0.00174
O14 0.00125 0.02028 -0.00085
O15 0.00016 -0.00105 -0.00012
O16 0.00217 -0.00272 -0.00198
O17 0.00149 0.00025 -0.00028
O18 0.01162 -0.04599 -0.05771
O19 -0.00039 0.00217 0.00074
O20 -0.00009 0.00097 -0.00023
O21 0.00059 -0.00350 -0.00009
O22 -0.00006 -0.00039 0.00137
O23 -0.00017 0.00062 0.00171
O24 -0.00065 -0.00064 0.00049
O25 -0.00157 -0.00347 0.00079
O26 -0.00550 0.02808 -0.00348
O27 0.00033 -0.00072 0.00162
O28 -0.00121 -0.00010 0.00087
O29 0.00006 -0.00108 0.00409
O30 0.00025 -0.00194 -0.00059
O31 0.00069 -0.00077 0.00129
O32 0.00077 -0.00092 -0.00023
O33 -0.00113 0.00167 0.00320
O34 -0.00083 0.00046 0.00013
O35 0.00927 0.01777 -0.00163
O36 0.00057 0.00106 0.00247
As1 0.00077 0.00294 0.00150
As2 0.00161 -0.00950 0.00283
As3 0.03474 0.61559 0.05664
As4 0.00104 0.00402 -0.00402
As5 0.00015 0.00122 -0.00064
As6 0.00045 -0.00093 -0.00462
Eu1 -0.00041 0.00011 0.00009
Eu2 -0.01265 -0.01080 -0.01425
W1 0.00010 -0.00749 0.00107
W2 -0.00957 0.00566 -0.00628
W3 -0.01234 -0.27621 -0.01287
W4 -0.00017 -0.00367 -0.00379
W5 0.00161 0.00350 0.00285
W6 -0.00183 0.00036 -0.00203

As3 moved by 0.00000 0.01500 0.00000; energy -129564.745458
O1 -0.14146 0.12515 0.01911
O2 -0.00161 0.00016 0.00217
O3 0.00117 -0.00123 0.00271
O4 0.11238 0.18061 -0.09881
O5 -0.00048 0.00787 0.00036
O6 0.00354 -0.00221 0.00044
O7 0.00152 -0.00021 -0.00317
O8 -0.00038 0.00020 -0.00191
O9 0.07980 0.05256 0.03920
O10 -0.00074 0.00010 0.00120
O11 -0.00064 0.00139 0.00197
O12 -0.00587 0.00338 -0.00235
O13 -0.00164 -0.01429 -0.00083
O14 0.00081 -0.01814 -0.00094
O15 -0.00247 -0.00173 0.00435
O16 -0.00294 0.00181 0.00140
O17 0.00215 0.00052 -0.00102
O18 -0.01034 0.04242 0.05858
O19 -0.00035 0.00217 -0.00016
O20 0.00008 0.00050 -0.00102
O21 0.00048 -0.00300 0.00035
O22 -0.00004 -0.00024 0.00060
O23 -0.00066 0.00020 0.00074
O24 -0.00047 0.00001 -0.00024
O25 0.00267 0.00250 -0.00366
O26 0.00484 -0.02883 0.00018
O27 0.00007 -0.00044 0.00001
O28 -0.00062 -0.00095 -0.00091
O29 -0.00086 0.00032 0.00009
O30 -0.00187 0.00066 0.00045
O31 -0.00027 -0.00074 -0.00069
O32 0.00124 -0.00116 -0.00133
O33 -0.00122 0.00111 0.00104
O34 -0.00004 0.00045 -0.00063
O35 -0.00512 -0.01866 0.00003
O36 0.00026 0.00127 0.00025
As1 0.00104 -0.01013 -0.00577
As2 -0.00126 0.00499 -0.00261
As3 -0.06370 -0.62256 -0.04726
As4 0.00080 0.00314 -0.00022
As5 0.00007 0.00332 0.00040
As6 0.00051 -0.00120 -0.00153
Eu1 0.00027 0.00038 0.00240
Eu2 0.01248 0.01043 0.01643
W1 -0.00090 0.01440 -0.00566
W2 0.01100 -0.00566 0.01182
W3 0.01048 0.27547 0.01141
W4 -0.00024 -0.00322 -0.00095
W5 0.00008 -0.00346 0.00292
W6 -0.00153 0.00054 0.00108

As3 moved by -0.01352 0.00650 -0.00002; energy -129564.744823
O1 -0.22498 0.16064 0.03227
O2 0.00718 0.00576 -0.00314
O3 -0.00111 -0.00459 0.00180
O4 -0.04429 -0.02804 0.01153
O5 -0.00065 0.00918 0.00185
O6 0.01114 -0.00955 -0.00579
O7 0.00177 -0.00002 -0.00107
O8 0.00016 0.00045 -0.00153
O9 -0.34145 -0.04388 -0.14251
O10 -0.00256 0.00019 0.00160
O11 0.00223 0.00113 0.00307
O12 -0.00924 0.00252 -0.00154
O13 0.01558 -0.00819 0.01662
O14 -0.00850 -0.00738 0.00658
O15 0.00701 0.00491 -0.00133
O16 0.01146 0.00106 0.00170
O17 0.00200 0.00046 -0.00083
O18 -0.04571 0.02515 0.05561
O19 -0.00024 0.00207 0.00005
O20 -0.00020 0.00121 -0.00036
O21 0.00040 -0.00360 -0.00096
O22 0.00008 -0.00015 0.00075
O23 -0.00074 0.00114 -0.00014
O24 -0.00094 -0.00118 0.00057
O25 -0.00787 -0.00039 0.00445
O26 -0.02685 -0.00338 -0.01781
O27 0.00012 -0.00063 0.00058
O28 -0.00371 0.00029 -0.00105
O29 0.00246 -0.00372 0.00723
O30 -0.00101 0.00117 -0.00501
O31 0.00102 -0.00092 0.00096
O32 0.00063 -0.00114 -0.00128
O33 -0.00107 0.00119 0.00140
O34 -0.00013 0.00057 -0.00067
O35 0.02521 -0.01472 -0.01067
O36 0.00009 0.00120 0.00026
As1 -0.03203 -0.00608 0.00142
As2 0.00307 0.00236 -0.00848
As3 0.68057 -0.20512 0.05616
As4 0.00161 0.00428 -0.00618
As5 0.00147 0.00250 0.00381
As6 0.00021 -0.00108 -0.00199
Eu1 0.00024 -0.00008 0.00118
Eu2 -0.01984 -0.02224 -0.02645
W1 -0.02477 0.00610 0.00098
W2 0.01719 -0.00527 0.00466
W3 -0.00148 0.13988 0.01373
W4 -0.00023 -0.00314 -0.00128
W5 0.00902 -0.00123 0.00958
W6 -0.00230 0.00029 -0.00027

As3 moved by 0.01352 -0.00650 0.00002; energy -129564.744742
O1 0.24387 -0.18401 -0.03550
O2 -0.00828 -0.00518 0.00329
O3 0.00033 0.00390 0.00071
O4 0.04189 0.02156 -0.00999
O5 0.00174 -0.00284 -0.00160
O6 -0.01090 0.00798 0.00430
O7 -0.00064 0.00103 -0.00181
O8 -0.00008 0.00050 -0.00155
O9 0.32278 0.03707 0.13228
O10 0.00056 0.00088 -0.00182
O11 -0.00281 -0.00027 0.00116
O12 0.00783 -0.00127 0.00141
O13 -0.01485 0.00975 -0.01565
O14 0.01041 0.00955 -0.00813
O15 -0.00913 -0.00758 0.00526
O16 -0.01240 -0.00208 -0.00245
O17 0.00168 0.00032 -0.00051
O18 0.04777 -0.02838 -0.05416
O19 -0.00047 0.00224 0.00054
O20 0.00017 0.00026 -0.00083
O21 0.00068 -0.00286 0.00121
O22 -0.00015 -0.00043 0.00123
O23 -0.00003 -0.00036 0.00260
O24 -0.00020 0.00052 -0.00029
O25 0.00898 -0.00061 -0.00723
O26 0.02665 0.00269 0.01451
O27 0.00027 -0.00065 0.00127
O28 0.00177 -0.00140 0.00072
O29 -0.00284 0.00277 -0.00280
O30 -0.00085 -0.00256 0.00495
O31 -0.00055 -0.00059 -0.00027
O32 0.00141 -0.00095 -0.00030
O33 -0.00112 0.00147 0.00258
O34 -0.00071 0.00032 0.00012
O35 -0.02120 0.01394 0.00919
O36 0.00074 0.00112 0.00247
As1 0.03339 -0.00135 -0.00563
As2 -0.00271 -0.00694 0.00827
As3 -0.67981 0.24321 -0.04394
As4 0.00029 0.00295 0.00135
As5 -0.00136 0.00203 -0.00404
As6 0.00053 -0.00101 -0.00427
Eu1 -0.00061 0.00063 0.00155
Eu2 0.01928 0.02153 0.02888
W1 0.02489 0.00116 -0.00531
W2 -0.01610 0.00539 0.00089
W3 -0.00151 -0.14165 -0.01507
W4 -0.00012 -0.00366 -0.00320
W5 -0.00725 0.00130 -0.00359
W6 -0.00118 0.00057 -0.00077

As3 moved by 0.00085 0.00000 -0.01498; energy -129564.744930
O1 0.04100 -0.04213 -0.05183
O2 -0.01018 -0.00219 -0.00788
O3 0.00441 0.01767 0.00734
O4 0.05597 0.08593 -0.08963
O5 0.00116 -0.01884 0.00498
O6 -0.00755 -0.00180 -0.00840
O7 -0.00922 0.00444 0.01391
O8 0.00549 0.00304 0.00649
O9 -0.16836 -0.03457 -0.12254
O10 -0.00664 0.00263 -0.00512
O11 -0.00245 0.00000 -0.00197
O12 0.02515 -0.00554 0.01436
O13 -0.01692 0.00448 -0.03392
O14 0.00713 0.00128 -0.02131
O15 -0.00200 0.01012 -0.03226
O16 0.02948 -0.00216 -0.01135
O17 -0.00275 -0.00104 0.00489
O18 0.05641 -0.06299 -0.33836
O19 -0.00113 0.00435 0.00660
O20 -0.00013 0.00158 0.00297
O21 0.00146 -0.00905 0.00581
O22 -0.00046 -0.00295 0.00668
O23 -0.00024 0.00465 0.00668
O24 -0.00040 -0.00222 0.00408
O25 -0.01109 -0.00270 0.01745
O26 0.00395 0.00166 -0.00067
O27 0.00257 -0.00249 0.01106
O28 0.00067 0.00093 0.00776
O29 0.00149 -0.00362 0.01226
O30 -0.00248 -0.00044 0.00232
O31 0.00435 -0.00073 0.01113
O32 -0.00058 -0.00087 0.00747
O33 -0.00085 0.00508 0.01643
O34 -0.00745 0.00043 0.00680
O35 -0.00131 -0.00319 0.00064
O36 0.00329 0.00070 0.01948
As1 0.03187 -0.00264 0.01940
As2 0.01095 -0.00654 0.01342
As3 0.04035 0.04461 0.68977
As4 -0.00072 0.00530 -0.01727
As5 -0.00316 0.00331 -0.01491
As6 0.00099 0.00049 -0.02550
Eu1 -0.00169 0.00007 -0.01972
Eu2 -0.02166 -0.01681 -0.01708
W1 -0.00919 -0.00005 0.04606
W2 -0.06278 0.00891 -0.10624
W3 0.00949 0.01803 0.03669
W4 0.00129 -0.00513 -0.02193
W5 0.01585 0.00154 -0.03116
W6 -0.00336 -0.00060 -0.02382

As3 moved by -0.00085 0.00000 0.01498; energy -129564.744615
O1 -0.04182 0.04361 0.05512
O2 0.00924 0.00289 0.00817
O3 -0.00516 -0.01837 -0.00488
O4 -0.05504 -0.08670 0.09100
O5 -0.00011 0.02529 -0.00483
O6 0.00765 0.00031 0.00723
O7 0.01023 -0.00342 -0.01671
O8 -0.00538 -0.00208 -0.00948
O9 0.16332 0.03489 0.12548
O10 0.00476 -0.00157 0.00506
O11 0.00175 0.00079 0.00627
O12 -0.02635 0.00673 -0.01434
O13 0.01737 -0.00302 0.03466
O14 -0.00515 0.00075 0.01983
O15 -0.00013 -0.01273 0.03619
O16 -0.03079 0.00129 0.01087
O17 0.00636 0.00179 -0.00617
O18 -0.05995 0.06847 0.38091
O19 0.00039 0.00002 -0.00597
O20 0.00011 -0.00010 -0.00418
O21 -0.00038 0.00248 -0.00552
O22 0.00037 0.00231 -0.00466
O23 -0.00055 -0.00378 -0.00419
O24 -0.00073 0.00155 -0.00379
O25 0.01202 0.00168 -0.01987
O26 -0.00414 -0.00255 -0.00276
O27 -0.00215 0.00126 -0.00926
O28 -0.00256 -0.00201 -0.00798
O29 -0.00201 0.00272 -0.00788
O30 0.00061 -0.00094 -0.00255
O31 -0.00388 -0.00078 -0.01042
O32 0.00260 -0.00122 -0.00900
O33 -0.00140 -0.00235 -0.01228
O34 0.00652 0.00047 -0.00727
O35 0.00519 0.00238 -0.00216
O36 -0.00243 0.00162 -0.01658
As1 -0.03021 -0.00443 -0.02388
As2 -0.01073 0.00197 -0.01367
As3 -0.03049 -0.05397 -0.73972
As4 0.00257 0.00186 0.01260
As5 0.00326 0.00122 0.01463
As6 -0.00012 -0.00259 0.01912
Eu1 0.00129 0.00047 0.02221
Eu2 0.02116 0.01610 0.01995
W1 0.00900 0.00677 -0.05083
W2 0.06416 -0.00870 0.11259
W3 -0.01289 -0.01877 -0.03760
W4 -0.00163 -0.00169 0.01725
W5 -0.01363 -0.00142 0.03665
W6 -0.00009 0.00146 0.02268

Eu1 moved by 0.00000 -0.01500 0.00000; energy -129564.749132
O1 0.00050 -0.00001 0.00120
O2 -0.00347 0.01168 0.00462
O3 0.00350 -0.00231 0.00219
O4 0.00026 -0.00177 0.00063
O5 0.00368 0.00538 -0.00012
O6 -0.00380 -0.01035 0.00570
O7 -0.02102 -0.00287 0.01223
O8 0.01253 -0.00798 0.01389
O9 0.00022 0.00083 0.00133
O10 -0.00102 -0.00696 -0.00120
O11 -0.01731 -0.02803 -0.02925
O12 -0.01556 -0.00784 -0.01610
O13 0.00609 0.00281 0.00896
O14 0.00362 0.00235 -0.00765
O15 -0.00040 -0.00130 0.00127
O16 -0.00176 -0.00105 -0.00128
O17 0.02039 -0.00401 -0.01196
O18 -0.00076 -0.00142 -0.00139
O19 -0.00532 0.01073 0.00033
O20 0.00033 0.00915 -0.00165
O21 0.00076 -0.00462 0.00033
O22 -0.00707 -0.00666 0.00199
O23 -0.00043 0.00145 0.00113
O24 0.00059 -0.00648 0.00121
O25 -0.00004 -0.00067 -0.00112
O26 0.00203 -0.00100 -0.00020
O27 0.01114 -0.02774 0.03129
O28 0.00222 -0.00005 0.00322
O29 -0.00063 -0.00070 0.00373
O30 -0.00214 -0.00069 0.00046
O31 0.00053 -0.00138 -0.00015
O32 0.00524 -0.00134 -0.00246
O33 0.00468 -0.00655 0.00980
O34 -0.00784 0.00073 0.00365
O35 0.00199 -0.00036 0.00003
O36 -0.00417 0.00324 -0.00830
As1 0.00271 -0.01617 -0.03701
As2 -0.02018 -0.00600 0.00694
As3 0.00007 0.00093 -0.00330
As4 0.00243 0.00289 0.00010
As5 -0.00240 0.00244 -0.00001
As6 0.02986 -0.01172 0.01512
Eu1 -0.00016 0.12997 0.01210
Eu2 -0.00022 -0.00024 -0.00211
W1 0.00298 0.00282 0.01185
W2 0.05312 -0.00485 0.01003
W3 -0.00735 0.00074 -0.00470
W4 -0.00298 -0.00999 -0.03187
W5 0.00745 0.00105 0.00380
W6 -0.05288 -0.00606 -0.00720

Eu1 moved by 0.00000 0.01500 0.00000; energy -129564.749144
O1 -0.00061 0.00065 0.00078
O2 0.00238 -0.01106 -0.00434
O3 -0.00431 0.00146 0.00031
O4 -0.00101 -0.00260 -0.00004
O5 -0.00259 0.00119 0.00043
O6 0.00380 0.00888 -0.00693
O7 0.02257 0.00331 -0.01529
O8 -0.01180 0.00942 -0.01664
O9 0.00018 0.00031 0.00028
O10 -0.00052 0.00831 0.00073
O11 0.01574 0.02797 0.03161
O12 0.01343 0.00963 0.01571
O13 -0.00574 -0.00132 -0.00845
O14 -0.00157 -0.00027 0.00607
O15 -0.00196 -0.00150 0.00301
O16 0.00086 0.00014 0.00082
O17 -0.01716 0.00433 0.01080
O18 0.00159 -0.00091 0.00417
O19 0.00462 -0.00644 0.00023
O20 -0.00034 -0.00767 0.00039
O21 0.00030 -0.00188 -0.00007
O22 0.00697 0.00604 -0.00005
O23 -0.00040 -0.00064 0.00133
O24 -0.00172 0.00583 -0.00096
O25 0.00115 -0.00030 -0.00180
O26 -0.00206 0.00012 -0.00278
O27 -0.00981 0.02585 -0.02816
O28 -0.00401 -0.00098 -0.00318
O29 -0.00026 -0.00002 0.00043
O30 0.00064 -0.00056 -0.00067
O31 -0.00011 -0.00013 0.00075
O32 -0.00324 -0.00075 0.00091
O33 -0.00728 0.00972 -0.00487
O34 0.00696 0.00018 -0.00414
O35 0.00165 -0.00041 -0.00131
O36 0.00505 -0.00091 0.01112
As1 -0.00101 0.00906 0.03262
As2 0.02032 0.00144 -0.00732
As3 0.00093 0.00120 -0.00290
As4 -0.00062 0.00424 -0.00424
As5 0.00262 0.00210 -0.00025
As6 -0.02887 0.00954 -0.02114
Eu1 -0.00041 -0.12845 -0.00944
Eu2 0.00012 -0.00029 0.00453
W1 -0.00336 0.00401 -0.01665
W2 -0.05146 0.00477 -0.00453
W3 0.00402 -0.00165 0.00375
W4 0.00255 0.00305 0.02716
W5 -0.00580 -0.00100 0.00190
W6 0.04956 0.00700 0.00635

Eu1 moved by -0.01352 0.00650 -0.00002; energy -129564.749153
O1 -0.00001 0.00049 0.00139
O2 -0.00231 0.00397 0.00165
O3 0.00244 -0.00146 -0.00140
O4 -0.00055 -0.00257 0.00089
O5 0.00407 0.00526 -0.00077
O6 -0.00071 -0.00186 0.00024
O7 0.03241 -0.00481 -0.02729
O8 0.00083 0.00309 0.00892
O9 0.00066 0.00098 0.00212
O10 -0.00917 0.00302 -0.00320
O11 -0.00404 -0.00053 -0.00024
O12 0.01593 0.00879 0.02555
O13 0.00098 0.00073 0.00085
O14 0.00166 0.00119 -0.00079
O15 -0.00077 -0.00133 0.00233
O16 0.00140 -0.00109 0.00023
O17 0.01746 0.00570 -0.01432
O18 0.00147 -0.00149 0.00528
O19 0.00765 -0.00375 0.00222
O20 -0.00081 -0.00798 0.00100
O21 0.00048 -0.00259 0.00096
O22 0.00967 0.00608 0.00370
O23 -0.00033 -0.00013 0.00236
O24 -0.00182 0.00577 -0.00031
O25 0.00014 -0.00062 -0.00052
O26 0.00044 -0.00065 -0.00106
O27 -0.01064 0.01998 -0.02316
O28 -0.00399 -0.00077 -0.00135
O29 0.00034 -0.00092 0.00292
O30 0.00189 -0.00018 0.00074
O31 0.00433 0.00067 0.00511
O32 -0.00109 -0.00033 0.00096
O33 -0.01214 0.00770 -0.00188
O34 0.00647 0.00008 -0.00284
O35 0.00149 -0.00032 -0.00022
O36 0.00571 -0.00087 0.01382
As1 0.00230 -0.00357 -0.00586
As2 -0.00741 -0.00788 0.00963
As3 0.00094 0.00082 -0.00449
As4 -0.00151 0.00457 -0.00521
As5 0.00256 0.00232 -0.00309
As6 -0.03738 0.01483 -0.03174
Eu1 0.11463 -0.05552 0.03806
Eu2 -0.00058 -0.00010 -0.00042
W1 0.00438 0.00237 -0.00217
W2 -0.09343 0.01963 -0.00703
W3 -0.00201 -0.00024 -0.00210
W4 0.00462 0.00288 0.02164
W5 -0.00603 -0.00111 -0.00238
W6 -0.05060 -0.01826 -0.00870

Eu1 moved by 0.01352 -0.00650 0.00002; energy -129564.749142
O1 -0.00010 0.00017 0.00063
O2 0.00122 -0.00344 -0.00144
O3 -0.00319 0.00034 0.00402
O4 -0.00020 -0.00183 -0.00025
O5 -0.00286 0.00170 0.00122
O6 0.00072 0.00050 -0.00155
O7 -0.02983 0.00451 0.02411
O8 -0.00007 -0.00152 -0.01172
O9 -0.00022 0.00028 -0.00027
O10 0.00763 -0.00181 0.00277
O11 0.00368 0.00146 0.00456
O12 -0.01946 -0.00582 -0.02608
O13 -0.00066 0.00074 -0.00031
O14 0.00049 0.00092 -0.00081
O15 -0.00147 -0.00138 0.00178
O16 -0.00247 0.00019 -0.00056
O17 -0.01417 -0.00518 0.01308
O18 -0.00057 -0.00084 -0.00220
O19 -0.00831 0.00813 -0.00171
O20 0.00077 0.00941 -0.00221
O21 0.00059 -0.00390 -0.00068
O22 -0.00969 -0.00674 -0.00176
O23 -0.00048 0.00093 0.00012
O24 0.00068 -0.00640 0.00057
O25 0.00097 -0.00038 -0.00236
O26 -0.00036 -0.00028 -0.00196
O27 0.01194 -0.02250 0.02696
O28 0.00213 -0.00029 0.00129
O29 -0.00105 0.00011 0.00139
O30 -0.00344 -0.00108 -0.00091
O31 -0.00388 -0.00218 -0.00444
O32 0.00309 -0.00175 -0.00247
O33 0.00988 -0.00472 0.00647
O34 -0.00734 0.00083 0.00231
O35 0.00215 -0.00045 -0.00108
O36 -0.00477 0.00318 -0.01089
As1 -0.00053 -0.00343 0.00166
As2 0.00702 0.00331 -0.01014
As3 -0.00009 0.00125 -0.00201
As4 0.00336 0.00257 0.00075
As5 -0.00235 0.00221 0.00278
As6 0.03801 -0.01703 0.02589
Eu1 -0.11576 0.05609 -0.03711
Eu2 0.00025 -0.00045 0.00292
W1 -0.00454 0.00437 -0.00240
W2 0.09480 -0.01972 0.01143
W3 -0.00139 -0.00064 0.00105
W4 -0.00492 -0.00971 -0.02619
W5 0.00768 0.00116 0.00808
W6 0.04716 0.01911 0.00771

Eu1 moved by 0.00085 0.00000 -0.01498; energy -129564.748170
O1 0.00054 0.00258 0.00762
O2 -0.00284 0.00887 0.00990
O3 -0.00375 0.00406 -0.00113
O4 -0.00040 -0.00400 0.00736
O5 -0.00241 -0.00426 -0.00287
O6 -0.00142 -0.00718 0.01092
O7 0.00252 -0.00169 -0.01782
O8 -0.00849 -0.00328 -0.02247
O9 0.00355 0.00348 0.01373
O10 -0.00201 0.00462 -0.01362
O11 -0.02151 -0.03295 -0.04395
O12 -0.00736 0.00389 -0.01584
O13 0.01307 0.00244 0.02043
O14 -0.00712 0.00002 0.01258
O15 -0.00173 -0.00837 0.02555
O16 0.00033 -0.00189 0.00318
O17 0.00575 0.00370 -0.01358
O18 0.00060 -0.00007 0.01110
O19 0.00662 -0.00725 -0.00231
O20 -0.00189 0.00880 0.00584
O21 0.00177 -0.00748 0.00685
O22 0.00832 0.00719 -0.00022
O23 0.00023 0.00273 0.00772
O24 -0.00220 -0.00804 0.00932
O25 -0.00796 -0.00336 0.00856
O26 0.00997 -0.00445 0.01149
O27 -0.01292 0.02919 -0.05160
O28 0.00290 0.00273 0.01566
O29 0.00038 -0.00615 0.02030
O30 0.00911 0.00252 0.01206
O31 -0.00110 -0.00118 0.00538
O32 0.00403 0.00002 0.00671
O33 0.00874 -0.00376 0.00103
O34 -0.01579 0.00087 0.01151
O35 -0.00576 0.00177 0.00806
O36 0.00650 -0.00043 0.02096
As1 -0.00506 -0.02286 -0.05813
As2 0.02707 0.00404 -0.00450
As3 -0.00024 -0.00011 -0.02396
As4 0.01043 0.00778 -0.02585
As5 -0.00417 0.00363 -0.01874
As6 -0.03588 0.01347 -0.02247
Eu1 0.03862 0.01253 0.25973
Eu2 -0.00346 0.00304 -0.04135
W1 -0.00295 0.01381 -0.04203
W2 -0.00176 0.00102 0.00939
W3 -0.00603 0.00167 -0.03611
W4 -0.00015 -0.01939 -0.05931
W5 0.00252 -0.00031 -0.03314
W6 0.00280 -0.00204 0.00808

Eu1 moved by -0.00085 0.00000 0.01498; energy -129564.748207
O1 -0.00063 -0.00196 -0.00564
O2 0.00172 -0.00819 -0.00960
O3 0.00290 -0.00467 0.00352
O4 -0.00033 -0.00035 -0.00677
O5 0.00343 0.01048 0.00303
O6 0.00140 0.00562 -0.01203
O7 -0.00106 0.00244 0.01483
O8 0.00899 0.00445 0.01947
O9 -0.00318 -0.00229 -0.01204
O10 0.00084 -0.00265 0.01186
O11 0.01940 0.03126 0.04542
O12 0.00520 -0.00241 0.01556
O13 -0.01259 -0.00091 -0.01978
O14 0.00913 0.00205 -0.01420
O15 -0.00057 0.00560 -0.02136
O16 -0.00106 0.00094 -0.00376
O17 -0.00249 -0.00322 0.01235
O18 0.00017 -0.00225 -0.00855
O19 -0.00738 0.01180 0.00300
O20 0.00187 -0.00749 -0.00707
O21 -0.00070 0.00098 -0.00657
O22 -0.00847 -0.00799 0.00232
O23 -0.00105 -0.00192 -0.00524
O24 0.00109 0.00747 -0.00910
O25 0.00907 0.00237 -0.01143
O26 -0.00993 0.00353 -0.01451
O27 0.01497 -0.03290 0.05650
O28 -0.00479 -0.00378 -0.01568
O29 -0.00114 0.00537 -0.01603
O30 -0.01059 -0.00377 -0.01221
O31 0.00169 -0.00031 -0.00456
O32 -0.00214 -0.00212 -0.00815
O33 -0.01170 0.00775 0.00477
O34 0.01503 0.00003 -0.01206
O35 0.00942 -0.00253 -0.00937
O36 -0.00561 0.00276 -0.01797
As1 0.00676 0.01519 0.05281
As2 -0.02648 -0.00841 0.00423
As3 0.00116 0.00223 0.01782
As4 -0.00877 -0.00068 0.02153
As5 0.00443 0.00090 0.01841
As6 0.03711 -0.01582 0.01616
Eu1 -0.03956 -0.00870 -0.25735
Eu2 0.00319 -0.00356 0.04383
W1 0.00257 -0.00674 0.03712
W2 0.00365 -0.00109 -0.00284
W3 0.00258 -0.00255 0.03506
W4 -0.00018 0.01285 0.05537
W5 -0.00095 0.00034 0.03877
W6 -0.00642 0.00284 -0.00984

W1 moved by 0.00000 -0.01500 0.00000; energy -129564.746067
O1 0.00265 0.00107 0.00272
O2 -0.04050 -0.05335 -0.02029
O3 -0.00451 0.00275 0.00262
O4 -0.00142 -0.00034 0.00119
O5 -0.00015 -0.00132 0.00101
O6 0.02867 -0.14775 -0.05014
O7 0.00196 0.00205 -0.00163
O8 -0.00153 0.00009 -0.00412
O9 0.00425 0.01394 0.00129
O10 -0.01569 -0.01789 -0.00900
O11 0.00106 0.03712 -0.00795
O12 -0.00013 0.00002 -0.00053
O13 -0.00411 0.03481 -0.00674
O14 -0.00050 -0.01520 0.00817
O15 0.02862 -0.06407 0.13791
O16 -0.00193 -0.03744 0.01304
O17 0.00267 0.00057 -0.00169
O18 0.00026 0.00926 -0.00014
O19 -0.00022 0.00154 -0.00025
O20 0.00000 0.00060 -0.00103
O21 0.00047 -0.00282 -0.00031
O22 -0.00005 0.00023 0.00042
O23 -0.00038 0.00008 0.00083
O24 -0.00055 -0.00010 -0.00031
O25 0.00144 -0.00009 -0.00208
O26 0.00326 -0.00083 -0.00092
O27 -0.00031 -0.00027 -0.00018
O28 -0.00062 -0.00105 -0.00145
O29 -0.00082 0.00065 0.00012
O30 -0.00242 -0.00139 -0.00146
O31 -0.00044 -0.00070 -0.00111
O32 0.00135 -0.00109 -0.00181
O33 -0.00107 0.00077 0.00053
O34 0.00016 0.00044 -0.00093
O35 0.00154 0.00313 -0.00018
O36 0.00016 0.00123 -0.00035
As1 0.01119 -0.30067 0.04548
As2 0.02084 0.02089 -0.00891
As3 -0.00170 -0.00987 -0.00671
As4 0.00110 0.00318 -0.00038
As5 -0.00014 0.00222 0.00117
As6 0.00032 -0.00130 -0.00135
Eu1 -0.00152 -0.00027 0.01157
Eu2 -0.00402 -0.00697 0.01731
W1 -0.02120 0.53732 -0.12086
W2 -0.00297 0.00030 0.00357
W3 -0.00345 -0.00750 -0.00360
W4 -0.00029 -0.00306 -0.00017
W5 0.00161 0.00026 0.00539
W6 -0.00094 0.00081 0.00225

W1 moved by 0.00000 0.01500 0.00000; energy -129564.746220
O1 -0.00277 -0.00058 -0.00073
O2 0.04266 0.07039 0.02569
O3 0.00353 -0.00341 -0.00013
O4 0.00066 -0.00398 -0.00056
O5 0.00108 0.00771 -0.00071
O6 -0.02658 0.12343 0.04513
O7 -0.00098 -0.00105 -0.00128
O8 0.00146 0.00077 0.00106
O9 -0.00373 -0.01252 0.00068
O10 0.01295 0.01894 0.00790
O11 -0.00202 -0.03629 0.01220
O12 -0.00142 0.00120 0.00040
O13 0.00449 -0.03343 0.00737
O14 0.00088 0.01725 -0.00960
O15 -0.03031 0.05815 -0.13253
O16 0.00547 0.03625 -0.01516
O17 0.00098 0.00021 0.00038
O18 0.00042 -0.01162 0.00293
O19 -0.00052 0.00278 0.00082
O20 -0.00002 0.00087 -0.00022
O21 0.00060 -0.00366 0.00056
O22 -0.00006 -0.00084 0.00154
O23 -0.00044 0.00072 0.00162
O24 -0.00058 -0.00056 0.00056
O25 -0.00031 -0.00089 -0.00084
O26 -0.00307 -0.00009 -0.00206
O27 0.00072 -0.00091 0.00174
O28 -0.00120 -0.00002 0.00135
O29 0.00005 -0.00142 0.00410
O30 0.00078 0.00014 0.00118
O31 0.00084 -0.00080 0.00168
O32 0.00067 -0.00100 0.00023
O33 -0.00130 0.00199 0.00371
O34 -0.00101 0.00046 0.00041
O35 0.00207 -0.00386 -0.00107
O36 0.00066 0.00111 0.00302
As1 -0.01048 0.29339 -0.04840
As2 -0.02052 -0.02533 0.00860
As3 0.00303 0.01202 0.00027
As4 0.00073 0.00390 -0.00391
As5 0.00032 0.00231 -0.00139
As6 0.00067 -0.00087 -0.00477
Eu1 0.00138 0.00092 -0.00882
Eu2 0.00360 0.00606 -0.01440
W1 0.01357 -0.52022 0.11490
W2 0.00556 -0.00040 0.00174
W3 -0.00016 0.00665 0.00210
W4 -0.00013 -0.00377 -0.00453
W5 0.00014 -0.00021 0.00046
W6 -0.00239 0.00012 -0.00315

W1 moved by -0.01352 0.00650 -0.00002; energy -129564.744392
O1 0.00979 0.01306 0.00420
O2 -0.00902 -0.01115 0.00335
O3 0.01523 -0.02307 0.00809
O4 0.00582 -0.01270 -0.00061
O5 0.01755 0.03341 0.01186
O6 -0.03339 0.09151 0.02214
O7 0.01505 -0.00649 -0.00715
O8 0.00193 0.00034 0.00133
O9 -0.00091 -0.00461 -0.00009
O10 -0.02954 0.00737 0.00719
O11 -0.00462 -0.00923 0.01074
O12 0.00796 0.00270 -0.00990
O13 0.00781 -0.01769 0.00396
O14 -0.00221 0.00720 0.00770
O15 -0.09118 0.04516 -0.12856
O16 -0.44473 0.01170 0.15651
O17 0.00172 0.00032 -0.00049
O18 0.01480 -0.00886 0.00750
O19 -0.00037 0.00313 0.00014
O20 0.00001 0.00068 -0.00063
O21 0.00061 -0.00369 0.00006
O22 0.00008 -0.00095 0.00106
O23 -0.00039 0.00080 0.00113
O24 -0.00055 -0.00031 0.00015
O25 0.00052 -0.00068 -0.00170
O26 0.00193 0.00118 -0.00434
O27 0.00092 -0.00098 0.00072
O28 -0.00130 -0.00027 0.00010
O29 -0.00005 -0.00089 0.00268
O30 0.00059 -0.00054 0.00106
O31 0.00046 -0.00079 0.00077
O32 0.00086 -0.00102 -0.00057
O33 -0.00156 0.00172 0.00216
O34 -0.00049 0.00048 -0.00011
O35 0.01157 -0.00433 -0.00315
O36 0.00047 0.00115 0.00167
As1 0.00561 0.11283 -0.02360
As2 -0.09381 -0.00816 -0.09739
As3 -0.02343 0.00615 -0.01135
As4 0.00074 0.00363 -0.00232
As5 0.00026 0.00225 0.00032
As6 0.00050 -0.00100 -0.00252
Eu1 0.00637 0.00336 -0.00535
Eu2 0.00481 0.00490 -0.00523
W1 0.73718 -0.23724 -0.01820
W2 -0.08358 0.00354 0.04458
W3 -0.04646 -0.00040 0.02453
W4 -0.00007 -0.00351 -0.00253
W5 -0.00033 -0.00001 0.00205
W6 -0.00315 -0.00005 -0.00192

W1 moved by 0.01352 -0.00650 0.00002; energy -129564.744446
O1 -0.00976 -0.01233 -0.00201
O2 0.00751 0.01221 -0.00298
O3 -0.01616 0.02251 -0.00569
O4 -0.00657 0.00834 0.00136
O5 -0.01670 -0.02728 -0.01173
O6 0.03275 -0.09557 -0.02420
O7 -0.01421 0.00761 0.00432
O8 -0.00190 0.00057 -0.00435
O9 0.00150 0.00614 0.00216
O10 0.02769 -0.00641 -0.00654
O11 0.00378 0.01016 -0.00642
O12 -0.00945 -0.00145 0.00978
O13 -0.00766 0.01887 -0.00348
O14 0.00880 -0.00520 -0.00997
O15 0.08938 -0.04842 0.13103
O16 0.41139 -0.01660 -0.14013
O17 0.00192 0.00045 -0.00080
O18 -0.01398 0.00669 -0.00482
O19 -0.00036 0.00120 0.00044
O20 -0.00004 0.00080 -0.00060
O21 0.00046 -0.00277 0.00020
O22 -0.00017 0.00033 0.00091
O23 -0.00041 -0.00002 0.00132
O24 -0.00058 -0.00036 0.00011
O25 0.00065 -0.00031 -0.00117
O26 -0.00163 -0.00221 0.00144
O27 -0.00049 -0.00022 0.00092
O28 -0.00055 -0.00081 -0.00025
O29 -0.00056 0.00004 0.00165
O30 -0.00234 -0.00074 -0.00139
O31 -0.00002 -0.00072 -0.00013
O32 0.00116 -0.00107 -0.00100
O33 -0.00077 0.00103 0.00203
O34 -0.00036 0.00042 -0.00042
O35 -0.00811 0.00365 0.00193
O36 0.00035 0.00118 0.00103
As1 -0.00389 -0.12094 0.02011
As2 0.09588 0.00403 0.09912
As3 0.02392 -0.00423 0.00478
As4 0.00113 0.00354 -0.00221
As5 -0.00010 0.00229 -0.00058
As6 0.00044 -0.00114 -0.00365
Eu1 -0.00669 -0.00290 0.00800
Eu2 -0.00566 -0.00581 0.00826
W1 -0.71076 0.25205 -0.00361
W2 0.08617 -0.00388 -0.03913
W3 0.04346 -0.00041 -0.02626
W4 -0.00033 -0.00333 -0.00214
W5 0.00214 0.00006 0.00383
W6 -0.00024 0.00095 0.00094

W1 moved by 0.00085 0.00000 -0.01498; energy -129564.742765
O1 0.00247 -0.00454 -0.01254
O2 -0.01058 -0.03739 -0.05424
O3 0.00793 0.00013 -0.00900
O4 0.00192 0.00095 -0.00865
O5 0.00678 0.00534 -0.01144
O6 0.00898 0.01347 -0.05548
O7 -0.00428 0.00077 0.00210
O8 0.01008 0.00334 0.01300
O9 -0.00914 -0.00891 -0.01338
O10 0.03841 -0.00016 -0.02203
O11 -0.00153 -0.00415 -0.01359
O12 -0.01098 -0.00027 0.00678
O13 -0.01675 0.00674 -0.02729
O14 -0.01912 0.00897 -0.07153
O15 -0.10563 0.13735 -0.62953
O16 0.22256 0.01085 -0.16910
O17 -0.00162 -0.00098 0.00287
O18 -0.01266 -0.00063 -0.03357
O19 -0.00108 0.00549 0.00609
O20 -0.00028 0.00191 0.00342
O21 0.00150 -0.00752 0.00501
O22 -0.00013 -0.00357 0.00652
O23 -0.00018 0.00326 0.00585
O24 -0.00060 -0.00254 0.00442
O25 -0.00411 -0.00235 0.00255
O26 -0.01860 0.00153 -0.00291
O27 0.00392 -0.00315 0.01084
O28 -0.00109 0.00192 0.01070
O29 0.00150 -0.00533 0.01602
O30 0.01252 0.00159 0.01338
O31 0.00516 -0.00090 0.01192
O32 -0.00115 -0.00073 0.00811
O33 -0.00144 0.00573 0.01732
O34 -0.00638 0.00043 0.00628
O35 0.00936 -0.00349 -0.00285
O36 0.00299 0.00061 0.01821
As1 0.00967 -0.03430 0.04548
As2 -0.09307 -0.01322 0.08036
As3 0.00682 0.00447 0.04646
As4 -0.00056 0.00567 -0.01803
As5 -0.00031 0.00294 -0.01414
As6 0.00075 0.00042 -0.02285
Eu1 0.00656 0.01419 -0.03781
Eu2 0.01218 0.02924 -0.05571
W1 -0.10210 -0.12111 0.98532
W2 0.05251 -0.00245 0.00004
W3 0.01241 -0.00162 0.02914
W4 0.00070 -0.00561 -0.02354
W5 -0.00625 -0.00073 -0.02379
W6 -0.00804 -0.00170 -0.02515

W1 moved by -0.00085 0.00000 0.01498; energy -129564.742937
O1 -0.00242 0.00515 0.01437
O2 0.00944 0.03819 0.05396
O3 -0.00866 -0.00107 0.01169
O4 -0.00261 -0.00531 0.00911
O5 -0.00574 0.00121 0.01188
O6 -0.00916 -0.01385 0.05345
O7 0.00539 0.00023 -0.00494
O8 -0.00998 -0.00236 -0.01601
O9 0.00943 0.01002 0.01524
O10 -0.03903 0.00053 0.02561
O11 0.00086 0.00506 0.01841
O12 0.00961 0.00152 -0.00685
O13 0.01683 -0.00537 0.02779
O14 0.02097 -0.00677 0.06904
O15 0.09416 -0.12626 0.58387
O16 -0.23351 -0.01175 0.16859
O17 0.00525 0.00173 -0.00415
O18 0.01333 -0.00173 0.03646
O19 0.00034 -0.00113 -0.00546
O20 0.00025 -0.00043 -0.00460
O21 -0.00041 0.00103 -0.00474
O22 0.00005 0.00293 -0.00450
O23 -0.00061 -0.00246 -0.00338
O24 -0.00054 0.00187 -0.00412
O25 0.00530 0.00136 -0.00546
O26 0.01839 -0.00250 -0.00029
O27 -0.00352 0.00188 -0.00898
O28 -0.00084 -0.00299 -0.01086
O29 -0.00196 0.00437 -0.01153
O30 -0.01406 -0.00291 -0.01334
O31 -0.00467 -0.00061 -0.01119
O32 0.00315 -0.00136 -0.00963
O33 -0.00077 -0.00304 -0.01325
O34 0.00550 0.00047 -0.00677
O35 -0.00557 0.00267 0.00144
O36 -0.00214 0.00171 -0.01535
As1 -0.00744 0.02797 -0.05112
As2 0.09414 0.00870 -0.08127
As3 -0.00609 -0.00230 -0.05231
As4 0.00243 0.00153 0.01325
As5 0.00047 0.00159 0.01384
As6 0.00007 -0.00250 0.01647
Eu1 -0.00702 -0.01384 0.04048
Eu2 -0.01262 -0.02948 0.05795
W1 0.11941 0.11285 -0.94067
W2 -0.05107 0.00257 0.00508
W3 -0.01572 0.00073 -0.02953
W4 -0.00104 -0.00121 0.01890
W5 0.00783 0.00076 0.02950
W6 0.00458 0.00255 0.02397

W2 moved by 0.00000 -0.01500 0.00000; energy -129564.746495
O1 0.00219 -0.00241 0.00064
O2 0.00132 -0.00060 0.00194
O3 -0.04772 -0.06599 -0.00641
O4 -0.00010 0.00103 -0.00156
O5 0.00015 -0.10025 -0.00833
O6 0.00071 0.00313 -0.00019
O7 0.07735 -0.04515 -0.05321
O8 0.00012 0.00665 0.00042
O9 -0.00222 -0.00030 -0.00304
O10 -0.00686 0.02908 -0.00382
O11 -0.00442 0.00872 0.00197
O12 0.04529 -0.02690 0.03467
O13 0.00464 0.01258 -0.00504
O14 -0.00046 0.02619 0.00758
O15 -0.00135 -0.00205 0.00465
O16 -0.01625 -0.01324 0.01258
O17 0.00254 0.00471 -0.00269
O18 0.00535 -0.02221 -0.00427
O19 0.00024 0.00193 -0.00082
O20 0.00000 0.00060 -0.00067
O21 0.00051 -0.00322 0.00000
O22 -0.00044 0.00026 0.00180
O23 -0.00042 0.00038 0.00111
O24 -0.00055 -0.00020 0.00004
O25 0.00080 -0.00045 -0.00179
O26 -0.00092 0.00027 -0.00181
O27 -0.00095 -0.00081 0.00095
O28 -0.00092 -0.00058 -0.00022
O29 -0.00053 -0.00022 0.00170
O30 -0.00077 -0.00073 -0.00011
O31 0.00013 -0.00054 -0.00001
O32 0.00106 -0.00087 -0.00102
O33 -0.00161 0.00097 0.00151
O34 -0.00014 0.00040 -0.00042
O35 0.00151 -0.00035 -0.00096
O36 0.00043 0.00081 0.00078
As1 -0.00295 -0.01354 -0.00342
As2 0.02153 -0.27691 0.00420
As3 -0.00263 0.00667 0.00561
As4 0.00095 0.00345 -0.00165
As5 0.00017 0.00220 0.00025
As6 0.00032 0.00242 -0.00465
Eu1 0.01931 -0.00452 0.00334
Eu2 0.00078 0.00077 0.00143
W1 0.00390 0.00382 -0.00466
W2 -0.09824 0.48290 0.02204
W3 0.00239 -0.00547 -0.00194
W4 -0.00029 -0.00323 -0.00177
W5 0.00061 0.00011 0.00354
W6 -0.00355 -0.00934 0.00176

W2 moved by 0.00000 0.01500 0.00000; energy -129564.746526
O1 -0.00227 0.00295 0.00131
O2 -0.00242 0.00119 -0.00171
O3 0.04936 0.08187 0.00781
O4 -0.00065 -0.00535 0.00214
O5 -0.00145 0.08555 0.00576
O6 -0.00069 -0.00463 -0.00108
O7 -0.07358 0.04347 0.04750
O8 -0.00013 -0.00572 -0.00342
O9 0.00265 0.00144 0.00464
O10 0.00517 -0.02814 0.00379
O11 0.00320 -0.00820 0.00179
O12 -0.04982 0.02942 -0.03794
O13 -0.00433 -0.01119 0.00573
O14 0.00239 -0.02410 -0.00931
O15 -0.00109 -0.00081 -0.00023
O16 0.01444 0.01191 -0.01251
O17 0.00105 -0.00401 0.00140
O18 -0.00387 0.01993 0.00924
O19 -0.00099 0.00236 0.00147
O20 0.00000 0.00090 -0.00056
O21 0.00056 -0.00333 0.00030
O22 0.00031 -0.00088 0.00020
O23 -0.00043 0.00046 0.00138
O24 -0.00057 -0.00046 0.00024
O25 0.00021 -0.00056 -0.00106
O26 0.00091 -0.00114 -0.00108
O27 0.00136 -0.00029 0.00061
O28 -0.00085 -0.00044 0.00038
O29 -0.00046 -0.00046 0.00245
O30 -0.00068 -0.00049 -0.00006
O31 0.00027 -0.00097 0.00061
O32 0.00094 -0.00121 -0.00047
O33 -0.00083 0.00191 0.00298
O34 -0.00080 0.00051 0.00000
O35 0.00208 -0.00043 -0.00026
O36 0.00041 0.00152 0.00207
As1 0.00517 0.00653 -0.00047
As2 -0.02301 0.27265 -0.00555
As3 0.00382 -0.00462 -0.01164
As4 0.00084 0.00364 -0.00246
As5 0.00006 0.00234 -0.00064
As6 0.00078 -0.00456 -0.00171
Eu1 -0.01945 0.00512 -0.00104
Eu2 -0.00071 -0.00128 0.00069
W1 -0.00470 0.00311 -0.00016
W2 0.10231 -0.47672 -0.00788
W3 -0.00567 0.00459 0.00073
W4 -0.00016 -0.00370 -0.00330
W5 0.00108 -0.00005 0.00195
W6 0.00026 0.01030 -0.00257

W2 moved by -0.01352 0.00650 -0.00002; energy -129564.743053
O1 -0.00910 0.01361 0.00818
O2 0.01094 0.01926 0.00349
O3 -0.01561 0.01756 0.00508
O4 -0.00772 -0.01893 0.01241
O5 -0.02623 0.03423 0.00140
O6 0.00879 -0.02107 -0.00016
O7 -0.42478 0.07386 0.26634
O8 -0.00259 -0.00537 -0.00668
O9 0.01047 0.00635 0.01549
O10 0.00699 -0.01766 0.00650
O11 0.01161 -0.00892 0.00585
O12 -0.32553 0.04782 -0.23987
O13 -0.00560 -0.00289 -0.00222
O14 0.01524 -0.00956 -0.00747
O15 -0.00089 0.00534 -0.01781
O16 0.05045 0.00491 -0.04640
O17 -0.00434 -0.00402 0.00582
O18 -0.02907 0.01456 0.03148
O19 -0.00515 0.00495 -0.00103
O20 0.00015 0.00277 -0.00060
O21 0.00059 -0.00360 0.00047
O22 -0.00291 -0.00234 0.00041
O23 -0.00040 0.00065 0.00149
O24 -0.00034 -0.00205 0.00054
O25 -0.00056 -0.00064 -0.00004
O26 0.00262 -0.00108 -0.00099
O27 0.00469 -0.00317 -0.00652
O28 -0.00029 -0.00039 0.00104
O29 -0.00049 -0.00059 0.00299
O30 -0.00186 -0.00045 -0.00089
O31 -0.00054 -0.00098 0.00001
O32 0.00130 -0.00114 -0.00027
O33 0.00181 0.00144 0.00972
O34 -0.00270 0.00040 0.00085
O35 -0.00004 -0.00028 -0.00018
O36 -0.00038 0.00153 0.00046
As1 -0.01032 0.00193 -0.00792
As2 -0.01329 0.11292 -0.01088
As3 0.01403 -0.01061 -0.06328
As4 0.00147 0.00349 -0.00287
As5 -0.00063 0.00236 -0.00103
As6 0.00886 -0.00327 0.01120
Eu1 -0.07996 0.04953 -0.00593
Eu2 -0.00434 -0.00664 0.00236
W1 -0.08794 -0.00056 0.03988
W2 0.90058 -0.29952 -0.00941
W3 -0.00194 0.00461 0.00807
W4 -0.00108 -0.00420 -0.00906
W5 0.00376 0.00020 0.00149
W6 0.01229 0.00563 -0.00146

W2 moved by 0.01352 -0.00650 0.00002; energy -129564.743123
O1 0.00916 -0.01310 -0.00627
O2 -0.01219 -0.01868 -0.00309
O3 0.01503 -0.01738 -0.00228
O4 0.00711 0.01475 -0.01196
O5 0.02696 -0.02857 -0.00088
O6 -0.00898 0.01976 -0.00100
O7 0.40005 -0.07027 -0.24705
O8 0.00259 0.00624 0.00372
O9 -0.01028 -0.00531 -0.01415
O10 -0.00935 0.01849 -0.00651
O11 -0.01237 0.00978 -0.00156
O12 0.34126 -0.04722 0.25969
O13 0.00627 0.00442 0.00288
O14 -0.01352 0.01160 0.00569
O15 -0.00147 -0.00816 0.02225
O16 -0.05133 -0.00590 0.04602
O17 0.00803 0.00484 -0.00718
O18 0.02838 -0.01654 -0.03062
O19 0.00442 -0.00061 0.00161
O20 -0.00016 -0.00131 -0.00066
O21 0.00048 -0.00290 -0.00022
O22 0.00281 0.00171 0.00157
O23 -0.00042 0.00016 0.00096
O24 -0.00078 0.00141 -0.00029
O25 0.00172 -0.00034 -0.00291
O26 -0.00263 0.00019 -0.00201
O27 -0.00435 0.00200 0.00805
O28 -0.00153 -0.00066 -0.00108
O29 -0.00035 -0.00015 0.00118
O30 0.00031 -0.00081 0.00068
O31 0.00095 -0.00052 0.00058
O32 0.00072 -0.00095 -0.00129
O33 -0.00413 0.00133 -0.00552
O34 0.00183 0.00051 -0.00136
O35 0.00372 -0.00049 -0.00113
O36 0.00119 0.00080 0.00224
As1 0.01189 -0.00916 0.00319
As2 0.01421 -0.11695 0.01075
As3 -0.01343 0.01285 0.05757
As4 0.00034 0.00362 -0.00134
As5 0.00085 0.00217 0.00078
As6 -0.00780 0.00115 -0.01734
Eu1 0.07989 -0.04894 0.00890
Eu2 0.00420 0.00619 0.00014
W1 0.08924 0.00744 -0.04558
W2 -0.88982 0.29658 -0.02528
W3 -0.00154 -0.00555 -0.00907
W4 0.00068 -0.00265 0.00437
W5 -0.00210 -0.00015 0.00430
W6 -0.01574 -0.00476 0.00053

W2 moved by 0.00085 0.00000 -0.01498; energy -129564.743722
O1 -0.00586 0.02091 0.01728
O2 0.00301 -0.01192 -0.01054
O3 -0.00317 0.04979 -0.04219
O4 -0.00604 -0.02170 0.01680
O5 -0.00798 -0.04843 -0.04379
O6 0.00329 0.00997 -0.00884
O7 0.28032 -0.04496 -0.28369
O8 0.00212 0.00382 -0.00004
O9 0.01237 0.00736 0.02409
O10 -0.00163 0.00881 -0.02640
O11 -0.00714 -0.01106 -0.03579
O12 -0.20300 0.02210 -0.27931
O13 -0.00045 0.00002 -0.01253
O14 -0.00675 0.00015 -0.01973
O15 0.00080 -0.00415 0.01302
O16 -0.02558 0.00141 -0.02120
O17 -0.00066 -0.00174 0.00225
O18 -0.03623 0.00364 -0.09603
O19 -0.00135 -0.00055 0.01051
O20 -0.00033 0.00257 0.00448
O21 0.00156 -0.00737 0.00680
O22 -0.00160 0.00019 0.00916
O23 -0.00003 0.00297 0.00758
O24 -0.00067 -0.00340 0.00543
O25 -0.00725 -0.00289 0.00827
O26 0.00755 -0.00261 0.00784
O27 -0.00026 -0.00093 0.01126
O28 -0.00007 0.00189 0.01268
O29 0.00148 -0.00559 0.01829
O30 0.00829 0.00239 0.01032
O31 0.00581 -0.00078 0.01356
O32 -0.00143 -0.00086 0.00987
O33 -0.00012 0.00551 0.02029
O34 -0.00775 0.00034 0.00780
O35 -0.00473 0.00098 0.00553
O36 0.00320 0.00067 0.02303
As1 -0.01345 0.00169 0.04571
As2 0.00612 -0.00311 0.03964
As3 -0.00255 -0.00751 -0.11018
As4 -0.00040 0.00620 -0.02261
As5 -0.00149 0.00327 -0.01948
As6 0.00683 -0.00098 -0.03755
Eu1 -0.00263 0.00471 0.00738
Eu2 -0.00517 -0.00085 -0.03521
W1 0.05272 0.00455 -0.00488
W2 -0.03494 0.01947 0.84611
W3 -0.00253 -0.00041 -0.01120
W4 0.00009 -0.00588 -0.02855
W5 -0.00044 -0.00078 -0.03070
W6 -0.00183 0.00301 -0.02450

W2 moved by -0.00085 0.00000 0.01498; energy -129564.743752
O1 0.00576 -0.02000 -0.01511
O2 -0.00411 0.01245 0.01068
O3 0.00250 -0.05225 0.04548
O4 0.00529 0.01710 -0.01605
O5 0.00926 0.05627 0.04491
O6 -0.00328 -0.01135 0.00751
O7 -0.29785 0.04957 0.29000
O8 -0.00184 -0.00278 -0.00284
O9 -0.01192 -0.00615 -0.02236
O10 -0.00069 -0.00774 0.02601
O11 0.00646 0.01180 0.03990
O12 0.21842 -0.02325 0.29049
O13 0.00090 0.00147 0.01295
O14 0.00862 0.00193 0.01767
O15 -0.00310 0.00142 -0.00888
O16 0.02513 -0.00227 0.01971
O17 0.00417 0.00247 -0.00349
O18 0.03222 -0.00487 0.08997
O19 0.00067 0.00504 -0.01003
O20 0.00030 -0.00111 -0.00568
O21 -0.00048 0.00084 -0.00650
O22 0.00158 -0.00090 -0.00720
O23 -0.00078 -0.00214 -0.00508
O24 -0.00047 0.00274 -0.00512
O25 0.00835 0.00189 -0.01112
O26 -0.00742 0.00167 -0.01079
O27 0.00083 -0.00044 -0.00917
O28 -0.00176 -0.00294 -0.01266
O29 -0.00225 0.00478 -0.01394
O30 -0.00974 -0.00362 -0.01043
O31 -0.00538 -0.00072 -0.01287
O32 0.00345 -0.00122 -0.01136
O33 -0.00212 -0.00275 -0.01602
O34 0.00681 0.00057 -0.00825
O35 0.00833 -0.00172 -0.00680
O36 -0.00230 0.00164 -0.02011
As1 0.01510 -0.00883 -0.04967
As2 -0.00586 -0.00120 -0.03896
As3 0.00313 0.00947 0.10176
As4 0.00226 0.00094 0.01813
As5 0.00168 0.00127 0.01910
As6 -0.00633 -0.00099 0.03128
Eu1 0.00216 -0.00399 -0.00515
Eu2 0.00475 0.00026 0.03758
W1 -0.05185 0.00229 0.00016
W2 0.04235 -0.02173 -0.85102
W3 -0.00095 -0.00047 0.01024
W4 -0.00045 -0.00098 0.02372
W5 0.00209 0.00082 0.03617
W6 -0.00164 -0.00230 0.02328

W3 moved by 0.00000 -0.01500 0.00000; energy -129564.746390
O1 -0.04242 -0.05435 -0.00763
O2 -0.00221 0.00395 0.00041
O3 0.00195 0.00077 0.00046
O4 -0.00644 -0.12490 -0.00772
O5 0.00016 0.00428 0.00059
O6 -0.00158 -0.00616 0.00213
O7 0.00045 0.00044 -0.00175
O8 -0.00042 0.00016 -0.00185
O9 -0.00811 0.03562 0.00031
O10 -0.00216 0.00108 0.00274
O11 -0.00363 -0.00166 -0.00302
O12 -0.00222 0.00164 -0.00072
O13 -0.00857 -0.01136 -0.01175
O14 -0.00162 -0.01742 0.00655
O15 -0.00439 0.00332 0.00317
O16 0.00273 0.00466 0.00201
O17 0.00238 0.00053 -0.00120
O18 -0.00160 0.02973 -0.00904
O19 -0.00038 0.00212 -0.00002
O20 -0.00001 0.00082 -0.00090
O21 0.00118 -0.00455 0.00056
O22 -0.00007 -0.00023 0.00067
O23 -0.00055 0.00173 -0.00047
O24 -0.00057 -0.00045 -0.00011
O25 0.00154 0.00565 -0.00147
O26 0.07320 -0.05007 0.06217
O27 -0.00007 -0.00037 0.00006
O28 -0.00169 -0.00111 -0.00250
O29 -0.00088 -0.00018 0.00118
O30 -0.00152 0.00403 0.00251
O31 -0.00007 -0.00090 -0.00062
O32 0.00130 -0.00143 -0.00159
O33 -0.00112 0.00103 0.00082
O34 -0.00034 0.00061 -0.00030
O35 0.04034 -0.04004 -0.02176
O36 0.00036 0.00147 0.00082
As1 0.01639 0.00389 -0.00044
As2 -0.00663 0.00256 -0.00052
As3 0.02295 -0.27477 0.01705
As4 0.00076 0.00358 -0.00115
As5 -0.00089 0.00604 0.00455
As6 0.00068 -0.00115 -0.00198
Eu1 0.00084 0.00144 0.00340
Eu2 0.02353 -0.00681 0.00503
W1 -0.00353 -0.00361 -0.00375
W2 0.00410 -0.00505 0.00319
W3 -0.08931 0.49769 -0.03926
W4 0.00018 -0.00310 -0.00018
W5 -0.00020 -0.00978 0.00013
W6 -0.00182 0.00058 0.00123

W3 moved by 0.00000 0.01500 0.00000; energy -129564.746418
O1 0.04421 0.07147 0.01345
O2 0.00114 -0.00337 -0.00011
O3 -0.00280 -0.00164 0.00201
O4 0.00242 0.09818 0.00886
O5 0.00089 0.00227 -0.00035
O6 0.00163 0.00482 -0.00338
O7 0.00066 0.00054 -0.00120
O8 0.00035 0.00070 -0.00118
O9 0.00859 -0.03445 0.00164
O10 0.00040 -0.00004 -0.00277
O11 0.00269 0.00232 0.00709
O12 0.00065 -0.00038 0.00046
O13 0.00747 0.01248 0.01075
O14 0.00433 0.01962 -0.00897
O15 0.00194 -0.00616 0.00128
O16 -0.00373 -0.00563 -0.00253
O17 0.00129 0.00027 -0.00012
O18 0.00231 -0.03197 0.01194
O19 -0.00036 0.00222 0.00058
O20 0.00000 0.00066 -0.00038
O21 -0.00009 -0.00203 -0.00035
O22 -0.00004 -0.00038 0.00127
O23 -0.00028 -0.00086 0.00288
O24 -0.00056 -0.00018 0.00034
O25 -0.00039 -0.00658 -0.00138
O26 -0.07151 0.04611 -0.06291
O27 0.00045 -0.00076 0.00148
O28 -0.00012 0.00008 0.00243
O29 0.00006 -0.00056 0.00295
O30 -0.00008 -0.00535 -0.00267
O31 0.00045 -0.00061 0.00114
O32 0.00073 -0.00066 -0.00001
O33 -0.00127 0.00177 0.00340
O34 -0.00052 0.00031 -0.00021
O35 -0.04013 0.04010 0.02345
O36 0.00045 0.00086 0.00184
As1 -0.01460 -0.01103 -0.00401
As2 0.00709 -0.00707 0.00038
As3 -0.02385 0.27694 -0.02242
As4 0.00108 0.00356 -0.00298
As5 0.00111 -0.00154 -0.00460
As6 0.00032 -0.00098 -0.00406
Eu1 -0.00084 -0.00094 -0.00085
Eu2 -0.02389 0.00624 -0.00265
W1 0.00323 0.01055 -0.00119
W2 -0.00233 0.00502 0.00279
W3 0.09170 -0.49032 0.02989
W4 -0.00060 -0.00379 -0.00450
W5 0.00190 0.00985 0.00550
W6 -0.00151 0.00033 -0.00203

W3 moved by -0.01352 0.00650 -0.00002; energy -129564.743023
O1 -0.02237 0.02746 0.00409
O2 0.01342 -0.01803 0.00039
O3 -0.00854 -0.00202 0.00317
O4 -0.03556 0.02224 0.00614
O5 -0.00600 -0.00282 -0.00421
O6 0.01466 0.02311 -0.00050
O7 0.00128 0.00014 -0.00112
O8 0.00028 0.00087 -0.00158
O9 0.00745 -0.02068 -0.00073
O10 0.01127 0.00375 -0.01582
O11 0.00921 0.00735 0.01940
O12 -0.00103 0.00047 0.00002
O13 0.00362 0.01168 0.02790
O14 0.00695 0.00905 -0.04327
O15 0.01127 -0.00781 -0.00333
O16 0.00256 -0.00336 -0.00454
O17 0.00034 0.00016 0.00065
O18 0.00082 -0.01044 0.00662
O19 -0.00040 0.00236 0.00075
O20 0.00087 -0.00162 -0.00147
O21 -0.00321 -0.00074 0.00168
O22 -0.00006 -0.00055 0.00149
O23 -0.00419 -0.00229 0.00325
O24 0.00017 0.00204 -0.00016
O25 -0.00411 -0.00639 0.00354
O26 -0.32350 0.08025 -0.24482
O27 0.00078 -0.00098 0.00213
O28 0.00236 -0.00103 0.01028
O29 0.00237 -0.00152 -0.00134
O30 -0.00498 -0.00525 -0.00688
O31 -0.00008 -0.00044 0.00059
O32 -0.00021 -0.00069 0.00147
O33 -0.00165 0.00219 0.00507
O34 -0.00107 0.00020 0.00038
O35 -0.42563 0.04293 0.25847
O36 0.00066 0.00108 0.00232
As1 -0.07133 -0.01571 -0.04301
As2 0.03885 -0.00579 0.03212
As3 -0.01404 0.11070 -0.00188
As4 0.00030 0.00213 0.00169
As5 0.00885 0.00071 -0.01604
As6 -0.00016 -0.00088 -0.00507
Eu1 -0.00323 -0.00542 -0.00381
Eu2 -0.08142 0.04874 -0.00050
W1 -0.04451 0.00501 0.00850
W2 0.00095 0.00582 0.00207
W3 0.90512 -0.29818 0.00317
W4 -0.00152 -0.00426 -0.00916
W5 0.01445 0.00595 0.00461
W6 -0.00003 0.00052 -0.00264

W3 moved by 0.01352 -0.00650 0.00002; energy -129564.742951
O1 0.02268 -0.02539 -0.00181
O2 -0.01440 0.01845 -0.00020
O3 0.00772 0.00120 -0.00068
O4 0.03474 -0.02741 -0.00600
O5 0.00703 0.00927 0.00448
O6 -0.01459 -0.02445 -0.00086
O7 -0.00016 0.00086 -0.00178
O8 -0.00023 0.00005 -0.00141
O9 -0.00757 0.02153 0.00230
O10 -0.01313 -0.00272 0.01577
O11 -0.00989 -0.00649 -0.01498
O12 -0.00048 0.00077 -0.00020
O13 -0.00150 -0.01037 -0.02561
O14 -0.00586 -0.00673 0.04142
O15 -0.01346 0.00526 0.00710
O16 -0.00332 0.00248 0.00401
O17 0.00328 0.00061 -0.00193
O18 -0.00009 0.00807 -0.00344
O19 -0.00033 0.00199 -0.00015
O20 -0.00089 0.00311 0.00026
O21 0.00431 -0.00579 -0.00142
O22 -0.00003 -0.00008 0.00049
O23 0.00340 0.00314 -0.00079
O24 -0.00131 -0.00271 0.00045
O25 0.00530 0.00535 -0.00646
O26 0.30574 -0.07791 0.22146
O27 -0.00036 -0.00021 -0.00042
O28 -0.00426 -0.00004 -0.01038
O29 -0.00308 0.00069 0.00577
O30 0.00353 0.00408 0.00679
O31 0.00054 -0.00108 0.00009
O32 0.00222 -0.00140 -0.00300
O33 -0.00066 0.00058 -0.00086
O34 0.00020 0.00072 -0.00088
O35 0.45464 -0.04351 -0.28182
O36 0.00018 0.00124 0.00045
As1 0.07294 0.00847 0.03920
As2 -0.03829 0.00126 -0.03197
As3 0.01574 -0.10781 -0.00460
As4 0.00157 0.00508 -0.00623
As5 -0.00866 0.00383 0.01586
As6 0.00107 -0.00122 -0.00115
Eu1 0.00300 0.00589 0.00623
Eu2 0.08109 -0.04926 0.00269
W1 0.04390 0.00182 -0.01261
W2 0.00061 -0.00582 0.00354
W3 -0.91775 0.29277 0.03623
W4 0.00111 -0.00261 0.00442
W5 -0.01287 -0.00594 0.00107
W6 -0.00338 0.00036 0.00158

W3 moved by 0.00085 0.00000 -0.01498; energy -129564.743839
O1 0.00153 -0.05435 -0.05237
O2 0.01169 -0.01233 0.00030
O3 -0.00295 -0.01198 0.01132
O4 0.01448 0.05117 -0.04364
O5 0.00061 0.01721 0.01100
O6 0.01204 0.01649 -0.00405
O7 -0.00583 0.00193 0.00500
O8 0.00785 0.00367 0.00888
O9 -0.01256 -0.00639 -0.02330
O10 -0.00976 -0.00308 0.01295
O11 0.00840 0.00858 0.02373
O12 0.00414 -0.00081 0.00720
O13 -0.02069 0.00962 -0.08229
O14 -0.01404 0.00259 -0.00565
O15 0.00095 0.00971 -0.03908
O16 -0.00312 -0.00201 0.00340
O17 -0.00489 -0.00137 0.00678
O18 0.00056 -0.00272 -0.01907
O19 -0.00109 0.00527 0.00690
O20 -0.00025 0.00195 0.00420
O21 0.00098 -0.00147 0.00888
O22 -0.00022 -0.00350 0.00726
O23 0.00044 -0.00198 0.00941
O24 -0.00042 -0.00253 0.00486
O25 -0.00115 -0.00301 0.00055
O26 -0.20305 0.05404 -0.27797
O27 0.00433 -0.00347 0.01260
O28 0.00289 0.00042 0.01239
O29 -0.00067 -0.00284 0.01323
O30 0.00125 0.00208 0.00176
O31 0.00504 -0.00076 0.01349
O32 -0.00051 -0.00072 0.01021
O33 -0.00142 0.00634 0.01967
O34 -0.00643 0.00021 0.00607
O35 0.32596 -0.01869 -0.30523
O36 0.00319 0.00062 0.01938
As1 -0.06608 -0.01667 -0.03838
As2 0.01566 0.00035 -0.06157
As3 0.01115 -0.01015 0.03338
As4 -0.00047 0.00577 -0.01959
As5 -0.00467 0.00429 -0.02917
As6 0.00019 0.00048 -0.02618
Eu1 -0.00363 -0.00364 -0.03420
Eu2 -0.00779 0.00353 0.00966
W1 0.02923 0.00071 0.02747
W2 0.00953 -0.00158 -0.00743
W3 -0.09661 -0.03143 0.83408
W4 -0.00040 -0.00609 -0.02655
W5 -0.00007 -0.00231 -0.02097
W6 -0.00330 -0.00118 -0.02928

W3 moved by -0.00085 0.00000 0.01498; energy -129564.743887
O1 -0.00126 0.05457 0.05392
O2 -0.01295 0.01311 -0.00004
O3 0.00227 0.01139 -0.00900
O4 -0.01487 -0.05417 0.04362
O5 0.00051 -0.01090 -0.01083
O6 -0.01227 -0.01829 0.00286
O7 0.00699 -0.00093 -0.00793
O8 -0.00788 -0.00278 -0.01196
O9 0.01267 0.00750 0.02511
O10 0.00799 0.00412 -0.01293
O11 -0.00931 -0.00786 -0.01959
O12 -0.00569 0.00207 -0.00742
O13 0.02473 -0.00902 0.08949
O14 0.01519 -0.00052 0.00533
O15 -0.00323 -0.01255 0.04358
O16 0.00222 0.00114 -0.00385
O17 0.00858 0.00215 -0.00814
O18 0.00027 0.00037 0.02251
O19 0.00035 -0.00094 -0.00635
O20 0.00024 -0.00050 -0.00549
O21 0.00011 -0.00490 -0.00854
O22 0.00012 0.00289 -0.00532
O23 -0.00121 0.00269 -0.00688
O24 -0.00070 0.00191 -0.00464
O25 0.00251 0.00209 -0.00364
O26 0.18738 -0.05063 0.26440
O27 -0.00396 0.00230 -0.01098
O28 -0.00466 -0.00153 -0.01267
O29 -0.00018 0.00217 -0.00923
O30 -0.00291 -0.00337 -0.00204
O31 -0.00470 -0.00074 -0.01298
O32 0.00259 -0.00137 -0.01183
O33 -0.00088 -0.00362 -0.01563
O34 0.00558 0.00069 -0.00662
O35 -0.30246 0.01617 0.29485
O36 -0.00236 0.00171 -0.01671
As1 0.06973 0.00979 0.03506
As2 -0.01611 -0.00492 0.06248
As3 -0.00998 0.01277 -0.04089
As4 0.00234 0.00132 0.01546
As5 0.00464 0.00029 0.02884
As6 0.00075 -0.00260 0.02009
Eu1 0.00346 0.00420 0.03691
Eu2 0.00772 -0.00417 -0.00673
W1 -0.02994 0.00619 -0.03265
W2 -0.00802 0.00152 0.01300
W3 0.08502 0.02753 -0.82341
W4 0.00000 -0.00073 0.02205
W5 0.00164 0.00230 0.02690
W6 -0.00007 0.00208 0.02849
```

The force constants are Φ(iα, jβ) = −ΔF(jβ)/Δu(iα), with the forces at rest taken off. In the first cell the force on O1 changes by -0.43113 eV/Å along its shift, so its spring that way is 0.43113/0.015 = 28.742 eV/Å² from this one sense. The two senses are averaged, and symmetry supplies the other atoms.

An exact Φ is symmetric, and each row sums to zero over the atoms, since moving the whole crystal costs nothing. The raw one is asymmetric by 0.0041 eV/Å² in root mean square and 0.04 at most, and its sums miss zero by up to 0.0023. Both faults were taken out. That repair, weighted by the masses and applied to a mode's eigenvector, measures the mode's noise, which is taken as no less than the root-mean-square asymmetry divided by the mode's mean mass, weighted by the squared displacements. For the lowest mode its size is 0.000261 eV/Å²/amu, which is worth 521.47 × √0.000261 = 8.4 cm⁻¹. A mode whose frequency is under its own noise can't be told from zero.

Each site's own block of Φ gives the springs that hold it when all other atoms stand still, and the frequencies at which it would rattle alone:

| Site | Atoms | Principal springs (eV/Å²) | Lone frequencies (cm⁻¹) |
| --- | --- | --- | --- |
| O1 | 2 | 4.95 11.92 35.38 | 290 450 775 |
| O2 | 2 | 5.24 11.58 37.04 | 298 444 793 |
| O3 | 2 | 5.97 13.29 38.07 | 319 475 804 |
| O4 | 2 | 4.74 6.88 42.93 | 284 342 854 |
| O5 | 2 | 3.95 6.26 47.53 | 259 326 899 |
| O6 | 2 | 5.52 13.72 35.28 | 306 483 774 |
| O7 | 2 | 4.67 5.10 47.33 | 282 294 897 |
| O8 | 2 | 4.42 5.91 42.63 | 274 317 851 |
| O9 | 2 | 3.94 7.69 42.73 | 259 361 852 |
| O10 | 2 | 5.54 11.95 33.02 | 307 451 749 |
| O11 | 2 | 3.58 5.71 46.96 | 247 312 893 |
| O12 | 2 | 4.20 5.82 43.57 | 267 315 861 |
| O13 | 2 | 4.64 9.37 40.32 | 281 399 828 |
| O14 | 2 | 6.03 14.75 29.70 | 320 501 711 |
| O15 | 2 | 3.91 5.57 48.69 | 258 308 910 |
| O16 | 2 | 5.26 6.75 46.40 | 299 339 888 |
| O17 | 2 | 4.29 4.80 48.68 | 270 286 910 |
| O18 | 2 | 5.77 9.47 40.45 | 313 401 829 |
| As1 | 2 | 39.27 43.30 60.65 | 378 396 469 |
| As2 | 2 | 32.91 46.32 55.81 | 346 410 450 |
| As3 | 2 | 39.70 44.49 57.00 | 380 402 455 |
| Eu1 | 2 | 7.51 8.61 18.46 | 116 124 182 |
| W1 | 2 | 33.00 52.13 67.19 | 221 278 315 |
| W2 | 2 | 30.56 56.69 64.46 | 213 290 309 |
| W3 | 2 | 31.51 55.16 65.99 | 216 286 312 |

### The modes

Dividing Φ by the square roots of the two masses gives the dynamical matrix, whose eigenvalues are the squared frequencies. Three are the crystal's rigid translations, which leaves 147 optical modes. The matrix was first split by the point group's representations, so that each mode has a label however close two frequencies lie. By symmetry the optical modes are 73A′ + 74A″, allowed in both Raman and infrared spectra.

For the highest mode the eigenvalue is 3.9372 eV/Å²/amu, and 521.47 × √3.9372 = 1034.7 cm⁻¹. These are transverse frequencies, without the field of a long polar wave. The number of atoms that take part is the inverse of the sum of the squares of their shares of the kinetic energy.

| Mode | cm⁻¹ | THz | Symmetry | Allowed in | Atoms taking part | Kinetic energy and motion |
| --- | --- | --- | --- | --- | --- | --- |
| 1 | 39.0 | 1.17 | A′ | Raman and infrared | 16.7 | W 54%, O 24%, As 22% |
| 2 | 44.6 | 1.34 | A″ | Raman and infrared | 18.8 | W 47%, O 29%, As 24% |
| 3 | 60.0 | 1.80 | A″ | Raman and infrared | 10.2 | W 38%, Eu 33%, O 16% |
| 4 | 64.2 | 1.92 | A′ | Raman and infrared | 15.5 | W 30%, O 27%, Eu 22% |
| 5 | 68.3 | 2.05 | A″ | Raman and infrared | 28.2 | O 43%, As 27%, W 26% |
| 6 | 76.4 | 2.29 | A″ | Raman and infrared | 16.3 | W 52%, O 24%, As 22% |
| 7 | 76.7 | 2.30 | A′ | Raman and infrared | 15.9 | W 41%, O 21%, As 20% |
| 8 | 78.7 | 2.36 | A″ | Raman and infrared | 11.5 | W 61%, O 20%, As 15% |
| 9 | 79.7 | 2.39 | A′ | Raman and infrared | 19.5 | W 32%, O 31%, Eu 22% |
| 10 | 85.3 | 2.56 | A′ | Raman and infrared | 13.9 | W 47%, O 28% |
| 11 | 86.2 | 2.58 | A″ | Raman and infrared | 19.1 | O 50%, W 40% |
| 12 | 87.8 | 2.63 | A′ | Raman and infrared | 27.5 | O 49%, W 30% |
| 13 | 93.6 | 2.81 | A″ | Raman and infrared | 10.7 | W 49%, O 24%, Eu 21% |
| 14 | 95.4 | 2.86 | A′ | Raman and infrared | 14.1 | W 41%, As 30%, O 25% |
| 15 | 99.2 | 2.98 | A″ | Raman and infrared | 12.7 | Eu 34%, W 28%, O 23% |
| 16 | 107.7 | 3.23 | A′ | Raman and infrared | 15.0 | W 42%, Eu 25%, O 24% |
| 17 | 111.6 | 3.35 | A″ | Raman and infrared | 18.5 | O 34%, As 23%, Eu 23% |
| 18 | 118.4 | 3.55 | A′ | Raman and infrared | 13.0 | W 41%, O 29%, As 21% |
| 19 | 119.5 | 3.58 | A″ | Raman and infrared | 17.4 | O 40%, As 29%, W 25% |
| 20 | 123.8 | 3.71 | A″ | Raman and infrared | 8.4 | Eu 45%, O 20%, As 19% |
| 21 | 126.5 | 3.79 | A′ | Raman and infrared | 9.7 | Eu 41%, O 30%, As 21% |
| 22 | 126.7 | 3.80 | A″ | Raman and infrared | 11.4 | W 58%, O 25%, As 15% |
| 23 | 135.7 | 4.07 | A′ | Raman and infrared | 14.5 | O 34%, Eu 32%, W 24% |
| 24 | 137.1 | 4.11 | A″ | Raman and infrared | 23.0 | O 55%, W 38% |
| 25 | 139.4 | 4.18 | A′ | Raman and infrared | 21.5 | W 37%, O 37%, As 19% |
| 26 | 149.2 | 4.47 | A″ | Raman and infrared | 6.6 | Eu 53%, O 26% |
| 27 | 150.4 | 4.51 | A′ | Raman and infrared | 23.4 | O 42%, W 34% |
| 28 | 152.3 | 4.56 | A″ | Raman and infrared | 24.5 | O 51%, W 23%, As 22% |
| 29 | 152.7 | 4.58 | A′ | Raman and infrared | 30.1 | O 54%, W 20%, As 19% |
| 30 | 161.6 | 4.84 | A′ | Raman and infrared | 28.8 | O 70% |
| 31 | 162.5 | 4.87 | A′ | Raman and infrared | 19.4 | O 48%, W 19%, Eu 18% |
| 32 | 163.6 | 4.90 | A″ | Raman and infrared | 22.7 | O 78% |
| 33 | 165.8 | 4.97 | A″ | Raman and infrared | 20.4 | O 43%, As 25%, W 19% |
| 34 | 175.5 | 5.26 | A″ | Raman and infrared | 22.0 | O 64%, W 19%, As 16% |
| 35 | 177.8 | 5.33 | A′ | Raman and infrared | 19.4 | O 72%, As 16% |
| 36 | 179.3 | 5.37 | A″ | Raman and infrared | 21.6 | O 76% |
| 37 | 185.2 | 5.55 | A′ | Raman and infrared | 26.4 | O 73% |
| 38 | 189.1 | 5.67 | A″ | Raman and infrared | 25.7 | O 63%, As 17%, W 17% |
| 39 | 190.8 | 5.72 | A′ | Raman and infrared | 21.9 | O 62%, As 19%, W 18% |
| 40 | 206.1 | 6.18 | A′ | Raman and infrared | 23.4 | O 81% |
| 41 | 206.3 | 6.19 | A″ | Raman and infrared | 23.4 | O 79%, As 17% |
| 42 | 211.2 | 6.33 | A′ | Raman and infrared | 22.5 | O 76%, As 20% |
| 43 | 218.3 | 6.54 | A″ | Raman and infrared | 35.2 | O 69%, As 16% |
| 44 | 220.3 | 6.60 | A′ | Raman and infrared | 29.1 | O 70%, W 18% |
| 45 | 224.2 | 6.72 | A″ | Raman and infrared | 28.5 | O 84% |
| 46 | 226.7 | 6.80 | A″ | Raman and infrared | 26.7 | O 79% |
| 47 | 227.3 | 6.81 | A′ | Raman and infrared | 30.5 | O 78% |
| 48 | 231.8 | 6.95 | A′ | Raman and infrared | 27.5 | O 72%, As 15% |
| 49 | 233.4 | 7.00 | A″ | Raman and infrared | 23.1 | O 80% |
| 50 | 237.3 | 7.11 | A′ | Raman and infrared | 17.8 | O 62%, As 23%, W 15% |
| 51 | 239.0 | 7.16 | A″ | Raman and infrared | 20.2 | O 74% |
| 52 | 244.4 | 7.33 | A′ | Raman and infrared | 22.6 | O 80% |
| 53 | 244.7 | 7.34 | A″ | Raman and infrared | 23.0 | O 60%, As 23% |
| 54 | 255.3 | 7.65 | A′ | Raman and infrared | 20.3 | O 86% |
| 55 | 256.0 | 7.68 | A″ | Raman and infrared | 16.8 | O 88% |
| 56 | 258.3 | 7.74 | A′ | Raman and infrared | 9.1 | O 87% |
| 57 | 259.9 | 7.79 | A″ | Raman and infrared | 20.4 | O 85% |
| 58 | 266.1 | 7.98 | A′ | Raman and infrared | 25.5 | O 87% |
| 59 | 272.5 | 8.17 | A″ | Raman and infrared | 28.0 | O 90% |
| 60 | 274.1 | 8.22 | A′ | Raman and infrared | 23.5 | O 94% |
| 61 | 280.2 | 8.40 | A″ | Raman and infrared | 12.0 | O 89% |
| 62 | 284.3 | 8.52 | A′ | Raman and infrared | 15.0 | O 88% |
| 63 | 285.9 | 8.57 | A″ | Raman and infrared | 19.4 | O 83% |
| 64 | 289.7 | 8.69 | A″ | Raman and infrared | 14.3 | O 87% |
| 65 | 290.8 | 8.72 | A′ | Raman and infrared | 17.4 | O 87% |
| 66 | 299.5 | 8.98 | A′ | Raman and infrared | 27.6 | O 86% |
| 67 | 302.2 | 9.06 | A″ | Raman and infrared | 33.0 | O 85% |
| 68 | 310.7 | 9.31 | A′ | Raman and infrared | 23.8 | O 78%, As 17% |
| 69 | 318.1 | 9.54 | A″ | Raman and infrared | 24.2 | O 70%, As 20% |
| 70 | 320.7 | 9.61 | A′ | Raman and infrared | 13.8 | O 80%, As 15% |
| 71 | 332.3 | 9.96 | A″ | Raman and infrared | 15.0 | O 93% |
| 72 | 333.4 | 9.99 | A′ | Raman and infrared | 26.4 | O 83% |
| 73 | 338.1 | 10.14 | A″ | Raman and infrared | 21.4 | O 82% |
| 74 | 340.9 | 10.22 | A′ | Raman and infrared | 26.7 | O 77%, As 17% |
| 75 | 342.8 | 10.28 | A″ | Raman and infrared | 22.8 | O 74%, As 20% |
| 76 | 351.0 | 10.52 | A′ | Raman and infrared | 28.0 | O 84% |
| 77 | 351.0 | 10.52 | A″ | Raman and infrared | 24.0 | O 80% |
| 78 | 355.8 | 10.67 | A′ | Raman and infrared | 26.8 | O 85% |
| 79 | 358.3 | 10.74 | A″ | Raman and infrared | 24.3 | O 86% |
| 80 | 360.0 | 10.79 | A′ | Raman and infrared | 20.3 | O 89% |
| 81 | 367.3 | 11.01 | A″ | Raman and infrared | 12.3 | O 76% |
| 82 | 369.2 | 11.07 | A″ | Raman and infrared | 12.2 | O 87% |
| 83 | 372.4 | 11.17 | A′ | Raman and infrared | 29.2 | O 80% |
| 84 | 380.8 | 11.42 | A′ | Raman and infrared | 27.8 | O 76% |
| 85 | 382.5 | 11.47 | A″ | Raman and infrared | 30.7 | O 82% |
| 86 | 384.6 | 11.53 | A″ | Raman and infrared | 24.6 | O 90% |
| 87 | 389.5 | 11.68 | A′ | Raman and infrared | 16.4 | O 86% |
| 88 | 391.7 | 11.74 | A′ | Raman and infrared | 23.7 | O 89% |
| 89 | 391.9 | 11.75 | A″ | Raman and infrared | 21.5 | O 83% |
| 90 | 397.9 | 11.93 | A″ | Raman and infrared | 22.6 | O 76%, As 15% |
| 91 | 401.0 | 12.02 | A′ | Raman and infrared | 20.2 | O 82% |
| 92 | 401.9 | 12.05 | A′ | Raman and infrared | 24.3 | O 70%, As 22% |
| 93 | 405.1 | 12.14 | A″ | Raman and infrared | 21.5 | O 70%, As 22% |
| 94 | 409.2 | 12.27 | A′ | Raman and infrared | 27.9 | O 70%, As 21% |
| 95 | 419.1 | 12.56 | A″ | Raman and infrared | 28.5 | O 75%, As 17% |
| 96 | 425.9 | 12.77 | A′ | Raman and infrared | 24.9 | O 78%, As 17% |
| 97 | 427.8 | 12.83 | A″ | Raman and infrared | 20.6 | O 81%, As 15% |
| 98 | 439.3 | 13.17 | A′ | Raman and infrared | 20.2 | O 86% |
| 99 | 442.3 | 13.26 | A″ | Raman and infrared | 22.0 | O 89% |
| 100 | 456.0 | 13.67 | A′ | Raman and infrared | 15.6 | O 88% |
| 101 | 456.9 | 13.70 | A″ | Raman and infrared | 14.3 | O 89% |
| 102 | 492.3 | 14.76 | A′ | Raman and infrared | 8.9 | O 87% |
| 103 | 494.1 | 14.81 | A″ | Raman and infrared | 8.9 | O 88% |
| 104 | 504.3 | 15.12 | A″ | Raman and infrared | 12.6 | O 80% |
| 105 | 504.6 | 15.13 | A′ | Raman and infrared | 13.4 | O 81% |
| 106 | 508.0 | 15.23 | A′ | Raman and infrared | 9.3 | O 95% |
| 107 | 510.0 | 15.29 | A″ | Raman and infrared | 8.2 | O 94% |
| 108 | 540.9 | 16.22 | A′ | Raman and infrared | 16.6 | O 84% |
| 109 | 541.2 | 16.22 | A″ | Raman and infrared | 16.2 | O 85% |
| 110 | 560.1 | 16.79 | A′ | Raman and infrared | 14.1 | O 83% |
| 111 | 561.2 | 16.82 | A″ | Raman and infrared | 14.7 | O 83%, As 15% |
| 112 | 732.9 | 21.97 | A′ | Raman and infrared | 4.8 | O 86%; stretches As–O |
| 113 | 735.1 | 22.04 | A″ | Raman and infrared | 5.2 | O 86%; stretches As–O |
| 114 | 753.8 | 22.60 | A′ | Raman and infrared | 6.5 | O 88%; stretches As–O |
| 115 | 753.9 | 22.60 | A″ | Raman and infrared | 6.7 | O 88%; stretches As–O |
| 116 | 760.9 | 22.81 | A′ | Raman and infrared | 5.0 | O 89%; stretches As–O |
| 117 | 761.0 | 22.81 | A″ | Raman and infrared | 5.0 | O 89%; stretches As–O |
| 118 | 798.2 | 23.93 | A″ | Raman and infrared | 8.2 | O 89%; stretches As–O |
| 119 | 798.3 | 23.93 | A′ | Raman and infrared | 8.4 | O 89%; stretches As–O |
| 120 | 804.6 | 24.12 | A′ | Raman and infrared | 14.2 | O 89%; stretches As–O and W–O |
| 121 | 812.2 | 24.35 | A″ | Raman and infrared | 16.5 | O 89%; stretches As–O and W–O |
| 122 | 814.0 | 24.40 | A′ | Raman and infrared | 18.8 | O 87%; stretches As–O and W–O |
| 123 | 817.5 | 24.51 | A″ | Raman and infrared | 12.9 | O 86%; stretches As–O |
| 124 | 820.8 | 24.61 | A′ | Raman and infrared | 16.5 | O 88%; stretches As–O |
| 125 | 823.6 | 24.69 | A″ | Raman and infrared | 21.8 | O 89%; stretches W–O and As–O |
| 126 | 854.8 | 25.62 | A″ | Raman and infrared | 14.8 | O 90%; stretches W–O |
| 127 | 857.5 | 25.71 | A′ | Raman and infrared | 14.3 | O 90%; stretches W–O |
| 128 | 866.0 | 25.96 | A″ | Raman and infrared | 18.4 | O 89%; stretches W–O and As–O |
| 129 | 871.8 | 26.14 | A′ | Raman and infrared | 18.0 | O 89%; stretches W–O and As–O |
| 130 | 885.3 | 26.54 | A′ | Raman and infrared | 13.5 | O 89%; stretches W–O |
| 131 | 892.6 | 26.76 | A′ | Raman and infrared | 17.4 | O 88%; stretches W–O |
| 132 | 899.0 | 26.95 | A″ | Raman and infrared | 10.4 | O 89%; stretches W–O |
| 133 | 905.1 | 27.13 | A′ | Raman and infrared | 11.6 | O 88%; stretches W–O |
| 134 | 906.4 | 27.17 | A″ | Raman and infrared | 10.6 | O 88%; stretches W–O |
| 135 | 921.8 | 27.64 | A″ | Raman and infrared | 14.1 | O 94%; stretches W–O and As–O |
| 136 | 927.5 | 27.81 | A′ | Raman and infrared | 10.8 | O 94%; stretches W–O |
| 137 | 932.4 | 27.95 | A″ | Raman and infrared | 18.2 | O 96%; stretches W–O and As–O |
| 138 | 936.8 | 28.08 | A′ | Raman and infrared | 11.2 | O 95%; stretches As–O |
| 139 | 953.2 | 28.58 | A″ | Raman and infrared | 19.2 | O 96%; stretches W–O and As–O |
| 140 | 963.2 | 28.87 | A′ | Raman and infrared | 10.6 | O 96%; stretches As–O and W–O |
| 141 | 978.3 | 29.33 | A″ | Raman and infrared | 10.9 | O 92%; stretches W–O |
| 142 | 983.4 | 29.48 | A′ | Raman and infrared | 10.7 | O 94%; stretches W–O |
| 143 | 999.2 | 29.96 | A″ | Raman and infrared | 19.4 | O 91%; stretches W–O and As–O |
| 144 | 1009.4 | 30.26 | A″ | Raman and infrared | 12.5 | O 92%; stretches W–O |
| 145 | 1010.1 | 30.28 | A′ | Raman and infrared | 11.7 | O 94%; stretches W–O |
| 146 | 1032.0 | 30.94 | A′ | Raman and infrared | 11.6 | O 95%; stretches W–O |
| 147 | 1034.7 | 31.02 | A″ | Raman and infrared | 12.0 | O 94%; stretches W–O and As–O |

The eigenvectors of the lowest and highest modes follow, weighted by mass and of unit length, with one partner of any degenerate set:

| Atom | 39 cm⁻¹ (A′) | 45 cm⁻¹ (A″) | 60 cm⁻¹ (A″) | 1032 cm⁻¹ (A′) | 1035 cm⁻¹ (A″) |
| --- | --- | --- | --- | --- | --- |
| O1 | -0.003 0.077 -0.022 | 0.087 0.003 0.000 | 0.068 -0.028 0.055 | 0.009 -0.031 -0.009 | 0.016 -0.044 -0.015 |
| O2 | 0.006 0.092 0.002 | 0.104 -0.011 -0.007 | 0.039 0.008 -0.006 | 0.009 -0.056 -0.013 | 0.010 -0.058 -0.016 |
| O3 | -0.002 0.084 -0.013 | 0.094 0.007 0.001 | -0.064 0.030 0.039 | -0.073 0.227 -0.064 | -0.074 0.230 -0.068 |
| O4 | -0.005 0.076 -0.005 | 0.059 0.005 -0.021 | 0.083 -0.027 -0.004 | 0.010 0.037 -0.008 | 0.018 0.053 -0.017 |
| O5 | 0.002 0.082 0.013 | 0.082 0.007 -0.001 | -0.047 0.027 0.012 | -0.104 -0.356 -0.098 | -0.105 -0.360 -0.103 |
| O6 | 0.013 0.096 -0.003 | 0.101 -0.013 -0.002 | -0.021 0.000 0.001 | 0.008 0.052 -0.012 | 0.009 0.053 -0.016 |
| O7 | -0.003 0.081 -0.013 | 0.081 0.013 0.001 | -0.079 0.009 -0.002 | -0.241 0.050 0.166 | -0.206 0.044 0.140 |
| O8 | -0.011 -0.053 0.003 | -0.071 0.020 0.008 | -0.091 -0.010 -0.019 | 0.013 0.005 0.014 | -0.029 -0.009 -0.026 |
| O9 | -0.009 0.072 -0.011 | 0.074 -0.026 0.016 | 0.079 -0.004 -0.008 | -0.021 -0.007 -0.016 | -0.020 -0.006 -0.008 |
| O10 | -0.012 0.086 0.015 | 0.094 -0.012 -0.018 | -0.069 0.012 0.021 | -0.008 0.007 -0.003 | -0.002 0.010 -0.014 |
| O11 | -0.019 0.084 -0.021 | 0.082 -0.023 -0.012 | -0.038 -0.021 -0.001 | 0.006 0.000 -0.007 | 0.007 -0.019 -0.066 |
| O12 | -0.004 0.071 0.008 | 0.074 0.012 0.001 | -0.077 0.019 0.025 | 0.174 -0.025 0.147 | 0.151 -0.020 0.127 |
| O13 | 0.015 0.077 -0.027 | 0.096 -0.014 -0.016 | 0.020 -0.058 0.009 | -0.027 -0.001 -0.016 | -0.050 -0.004 -0.039 |
| O14 | -0.001 0.090 0.014 | 0.101 0.000 -0.009 | -0.008 -0.016 0.029 | -0.015 0.006 -0.018 | -0.011 0.007 -0.034 |
| O15 | -0.014 0.086 0.013 | 0.082 -0.022 -0.003 | 0.016 0.016 -0.006 | 0.012 -0.018 0.064 | 0.009 -0.011 0.038 |
| O16 | 0.004 0.085 0.013 | 0.105 -0.011 0.007 | -0.002 0.044 0.014 | 0.249 0.004 -0.130 | 0.258 0.004 -0.137 |
| O17 | -0.008 -0.066 -0.027 | -0.074 0.004 0.002 | -0.091 0.001 -0.020 | -0.046 -0.004 0.032 | 0.034 0.003 -0.021 |
| O18 | 0.008 0.066 -0.009 | 0.102 0.010 -0.006 | 0.012 0.024 -0.006 | -0.031 -0.004 -0.165 | -0.033 -0.007 -0.194 |
| O19 | -0.005 -0.076 -0.005 | -0.059 0.005 0.021 | -0.083 -0.027 0.004 | 0.010 -0.037 -0.008 | -0.018 0.053 0.017 |
| O20 | 0.013 -0.096 -0.003 | -0.101 -0.013 0.002 | 0.021 0.000 -0.001 | 0.008 -0.052 -0.012 | -0.009 0.053 0.016 |
| O21 | 0.002 -0.082 0.013 | -0.082 0.007 0.001 | 0.047 0.027 -0.012 | -0.104 0.356 -0.098 | 0.105 -0.360 0.103 |
| O22 | -0.003 -0.077 -0.022 | -0.087 0.003 0.000 | -0.068 -0.028 -0.055 | 0.009 0.031 -0.009 | -0.016 -0.044 0.015 |
| O23 | -0.002 -0.084 -0.013 | -0.094 0.007 -0.001 | 0.064 0.030 -0.039 | -0.073 -0.227 -0.064 | 0.074 0.230 0.068 |
| O24 | 0.006 -0.092 0.002 | -0.104 -0.011 0.007 | -0.039 0.008 0.006 | 0.009 0.056 -0.013 | -0.010 -0.058 0.016 |
| O25 | -0.003 -0.081 -0.013 | -0.081 0.013 -0.001 | 0.079 0.009 0.002 | -0.241 -0.050 0.166 | 0.206 0.044 -0.140 |
| O26 | -0.011 0.053 0.003 | 0.071 0.020 -0.008 | 0.091 -0.010 0.019 | 0.013 -0.005 0.014 | 0.029 -0.009 0.026 |
| O27 | -0.009 -0.072 -0.011 | -0.074 -0.026 -0.016 | -0.079 -0.004 0.008 | -0.021 0.007 -0.016 | 0.020 -0.006 0.008 |
| O28 | -0.012 -0.086 0.015 | -0.094 -0.012 0.018 | 0.069 0.012 -0.021 | -0.008 -0.007 -0.003 | 0.002 0.010 0.014 |
| O29 | -0.019 -0.084 -0.021 | -0.082 -0.023 0.012 | 0.038 -0.021 0.001 | 0.006 0.000 -0.007 | -0.007 -0.019 0.066 |
| O30 | -0.004 -0.071 0.008 | -0.074 0.012 -0.001 | 0.077 0.019 -0.025 | 0.174 0.025 0.147 | -0.151 -0.020 -0.127 |
| O31 | 0.015 -0.077 -0.027 | -0.096 -0.014 0.016 | -0.020 -0.058 -0.009 | -0.027 0.001 -0.016 | 0.050 -0.004 0.039 |
| O32 | -0.001 -0.090 0.014 | -0.101 0.000 0.009 | 0.008 -0.016 -0.029 | -0.015 -0.006 -0.018 | 0.011 0.007 0.034 |
| O33 | -0.014 -0.086 0.013 | -0.082 -0.022 0.003 | -0.016 0.016 0.006 | 0.012 0.018 0.064 | -0.009 -0.011 -0.038 |
| O34 | 0.004 -0.085 0.013 | -0.105 -0.011 -0.007 | 0.002 0.044 -0.014 | 0.249 -0.004 -0.130 | -0.258 0.004 0.137 |
| O35 | -0.008 0.066 -0.027 | 0.074 0.004 -0.002 | 0.091 0.001 0.020 | -0.046 0.004 0.032 | -0.034 0.003 0.021 |
| O36 | 0.008 -0.066 -0.009 | -0.102 0.010 0.006 | -0.012 0.024 0.006 | -0.031 0.004 -0.165 | 0.033 -0.007 0.194 |
| As1 | 0.010 0.203 -0.044 | 0.205 -0.039 -0.031 | 0.027 -0.031 0.005 | -0.005 0.005 0.019 | 0.001 0.013 0.051 |
| As2 | -0.031 0.195 0.036 | 0.208 0.009 -0.013 | -0.148 0.061 0.090 | 0.091 0.038 0.064 | 0.089 0.037 0.077 |
| As3 | -0.017 0.160 -0.026 | 0.173 0.000 -0.020 | 0.160 -0.040 0.016 | -0.001 0.009 0.058 | -0.010 0.008 0.073 |
| As4 | 0.010 -0.203 -0.044 | -0.205 -0.039 0.031 | -0.027 -0.031 -0.005 | -0.005 -0.005 0.019 | -0.001 0.013 -0.051 |
| As5 | -0.031 -0.195 0.036 | -0.208 0.009 0.013 | 0.148 0.061 -0.090 | 0.091 -0.038 0.064 | -0.089 0.037 -0.077 |
| As6 | -0.017 -0.160 -0.026 | -0.173 0.000 0.020 | -0.160 -0.040 -0.016 | -0.001 -0.009 0.058 | 0.010 0.008 -0.073 |
| Eu1 | -0.023 -0.005 0.036 | 0.013 0.020 -0.039 | -0.405 -0.035 0.033 | -0.004 -0.002 -0.004 | -0.002 0.001 0.003 |
| Eu2 | -0.023 0.005 0.036 | -0.013 0.020 0.039 | 0.405 -0.035 -0.033 | -0.004 0.002 -0.004 | 0.002 0.001 -0.003 |
| W1 | 0.011 0.331 0.046 | 0.335 -0.053 -0.002 | -0.034 0.014 -0.015 | -0.062 0.002 0.013 | -0.063 0.001 0.026 |
| W2 | 0.025 0.298 -0.005 | 0.255 0.040 -0.007 | -0.231 0.127 0.048 | 0.022 -0.001 -0.051 | 0.018 0.000 -0.034 |
| W3 | 0.022 0.256 -0.031 | 0.227 0.030 -0.030 | 0.318 -0.110 0.065 | 0.012 -0.001 -0.010 | 0.004 0.000 -0.005 |
| W4 | 0.011 -0.331 0.046 | -0.335 -0.053 0.002 | 0.034 0.014 0.015 | -0.062 -0.002 0.013 | 0.063 0.001 -0.026 |
| W5 | 0.025 -0.298 -0.005 | -0.255 0.040 0.007 | 0.231 0.127 -0.048 | 0.022 0.001 -0.051 | -0.018 0.000 0.034 |
| W6 | 0.022 -0.256 -0.031 | -0.227 0.030 0.030 | -0.318 -0.110 -0.065 | 0.012 0.001 -0.010 | -0.004 0.000 0.005 |

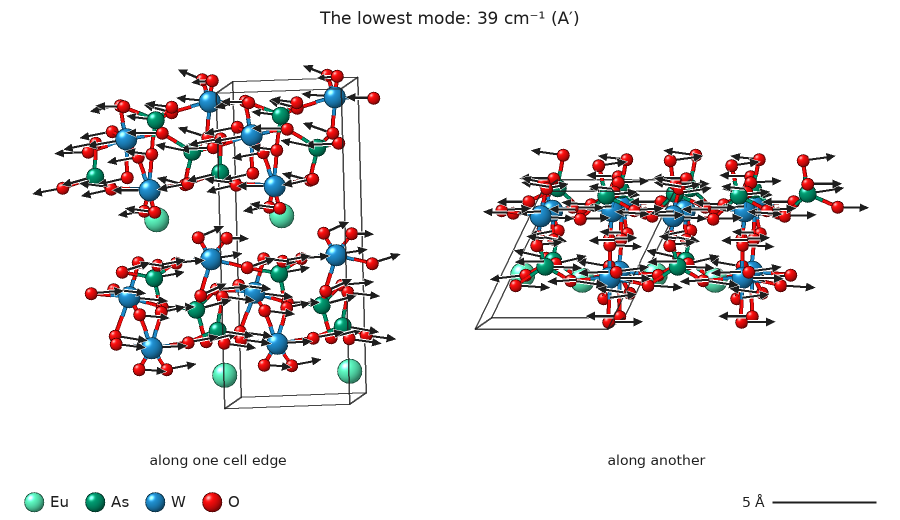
The lowest mode of polymorph S1 of EuAs3W3O18, at 39 cm⁻¹ (A′). Its kinetic energy and motion: W 54%, O 24%, As 22%. The arrows give the atoms' displacements, much enlarged and seen along two edges of the cell. Those under 15% of the largest are left out.

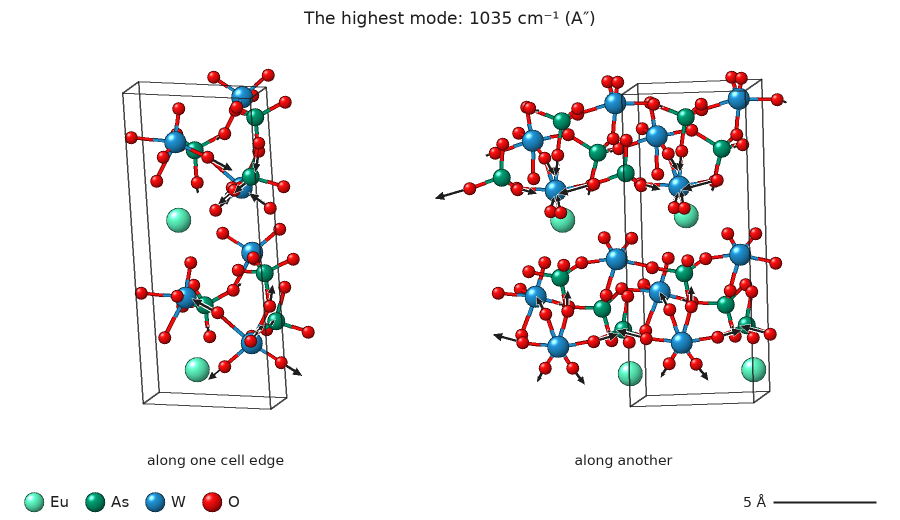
The highest mode of polymorph S1 of EuAs3W3O18, at 1035 cm⁻¹ (A″). Its kinetic energy and motion: O 94%; stretches W–O and As–O. The arrows give the atoms' displacements, much enlarged and seen along two edges of the cell. Those under 15% of the largest are left out.

### Convergence and error bars

To test the settings, a mode was frozen in, by 0.03 Å for the atom that moves most, in both senses. The table has its normal coordinate Q in Å √amu, and the returned forces projected on it, in eV/(Å √amu). The frequency is 521.47 times the root of (F₋ − F₊)/2Q.

| Mode | k-mesh | Cutoff (eV) | Q | F₊ | F₋ | cm⁻¹ |
| --- | --- | --- | --- | --- | --- | --- |
| 245 cm⁻¹ (A″) | 5×5×2 | 500 | 0.54661 | -0.120429 | 0.120429 | 244.77 |
| 245 cm⁻¹ (A″) | 8×7×3 | 500 | 0.54661 | -0.120429 | 0.120429 | 244.77 |
| 245 cm⁻¹ (A″) | 5×5×2 | 650 | 0.54661 | -0.120466 | 0.120466 | 244.81 |
| 1035 cm⁻¹ (A″) | 5×5×2 | 500 | 0.30853 | -1.216854 | 1.216854 | 1035.63 |
| 1035 cm⁻¹ (A″) | 8×7×3 | 500 | 0.30853 | -1.216854 | 1.216853 | 1035.63 |
| 1035 cm⁻¹ (A″) | 5×5×2 | 650 | 0.30853 | -1.216632 | 1.216633 | 1035.53 |

So the mode at 245 cm⁻¹ (A″) moves by 0.00 for the finer mesh, 0.04 for the higher cutoff, 0.04 for freezing the mode in place of single atoms and 0.26 for the noise in the force constants, which add in quadrature to ±0.3 cm⁻¹.

So the mode at 1035 cm⁻¹ (A″) moves by 0.00 for the finer mesh, 0.09 for the higher cutoff, 0.90 for freezing the mode in place of single atoms and 0.09 for the noise in the force constants, which add in quadrature to ±1.0 cm⁻¹.

The error bars are numerical, and rounded up. They leave out the functional's own error, which is usually the larger, and all effects of temperature.

### Against the learned potential

The search for structures calculated the same modes in its learned interatomic potential, which is neither PET-MAD nor PET-OMat, and returned the frequencies in the last column.

| Place | DFT (cm⁻¹) | Potential (cm⁻¹) |
| --- | --- | --- |
| 1 | 39 | 39 |
| 2 | 45 | 44 |
| 3 | 60 | 62 |
| 4 | 64 | 65 |
| 5 | 68 | 70 |
| 6 | 76 | 77 |
| 7 | 77 | 78 |
| 8 | 79 | 79 |
| 9 | 80 | 82 |
| 10 | 85 | 84 |
| 11 | 86 | 85 |
| 12 | 88 | 87 |
| 13 | 94 | 94 |
| 14 | 95 | 100 |
| 15 | 99 | 100 |
| 16 | 108 | 110 |
| 17 | 112 | 117 |
| 18 | 118 | 120 |
| 19 | 120 | 122 |
| 20 | 124 | 129 |
| 21 | 127 | 131 |
| 22 | 127 | 132 |
| 23 | 136 | 138 |
| 24 | 137 | 140 |
| 25 | 139 | 143 |
| 26 | 149 | 150 |
| 27 | 150 | 152 |
| 28 | 152 | 157 |
| 29 | 153 | 157 |
| 30 | 162 | 162 |
| 31 | 162 | 164 |
| 32 | 164 | 165 |
| 33 | 166 | 168 |
| 34 | 176 | 178 |
| 35 | 178 | 178 |
| 36 | 179 | 180 |
| 37 | 185 | 188 |
| 38 | 189 | 192 |
| 39 | 191 | 195 |
| 40 | 206 | 209 |
| 41 | 206 | 209 |
| 42 | 211 | 213 |
| 43 | 218 | 220 |
| 44 | 220 | 225 |
| 45 | 224 | 229 |
| 46 | 227 | 230 |
| 47 | 227 | 232 |
| 48 | 232 | 236 |
| 49 | 233 | 239 |
| 50 | 237 | 240 |
| 51 | 239 | 240 |
| 52 | 244 | 248 |
| 53 | 245 | 248 |
| 54 | 255 | 258 |
| 55 | 256 | 260 |
| 56 | 258 | 260 |
| 57 | 260 | 264 |
| 58 | 266 | 269 |
| 59 | 273 | 275 |
| 60 | 274 | 278 |
| 61 | 280 | 282 |
| 62 | 284 | 289 |
| 63 | 286 | 290 |
| 64 | 290 | 293 |
| 65 | 291 | 295 |
| 66 | 300 | 303 |
| 67 | 302 | 305 |
| 68 | 311 | 315 |
| 69 | 318 | 323 |
| 70 | 321 | 326 |
| 71 | 332 | 334 |
| 72 | 333 | 338 |
| 73 | 338 | 345 |
| 74 | 341 | 348 |
| 75 | 343 | 351 |
| 76 | 351 | 356 |
| 77 | 351 | 356 |
| 78 | 356 | 359 |
| 79 | 358 | 362 |
| 80 | 360 | 364 |
| 81 | 367 | 371 |
| 82 | 369 | 374 |
| 83 | 372 | 378 |
| 84 | 381 | 387 |
| 85 | 383 | 388 |
| 86 | 385 | 391 |
| 87 | 390 | 394 |
| 88 | 392 | 397 |
| 89 | 392 | 398 |
| 90 | 398 | 402 |
| 91 | 401 | 404 |
| 92 | 402 | 412 |
| 93 | 405 | 413 |
| 94 | 409 | 414 |
| 95 | 419 | 427 |
| 96 | 426 | 435 |
| 97 | 428 | 436 |
| 98 | 439 | 445 |
| 99 | 442 | 450 |
| 100 | 456 | 465 |
| 101 | 457 | 466 |
| 102 | 492 | 497 |
| 103 | 494 | 499 |
| 104 | 504 | 508 |
| 105 | 505 | 508 |
| 106 | 508 | 515 |
| 107 | 510 | 516 |
| 108 | 541 | 550 |
| 109 | 541 | 551 |
| 110 | 560 | 569 |
| 111 | 561 | 570 |
| 112 | 733 | 759 |
| 113 | 735 | 761 |
| 114 | 754 | 777 |
| 115 | 754 | 777 |
| 116 | 761 | 793 |
| 117 | 761 | 793 |
| 118 | 798 | 822 |
| 119 | 798 | 822 |
| 120 | 805 | 827 |
| 121 | 812 | 833 |
| 122 | 814 | 836 |
| 123 | 818 | 837 |
| 124 | 821 | 844 |
| 125 | 824 | 845 |
| 126 | 855 | 871 |
| 127 | 858 | 872 |
| 128 | 866 | 885 |
| 129 | 872 | 892 |
| 130 | 885 | 900 |
| 131 | 893 | 910 |
| 132 | 899 | 914 |
| 133 | 905 | 919 |
| 134 | 906 | 920 |
| 135 | 922 | 943 |
| 136 | 928 | 947 |
| 137 | 932 | 954 |
| 138 | 937 | 956 |
| 139 | 953 | 972 |
| 140 | 963 | 979 |
| 141 | 978 | 985 |
| 142 | 983 | 991 |
| 143 | 999 | 1009 |
| 144 | 1009 | 1015 |
| 145 | 1010 | 1018 |
| 146 | 1032 | 1047 |
| 147 | 1035 | 1053 |

Paired in order of frequency, the learned potential's 147 optical modes differ from DFT's by 10 cm⁻¹ in root mean square, and by 32 at most. Above 100 cm⁻¹ the potential is 1.5% higher at the median. Its lowest is 39 cm⁻¹ and its highest 1053. Each method is on its own relaxed cell.

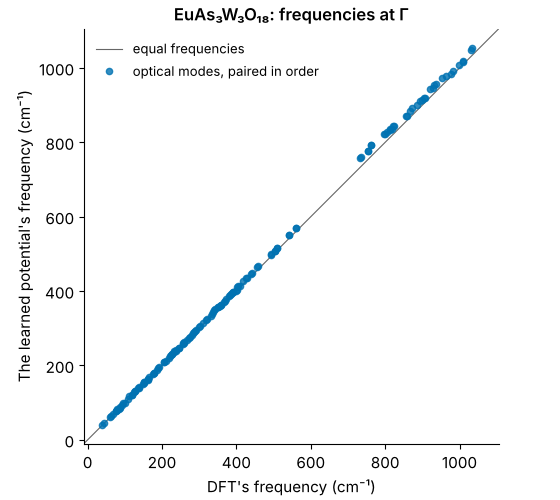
The optical frequencies at Γ of polymorph S1 of EuAs3W3O18, in the learned potential against DFT, paired in order of frequency and not by symmetry. An imaginary frequency is drawn as negative.


```
Our DFT code, r²SCAN+rVV10+U with spin, the search for a lower electronic state: 50 atoms (Cc at rest), 3×3×1 k-points, 500 eV, 61 s on one NVIDIA GB200 GPU
Our DFT code, r²SCAN+rVV10+U with spin, a relaxation of the cell and the atoms: 50 atoms (Cc at rest), 5×5×2 k-points, 500 eV, 3.1 min on one NVIDIA GB200 GPU
Our DFT code, r²SCAN+rVV10+U with spin, the forces and stress at rest: 50 atoms (Cc at rest), 5×5×2 k-points, 500 eV, 16 s on one NVIDIA GB200 GPU
Our DFT code, r²SCAN+rVV10+U with spin, the forces of a displaced cell: 50 atoms (Cc at rest), 5×5×2 k-points, 500 eV, 26 s (median of 150 runs) on one NVIDIA GB200 GPU
Our DFT code, r²SCAN+rVV10+U with spin, the forces of a frozen mode: 50 atoms (Cc at rest), 5×5×2 k-points, 500 eV, 32 s (median of 4 runs) on one NVIDIA GB200 GPU
Our DFT code, r²SCAN+rVV10+U with spin, the forces of a frozen mode: 50 atoms (Cc at rest), 8×7×3 k-points, 500 eV, 89 s (median of 4 runs) on one NVIDIA GB200 GPU
Our DFT code, r²SCAN+rVV10+U with spin, the forces of a frozen mode: 50 atoms (Cc at rest), 5×5×2 k-points, 650 eV, 42 s (median of 4 runs) on one NVIDIA GB200 GPU
```

### Limits

Only Γ was calculated, so these modes say nothing of distortions that enlarge the cell. They are harmonic, at 0 K.

## Raman spectrum: polymorph S1 of EuAs3W3O18

### The Raman tensors

A vibration scatters light if it changes the polarisability. The modes are from r²SCAN+rVV10 with a Hubbard U of 3.07 eV on Eu. Each allowed mode was frozen in, by 0.03 Å for the atom that moves most and in both senses, and ε∞ was calculated for both in HSE06, in our DFT code, on a mesh of 3×2×1 k-points. The slope of the polarisability is V/4π times that of ε∞, and was averaged over the symmetry. This took the place of third-order perturbation theory, which was used only without spin.

The log of the vibrations tells of the spins and the U.

Our DFT code returned these values of ε∞, as xx, yy, zz, yz, xz and xy, with the normal coordinate Q in Å √amu:

| cm⁻¹ | Symmetry | Q | At +Q | At −Q |
| --- | --- | --- | --- | --- |
| 39.0 | A′ | 1.2178 | 3.560002 3.735021 3.416353 0.000000 0.099504 0.000000 | 3.561365 3.733910 3.411876 0.000000 0.098359 0.000000 |
| 44.6 | A″ | 1.1345 | 3.560540 3.734513 3.414061 0.000021 0.098906 0.003209 | 3.560571 3.734526 3.414066 0.000530 0.098907 0.004751 |
| 60.0 | A″ | 0.9071 | 3.560887 3.734610 3.414124 -0.001087 0.098951 0.003452 | 3.560905 3.734611 3.414128 0.001639 0.098966 0.004512 |
| 64.2 | A′ | 0.9135 | 3.564662 3.738345 3.412047 0.000000 0.096464 0.000000 | 3.556987 3.731556 3.416379 0.000000 0.101279 0.000000 |
| 68.3 | A″ | 0.6382 | 3.560903 3.734888 3.414282 -0.000135 0.098894 0.002126 | 3.560921 3.734922 3.414278 0.000686 0.098893 0.005838 |
| 76.4 | A″ | 0.8061 | 3.560831 3.734585 3.414259 0.000917 0.098955 0.002343 | 3.560889 3.734609 3.414262 -0.000365 0.098955 0.005619 |
| 76.7 | A′ | 0.9774 | 3.561195 3.734205 3.414427 0.000000 0.099615 0.000000 | 3.561189 3.735462 3.414275 0.000000 0.098147 0.000000 |
| 78.7 | A″ | 0.9402 | 3.560762 3.734556 3.414230 0.000240 0.098944 0.002120 | 3.560836 3.734607 3.414240 0.000312 0.098945 0.005842 |
| 79.7 | A′ | 0.7487 | 3.563750 3.735238 3.413863 0.000000 0.098227 0.000000 | 3.558389 3.734430 3.414759 0.000000 0.099595 0.000000 |
| 85.3 | A′ | 0.8950 | 3.561171 3.735333 3.411264 0.000000 0.096917 0.000000 | 3.560855 3.734464 3.417672 0.000000 0.101208 0.000000 |
| 86.2 | A″ | 0.5366 | 3.560904 3.734838 3.414371 0.000078 0.098963 0.005087 | 3.560909 3.734848 3.414373 0.000474 0.098960 0.002878 |
| 87.8 | A′ | 0.6474 | 3.561533 3.736618 3.415208 0.000000 0.098915 0.000000 | 3.560287 3.733452 3.413679 0.000000 0.098988 0.000000 |
| 93.6 | A″ | 0.9090 | 3.561052 3.734769 3.414476 -0.000461 0.098992 0.004893 | 3.561020 3.734766 3.414478 0.001013 0.098997 0.003072 |
| 95.4 | A′ | 0.7498 | 3.557783 3.731038 3.413412 0.000000 0.100584 0.000000 | 3.563871 3.738327 3.414961 0.000000 0.097135 0.000000 |
| 99.2 | A″ | 0.8905 | 3.561455 3.734919 3.414440 -0.000619 0.099089 0.005282 | 3.561417 3.734867 3.414437 0.001171 0.099103 0.002684 |
| 107.7 | A′ | 0.8561 | 3.558396 3.740420 3.416525 0.000000 0.094176 0.000000 | 3.563720 3.729457 3.412188 0.000000 0.103778 0.000000 |
| 111.6 | A″ | 0.7003 | 3.561409 3.734928 3.414406 0.002192 0.099014 0.006576 | 3.561357 3.734890 3.414401 -0.001641 0.099001 0.001391 |
| 118.4 | A′ | 0.7700 | 3.570853 3.731406 3.410551 0.000000 0.097979 0.000000 | 3.551168 3.738357 3.418366 0.000000 0.099661 0.000000 |
| 119.5 | A″ | 0.5867 | 3.561300 3.734786 3.414241 0.000656 0.098986 0.004505 | 3.561263 3.734791 3.414238 -0.000103 0.098983 0.003460 |
| 123.8 | A″ | 0.7762 | 3.560716 3.734880 3.414247 0.001770 0.098810 0.004329 | 3.560706 3.734873 3.414241 -0.001218 0.098764 0.003636 |
| 126.5 | A′ | 0.7726 | 3.558464 3.732945 3.415530 0.000000 0.095953 0.000000 | 3.564340 3.736908 3.412692 0.000000 0.102210 0.000000 |
| 126.7 | A″ | 0.9989 | 3.561374 3.734937 3.414563 -0.000368 0.098933 0.006705 | 3.561375 3.734917 3.414551 0.000919 0.098927 0.001262 |
| 135.7 | A′ | 0.7316 | 3.564223 3.745996 3.418738 0.000000 0.102840 0.000000 | 3.557610 3.723941 3.409979 0.000000 0.094945 0.000000 |
| 137.1 | A″ | 0.5888 | 3.561058 3.735121 3.414413 0.000102 0.098901 0.002442 | 3.561091 3.735088 3.414424 0.000450 0.098907 0.005526 |
| 139.4 | A′ | 0.8024 | 3.564600 3.739852 3.423539 0.000000 0.098893 0.000000 | 3.557972 3.730628 3.405610 0.000000 0.098782 0.000000 |
| 149.2 | A″ | 0.7156 | 3.560870 3.734927 3.414478 0.002446 0.098950 0.001345 | 3.560853 3.734887 3.414480 -0.001894 0.098947 0.006622 |
| 150.4 | A′ | 0.6204 | 3.569546 3.736750 3.408950 0.000000 0.100945 0.000000 | 3.552521 3.733308 3.419897 0.000000 0.097016 0.000000 |
| 152.3 | A″ | 0.6557 | 3.561166 3.735103 3.414503 0.000621 0.098906 0.004988 | 3.561129 3.735063 3.414498 -0.000069 0.098897 0.002977 |
| 152.7 | A′ | 0.5811 | 3.562028 3.734727 3.414069 0.000000 0.098225 0.000000 | 3.560493 3.735181 3.414622 0.000000 0.099645 0.000000 |
| 161.6 | A′ | 0.4734 | 3.561147 3.733565 3.413526 0.000000 0.100121 0.000000 | 3.561225 3.736259 3.415500 0.000000 0.098020 0.000000 |
| 162.5 | A′ | 0.5417 | 3.556690 3.731897 3.414047 0.000000 0.102037 0.000000 | 3.566131 3.737989 3.414460 0.000000 0.096005 0.000000 |
| 163.6 | A″ | 0.3780 | 3.560854 3.734828 3.414348 0.002301 0.098931 0.003793 | 3.560846 3.734831 3.414345 -0.001750 0.098918 0.004171 |
| 165.8 | A″ | 0.6793 | 3.562155 3.735049 3.414638 0.000541 0.099300 0.004940 | 3.562112 3.735011 3.414641 0.000013 0.099313 0.003034 |
| 175.5 | A″ | 0.4687 | 3.561026 3.734940 3.414588 -0.000303 0.098899 0.002488 | 3.561042 3.734987 3.414582 0.000853 0.098909 0.005480 |
| 177.8 | A′ | 0.3855 | 3.561271 3.731038 3.412213 0.000000 0.101037 0.000000 | 3.560502 3.738611 3.416420 0.000000 0.096781 0.000000 |
| 179.3 | A″ | 0.4096 | 3.561034 3.734972 3.414377 0.000772 0.098924 0.001926 | 3.561045 3.734963 3.414381 -0.000219 0.098919 0.006042 |
| 185.2 | A′ | 0.4956 | 3.557813 3.732867 3.413194 0.000000 0.097840 0.000000 | 3.564600 3.737156 3.416135 0.000000 0.100146 0.000000 |
| 189.1 | A″ | 0.4591 | 3.560925 3.734876 3.414522 0.001319 0.098959 0.002769 | 3.560925 3.734879 3.414524 -0.000767 0.098961 0.005196 |
| 190.8 | A′ | 0.4479 | 3.559911 3.731894 3.417351 0.000000 0.099013 0.000000 | 3.562553 3.737845 3.411800 0.000000 0.098926 0.000000 |
| 206.1 | A′ | 0.4337 | 3.559686 3.732554 3.411210 0.000000 0.099417 0.000000 | 3.562465 3.737655 3.417547 0.000000 0.098539 0.000000 |
| 206.3 | A″ | 0.4388 | 3.561084 3.735091 3.414397 0.004349 0.098979 0.007473 | 3.561068 3.735117 3.414395 -0.003797 0.098986 0.000495 |
| 211.2 | A′ | 0.4519 | 3.561463 3.734313 3.411646 0.000000 0.099714 0.000000 | 3.560952 3.735681 3.417638 0.000000 0.098181 0.000000 |
| 218.3 | A″ | 0.5960 | 3.561580 3.735254 3.415031 -0.000611 0.098990 0.006567 | 3.561611 3.735304 3.415041 0.001163 0.099002 0.001404 |
| 220.3 | A′ | 0.4312 | 3.562243 3.731142 3.412731 0.000000 0.098938 0.000000 | 3.560045 3.738706 3.416552 0.000000 0.098951 0.000000 |
| 224.2 | A″ | 0.4616 | 3.561238 3.735207 3.414685 -0.001067 0.099044 0.006577 | 3.561272 3.735242 3.414690 0.001618 0.099044 0.001391 |
| 226.7 | A″ | 0.4772 | 3.561174 3.734944 3.414685 0.003328 0.098915 0.010504 | 3.561141 3.734899 3.414692 -0.002776 0.098911 -0.002538 |
| 227.3 | A′ | 0.4675 | 3.558424 3.732987 3.416712 0.000000 0.100274 0.000000 | 3.564110 3.737335 3.412847 0.000000 0.097726 0.000000 |
| 231.8 | A′ | 0.5047 | 3.561528 3.738087 3.416669 0.000000 0.101284 0.000000 | 3.561101 3.731527 3.412651 0.000000 0.096545 0.000000 |
| 233.4 | A″ | 0.4049 | 3.561082 3.734750 3.414474 0.003417 0.098925 -0.003202 | 3.561170 3.734831 3.414480 -0.002865 0.098922 0.011166 |
| 237.3 | A′ | 0.5271 | 3.556627 3.732114 3.413363 0.000000 0.101331 0.000000 | 3.565854 3.738024 3.416011 0.000000 0.096420 0.000000 |
| 239.0 | A″ | 0.3469 | 3.560901 3.734772 3.414413 -0.004380 0.098941 0.003700 | 3.560912 3.734772 3.414416 0.004932 0.098948 0.004264 |
| 244.4 | A′ | 0.3974 | 3.561166 3.734426 3.414152 0.000000 0.100832 0.000000 | 3.560876 3.734826 3.414870 0.000000 0.097173 0.000000 |
| 244.7 | A″ | 0.5466 | 3.561293 3.734561 3.414754 -0.004391 0.099041 -0.003430 | 3.561407 3.734664 3.414767 0.004941 0.099059 0.011395 |
| 255.3 | A′ | 0.3731 | 3.560111 3.739517 3.416389 0.000000 0.098674 0.000000 | 3.562085 3.730075 3.412583 0.000000 0.099071 0.000000 |
| 256.0 | A″ | 0.3574 | 3.561006 3.734825 3.414486 0.002135 0.098885 0.008311 | 3.561037 3.734823 3.414503 -0.001583 0.098895 -0.000347 |
| 258.3 | A′ | 0.2925 | 3.560620 3.734445 3.416005 0.000000 0.099961 0.000000 | 3.561104 3.734983 3.412679 0.000000 0.097851 0.000000 |
| 259.9 | A″ | 0.3683 | 3.561022 3.734916 3.414570 0.006537 0.098904 -0.000023 | 3.561038 3.734943 3.414566 -0.005986 0.098896 0.007989 |
| 266.1 | A′ | 0.4020 | 3.555860 3.735535 3.416267 0.000000 0.097988 0.000000 | 3.566260 3.734725 3.413079 0.000000 0.099776 0.000000 |
| 272.5 | A″ | 0.4455 | 3.561187 3.735203 3.414735 0.004334 0.098820 0.005203 | 3.561198 3.735192 3.414737 -0.003781 0.098805 0.002766 |
| 274.1 | A′ | 0.4321 | 3.563744 3.733615 3.412292 0.000000 0.102155 0.000000 | 3.559727 3.736909 3.416911 0.000000 0.096011 0.000000 |
| 280.2 | A″ | 0.3200 | 3.560936 3.734826 3.414459 -0.005103 0.098912 0.002985 | 3.560938 3.734851 3.414455 0.005655 0.098917 0.004979 |
| 284.3 | A′ | 0.3045 | 3.559963 3.733733 3.415890 0.000000 0.098209 0.000000 | 3.561640 3.735891 3.412799 0.000000 0.099568 0.000000 |
| 285.9 | A″ | 0.3840 | 3.561058 3.735083 3.414508 0.000599 0.098923 0.010095 | 3.561002 3.735017 3.414511 -0.000048 0.098914 -0.002126 |
| 289.7 | A″ | 0.3009 | 3.560772 3.734797 3.414292 -0.000719 0.098939 0.004399 | 3.560813 3.734812 3.414303 0.001271 0.098925 0.003566 |
| 290.8 | A′ | 0.3543 | 3.561790 3.737841 3.416522 0.000000 0.097845 0.000000 | 3.560105 3.732121 3.412474 0.000000 0.100002 0.000000 |
| 299.5 | A′ | 0.4584 | 3.551834 3.728608 3.420139 0.000000 0.097571 0.000000 | 3.571511 3.741985 3.409309 0.000000 0.100553 0.000000 |
| 302.2 | A″ | 0.5403 | 3.561555 3.735744 3.414952 0.006770 0.099046 0.000847 | 3.561692 3.735818 3.414959 -0.006218 0.099050 0.007129 |
| 310.7 | A′ | 0.4514 | 3.566807 3.736729 3.413941 0.000000 0.099523 0.000000 | 3.556298 3.733937 3.415540 0.000000 0.098732 0.000000 |
| 318.1 | A″ | 0.4371 | 3.561602 3.735139 3.414556 -0.007629 0.099098 0.001074 | 3.561569 3.735169 3.414554 0.008181 0.099102 0.006900 |
| 320.7 | A′ | 0.2984 | 3.559714 3.732176 3.414378 0.000000 0.101096 0.000000 | 3.562051 3.737561 3.414481 0.000000 0.096828 0.000000 |
| 332.3 | A″ | 0.3388 | 3.561069 3.735029 3.414516 0.000441 0.098933 0.006727 | 3.561067 3.735008 3.414511 0.000110 0.098923 0.001241 |
| 333.4 | A′ | 0.4575 | 3.557618 3.738125 3.431065 0.000000 0.093900 0.000000 | 3.565849 3.733094 3.399269 0.000000 0.104041 0.000000 |
| 338.1 | A″ | 0.3618 | 3.561478 3.735251 3.414720 -0.000400 0.099126 0.005601 | 3.561459 3.735231 3.414718 0.000953 0.099122 0.002369 |
| 340.9 | A′ | 0.4346 | 3.561299 3.734411 3.419002 0.000000 0.099864 0.000000 | 3.561487 3.736462 3.410386 0.000000 0.098123 0.000000 |
| 342.8 | A″ | 0.4157 | 3.561212 3.735528 3.414683 -0.002308 0.098987 0.005460 | 3.561180 3.735493 3.414674 0.002859 0.098982 0.002513 |
| 351.0 | A′ | 0.5001 | 3.560803 3.737438 3.415572 0.000000 0.096363 0.000000 | 3.562866 3.734087 3.414187 0.000000 0.101508 0.000000 |
| 351.0 | A″ | 0.3962 | 3.561293 3.735181 3.414607 -0.004372 0.098927 0.004849 | 3.561292 3.735177 3.414611 0.004924 0.098933 0.003121 |
| 355.8 | A′ | 0.5012 | 3.577383 3.741508 3.414824 0.000000 0.098412 0.000000 | 3.546301 3.730073 3.415628 0.000000 0.099551 0.000000 |
| 358.3 | A″ | 0.4186 | 3.561639 3.735444 3.414852 -0.005567 0.098857 0.010234 | 3.561614 3.735387 3.414838 0.006118 0.098850 -0.002261 |
| 360.0 | A′ | 0.4214 | 3.561690 3.734602 3.415175 0.000000 0.103437 0.000000 | 3.561679 3.735843 3.415072 0.000000 0.094256 0.000000 |
| 367.3 | A″ | 0.3260 | 3.561274 3.735017 3.414704 0.001983 0.098908 0.002098 | 3.561260 3.735001 3.414699 -0.001433 0.098899 0.005868 |
| 369.2 | A″ | 0.3098 | 3.561229 3.734932 3.414648 0.000470 0.098904 0.000821 | 3.561259 3.734954 3.414648 0.000082 0.098910 0.007146 |
| 372.4 | A′ | 0.4400 | 3.553202 3.729759 3.425326 0.000000 0.099545 0.000000 | 3.570260 3.741311 3.404791 0.000000 0.098307 0.000000 |
| 380.8 | A′ | 0.4673 | 3.555273 3.726846 3.423201 0.000000 0.097007 0.000000 | 3.568428 3.744752 3.406923 0.000000 0.100940 0.000000 |
| 382.5 | A″ | 0.5162 | 3.562218 3.736319 3.415285 -0.000604 0.099034 0.001209 | 3.562317 3.736333 3.415302 0.001159 0.099059 0.006779 |
| 384.6 | A″ | 0.4236 | 3.561756 3.735670 3.414728 0.001261 0.099064 0.004832 | 3.561727 3.735662 3.414730 -0.000708 0.099076 0.003142 |
| 389.5 | A′ | 0.3171 | 3.563218 3.740440 3.413500 0.000000 0.102308 0.000000 | 3.558789 3.729673 3.415306 0.000000 0.095644 0.000000 |
| 391.7 | A′ | 0.4165 | 3.564675 3.744896 3.415922 0.000000 0.093728 0.000000 | 3.558226 3.726452 3.413593 0.000000 0.104114 0.000000 |
| 391.9 | A″ | 0.4186 | 3.561249 3.735702 3.414803 0.001185 0.098936 0.007419 | 3.561174 3.735628 3.414801 -0.000633 0.098931 0.000553 |
| 397.9 | A″ | 0.4162 | 3.561667 3.735372 3.414853 -0.001900 0.098956 0.005593 | 3.561648 3.735347 3.414860 0.002453 0.098967 0.002381 |
| 401.0 | A′ | 0.3694 | 3.561320 3.734898 3.411286 0.000000 0.098445 0.000000 | 3.561917 3.735579 3.418252 0.000000 0.099395 0.000000 |
| 401.9 | A′ | 0.4360 | 3.571516 3.741830 3.414593 0.000000 0.092562 0.000000 | 3.552144 3.729208 3.415421 0.000000 0.105346 0.000000 |
| 405.1 | A″ | 0.4673 | 3.561826 3.735822 3.414959 0.003295 0.098903 0.009269 | 3.561758 3.735688 3.414958 -0.002740 0.098884 -0.001288 |
| 409.2 | A′ | 0.4900 | 3.568185 3.744091 3.426030 0.000000 0.098963 0.000000 | 3.555208 3.727960 3.404263 0.000000 0.099026 0.000000 |
| 419.1 | A″ | 0.5056 | 3.562148 3.736151 3.415582 0.007892 0.098985 0.004568 | 3.562096 3.736101 3.415593 -0.007340 0.098955 0.003418 |
| 425.9 | A′ | 0.3893 | 3.562706 3.731415 3.415909 0.000000 0.104277 0.000000 | 3.560524 3.739930 3.413701 0.000000 0.093778 0.000000 |
| 427.8 | A″ | 0.3507 | 3.561408 3.735375 3.414635 0.002061 0.099001 0.002809 | 3.561412 3.735374 3.414628 -0.001509 0.098999 0.005164 |
| 439.3 | A′ | 0.3570 | 3.568107 3.741878 3.412510 0.000000 0.094874 0.000000 | 3.554760 3.728362 3.416890 0.000000 0.103179 0.000000 |
| 442.3 | A″ | 0.3885 | 3.561722 3.735349 3.415010 0.004240 0.099056 0.003545 | 3.561750 3.735363 3.415012 -0.003688 0.099045 0.004435 |
| 456.0 | A′ | 0.3665 | 3.566519 3.742358 3.414242 0.000000 0.096325 0.000000 | 3.556920 3.728055 3.415641 0.000000 0.101970 0.000000 |
| 456.9 | A″ | 0.3443 | 3.561466 3.735103 3.414851 0.000003 0.099138 0.004238 | 3.561506 3.735108 3.414850 0.000550 0.099138 0.003738 |
| 492.3 | A′ | 0.2797 | 3.564081 3.740647 3.417876 0.000000 0.101424 0.000000 | 3.557868 3.729195 3.410628 0.000000 0.096474 0.000000 |
| 494.1 | A″ | 0.2957 | 3.561013 3.734993 3.414275 0.000908 0.098962 0.000796 | 3.561101 3.735079 3.414272 -0.000357 0.098972 0.007170 |
| 504.3 | A″ | 0.3490 | 3.561136 3.734961 3.414420 0.002599 0.098918 0.007365 | 3.561128 3.734984 3.414423 -0.002048 0.098922 0.000602 |
| 504.6 | A′ | 0.3525 | 3.558458 3.731625 3.408014 0.000000 0.096843 0.000000 | 3.563827 3.738238 3.420810 0.000000 0.100991 0.000000 |
| 508.0 | A′ | 0.2895 | 3.577526 3.739001 3.419991 0.000000 0.104551 0.000000 | 3.544986 3.730422 3.408831 0.000000 0.093440 0.000000 |
| 510.0 | A″ | 0.2699 | 3.561135 3.734645 3.414356 -0.001722 0.098986 0.003391 | 3.561172 3.734695 3.414365 0.002273 0.099005 0.004577 |
| 540.9 | A′ | 0.3698 | 3.559873 3.752017 3.417977 0.000000 0.094423 0.000000 | 3.563485 3.718579 3.411471 0.000000 0.103167 0.000000 |
| 541.2 | A″ | 0.3610 | 3.561679 3.735243 3.414719 0.002976 0.098766 0.003778 | 3.561694 3.735275 3.414724 -0.002424 0.098765 0.004196 |
| 560.1 | A′ | 0.3195 | 3.568967 3.736265 3.416444 0.000000 0.102450 0.000000 | 3.553900 3.734611 3.412915 0.000000 0.095418 0.000000 |
| 561.2 | A″ | 0.3298 | 3.561512 3.735508 3.414748 -0.001138 0.098952 0.007191 | 3.561468 3.735419 3.414746 0.001690 0.098948 0.000782 |
| 732.9 | A′ | 0.2158 | 3.548404 3.731938 3.406248 0.000000 0.099847 0.000000 | 3.572914 3.737106 3.422538 0.000000 0.097980 0.000000 |
| 735.1 | A″ | 0.2207 | 3.560635 3.734496 3.414372 0.002721 0.098916 0.001331 | 3.560681 3.734529 3.414375 -0.002170 0.098911 0.006631 |
| 753.8 | A′ | 0.2450 | 3.563114 3.737326 3.416035 0.000000 0.094201 0.000000 | 3.557729 3.730809 3.412318 0.000000 0.103687 0.000000 |
| 753.9 | A″ | 0.2469 | 3.560424 3.734052 3.414170 -0.001208 0.098960 0.001610 | 3.560409 3.734062 3.414166 0.001759 0.098950 0.006348 |
| 760.9 | A′ | 0.2217 | 3.559505 3.729399 3.414449 0.000000 0.099818 0.000000 | 3.561649 3.738747 3.413558 0.000000 0.097923 0.000000 |
| 761.0 | A″ | 0.2212 | 3.560576 3.734088 3.414005 0.007896 0.098877 -0.000893 | 3.560590 3.734095 3.414001 -0.007344 0.098865 0.008852 |
| 798.2 | A″ | 0.2835 | 3.560965 3.734318 3.414097 0.011317 0.098882 0.009395 | 3.560922 3.734307 3.414090 -0.010765 0.098851 -0.001432 |
| 798.3 | A′ | 0.2815 | 3.565635 3.733175 3.425652 0.000000 0.102916 0.000000 | 3.556211 3.735363 3.402602 0.000000 0.094856 0.000000 |
| 804.6 | A′ | 0.3226 | 3.563715 3.714817 3.432980 0.000000 0.123532 0.000000 | 3.558514 3.752965 3.396238 0.000000 0.075006 0.000000 |
| 812.2 | A″ | 0.3683 | 3.561000 3.733799 3.414585 -0.001349 0.099176 0.004543 | 3.560923 3.733763 3.414591 0.001900 0.099169 0.003417 |
| 814.0 | A′ | 0.3847 | 3.568733 3.732685 3.429732 0.000000 0.083635 0.000000 | 3.554378 3.736103 3.399721 0.000000 0.114358 0.000000 |
| 817.5 | A″ | 0.3005 | 3.561002 3.734561 3.414457 -0.000066 0.098818 0.009136 | 3.560963 3.734529 3.414459 0.000617 0.098808 -0.001171 |
| 820.8 | A′ | 0.3523 | 3.550977 3.742647 3.408088 0.000000 0.096878 0.000000 | 3.571325 3.726612 3.421573 0.000000 0.101014 0.000000 |
| 823.6 | A″ | 0.4022 | 3.561998 3.734937 3.415491 0.009044 0.099164 0.008206 | 3.561933 3.734849 3.415494 -0.008489 0.099130 -0.000229 |
| 854.8 | A″ | 0.3212 | 3.561263 3.735008 3.414966 -0.009969 0.099027 -0.005507 | 3.561417 3.735091 3.414972 0.010525 0.099054 0.013486 |
| 857.5 | A′ | 0.3096 | 3.527425 3.700826 3.395397 0.000000 0.095366 0.000000 | 3.595104 3.769035 3.434318 0.000000 0.102911 0.000000 |
| 866.0 | A″ | 0.4133 | 3.561252 3.734885 3.415014 -0.014021 0.099177 -0.002301 | 3.561313 3.734952 3.415035 0.014545 0.099168 0.010273 |
| 871.8 | A′ | 0.3724 | 3.591079 3.734696 3.420512 0.000000 0.088541 0.000000 | 3.532562 3.734883 3.409810 0.000000 0.109459 0.000000 |
| 885.3 | A′ | 0.3299 | 3.540074 3.731854 3.425322 0.000000 0.091419 0.000000 | 3.582537 3.738393 3.404642 0.000000 0.106571 0.000000 |
| 892.6 | A′ | 0.3487 | 3.546295 3.730650 3.416607 0.000000 0.120035 0.000000 | 3.576874 3.740090 3.412916 0.000000 0.076847 0.000000 |
| 899.0 | A″ | 0.2786 | 3.561050 3.734757 3.414855 0.001126 0.099186 0.004844 | 3.561011 3.734758 3.414848 -0.000573 0.099179 0.003124 |
| 905.1 | A′ | 0.2866 | 3.548005 3.721413 3.411632 0.000000 0.105518 0.000000 | 3.574285 3.748358 3.417936 0.000000 0.092330 0.000000 |
| 906.4 | A″ | 0.2867 | 3.561336 3.734799 3.414776 -0.002100 0.098744 0.009320 | 3.561272 3.734762 3.414764 0.002651 0.098762 -0.001348 |
| 921.8 | A″ | 0.3168 | 3.561072 3.735086 3.414950 -0.001734 0.098960 0.001995 | 3.561084 3.735083 3.414948 0.002286 0.098974 0.005985 |
| 927.5 | A′ | 0.2903 | 3.563725 3.718169 3.411571 0.000000 0.096676 0.000000 | 3.558709 3.752041 3.417669 0.000000 0.100998 0.000000 |
| 932.4 | A″ | 0.4038 | 3.562366 3.736873 3.416563 0.002063 0.099158 -0.000810 | 3.562368 3.736831 3.416567 -0.001504 0.099174 0.008836 |
| 936.8 | A′ | 0.2943 | 3.567861 3.745101 3.417847 0.000000 0.098712 0.000000 | 3.554880 3.725397 3.411951 0.000000 0.099632 0.000000 |
| 953.2 | A″ | 0.3652 | 3.562562 3.736707 3.415459 0.006293 0.098948 0.003396 | 3.562638 3.736692 3.415477 -0.005739 0.098954 0.004613 |
| 963.2 | A′ | 0.2712 | 3.564431 3.726272 3.408288 0.000000 0.095146 0.000000 | 3.558299 3.744737 3.421838 0.000000 0.102806 0.000000 |
| 978.3 | A″ | 0.2959 | 3.561660 3.734998 3.415306 -0.001404 0.098712 0.002960 | 3.561699 3.734960 3.415304 0.001958 0.098718 0.005029 |
| 983.4 | A′ | 0.2713 | 3.535697 3.716806 3.385647 0.000000 0.098047 0.000000 | 3.587602 3.753600 3.445398 0.000000 0.099886 0.000000 |
| 999.2 | A″ | 0.3922 | 3.562527 3.736480 3.416176 -0.009362 0.099020 0.012576 | 3.562406 3.736399 3.416165 0.009916 0.099025 -0.004560 |
| 1009.4 | A″ | 0.3091 | 3.561814 3.735222 3.415318 -0.003616 0.098932 0.000128 | 3.561877 3.735260 3.415326 0.004169 0.098945 0.007864 |
| 1010.1 | A′ | 0.2950 | 3.537703 3.718802 3.384384 0.000000 0.101811 0.000000 | 3.585979 3.752150 3.445900 0.000000 0.095753 0.000000 |
| 1032.0 | A′ | 0.3130 | 3.558477 3.726386 3.420458 0.000000 0.100239 0.000000 | 3.565270 3.745804 3.409600 0.000000 0.097513 0.000000 |
| 1034.7 | A″ | 0.3085 | 3.561840 3.736255 3.415148 -0.002926 0.098935 0.000997 | 3.561888 3.736303 3.415148 0.003478 0.098945 0.007005 |

The mean of a mode's two senses misses the relaxed cell's ε∞ by up to 0.024, mostly because these runs sample the k-points differently. What the two senses share cancels in their difference.

So the Raman tensors, in Å²/√amu, are as follows, with one for each partner of a degenerate mode.

| cm⁻¹ | Symmetry | xx | yy | zz | yz | xz | xy |
| --- | --- | --- | --- | --- | --- | --- | --- |
| 39.0 | A′ | -0.029 | 0.024 | 0.096 | 0.000 | 0.025 | 0.000 |
| 44.6 | A″ | 0.000 | 0.000 | 0.000 | -0.012 | 0.000 | -0.036 |
| 60.0 | A″ | 0.000 | 0.000 | 0.000 | -0.078 | 0.000 | -0.032 |
| 64.2 | A′ | 0.220 | 0.194 | -0.124 | 0.000 | -0.138 | 0.000 |
| 68.3 | A″ | 0.000 | 0.000 | 0.000 | -0.034 | 0.000 | -0.152 |
| 76.4 | A″ | 0.000 | 0.000 | 0.000 | 0.042 | 0.000 | -0.106 |
| 76.7 | A′ | 0.000 | -0.034 | 0.004 | 0.000 | 0.039 | 0.000 |
| 78.7 | A″ | 0.000 | 0.000 | 0.000 | -0.002 | 0.000 | -0.103 |
| 79.7 | A′ | 0.187 | 0.028 | -0.031 | 0.000 | -0.048 | 0.000 |
| 85.3 | A′ | 0.009 | 0.025 | -0.187 | 0.000 | -0.125 | 0.000 |
| 86.2 | A″ | 0.000 | 0.000 | 0.000 | -0.019 | 0.000 | 0.107 |
| 87.8 | A′ | 0.050 | 0.128 | 0.062 | 0.000 | -0.003 | 0.000 |
| 93.6 | A″ | 0.000 | 0.000 | 0.000 | -0.043 | 0.000 | 0.052 |
| 95.4 | A′ | -0.212 | -0.254 | -0.054 | 0.000 | 0.120 | 0.000 |
| 99.2 | A″ | 0.000 | 0.000 | 0.000 | -0.052 | 0.000 | 0.077 |
| 107.7 | A′ | -0.163 | 0.335 | 0.133 | 0.000 | -0.293 | 0.000 |
| 111.6 | A″ | 0.000 | 0.000 | 0.000 | 0.143 | 0.000 | 0.192 |
| 118.4 | A′ | 0.669 | -0.236 | -0.265 | 0.000 | -0.057 | 0.000 |
| 119.5 | A″ | 0.000 | 0.000 | 0.000 | 0.033 | 0.000 | 0.048 |
| 123.8 | A″ | 0.000 | 0.000 | 0.000 | 0.101 | 0.000 | 0.023 |
| 126.5 | A′ | -0.199 | -0.134 | 0.096 | 0.000 | -0.212 | 0.000 |
| 126.7 | A″ | 0.000 | 0.000 | 0.000 | -0.034 | 0.000 | 0.143 |
| 135.7 | A′ | 0.236 | 0.788 | 0.313 | 0.000 | 0.282 | 0.000 |
| 137.1 | A″ | 0.000 | 0.000 | 0.000 | -0.015 | 0.000 | -0.137 |
| 139.4 | A′ | 0.216 | 0.301 | 0.584 | 0.000 | 0.004 | 0.000 |
| 149.2 | A″ | 0.000 | 0.000 | 0.000 | 0.159 | 0.000 | -0.194 |
| 150.4 | A′ | 0.718 | 0.145 | -0.462 | 0.000 | 0.166 | 0.000 |
| 152.3 | A″ | 0.000 | 0.000 | 0.000 | 0.027 | 0.000 | 0.081 |
| 152.7 | A′ | 0.069 | -0.020 | -0.025 | 0.000 | -0.064 | 0.000 |
| 161.6 | A′ | -0.004 | -0.149 | -0.109 | 0.000 | 0.116 | 0.000 |
| 162.5 | A′ | -0.456 | -0.294 | -0.020 | 0.000 | 0.291 | 0.000 |
| 163.6 | A″ | 0.000 | 0.000 | 0.000 | 0.282 | 0.000 | -0.027 |
| 165.8 | A″ | 0.000 | 0.000 | 0.000 | 0.020 | 0.000 | 0.069 |
| 175.5 | A″ | 0.000 | 0.000 | 0.000 | -0.064 | 0.000 | -0.169 |
| 177.8 | A′ | 0.052 | -0.514 | -0.285 | 0.000 | 0.289 | 0.000 |
| 179.3 | A″ | 0.000 | 0.000 | 0.000 | 0.063 | 0.000 | -0.262 |
| 185.2 | A′ | -0.358 | -0.226 | -0.155 | 0.000 | -0.122 | 0.000 |
| 189.1 | A″ | 0.000 | 0.000 | 0.000 | 0.119 | 0.000 | -0.140 |
| 190.8 | A′ | -0.154 | -0.347 | 0.324 | 0.000 | 0.005 | 0.000 |
| 206.1 | A′ | -0.168 | -0.308 | -0.382 | 0.000 | 0.053 | 0.000 |
| 206.3 | A″ | 0.000 | 0.000 | 0.000 | 0.485 | 0.000 | 0.416 |
| 211.2 | A′ | 0.030 | -0.079 | -0.347 | 0.000 | 0.089 | 0.000 |
| 218.3 | A″ | 0.000 | 0.000 | 0.000 | -0.078 | 0.000 | 0.228 |
| 220.3 | A′ | 0.133 | -0.459 | -0.232 | 0.000 | -0.001 | 0.000 |
| 224.2 | A″ | 0.000 | 0.000 | 0.000 | -0.152 | 0.000 | 0.294 |
| 226.7 | A″ | 0.000 | 0.000 | 0.000 | 0.334 | 0.000 | 0.715 |
| 227.3 | A′ | -0.318 | -0.243 | 0.216 | 0.000 | 0.143 | 0.000 |
| 231.8 | A′ | 0.022 | 0.340 | 0.208 | 0.000 | 0.246 | 0.000 |
| 233.4 | A″ | 0.000 | 0.000 | 0.000 | 0.406 | 0.000 | -0.927 |
| 237.3 | A′ | -0.458 | -0.293 | -0.131 | 0.000 | 0.244 | 0.000 |
| 239.0 | A″ | 0.000 | 0.000 | 0.000 | -0.702 | 0.000 | -0.043 |
| 244.4 | A′ | 0.019 | -0.026 | -0.047 | 0.000 | 0.241 | 0.000 |
| 244.7 | A″ | 0.000 | 0.000 | 0.000 | -0.447 | 0.000 | -0.709 |
| 255.3 | A′ | -0.138 | 0.662 | 0.267 | 0.000 | -0.028 | 0.000 |
| 256.0 | A″ | 0.000 | 0.000 | 0.000 | 0.272 | 0.000 | 0.633 |
| 258.3 | A′ | -0.043 | -0.048 | 0.297 | 0.000 | 0.189 | 0.000 |
| 259.9 | A″ | 0.000 | 0.000 | 0.000 | 0.890 | 0.000 | -0.569 |
| 266.1 | A′ | -0.677 | 0.053 | 0.207 | 0.000 | -0.116 | 0.000 |
| 272.5 | A″ | 0.000 | 0.000 | 0.000 | 0.476 | 0.000 | 0.143 |
| 274.1 | A′ | 0.243 | -0.199 | -0.280 | 0.000 | 0.372 | 0.000 |
| 280.2 | A″ | 0.000 | 0.000 | 0.000 | -0.879 | 0.000 | -0.163 |
| 284.3 | A′ | -0.144 | -0.185 | 0.266 | 0.000 | -0.117 | 0.000 |
| 285.9 | A″ | 0.000 | 0.000 | 0.000 | 0.045 | 0.000 | 0.831 |
| 289.7 | A″ | 0.000 | 0.000 | 0.000 | -0.172 | 0.000 | 0.072 |
| 290.8 | A′ | 0.124 | 0.422 | 0.299 | 0.000 | -0.159 | 0.000 |
| 299.5 | A′ | -1.123 | -0.763 | 0.618 | 0.000 | -0.170 | 0.000 |
| 302.2 | A″ | 0.000 | 0.000 | 0.000 | 0.629 | 0.000 | -0.305 |
| 310.7 | A′ | 0.609 | 0.162 | -0.093 | 0.000 | 0.046 | 0.000 |
| 318.1 | A″ | 0.000 | 0.000 | 0.000 | -0.946 | 0.000 | -0.345 |
| 320.7 | A′ | -0.205 | -0.472 | -0.009 | 0.000 | 0.374 | 0.000 |
| 332.3 | A″ | 0.000 | 0.000 | 0.000 | 0.027 | 0.000 | 0.423 |
| 333.4 | A′ | -0.471 | 0.288 | 1.818 | 0.000 | -0.580 | 0.000 |
| 338.1 | A″ | 0.000 | 0.000 | 0.000 | -0.099 | 0.000 | 0.238 |
| 340.9 | A′ | -0.011 | -0.123 | 0.519 | 0.000 | 0.105 | 0.000 |
| 342.8 | A″ | 0.000 | 0.000 | 0.000 | -0.326 | 0.000 | 0.187 |
| 351.0 | A′ | -0.108 | 0.175 | 0.072 | 0.000 | -0.269 | 0.000 |
| 351.0 | A″ | 0.000 | 0.000 | 0.000 | -0.614 | 0.000 | 0.115 |
| 355.8 | A′ | 1.622 | 0.597 | -0.042 | 0.000 | -0.059 | 0.000 |
| 358.3 | A″ | 0.000 | 0.000 | 0.000 | -0.731 | 0.000 | 0.782 |
| 360.0 | A′ | 0.001 | -0.077 | 0.006 | 0.000 | 0.570 | 0.000 |
| 367.3 | A″ | 0.000 | 0.000 | 0.000 | 0.274 | 0.000 | -0.303 |
| 369.2 | A″ | 0.000 | 0.000 | 0.000 | 0.032 | 0.000 | -0.532 |
| 372.4 | A′ | -1.014 | -0.687 | 1.221 | 0.000 | 0.074 | 0.000 |
| 380.8 | A′ | -0.736 | -1.002 | 0.911 | 0.000 | -0.220 | 0.000 |
| 382.5 | A″ | 0.000 | 0.000 | 0.000 | -0.090 | 0.000 | -0.282 |
| 384.6 | A″ | 0.000 | 0.000 | 0.000 | 0.121 | 0.000 | 0.105 |
| 389.5 | A′ | 0.365 | 0.888 | -0.149 | 0.000 | 0.550 | 0.000 |
| 391.7 | A′ | 0.405 | 1.158 | 0.146 | 0.000 | -0.652 | 0.000 |
| 391.9 | A″ | 0.000 | 0.000 | 0.000 | 0.113 | 0.000 | 0.431 |
| 397.9 | A″ | 0.000 | 0.000 | 0.000 | -0.273 | 0.000 | 0.202 |
| 401.0 | A′ | -0.042 | -0.048 | -0.493 | 0.000 | -0.067 | 0.000 |
| 401.9 | A′ | 1.162 | 0.757 | -0.050 | 0.000 | -0.767 | 0.000 |
| 405.1 | A″ | 0.000 | 0.000 | 0.000 | 0.338 | 0.000 | 0.590 |
| 409.2 | A′ | 0.693 | 0.861 | 1.162 | 0.000 | -0.003 | 0.000 |
| 419.1 | A″ | 0.000 | 0.000 | 0.000 | 0.789 | 0.000 | 0.058 |
| 425.9 | A′ | 0.147 | -0.572 | 0.148 | 0.000 | 0.705 | 0.000 |
| 427.8 | A″ | 0.000 | 0.000 | 0.000 | 0.266 | 0.000 | -0.176 |
| 439.3 | A′ | 0.978 | 0.990 | -0.321 | 0.000 | -0.608 | 0.000 |
| 442.3 | A″ | 0.000 | 0.000 | 0.000 | 0.534 | 0.000 | -0.062 |
| 456.0 | A′ | 0.685 | 1.021 | -0.100 | 0.000 | -0.403 | 0.000 |
| 456.9 | A″ | 0.000 | 0.000 | 0.000 | -0.042 | 0.000 | 0.038 |
| 492.3 | A′ | 0.581 | 1.071 | 0.678 | 0.000 | 0.463 | 0.000 |
| 494.1 | A″ | 0.000 | 0.000 | 0.000 | 0.112 | 0.000 | -0.563 |
| 504.3 | A″ | 0.000 | 0.000 | 0.000 | 0.348 | 0.000 | 0.507 |
| 504.6 | A′ | -0.398 | -0.491 | -0.950 | 0.000 | -0.308 | 0.000 |
| 508.0 | A′ | 2.940 | 0.775 | 1.008 | 0.000 | 1.004 | 0.000 |
| 510.0 | A″ | 0.000 | 0.000 | 0.000 | -0.387 | 0.000 | -0.115 |
| 540.9 | A′ | -0.255 | 2.365 | 0.460 | 0.000 | -0.619 | 0.000 |
| 541.2 | A″ | 0.000 | 0.000 | 0.000 | 0.391 | 0.000 | -0.029 |
| 560.1 | A′ | 1.233 | 0.135 | 0.289 | 0.000 | 0.576 | 0.000 |
| 561.2 | A″ | 0.000 | 0.000 | 0.000 | -0.224 | 0.000 | 0.508 |
| 732.9 | A′ | -2.970 | -0.626 | -1.974 | 0.000 | 0.226 | 0.000 |
| 735.1 | A″ | 0.000 | 0.000 | 0.000 | 0.580 | 0.000 | -0.628 |
| 753.8 | A′ | 0.575 | 0.696 | 0.397 | 0.000 | -1.013 | 0.000 |
| 753.9 | A″ | 0.000 | 0.000 | 0.000 | -0.315 | 0.000 | -0.501 |
| 760.9 | A′ | -0.253 | -1.103 | 0.105 | 0.000 | 0.224 | 0.000 |
| 761.0 | A″ | 0.000 | 0.000 | 0.000 | 1.801 | 0.000 | -1.153 |
| 798.2 | A″ | 0.000 | 0.000 | 0.000 | 2.038 | 0.000 | 0.999 |
| 798.3 | A′ | 0.876 | -0.203 | 2.142 | 0.000 | 0.749 | 0.000 |
| 804.6 | A′ | 0.422 | -3.093 | 2.979 | 0.000 | 3.934 | 0.000 |
| 812.2 | A″ | 0.000 | 0.000 | 0.000 | -0.231 | 0.000 | 0.081 |
| 814.0 | A′ | 0.976 | -0.232 | 2.040 | 0.000 | -2.089 | 0.000 |
| 817.5 | A″ | 0.000 | 0.000 | 0.000 | -0.061 | 0.000 | 0.898 |
| 820.8 | A′ | -1.510 | 1.190 | -1.001 | 0.000 | -0.307 | 0.000 |
| 823.6 | A″ | 0.000 | 0.000 | 0.000 | 1.142 | 0.000 | 0.544 |
| 854.8 | A″ | 0.000 | 0.000 | 0.000 | -1.668 | 0.000 | -1.547 |
| 857.5 | A′ | -5.718 | -5.763 | -3.288 | 0.000 | -0.637 | 0.000 |
| 866.0 | A″ | 0.000 | 0.000 | 0.000 | -1.807 | 0.000 | -0.796 |
| 871.8 | A′ | 4.110 | -0.013 | 0.752 | 0.000 | -1.469 | 0.000 |
| 885.3 | A′ | -3.366 | -0.518 | 1.639 | 0.000 | -1.201 | 0.000 |
| 892.6 | A′ | -2.294 | -0.708 | 0.277 | 0.000 | 3.239 | 0.000 |
| 899.0 | A″ | 0.000 | 0.000 | 0.000 | 0.158 | 0.000 | 0.161 |
| 905.1 | A′ | -2.398 | -2.459 | -0.575 | 0.000 | 1.204 | 0.000 |
| 906.4 | A″ | 0.000 | 0.000 | 0.000 | -0.432 | 0.000 | 0.973 |
| 921.8 | A″ | 0.000 | 0.000 | 0.000 | -0.333 | 0.000 | -0.327 |
| 927.5 | A′ | 0.452 | -3.052 | -0.549 | 0.000 | -0.389 | 0.000 |
| 932.4 | A″ | 0.000 | 0.000 | 0.000 | 0.232 | 0.000 | -0.626 |
| 936.8 | A′ | 1.154 | 1.751 | 0.524 | 0.000 | -0.082 | 0.000 |
| 953.2 | A″ | 0.000 | 0.000 | 0.000 | 0.862 | 0.000 | -0.089 |
| 963.2 | A′ | 0.591 | -1.781 | -1.307 | 0.000 | -0.739 | 0.000 |
| 978.3 | A″ | 0.000 | 0.000 | 0.000 | -0.298 | 0.000 | -0.180 |
| 983.4 | A′ | -5.004 | -3.547 | -5.760 | 0.000 | -0.177 | 0.000 |
| 999.2 | A″ | 0.000 | 0.000 | 0.000 | -1.286 | 0.000 | 1.144 |
| 1009.4 | A″ | 0.000 | 0.000 | 0.000 | -0.660 | 0.000 | -0.654 |
| 1010.1 | A′ | -4.280 | -2.956 | -5.454 | 0.000 | 0.537 | 0.000 |
| 1032.0 | A′ | -0.568 | -1.622 | 0.907 | 0.000 | 0.228 | 0.000 |
| 1034.7 | A″ | 0.000 | 0.000 | 0.000 | -0.543 | 0.000 | -0.509 |

### The lines of a powder

A powder sees only a tensor's mean a and its anisotropy γ, summed in squares over any partners. The activity, here for each primitive cell, is 45a² + 7γ², and the depolarisation ratio is 3γ²/(45a² + 4γ²), which is 0.75 unless the mode keeps the whole symmetry. For the strongest line, at 858 cm⁻¹ (A′), a² = 24.2374 and γ² = 7.2335 Å⁴/amu, so 45a² + 7γ² = 1141.32. A line's area is the activity times (ν₀ − ν)⁴ (n + 1)/ν, where ν₀ is the laser's 18,797 cm⁻¹ and n is the mode's occupation, here 0.017 at 300 K. These modes include polar ones. Light that is sent straight back makes a wave along its own path, whose field mixes those modes and moves some of their scattering to other frequencies. So the waves were found for 300 directions, and each one's scattering was shared among the modes that it is made of, with a weight of 1/(1 + (Δ/15 cm⁻¹)⁴) for its distance Δ from each. That usually lowers a polar line's activity, and mixing can raise it. The depolarisation ratios are those of the plain tensors. For this line the activity that is seen becomes 963.29. As the share of the light that is sent straight back, this line's is 105 × 10⁻⁹ per cm and steradian.

| cm⁻¹ | Symmetry | a² | γ² | Activity (Å⁴/amu) | Activity seen | Depolarisation | Area (strongest = 100) | Kinetic energy and motion |
| --- | --- | --- | --- | --- | --- | --- | --- | --- |
| 39.0 | A′ | 0.0009 | 0.0137 | 0.137 | 0.142 | 0.43 | 2.2 | W 54%, O 24%, As 22% |
| 44.6 | A″ | 0 | 0.0042 | 0.0296 | 0.0330 | 0.75 | 0.4 | W 47%, O 29%, As 24% |
| 60.0 | A″ | 0 | 0.0214 | 0.150 | 0.147 | 0.75 | 1.0 | W 38%, Eu 33%, O 16% |
| 64.2 | A′ | 0.0094 | 0.167 | 1.59 | 1.56 | 0.46 | 9.5 | W 30%, O 27%, Eu 22% |
| 68.3 | A″ | 0 | 0.0728 | 0.510 | 0.473 | 0.75 | 2.6 | O 43%, As 27%, W 26% |
| 76.4 | A″ | 0 | 0.0392 | 0.274 | 0.275 | 0.75 | 1.2 | W 52%, O 24%, As 22% |
| 76.7 | A′ | 0.0001 | 0.0059 | 0.0457 | 0.0764 | 0.63 | 0.3 | W 41%, O 21%, As 20% |
| 78.7 | A″ | 0 | 0.0321 | 0.225 | 0.238 | 0.75 | 1.0 | W 61%, O 20%, As 15% |
| 79.7 | A′ | 0.0038 | 0.0452 | 0.486 | 0.446 | 0.39 | 1.8 | W 32%, O 31%, Eu 22% |
| 85.3 | A′ | 0.0026 | 0.0892 | 0.741 | 0.610 | 0.57 | 2.2 | W 47%, O 28% |
| 86.2 | A″ | 0 | 0.0357 | 0.250 | 0.268 | 0.75 | 1.0 | O 50%, W 40% |
| 87.8 | A′ | 0.0064 | 0.0053 | 0.325 | 0.436 | 0.05 | 1.5 | O 49%, W 30% |
| 93.6 | A″ | 0 | 0.0135 | 0.0947 | 0.181 | 0.75 | 0.6 | W 49%, O 24%, Eu 21% |
| 95.4 | A′ | 0.0301 | 0.0769 | 1.89 | 1.68 | 0.14 | 5.0 | W 41%, As 30%, O 25% |
| 99.2 | A″ | 0 | 0.0259 | 0.181 | 0.181 | 0.75 | 0.5 | Eu 34%, W 28%, O 23% |
| 107.7 | A′ | 0.0103 | 0.446 | 3.59 | 3.78 | 0.60 | 9.0 | W 42%, Eu 25%, O 24% |
| 111.6 | A″ | 0 | 0.172 | 1.21 | 1.22 | 0.75 | 2.7 | O 34%, As 23%, Eu 23% |
| 118.4 | A′ | 0.0031 | 0.856 | 6.13 | 6.08 | 0.72 | 12.2 | W 41%, O 29%, As 21% |
| 119.5 | A″ | 0 | 0.0103 | 0.0723 | 0.209 | 0.75 | 0.4 | O 40%, As 29%, W 25% |
| 123.8 | A″ | 0 | 0.0320 | 0.224 | 0.262 | 0.75 | 0.5 | Eu 45%, O 20%, As 19% |
| 126.5 | A′ | 0.0062 | 0.207 | 1.73 | 3.28 | 0.56 | 5.9 | Eu 41%, O 30%, As 21% |
| 126.7 | A″ | 0 | 0.0646 | 0.452 | 0.452 | 0.75 | 0.8 | W 58%, O 25%, As 15% |
| 135.7 | A′ | 0.199 | 0.507 | 12.5 | 9.28 | 0.14 | 14.7 | O 34%, Eu 32%, W 24% |
| 137.1 | A″ | 0 | 0.0572 | 0.401 | 1.81 | 0.75 | 2.8 | O 55%, W 38% |
| 139.4 | A′ | 0.135 | 0.112 | 6.84 | 6.67 | 0.05 | 10.1 | W 37%, O 37%, As 19% |
| 149.2 | A″ | 0 | 0.189 | 1.32 | 1.39 | 0.75 | 1.9 | Eu 53%, O 26% |
| 150.4 | A′ | 0.0179 | 1.13 | 8.69 | 7.12 | 0.64 | 9.4 | O 42%, W 34% |
| 152.3 | A″ | 0 | 0.0218 | 0.153 | 0.458 | 0.75 | 0.6 | O 51%, W 23%, As 22% |
| 152.7 | A′ | 0.0001 | 0.0207 | 0.148 | 1.07 | 0.73 | 1.4 | O 54%, W 20%, As 19% |
| 161.6 | A′ | 0.0076 | 0.0571 | 0.744 | 2.08 | 0.30 | 2.4 | O 70% |
| 162.5 | A′ | 0.0659 | 0.400 | 5.77 | 3.73 | 0.26 | 4.3 | O 48%, W 19%, Eu 18% |
| 163.6 | A″ | 0 | 0.240 | 1.68 | 2.18 | 0.75 | 2.5 | O 78% |
| 165.8 | A″ | 0 | 0.0154 | 0.108 | 0.666 | 0.75 | 0.7 | O 43%, As 25%, W 19% |
| 175.5 | A″ | 0 | 0.0974 | 0.682 | 0.624 | 0.75 | 0.6 | O 64%, W 19%, As 16% |
| 177.8 | A′ | 0.0620 | 0.493 | 6.24 | 6.23 | 0.31 | 6.2 | O 72%, As 16% |
| 179.3 | A″ | 0 | 0.218 | 1.53 | 1.69 | 0.75 | 1.7 | O 76% |
| 185.2 | A′ | 0.0608 | 0.0762 | 3.27 | 3.48 | 0.08 | 3.2 | O 73% |
| 189.1 | A″ | 0 | 0.101 | 0.709 | 0.692 | 0.75 | 0.6 | O 63%, As 17%, W 17% |
| 190.8 | A′ | 0.0035 | 0.359 | 2.67 | 2.82 | 0.68 | 2.5 | O 62%, As 19%, W 18% |
| 206.1 | A′ | 0.0817 | 0.0440 | 3.98 | 5.30 | 0.03 | 4.1 | O 81% |
| 206.3 | A″ | 0 | 1.23 | 8.58 | 5.83 | 0.75 | 4.5 | O 79%, As 17% |
| 211.2 | A′ | 0.0175 | 0.136 | 1.74 | 1.71 | 0.31 | 1.3 | O 76%, As 20% |
| 218.3 | A″ | 0 | 0.174 | 1.22 | 1.82 | 0.75 | 1.3 | O 69%, As 16% |
| 220.3 | A′ | 0.0345 | 0.268 | 3.43 | 3.41 | 0.31 | 2.4 | O 70%, W 18% |
| 224.2 | A″ | 0 | 0.328 | 2.29 | 2.97 | 0.75 | 2.0 | O 84% |
| 226.7 | A″ | 0 | 1.87 | 13.1 | 6.05 | 0.75 | 4.0 | O 79% |
| 227.3 | A′ | 0.0132 | 0.312 | 2.78 | 4.67 | 0.51 | 3.1 | O 78% |
| 231.8 | A′ | 0.0361 | 0.257 | 3.43 | 5.36 | 0.29 | 3.5 | O 72%, As 15% |
| 233.4 | A″ | 0 | 3.07 | 21.5 | 13.7 | 0.75 | 8.7 | O 80% |
| 237.3 | A′ | 0.0865 | 0.258 | 5.70 | 7.29 | 0.16 | 4.5 | O 62%, As 23%, W 15% |
| 239.0 | A″ | 0 | 1.48 | 10.4 | 6.92 | 0.75 | 4.3 | O 74% |
| 244.4 | A′ | 0.0003 | 0.177 | 1.26 | 3.31 | 0.73 | 2.0 | O 80% |
| 244.7 | A″ | 0 | 2.11 | 14.7 | 14.8 | 0.75 | 8.8 | O 60%, As 23% |
| 255.3 | A′ | 0.0694 | 0.483 | 6.50 | 5.90 | 0.29 | 3.3 | O 86% |
| 256.0 | A″ | 0 | 1.42 | 9.97 | 14.4 | 0.75 | 8.0 | O 88% |
| 258.3 | A′ | 0.0047 | 0.224 | 1.78 | 3.48 | 0.61 | 1.9 | O 87% |
| 259.9 | A″ | 0 | 3.35 | 23.4 | 22.3 | 0.75 | 12.0 | O 85% |
| 266.1 | A′ | 0.0193 | 0.709 | 5.83 | 6.28 | 0.57 | 3.3 | O 87% |
| 272.5 | A″ | 0 | 0.742 | 5.19 | 5.43 | 0.75 | 2.7 | O 90% |
| 274.1 | A′ | 0.0062 | 0.653 | 4.85 | 5.21 | 0.68 | 2.6 | O 94% |
| 280.2 | A″ | 0 | 2.40 | 16.8 | 16.3 | 0.75 | 7.8 | O 89% |
| 284.3 | A′ | 0.0005 | 0.227 | 1.61 | 5.82 | 0.73 | 2.7 | O 88% |
| 285.9 | A″ | 0 | 2.08 | 14.5 | 12.4 | 0.75 | 5.8 | O 83% |
| 289.7 | A″ | 0 | 0.104 | 0.731 | 2.50 | 0.75 | 1.1 | O 87% |
| 290.8 | A′ | 0.0794 | 0.143 | 4.58 | 4.94 | 0.10 | 2.2 | O 87% |
| 299.5 | A′ | 0.179 | 2.62 | 26.4 | 21.4 | 0.42 | 9.3 | O 86% |
| 302.2 | A″ | 0 | 1.46 | 10.3 | 10.8 | 0.75 | 4.6 | O 85% |
| 310.7 | A′ | 0.0511 | 0.385 | 4.99 | 7.37 | 0.30 | 3.0 | O 78%, As 17% |
| 318.1 | A″ | 0 | 3.04 | 21.3 | 20.1 | 0.75 | 8.0 | O 70%, As 20% |
| 320.7 | A′ | 0.0523 | 0.582 | 6.42 | 8.24 | 0.37 | 3.2 | O 80%, As 15% |
| 332.3 | A″ | 0 | 0.539 | 3.77 | 8.62 | 0.75 | 3.2 | O 93% |
| 333.4 | A′ | 0.297 | 5.08 | 48.9 | 42.3 | 0.45 | 15.6 | O 83% |
| 338.1 | A″ | 0 | 0.199 | 1.39 | 2.23 | 0.75 | 0.8 | O 82% |
| 340.9 | A′ | 0.0164 | 0.386 | 3.44 | 5.05 | 0.51 | 1.8 | O 77%, As 17% |
| 342.8 | A″ | 0 | 0.424 | 2.97 | 4.18 | 0.75 | 1.5 | O 74%, As 20% |
| 351.0 | A′ | 0.0022 | 0.279 | 2.05 | 6.27 | 0.69 | 2.1 | O 84% |
| 351.0 | A″ | 0 | 1.17 | 8.20 | 8.32 | 0.75 | 2.8 | O 80% |
| 355.8 | A′ | 0.527 | 2.12 | 38.6 | 26.7 | 0.20 | 9.0 | O 85% |
| 358.3 | A″ | 0 | 3.44 | 24.1 | 20.7 | 0.75 | 6.9 | O 86% |
| 360.0 | A′ | 0.0005 | 0.980 | 6.89 | 10.9 | 0.75 | 3.6 | O 89% |
| 367.3 | A″ | 0 | 0.500 | 3.50 | 3.83 | 0.75 | 1.2 | O 76% |
| 369.2 | A″ | 0 | 0.852 | 5.96 | 9.75 | 0.75 | 3.1 | O 87% |
| 372.4 | A′ | 0.0256 | 4.39 | 31.9 | 22.9 | 0.70 | 7.2 | O 80% |
| 380.8 | A′ | 0.0761 | 3.37 | 27.0 | 19.6 | 0.60 | 6.0 | O 76% |
| 382.5 | A″ | 0 | 0.263 | 1.84 | 7.32 | 0.75 | 2.2 | O 82% |
| 384.6 | A″ | 0 | 0.0772 | 0.540 | 2.57 | 0.75 | 0.8 | O 90% |
| 389.5 | A′ | 0.136 | 1.71 | 18.1 | 18.5 | 0.40 | 5.4 | O 86% |
| 391.7 | A′ | 0.325 | 2.11 | 29.4 | 22.0 | 0.27 | 6.4 | O 89% |
| 391.9 | A″ | 0 | 0.595 | 4.17 | 10.0 | 0.75 | 2.9 | O 83% |
| 397.9 | A″ | 0 | 0.346 | 2.42 | 2.42 | 0.75 | 0.7 | O 76%, As 15% |
| 401.0 | A′ | 0.0378 | 0.214 | 3.20 | 13.3 | 0.25 | 3.8 | O 82% |
| 401.9 | A′ | 0.388 | 2.91 | 37.8 | 26.3 | 0.30 | 7.4 | O 70%, As 22% |
| 405.1 | A″ | 0 | 1.39 | 9.70 | 10.2 | 0.75 | 2.9 | O 70%, As 22% |
| 409.2 | A′ | 0.819 | 0.170 | 38.1 | 33.1 | 0.01 | 9.1 | O 70%, As 21% |
| 419.1 | A″ | 0 | 1.88 | 13.1 | 13.0 | 0.75 | 3.4 | O 75%, As 17% |
| 425.9 | A′ | 0.0085 | 2.01 | 14.5 | 12.4 | 0.72 | 3.2 | O 78%, As 17% |
| 427.8 | A″ | 0 | 0.305 | 2.14 | 3.69 | 0.75 | 1.0 | O 81%, As 15% |
| 439.3 | A′ | 0.301 | 2.81 | 33.3 | 32.4 | 0.34 | 8.1 | O 86% |
| 442.3 | A″ | 0 | 0.868 | 6.07 | 8.76 | 0.75 | 2.2 | O 89% |
| 456.0 | A′ | 0.287 | 1.48 | 23.2 | 15.6 | 0.24 | 3.7 | O 88% |
| 456.9 | A″ | 0 | 0.0096 | 0.0671 | 2.76 | 0.75 | 0.7 | O 89% |
| 492.3 | A′ | 0.603 | 0.844 | 33.0 | 32.4 | 0.08 | 6.9 | O 87% |
| 494.1 | A″ | 0 | 0.990 | 6.93 | 20.1 | 0.75 | 4.3 | O 88% |
| 504.3 | A″ | 0 | 1.14 | 7.95 | 33.1 | 0.75 | 6.8 | O 80% |
| 504.6 | A′ | 0.376 | 0.546 | 20.7 | 29.6 | 0.09 | 6.1 | O 81% |
| 508.0 | A′ | 2.48 | 7.26 | 162 | 84.0 | 0.15 | 17.1 | O 95% |
| 510.0 | A″ | 0 | 0.489 | 3.42 | 21.0 | 0.75 | 4.3 | O 94% |
| 540.9 | A′ | 0.734 | 6.65 | 79.6 | 47.1 | 0.33 | 8.8 | O 84% |
| 541.2 | A″ | 0 | 0.461 | 3.23 | 8.65 | 0.75 | 1.6 | O 85% |
| 560.1 | A′ | 0.305 | 2.05 | 28.1 | 32.0 | 0.28 | 5.7 | O 83% |
| 561.2 | A″ | 0 | 0.925 | 6.47 | 10.2 | 0.75 | 1.8 | O 83%, As 15% |
| 732.9 | A′ | 3.45 | 4.30 | 185 | 173 | 0.07 | 21.9 | O 86%; stretches As–O |
| 735.1 | A″ | 0 | 2.19 | 15.4 | 27.9 | 0.75 | 3.5 | O 86%; stretches As–O |
| 753.8 | A′ | 0.309 | 3.14 | 35.9 | 34.4 | 0.36 | 4.2 | O 88%; stretches As–O |
| 753.9 | A″ | 0 | 1.05 | 7.36 | 18.5 | 0.75 | 2.3 | O 88%; stretches As–O |
| 760.9 | A′ | 0.174 | 1.31 | 17.0 | 24.9 | 0.30 | 3.0 | O 89%; stretches As–O |
| 761.0 | A″ | 0 | 13.7 | 96.0 | 64.4 | 0.75 | 7.8 | O 89%; stretches As–O |
| 798.2 | A″ | 0 | 15.5 | 108 | 104 | 0.75 | 11.9 | O 89%; stretches As–O |
| 798.3 | A′ | 0.880 | 5.82 | 80.3 | 85.8 | 0.28 | 9.8 | O 89%; stretches As–O |
| 804.6 | A′ | 0.0105 | 74.3 | 521 | 416 | 0.75 | 46.8 | O 89%; stretches As–O and W–O |
| 812.2 | A″ | 0 | 0.180 | 1.26 | 35.2 | 0.75 | 3.9 | O 89%; stretches As–O and W–O |
| 814.0 | A′ | 0.861 | 17.0 | 158 | 135 | 0.48 | 15.0 | O 87%; stretches As–O and W–O |
| 817.5 | A″ | 0 | 2.43 | 17.0 | 35.2 | 0.75 | 3.9 | O 86%; stretches As–O |
| 820.8 | A′ | 0.194 | 6.46 | 54.0 | 54.2 | 0.56 | 5.9 | O 88%; stretches As–O |
| 823.6 | A″ | 0 | 4.80 | 33.6 | 34.8 | 0.75 | 3.8 | O 89%; stretches W–O and As–O |
| 854.8 | A″ | 0 | 15.5 | 109 | 113 | 0.75 | 11.8 | O 90%; stretches W–O |
| 857.5 | A′ | 24.2 | 7.23 | 1141 | 963 | 0.02 | 100.0 | O 90%; stretches W–O |
| 866.0 | A″ | 0 | 11.7 | 81.9 | 119 | 0.75 | 12.2 | O 89%; stretches W–O and As–O |
| 871.8 | A′ | 2.61 | 20.9 | 264 | 206 | 0.31 | 20.9 | O 89%; stretches W–O and As–O |
| 885.3 | A′ | 0.560 | 23.2 | 188 | 224 | 0.59 | 22.3 | O 89%; stretches W–O |
| 892.6 | A′ | 0.825 | 36.5 | 293 | 230 | 0.60 | 22.7 | O 88%; stretches W–O |
| 899.0 | A″ | 0 | 0.152 | 1.07 | 69.2 | 0.75 | 6.8 | O 89%; stretches W–O |
| 905.1 | A′ | 3.28 | 7.78 | 202 | 146 | 0.13 | 14.2 | O 88%; stretches W–O |
| 906.4 | A″ | 0 | 3.40 | 23.8 | 34.2 | 0.75 | 3.3 | O 88%; stretches W–O |
| 921.8 | A″ | 0 | 0.653 | 4.57 | 13.9 | 0.75 | 1.3 | O 94%; stretches W–O and As–O |
| 927.5 | A′ | 1.10 | 10.2 | 121 | 104 | 0.34 | 9.8 | O 94%; stretches W–O |
| 932.4 | A″ | 0 | 1.34 | 9.36 | 19.1 | 0.75 | 1.8 | O 96%; stretches W–O and As–O |
| 936.8 | A′ | 1.31 | 1.15 | 66.8 | 52.3 | 0.05 | 4.9 | O 95%; stretches As–O |
| 953.2 | A″ | 0 | 2.25 | 15.8 | 20.1 | 0.75 | 1.8 | O 96%; stretches W–O and As–O |
| 963.2 | A′ | 0.692 | 6.36 | 75.7 | 80.3 | 0.34 | 7.2 | O 96%; stretches As–O and W–O |
| 978.3 | A″ | 0 | 0.365 | 2.55 | 174 | 0.75 | 15.3 | O 92%; stretches W–O |
| 983.4 | A′ | 22.8 | 3.89 | 1051 | 594 | 0.01 | 51.9 | O 94%; stretches W–O |
| 999.2 | A″ | 0 | 8.89 | 62.2 | 100 | 0.75 | 8.6 | O 91%; stretches W–O and As–O |
| 1009.4 | A″ | 0 | 2.59 | 18.1 | 107 | 0.75 | 9.0 | O 92%; stretches W–O |
| 1010.1 | A′ | 17.9 | 5.55 | 844 | 788 | 0.02 | 66.5 | O 94%; stretches W–O |
| 1032.0 | A′ | 0.183 | 5.00 | 43.2 | 35.9 | 0.53 | 3.0 | O 95%; stretches W–O |
| 1034.7 | A″ | 0 | 1.66 | 11.6 | 24.2 | 0.75 | 2.0 | O 94%; stretches W–O and As–O |

The Raman tensors are static ones, which hold for a laser well below the crystal's electronic transitions. On its k-mesh, r²SCAN+rVV10+U gives 1.53 eV for both the gap and the smallest direct gap. The HSE06 run for the field gives a gap of 3.34 eV on its own mesh. The laser's 2.33 eV lies within the range of these gaps, so the light may be absorbed, and the scattering may be resonant or nearly so.

These gaps are only a guide to where absorption starts, since semilocal functionals tend to make gaps too small, a k-mesh can miss the band edges, and excitons are left out. The modes' frequencies and symmetries don't depend on the laser, but the strengths are those of scattering far from resonance, and a spectrum measured with this laser may have different ones.

A band gap doesn't give the energies of any transitions within the f shell of Eu, which can lie below it. One near the laser's energy could change the lines' strengths.

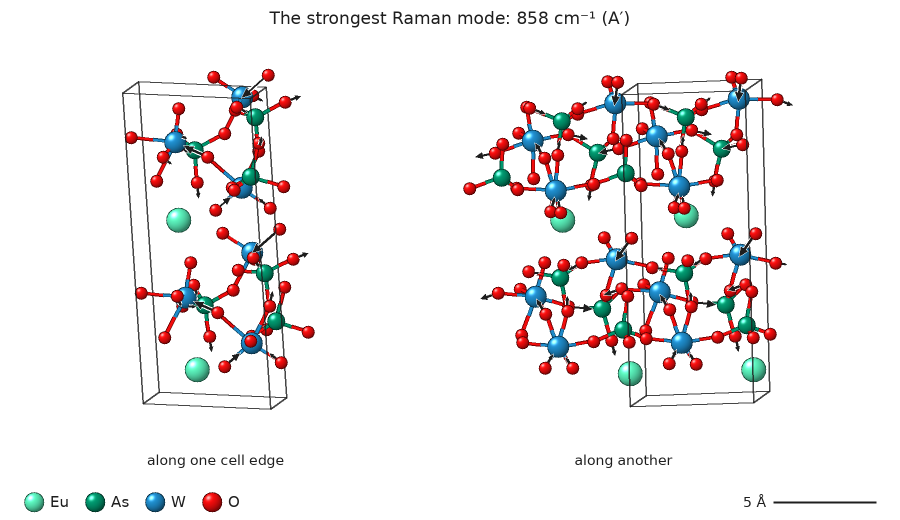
The strongest Raman mode of polymorph S1 of EuAs3W3O18, at 858 cm⁻¹ (A′). Its kinetic energy and motion: O 90%; stretches W–O. The arrows give the atoms' displacements, much enlarged and seen along two edges of the cell. Those under 15% of the largest are left out.

With each line a Lorentzian of 6 cm⁻¹, an assumed width, the spectrum's peaks are as follows, in % of the tallest.

| cm⁻¹ | Height |
| --- | --- |
| 39 | 2.5 |
| 64 | 10.4 |
| 79 | 5.0 |
| 86 | 5.6 |
| 95 | 6.8 |
| 108 | 11.1 |
| 118 | 14.4 |
| 126 | 10.5 |
| 136 | 21.4 |
| 150 | 13.6 |
| 162 | 10.1 |
| 178 | 8.9 |
| 185 | 5.7 |
| 190 | 4.9 |
| 206 | 9.5 |
| 227 | 11.9 |
| 233 | 15.8 |
| 237 | 13.9 |
| 244 | 13.9 |
| 259 | 18.6 |
| 274 | 8.2 |
| 280 | 11.6 |
| 285 | 11.6 |
| 300 | 12.8 |
| 311 | 6.1 |
| 318 | 11.1 |
| 333 | 18.8 |
| 357 | 16.4 |
| 372 | 10.7 |
| 381 | 10.5 |
| 391 | 14.7 |
| 402 | 14.3 |
| 409 | 12.0 |
| 419 | 5.5 |
| 426 | 5.4 |
| 440 | 9.2 |
| 456 | 4.7 |
| 493 | 11.1 |
| 508 | 24.1 |
| 541 | 10.1 |
| 560 | 7.2 |
| 733 | 22.5 |
| 754 | 8.4 |
| 761 | 11.6 |
| 799 | 29.5 |
| 804 | 49.1 |
| 814 | 24.6 |
| 858 | 100.0 |
| 872 | 27.6 |
| 886 | 26.6 |
| 892 | 27.2 |
| 898 | 15.1 |
| 905 | 19.3 |
| 928 | 11.4 |
| 936 | 7.1 |
| 954 | 3.8 |
| 963 | 9.0 |
| 983 | 52.5 |
| 1000 | 15.1 |
| 1010 | 70.0 |
| 1032 | 5.4 |

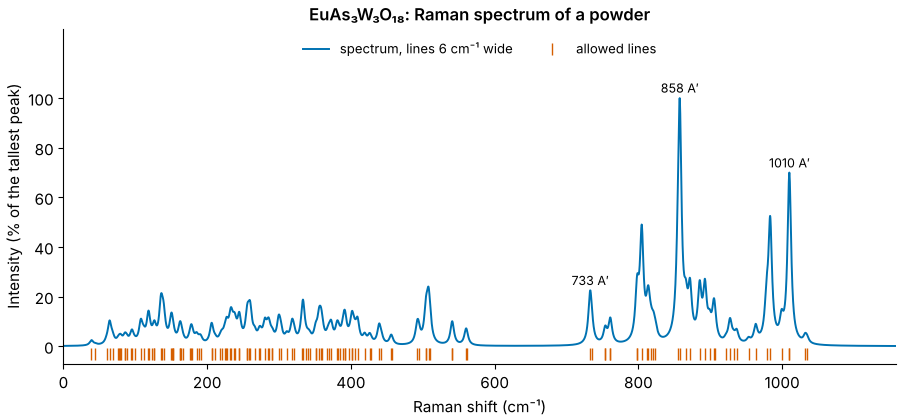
The Stokes Raman spectrum of a powder of polymorph S1 of EuAs3W3O18, for a laser at 532 nm and 300 K, with resonance left out, with an assumed width of 6 cm⁻¹. The ticks mark every real line that symmetry allows.

### Error bars

Strong modes were repeated from a mesh of 4×3×2, which returned:

| cm⁻¹ | Symmetry | Q | At +Q | At −Q |
| --- | --- | --- | --- | --- |
| 857.5 | A′ | 0.3096 | 3.550007 3.712970 3.406527 0.000000 0.091526 0.000000 | 3.619486 3.782303 3.446387 0.000000 0.098952 0.000000 |
| 804.6 | A′ | 0.3226 | 3.587010 3.727318 3.444688 0.000000 0.119929 0.000000 | 3.582132 3.765829 3.407700 0.000000 0.070814 0.000000 |

For the mode at 858 cm⁻¹ (A′), the tensor above, which is averaged over the symmetry, has a summed square of 77.53 Å⁴/amu. Times (8πQ/V)², with V = 657.33 Å³, that is 0.01086 for the change in ε∞. The repeat gives 0.01133, which differs by 5%, rounded up. For the mode at 805 cm⁻¹ (A′), the tensor above, which is averaged over the symmetry, has a summed square of 49.56 Å⁴/amu. Times (8πQ/V)², with V = 657.33 Å³, that is 0.007542 for the change in ε∞. The repeat gives 0.007699, which differs by 3%, rounded up. The areas are uncertain by about as much.

The error bars are numerical, and rounded up. They leave out the functional's own error, which is usually the larger, and all effects of temperature.


```
Our DFT code, HSE06 with spin, ε∞ of a frozen mode: 50 atoms (Cc at rest), 3×2×1 k-points, 500 eV, 7.1 min (median of 124 runs) on one NVIDIA GB200 GPU
Our DFT code, HSE06 with spin, ε∞ of a frozen mode, from a finer mesh: 50 atoms (Cc at rest), 4×3×2 k-points, 500 eV, 20.9 min (median of 4 runs) on one NVIDIA GB200 GPU
```

### Limits

The polarisability is the static one. Widths are assumed, and overtones and longitudinal lines are left out.

## The vibrations under pressure: polymorph S1 of EuAs3W3O18

The modes are from r²SCAN+rVV10 with a Hubbard U of 3.07 eV on Eu, in our DFT code. The log of the vibrations tells of the spins and the U.

Pressure shortens bonds and usually raises their frequencies, and a mode that falls instead may point to a coming distortion. The elastic constants and the atoms' shifts under strain, from strained cells, gave the cell and the atoms for a small pressure of each sign. Each of those cells then had its force constants calculated as the relaxed one had, by displacements of 0.015 Å in r²SCAN+rVV10 with a Hubbard U of 3.07 eV on Eu, in our DFT code.

### The squeezed cell

Its vectors, as rows in Å, are:

```
  0.0000   -6.4161    0.0000
 -6.6570    3.2080   -0.0210
  0.8344    0.0000  -15.2033
```

It returned this stress in GPa, positive in tension:

```
-0.9550   0.0000   0.0063
 0.0000  -0.9319   0.0000
 0.0063   0.0000  -0.9581
```

So its pressure is +0.9430 GPa from the relaxed cell's 0.0053, at a volume -1.20% from it. The largest force left on an atom is 17.1 meV/Å. Its displaced cells returned these forces in eV/Å, with the shifts in Å:

```
at rest
O1 -0.00151 0.00038 0.00098
O2 -0.00278 0.00150 0.00092
O3 -0.00913 0.00307 -0.00289
O4 -0.00349 -0.00423 0.00515
O5 -0.00187 0.00254 -0.00118
O6 -0.00361 -0.00084 0.00212
O7 0.00397 -0.00251 -0.00440
O8 0.00259 0.00167 0.00097
O9 0.00460 0.00010 0.00299
O10 -0.00131 0.00074 -0.00091
O11 0.00086 0.00101 -0.00092
O12 -0.00373 0.00164 -0.00259
O13 -0.00030 0.00114 0.00038
O14 -0.00408 0.00406 -0.00153
O15 0.00050 -0.00164 0.00533
O16 0.00375 -0.00001 -0.00299
O17 -0.00480 -0.00210 0.00471
O18 0.00258 -0.00276 -0.00164
O19 -0.00349 0.00423 0.00515
O20 -0.00361 0.00084 0.00212
O21 -0.00187 -0.00254 -0.00118
O22 -0.00151 -0.00038 0.00098
O23 -0.00913 -0.00307 -0.00289
O24 -0.00278 -0.00150 0.00092
O25 0.00397 0.00251 -0.00440
O26 0.00259 -0.00167 0.00097
O27 0.00460 -0.00010 0.00299
O28 -0.00131 -0.00074 -0.00091
O29 0.00086 -0.00101 -0.00092
O30 -0.00373 -0.00164 -0.00259
O31 -0.00030 -0.00114 0.00038
O32 -0.00408 -0.00406 -0.00153
O33 0.00050 0.00164 0.00533
O34 0.00375 0.00001 -0.00299
O35 -0.00480 0.00210 0.00471
O36 0.00258 0.00276 -0.00164
As1 0.00524 -0.00249 -0.00206
As2 0.01335 -0.01060 0.00142
As3 0.00098 0.00508 -0.00175
As4 0.00524 0.00249 -0.00206
As5 0.01335 0.01060 0.00142
As6 0.00098 -0.00508 -0.00175
Eu1 0.00025 0.00363 0.00044
Eu2 0.00025 -0.00363 0.00044
W1 -0.00025 0.00326 -0.00310
W2 0.00070 0.00176 0.00541
W3 -0.00252 -0.00049 -0.00482
W4 -0.00025 -0.00326 -0.00310
W5 0.00070 -0.00176 0.00541
W6 -0.00252 0.00049 -0.00482

O1 moved by 0.00000 -0.01500 0.00000
O1 -0.14138 0.43480 0.09100
O2 0.00171 -0.00135 0.00083
O3 -0.01116 -0.00219 -0.00246
O4 -0.01789 -0.13806 0.02720
O5 -0.00169 0.00805 -0.00051
O6 -0.00015 0.00154 0.00195
O7 0.00501 -0.00299 -0.00774
O8 0.00192 0.00133 -0.00011
O9 0.03276 -0.00028 0.01542
O10 -0.00258 0.00007 0.00129
O11 0.00295 0.00227 0.00178
O12 -0.00811 0.00267 -0.00540
O13 0.02166 -0.02608 0.03266
O14 -0.01807 -0.00572 0.01201
O15 -0.00271 -0.00410 0.00778
O16 -0.00776 -0.00383 -0.00647
O17 -0.00426 -0.00192 0.00401
O18 0.01196 -0.02001 -0.03193
O19 -0.00343 0.00421 0.00428
O20 -0.00354 0.00053 0.00126
O21 -0.00164 -0.00395 -0.00221
O22 -0.00148 -0.00022 0.00022
O23 -0.00912 -0.00180 -0.00396
O24 -0.00277 -0.00114 0.00025
O25 0.00302 0.00252 -0.00205
O26 -0.02788 -0.01386 -0.02096
O27 0.00449 0.00007 0.00159
O28 -0.00221 -0.00066 -0.00374
O29 0.00154 -0.00103 -0.00266
O30 -0.00468 -0.00326 -0.00231
O31 -0.00095 -0.00112 -0.00122
O32 -0.00376 -0.00415 -0.00300
O33 0.00044 0.00106 0.00302
O34 0.00402 0.00010 -0.00338
O35 0.02465 -0.01639 -0.01183
O36 0.00244 0.00288 -0.00316
As1 -0.01851 -0.00744 -0.00991
As2 0.01398 -0.00875 -0.00896
As3 0.12205 -0.11943 -0.03519
As4 0.00548 0.00204 0.00026
As5 0.01287 0.01047 0.00609
As6 0.00093 -0.00518 0.00102
Eu1 0.00019 0.00336 0.00295
Eu2 -0.00425 -0.00976 -0.00763
W1 0.01475 0.00398 -0.00726
W2 0.01393 -0.00122 0.02668
W3 -0.00328 -0.07268 -0.06333
W4 0.00019 -0.00270 0.00032
W5 0.00263 -0.00124 0.00500
W6 -0.00231 0.00056 -0.00147

O1 moved by 0.00000 0.01500 0.00000
O1 0.15394 -0.43250 -0.08778
O2 -0.00720 0.00426 0.00102
O3 -0.00711 0.00829 -0.00333
O4 0.01045 0.12994 -0.01704
O5 -0.00204 -0.00295 -0.00191
O6 -0.00706 -0.00317 0.00223
O7 0.00287 -0.00201 -0.00102
O8 0.00321 0.00200 0.00193
O9 -0.02323 0.00025 -0.00891
O10 -0.00008 0.00140 -0.00315
O11 -0.00108 -0.00018 -0.00348
O12 0.00049 0.00065 0.00024
O13 -0.02161 0.02777 -0.03079
O14 0.00972 0.01391 -0.01492
O15 0.00377 0.00076 0.00291
O16 0.01519 0.00369 0.00051
O17 -0.00530 -0.00224 0.00534
O18 -0.00713 0.01441 0.02900
O19 -0.00352 0.00421 0.00599
O20 -0.00368 0.00111 0.00297
O21 -0.00210 -0.00115 -0.00018
O22 -0.00150 -0.00050 0.00171
O23 -0.00913 -0.00432 -0.00184
O24 -0.00281 -0.00183 0.00159
O25 0.00482 0.00246 -0.00663
O26 0.03190 0.01090 0.02207
O27 0.00471 -0.00035 0.00461
O28 -0.00046 -0.00082 0.00181
O29 0.00029 -0.00103 0.00087
O30 -0.00291 -0.00011 -0.00284
O31 0.00034 -0.00115 0.00195
O32 -0.00440 -0.00397 -0.00010
O33 0.00062 0.00217 0.00746
O34 0.00350 -0.00007 -0.00262
O35 -0.03292 0.02018 0.02046
O36 0.00274 0.00263 -0.00013
As1 0.02864 0.00220 0.00560
As2 0.01273 -0.01253 0.01183
As3 -0.13507 0.14367 0.03475
As4 0.00505 0.00296 -0.00444
As5 0.01381 0.01071 -0.00315
As6 0.00080 -0.00493 -0.00455
Eu1 0.00044 0.00390 -0.00215
Eu2 0.00466 0.00236 0.00810
W1 -0.01502 0.00270 0.00110
W2 -0.01239 0.00480 -0.01555
W3 -0.00242 0.05708 0.04904
W4 -0.00065 -0.00379 -0.00637
W5 -0.00112 -0.00222 0.00587
W6 -0.00274 0.00041 -0.00807

O1 moved by -0.01351 0.00651 -0.00004
O1 0.29997 -0.33210 -0.05116
O2 -0.00735 0.00226 0.00107
O3 -0.00679 0.00692 -0.00265
O4 0.01408 0.06974 -0.00923
O5 -0.00139 -0.00106 -0.00143
O6 -0.00965 -0.00085 0.00127
O7 0.00370 -0.00245 -0.00236
O8 0.00284 0.00182 0.00160
O9 -0.03278 0.00926 -0.01313
O10 -0.00212 0.00135 -0.00153
O11 -0.00092 -0.00014 -0.00411
O12 0.00024 0.00089 -0.00112
O13 -0.01484 0.02699 -0.02470
O14 -0.00299 0.00021 -0.00161
O15 -0.00304 -0.00424 0.00390
O16 0.00554 -0.00206 -0.00666
O17 -0.00498 -0.00219 0.00501
O18 0.00030 0.01153 0.02254
O19 -0.00356 0.00428 0.00561
O20 -0.00361 0.00096 0.00242
O21 -0.00175 -0.00214 -0.00062
O22 -0.00158 -0.00052 0.00137
O23 -0.00895 -0.00361 -0.00215
O24 -0.00274 -0.00157 0.00114
O25 0.00631 0.00276 -0.00707
O26 0.01986 -0.01174 0.00309
O27 0.00460 -0.00001 0.00338
O28 -0.00032 -0.00090 0.00007
O29 -0.00008 -0.00039 -0.00106
O30 -0.00266 -0.00161 -0.00080
O31 -0.00017 -0.00111 0.00097
O32 -0.00409 -0.00401 -0.00087
O33 0.00045 0.00197 0.00656
O34 0.00353 -0.00004 -0.00266
O35 -0.02062 0.02423 0.01550
O36 0.00271 0.00269 -0.00071
As1 0.02521 -0.00114 0.00565
As2 0.01057 -0.01309 0.00446
As3 -0.23331 0.20790 0.04200
As4 0.00502 0.00252 -0.00236
As5 0.01290 0.01049 -0.00093
As6 0.00135 -0.00507 -0.00318
Eu1 0.00055 0.00421 -0.00005
Eu2 0.00880 0.00539 0.01208
W1 0.00451 0.00558 0.00151
W2 -0.01330 0.00524 -0.00946
W3 -0.04321 -0.01251 0.01764
W4 -0.00034 -0.00353 -0.00475
W5 -0.00332 -0.00161 0.00390
W6 -0.00259 0.00049 -0.00636

O1 moved by 0.01351 -0.00651 0.00004
O1 -0.28331 0.31002 0.04834
O2 0.00179 0.00068 0.00075
O3 -0.01147 -0.00076 -0.00312
O4 -0.02085 -0.07712 0.01924
O5 -0.00236 0.00612 -0.00097
O6 0.00254 -0.00085 0.00295
O7 0.00420 -0.00259 -0.00644
O8 0.00226 0.00148 0.00048
O9 0.04027 -0.00878 0.01822
O10 -0.00037 0.00012 -0.00015
O11 0.00234 0.00200 0.00208
O12 -0.00751 0.00235 -0.00409
O13 0.01421 -0.02513 0.02578
O14 -0.00496 0.00807 -0.00165
O15 0.00382 0.00078 0.00705
O16 0.00190 0.00199 0.00066
O17 -0.00462 -0.00200 0.00446
O18 0.00459 -0.01656 -0.02499
O19 -0.00345 0.00422 0.00468
O20 -0.00358 0.00075 0.00176
O21 -0.00200 -0.00298 -0.00174
O22 -0.00147 -0.00029 0.00057
O23 -0.00933 -0.00251 -0.00363
O24 -0.00281 -0.00143 0.00068
O25 0.00163 0.00228 -0.00179
O26 -0.01473 0.00891 -0.00087
O27 0.00458 0.00001 0.00223
O28 -0.00216 -0.00056 -0.00171
O29 0.00149 -0.00145 -0.00099
O30 -0.00467 -0.00165 -0.00441
O31 -0.00049 -0.00117 -0.00030
O32 -0.00407 -0.00411 -0.00220
O33 0.00034 0.00148 0.00441
O34 0.00395 0.00007 -0.00327
O35 0.01100 -0.02052 -0.00623
O36 0.00243 0.00283 -0.00263
As1 -0.01472 -0.00382 -0.00936
As2 0.01620 -0.00819 -0.00145
As3 0.21720 -0.17482 -0.04042
As4 0.00541 0.00240 -0.00134
As5 0.01383 0.01072 0.00374
As6 0.00093 -0.00512 -0.00016
Eu1 0.00022 0.00298 0.00075
Eu2 -0.00800 -0.01243 -0.01121
W1 -0.00511 0.00105 -0.00791
W2 0.01445 -0.00163 0.01996
W3 0.03841 0.00958 -0.02762
W4 -0.00022 -0.00307 -0.00170
W5 0.00463 -0.00189 0.00677
W6 -0.00234 0.00053 -0.00315

O1 moved by 0.00082 0.00000 -0.01498
O1 -0.02816 0.09828 0.10294
O2 -0.00285 0.00121 0.00213
O3 -0.01031 0.00104 -0.00425
O4 -0.01241 -0.02646 0.01924
O5 -0.00155 0.00382 -0.00312
O6 -0.00293 0.00018 0.00318
O7 0.00576 -0.00303 -0.00760
O8 0.00095 0.00096 -0.00122
O9 0.00195 0.00116 0.01329
O10 0.00022 0.00035 -0.00127
O11 0.00071 0.00062 -0.00164
O12 -0.00729 0.00246 -0.00552
O13 -0.00326 0.01306 0.00503
O14 0.00169 0.01323 -0.00159
O15 0.00107 -0.00433 0.01558
O16 -0.00765 -0.00522 -0.00675
O17 -0.00347 -0.00172 0.00321
O18 0.01203 -0.02050 -0.01502
O19 -0.00332 0.00365 0.00350
O20 -0.00357 0.00068 0.00107
O21 -0.00200 -0.00179 -0.00282
O22 -0.00145 0.00032 -0.00054
O23 -0.00929 -0.00345 -0.00456
O24 -0.00283 -0.00110 -0.00013
O25 0.00458 0.00330 -0.00636
O26 -0.01664 -0.02467 -0.00952
O27 0.00386 0.00060 -0.00002
O28 -0.00204 -0.00093 -0.00353
O29 0.00053 -0.00036 -0.00331
O30 -0.00407 -0.00113 -0.00465
O31 -0.00133 -0.00118 -0.00255
O32 -0.00363 -0.00417 -0.00394
O33 0.00032 0.00068 0.00154
O34 0.00540 0.00006 -0.00473
O35 0.00179 -0.01098 0.00171
O36 0.00184 0.00290 -0.00621
As1 0.00398 -0.00249 -0.00329
As2 0.01177 -0.01099 0.00437
As3 0.03795 -0.02080 -0.05527
As4 0.00563 0.00202 0.00193
As5 0.01398 0.01054 0.00671
As6 0.00112 -0.00553 0.00409
Eu1 0.00088 0.00380 0.00706
Eu2 0.00343 -0.00493 -0.00132
W1 0.00353 0.00499 -0.01683
W2 0.00863 0.00129 0.02217
W3 -0.00161 -0.01100 -0.05882
W4 -0.00052 -0.00273 0.00234
W5 0.00062 -0.00254 0.01362
W6 -0.00207 0.00082 0.00169

O1 moved by -0.00082 0.00000 0.01498
O1 0.02434 -0.09620 -0.10047
O2 -0.00272 0.00183 -0.00032
O3 -0.00793 0.00510 -0.00156
O4 0.00539 0.01807 -0.00897
O5 -0.00220 0.00128 0.00080
O6 -0.00429 -0.00194 0.00099
O7 0.00221 -0.00202 -0.00125
O8 0.00420 0.00238 0.00331
O9 0.00723 -0.00113 -0.00765
O10 -0.00274 0.00113 -0.00046
O11 0.00078 0.00125 -0.00038
O12 0.00002 0.00077 0.00029
O13 0.00254 -0.01077 -0.00454
O14 -0.00991 -0.00517 -0.00157
O15 -0.00026 0.00096 -0.00474
O16 0.01535 0.00535 0.00092
O17 -0.00615 -0.00251 0.00626
O18 -0.00726 0.01547 0.01212
O19 -0.00369 0.00487 0.00679
O20 -0.00362 0.00103 0.00311
O21 -0.00174 -0.00333 0.00045
O22 -0.00161 -0.00115 0.00249
O23 -0.00898 -0.00266 -0.00124
O24 -0.00272 -0.00192 0.00195
O25 0.00339 0.00176 -0.00253
O26 0.02139 0.02095 0.01148
O27 0.00532 -0.00062 0.00559
O28 -0.00047 -0.00054 0.00182
O29 0.00097 -0.00154 0.00133
O30 -0.00321 -0.00208 -0.00060
O31 0.00070 -0.00109 0.00325
O32 -0.00453 -0.00396 0.00086
O33 0.00052 0.00271 0.00933
O34 0.00210 -0.00003 -0.00123
O35 -0.01140 0.01504 0.00776
O36 0.00329 0.00263 0.00286
As1 0.00660 -0.00239 -0.00041
As2 0.01495 -0.01018 -0.00146
As3 -0.03443 0.02994 0.05086
As4 0.00480 0.00290 -0.00575
As5 0.01272 0.01067 -0.00385
As6 0.00120 -0.00470 -0.00742
Eu1 -0.00036 0.00343 -0.00611
Eu2 -0.00290 -0.00238 0.00219
W1 -0.00408 0.00158 0.01056
W2 -0.00739 0.00218 -0.01156
W3 -0.00318 0.00961 0.04958
W4 -0.00002 -0.00382 -0.00869
W5 0.00067 -0.00098 -0.00289
W6 -0.00291 0.00019 -0.01127

O2 moved by 0.00000 -0.01500 0.00000
O1 -0.00200 -0.00245 0.00064
O2 -0.11576 0.50000 0.07975
O3 -0.00571 0.00285 -0.00230
O4 -0.00314 -0.00493 0.00581
O5 0.00114 0.00465 0.00069
O6 -0.00042 -0.11851 0.01849
O7 -0.00297 -0.00188 -0.00277
O8 0.00236 0.00119 0.00270
O9 0.00141 -0.00029 0.01135
O10 0.01527 -0.02781 0.02114
O11 0.01299 -0.03891 -0.03067
O12 -0.00276 -0.00052 0.00006
O13 0.03528 -0.00815 0.02177
O14 0.02821 -0.01340 -0.00632
O15 -0.00298 -0.00521 -0.02952
O16 -0.03899 -0.02213 0.00956
O17 -0.00207 -0.00148 0.00190
O18 -0.01550 -0.01113 0.00035
O19 -0.00355 0.00388 0.00478
O20 -0.00352 0.00085 0.00162
O21 -0.00202 -0.00192 -0.00167
O22 -0.00161 -0.00005 0.00055
O23 -0.00918 -0.00347 -0.00333
O24 -0.00275 -0.00132 0.00044
O25 0.00398 0.00268 -0.00404
O26 0.00829 -0.00318 0.00221
O27 0.00332 0.00104 0.00095
O28 -0.00120 -0.00105 -0.00203
O29 0.00050 -0.00036 -0.00249
O30 -0.00617 -0.00181 -0.00517
O31 -0.00077 -0.00114 -0.00086
O32 -0.00380 -0.00411 -0.00254
O33 0.00058 0.00109 0.00377
O34 0.00441 0.00002 -0.00372
O35 -0.00477 0.00222 0.00603
O36 0.00216 0.00285 -0.00366
As1 0.13521 -0.18588 -0.04198
As2 -0.01146 -0.01378 -0.00159
As3 0.00766 0.00517 -0.00411
As4 0.00528 0.00227 -0.00019
As5 0.01338 0.01050 0.00272
As6 0.00216 -0.00545 0.00028
Eu1 0.01014 0.01489 0.00927
Eu2 -0.00336 -0.00987 0.00772
W1 -0.04556 -0.06574 -0.04674
W2 0.02173 0.00075 -0.00595
W3 -0.02053 0.00334 -0.01788
W4 -0.00045 -0.00309 -0.00101
W5 0.00263 -0.00162 0.00863
W6 -0.00512 0.00039 -0.00259

O2 moved by 0.00000 0.01500 0.00000
O1 -0.00103 0.00314 0.00131
O2 0.13025 -0.50506 -0.07493
O3 -0.01254 0.00331 -0.00347
O4 -0.00387 -0.00358 0.00448
O5 -0.00497 0.00041 -0.00307
O6 -0.00690 0.11674 -0.01454
O7 0.01066 -0.00314 -0.00597
O8 0.00273 0.00212 -0.00070
O9 0.00773 0.00029 -0.00529
O10 -0.01748 0.02870 -0.02213
O11 -0.01206 0.04103 0.02948
O12 -0.00470 0.00378 -0.00521
O13 -0.03574 0.01004 -0.02083
O14 -0.03552 0.02124 0.00309
O15 0.00377 0.00238 0.03922
O16 0.04500 0.02198 -0.01476
O17 -0.00750 -0.00268 0.00751
O18 0.02076 0.00553 -0.00370
O19 -0.00345 0.00459 0.00550
O20 -0.00369 0.00084 0.00258
O21 -0.00173 -0.00317 -0.00070
O22 -0.00141 -0.00073 0.00138
O23 -0.00911 -0.00266 -0.00246
O24 -0.00281 -0.00167 0.00139
O25 0.00383 0.00233 -0.00470
O26 -0.00310 -0.00013 -0.00017
O27 0.00585 -0.00115 0.00493
O28 -0.00135 -0.00041 0.00032
O29 0.00100 -0.00155 0.00052
O30 -0.00132 -0.00147 -0.00007
O31 0.00013 -0.00113 0.00155
O32 -0.00436 -0.00401 -0.00054
O33 0.00030 0.00231 0.00707
O34 0.00307 0.00001 -0.00224
O35 -0.00481 0.00195 0.00343
O36 0.00299 0.00267 0.00033
As1 -0.14150 0.20406 0.03966
As2 0.03806 -0.00769 0.00442
As3 -0.00535 0.00512 0.00062
As4 0.00520 0.00269 -0.00365
As5 0.01335 0.01070 0.00012
As6 -0.00011 -0.00469 -0.00369
Eu1 -0.00919 -0.00766 -0.00867
Eu2 0.00413 0.00252 -0.00704
W1 0.04232 0.05833 0.03519
W2 -0.01974 0.00282 0.01646
W3 0.01528 -0.00431 0.00804
W4 -0.00008 -0.00349 -0.00535
W5 -0.00114 -0.00190 0.00218
W6 0.00014 0.00061 -0.00690

O2 moved by -0.01351 0.00651 -0.00004
O1 -0.00396 0.00568 0.00093
O2 0.25097 -0.33996 -0.03192
O3 -0.01285 0.00234 -0.00321
O4 -0.00621 -0.00689 0.00607
O5 -0.00811 0.00158 -0.00286
O6 -0.00348 0.04681 -0.00546
O7 0.00607 -0.00337 -0.00570
O8 0.00265 0.00204 -0.00035
O9 0.00435 -0.00188 0.00714
O10 -0.00955 0.02314 -0.01555
O11 -0.00039 0.03014 0.02135
O12 -0.00699 0.00332 -0.00470
O13 -0.04381 0.02067 -0.02421
O14 -0.03288 0.02514 0.00422
O15 0.00571 -0.00435 0.01923
O16 0.01073 -0.01208 -0.00873
O17 -0.00659 -0.00247 0.00644
O18 -0.00703 -0.01004 -0.00205
O19 -0.00344 0.00443 0.00520
O20 -0.00366 0.00084 0.00233
O21 -0.00179 -0.00295 -0.00101
O22 -0.00144 -0.00056 0.00110
O23 -0.00912 -0.00276 -0.00276
O24 -0.00280 -0.00160 0.00114
O25 0.00362 0.00244 -0.00417
O26 -0.00325 0.00025 -0.00083
O27 0.00558 -0.00088 0.00403
O28 -0.00141 -0.00055 -0.00041
O29 0.00105 -0.00136 -0.00015
O30 -0.00252 -0.00151 -0.00147
O31 -0.00011 -0.00114 0.00091
O32 -0.00422 -0.00404 -0.00109
O33 0.00032 0.00204 0.00623
O34 0.00342 0.00002 -0.00262
O35 -0.00492 0.00221 0.00301
O36 0.00281 0.00271 -0.00069
As1 -0.18673 0.24075 0.02663
As2 0.03648 -0.01300 0.00320
As3 0.00667 0.00612 -0.00899
As4 0.00526 0.00259 -0.00289
As5 0.01334 0.01066 0.00107
As6 0.00022 -0.00486 -0.00245
Eu1 -0.00716 -0.00388 -0.00562
Eu2 0.00090 -0.00207 -0.00422
W1 -0.00773 -0.00922 0.00296
W2 0.00426 0.00403 0.01413
W3 0.01839 -0.00386 0.01266
W4 -0.00015 -0.00335 -0.00410
W5 0.00008 -0.00184 0.00386
W6 -0.00062 0.00053 -0.00563

O2 moved by 0.01351 -0.00651 0.00004
O1 0.00092 -0.00479 0.00105
O2 -0.24315 0.31751 0.03165
O3 -0.00542 0.00374 -0.00256
O4 -0.00081 -0.00170 0.00422
O5 0.00448 0.00356 0.00055
O6 -0.00350 -0.04715 0.00932
O7 0.00192 -0.00168 -0.00315
O8 0.00253 0.00131 0.00234
O9 0.00477 0.00200 -0.00118
O10 0.00690 -0.02197 0.01403
O11 0.00190 -0.02743 -0.02244
O12 -0.00042 -0.00003 -0.00052
O13 0.04148 -0.01763 0.02411
O14 0.02503 -0.01750 -0.00751
O15 -0.00475 0.00135 -0.00842
O16 -0.00290 0.01243 0.00289
O17 -0.00303 -0.00175 0.00301
O18 0.01216 0.00463 -0.00124
O19 -0.00355 0.00406 0.00509
O20 -0.00355 0.00085 0.00188
O21 -0.00195 -0.00214 -0.00136
O22 -0.00159 -0.00023 0.00085
O23 -0.00914 -0.00337 -0.00303
O24 -0.00276 -0.00141 0.00070
O25 0.00435 0.00259 -0.00466
O26 0.00831 -0.00355 0.00278
O27 0.00364 0.00075 0.00181
O28 -0.00117 -0.00093 -0.00138
O29 0.00060 -0.00062 -0.00173
O30 -0.00487 -0.00175 -0.00372
O31 -0.00051 -0.00114 -0.00018
O32 -0.00395 -0.00409 -0.00198
O33 0.00062 0.00129 0.00450
O34 0.00409 0.00000 -0.00334
O35 -0.00464 0.00200 0.00639
O36 0.00234 0.00280 -0.00261
As1 0.18470 -0.22179 -0.02876
As2 -0.00960 -0.00821 -0.00041
As3 -0.00446 0.00409 0.00546
As4 0.00520 0.00237 -0.00114
As5 0.01335 0.01055 0.00178
As6 0.00186 -0.00532 -0.00099
Eu1 0.00759 0.01110 0.00648
Eu2 -0.00046 -0.00519 0.00508
W1 0.00711 0.01453 -0.00926
W2 -0.00301 -0.00052 -0.00320
W3 -0.02322 0.00279 -0.02194
W4 -0.00036 -0.00318 -0.00216
W5 0.00128 -0.00168 0.00692
W6 -0.00439 0.00045 -0.00399

O2 moved by 0.00082 0.00000 -0.01498
O1 -0.00121 0.00006 0.00225
O2 -0.01367 0.08658 0.10059
O3 -0.00918 0.00257 -0.00004
O4 -0.00302 -0.00384 0.00626
O5 -0.00278 0.00390 0.00103
O6 -0.00730 -0.02132 0.01189
O7 -0.00056 -0.00248 -0.00347
O8 0.00107 0.00107 0.00013
O9 0.01182 0.00424 -0.00869
O10 -0.00581 0.01085 0.00325
O11 0.01143 -0.03001 -0.01213
O12 -0.00131 0.00055 -0.00141
O13 -0.00452 0.00497 0.01165
O14 0.00212 -0.00236 0.00379
O15 -0.00381 -0.02529 -0.01169
O16 -0.00210 0.00568 0.01035
O17 -0.00279 -0.00165 0.00277
O18 0.00399 -0.00237 0.00804
O19 -0.00346 0.00360 0.00411
O20 -0.00350 0.00062 0.00121
O21 -0.00206 -0.00168 -0.00223
O22 -0.00158 0.00025 -0.00005
O23 -0.00918 -0.00362 -0.00388
O24 -0.00275 -0.00104 0.00001
O25 0.00555 0.00296 -0.00624
O26 0.00389 -0.00206 0.00080
O27 0.00333 0.00089 0.00034
O28 -0.00127 -0.00124 -0.00302
O29 0.00035 0.00003 -0.00380
O30 -0.00569 -0.00202 -0.00468
O31 -0.00124 -0.00112 -0.00199
O32 -0.00363 -0.00413 -0.00337
O33 0.00062 0.00069 0.00221
O34 0.00503 0.00001 -0.00435
O35 -0.00569 0.00234 0.00459
O36 0.00198 0.00288 -0.00517
As1 0.01784 -0.01042 -0.05113
As2 0.01564 -0.01276 -0.01117
As3 -0.00408 0.00290 -0.00974
As4 0.00540 0.00197 0.00153
As5 0.01352 0.01042 0.00440
As6 0.00171 -0.00551 0.00227
Eu1 0.00425 0.00822 0.01063
Eu2 0.00036 -0.00460 0.00990
W1 -0.00684 -0.01854 -0.05714
W2 0.00453 0.00366 -0.00511
W3 -0.00287 -0.00014 -0.00539
W4 -0.00048 -0.00283 0.00119
W5 0.00097 -0.00165 0.01077
W6 -0.00306 0.00074 -0.00002

O2 moved by -0.00082 0.00000 0.01498
O1 -0.00183 0.00073 -0.00027
O2 0.00658 -0.08116 -0.09799
O3 -0.00910 0.00355 -0.00576
O4 -0.00398 -0.00468 0.00404
O5 -0.00093 0.00120 -0.00341
O6 0.00014 0.01975 -0.00776
O7 0.00859 -0.00255 -0.00540
O8 0.00410 0.00227 0.00194
O9 -0.00247 -0.00405 0.01393
O10 0.00327 -0.00935 -0.00506
O11 -0.01020 0.03249 0.01048
O12 -0.00600 0.00268 -0.00383
O13 0.00394 -0.00276 -0.01080
O14 -0.01019 0.01043 -0.00686
O15 0.00455 0.02127 0.02195
O16 0.00966 -0.00551 -0.01625
O17 -0.00685 -0.00258 0.00670
O18 0.00104 -0.00323 -0.01139
O19 -0.00355 0.00493 0.00618
O20 -0.00369 0.00108 0.00298
O21 -0.00168 -0.00344 -0.00014
O22 -0.00147 -0.00108 0.00200
O23 -0.00909 -0.00249 -0.00191
O24 -0.00280 -0.00197 0.00180
O25 0.00245 0.00209 -0.00262
O26 0.00133 -0.00129 0.00130
O27 0.00585 -0.00091 0.00525
O28 -0.00125 -0.00024 0.00129
O29 0.00118 -0.00194 0.00181
O30 -0.00163 -0.00120 -0.00057
O31 0.00060 -0.00115 0.00270
O32 -0.00454 -0.00399 0.00029
O33 0.00024 0.00268 0.00863
O34 0.00248 0.00001 -0.00161
O35 -0.00396 0.00189 0.00491
O36 0.00315 0.00264 0.00181
As1 -0.00567 0.00331 0.04676
As2 0.01108 -0.00844 0.01402
As3 0.00640 0.00734 0.00632
As4 0.00503 0.00295 -0.00537
As5 0.01317 0.01079 -0.00153
As6 0.00058 -0.00471 -0.00562
Eu1 -0.00380 -0.00099 -0.00961
Eu2 0.00005 -0.00268 -0.00887
W1 0.00626 0.02461 0.05111
W2 -0.00325 -0.00013 0.01593
W3 -0.00219 -0.00085 -0.00434
W4 -0.00005 -0.00372 -0.00751
W5 0.00034 -0.00187 -0.00003
W6 -0.00193 0.00026 -0.00957

O3 moved by 0.00000 -0.01500 0.00000
O1 0.00023 -0.00486 -0.00096
O2 -0.00366 0.00125 0.00036
O3 -0.11796 0.46953 -0.13065
O4 -0.00195 0.00047 0.00364
O5 -0.01139 -0.14080 -0.01964
O6 -0.00376 -0.00414 0.00266
O7 -0.03064 -0.02373 0.01148
O8 0.00261 0.00113 -0.00447
O9 0.00276 -0.00129 -0.00064
O10 0.02087 -0.00317 0.00635
O11 -0.00906 -0.00496 -0.00686
O12 0.02015 -0.02120 0.01254
O13 -0.01496 -0.00506 0.02233
O14 0.00545 -0.00194 0.00668
O15 0.00018 -0.00242 0.00701
O16 0.02862 -0.01303 -0.02203
O17 -0.00563 -0.00329 0.00419
O18 -0.00953 -0.01904 -0.03702
O19 -0.00311 0.00191 0.00620
O20 -0.00372 0.00124 0.00256
O21 -0.00181 -0.00267 -0.00068
O22 -0.00151 0.00084 0.00138
O23 -0.00911 -0.00310 -0.00240
O24 -0.00291 -0.00192 0.00147
O25 0.00352 0.00231 -0.00391
O26 0.00406 -0.00275 0.00328
O27 0.00448 0.00045 0.00511
O28 -0.00086 -0.00057 0.00029
O29 0.00066 -0.00122 0.00012
O30 -0.00293 -0.00141 -0.00180
O31 -0.00042 -0.00110 0.00053
O32 -0.00400 -0.00407 -0.00105
O33 0.00084 0.00215 0.00820
O34 0.00292 -0.00002 -0.00225
O35 -0.00568 0.00258 0.00673
O36 0.00294 0.00265 0.00015
As1 0.01989 -0.00070 0.00290
As2 0.15378 -0.15152 0.07809
As3 -0.00320 0.00604 0.01561
As4 0.00581 0.00254 -0.00330
As5 0.01312 0.01069 -0.00005
As6 0.00018 -0.00491 -0.00600
Eu1 -0.00128 0.00149 0.00465
Eu2 0.00051 -0.00257 -0.00190
W1 -0.02366 0.00656 -0.00404
W2 -0.01680 -0.08387 0.05713
W3 -0.00418 0.00093 -0.01643
W4 -0.00060 -0.00365 -0.00618
W5 0.00045 -0.00179 0.00275
W6 0.00025 0.00199 -0.00211

O3 moved by 0.00000 0.01500 0.00000
O1 -0.00325 0.00559 0.00290
O2 -0.00190 0.00170 0.00145
O3 0.11524 -0.45853 0.13117
O4 -0.00503 -0.00892 0.00663
O5 0.00719 0.14670 0.01694
O6 -0.00345 0.00236 0.00153
O7 0.03715 0.01879 -0.01968
O8 0.00259 0.00219 0.00643
O9 0.00641 0.00131 0.00625
O10 -0.02316 0.00432 -0.00803
O11 0.01058 0.00672 0.00470
O12 -0.02620 0.02361 -0.01687
O13 0.01425 0.00699 -0.02149
O14 -0.01360 0.00991 -0.00980
O15 0.00067 -0.00096 0.00384
O16 -0.02055 0.01279 0.01557
O17 -0.00401 -0.00101 0.00527
O18 0.01436 0.01362 0.03290
O19 -0.00388 0.00654 0.00413
O20 -0.00348 0.00047 0.00164
O21 -0.00193 -0.00245 -0.00166
O22 -0.00153 -0.00163 0.00058
O23 -0.00916 -0.00302 -0.00337
O24 -0.00264 -0.00110 0.00037
O25 0.00444 0.00272 -0.00492
O26 0.00115 -0.00061 -0.00116
O27 0.00471 -0.00049 0.00063
O28 -0.00166 -0.00090 -0.00198
O29 0.00088 -0.00071 -0.00203
O30 -0.00436 -0.00182 -0.00339
O31 -0.00021 -0.00117 0.00020
O32 -0.00417 -0.00406 -0.00199
O33 0.00004 0.00123 0.00274
O34 0.00455 0.00005 -0.00367
O35 -0.00398 0.00167 0.00278
O36 0.00221 0.00287 -0.00342
As1 -0.00910 -0.00402 -0.00666
As2 -0.14064 0.14178 -0.08381
As3 0.00536 0.00418 -0.01883
As4 0.00464 0.00239 -0.00062
As5 0.01357 0.01052 0.00284
As6 0.00203 -0.00531 0.00249
Eu1 0.00165 0.00573 -0.00361
Eu2 -0.00004 -0.00465 0.00274
W1 0.02276 0.00001 -0.00237
W2 0.01658 0.07199 -0.04409
W3 -0.00085 -0.00189 0.00659
W4 0.00006 -0.00292 -0.00026
W5 0.00086 -0.00173 0.00787
W6 -0.00521 -0.00089 -0.00742

O3 moved by -0.01351 0.00651 -0.00004
O1 -0.00083 0.00089 0.00085
O2 -0.00464 0.00475 0.00100
O3 0.27656 -0.31457 0.13759
O4 -0.00340 -0.00560 0.00552
O5 0.01055 0.07877 0.01040
O6 -0.00643 -0.00066 0.00175
O7 0.01893 -0.01391 -0.00339
O8 0.00374 0.00258 0.00714
O9 0.00507 0.00065 0.00338
O10 -0.03311 0.01373 -0.01460
O11 -0.00407 -0.00484 0.00071
O12 -0.01410 0.02193 -0.01017
O13 0.00278 -0.00305 0.00733
O14 -0.00829 0.00821 -0.00905
O15 0.00121 -0.00044 0.00280
O16 -0.01925 0.01568 0.01411
O17 -0.00329 -0.00227 0.00281
O18 0.00770 -0.00372 0.00289
O19 -0.00344 0.00525 0.00475
O20 -0.00354 0.00068 0.00183
O21 -0.00190 -0.00246 -0.00145
O22 -0.00133 -0.00096 0.00068
O23 -0.00914 -0.00308 -0.00316
O24 -0.00272 -0.00130 0.00062
O25 0.00434 0.00265 -0.00477
O26 0.00349 -0.00188 0.00041
O27 0.00476 -0.00017 0.00179
O28 -0.00143 -0.00085 -0.00150
O29 0.00083 -0.00080 -0.00162
O30 -0.00408 -0.00174 -0.00308
O31 -0.00021 -0.00116 0.00020
O32 -0.00404 -0.00407 -0.00184
O33 0.00008 0.00154 0.00413
O34 0.00419 0.00004 -0.00337
O35 -0.00368 0.00179 0.00426
O36 0.00240 0.00284 -0.00266
As1 0.00851 -0.00025 -0.00889
As2 -0.22817 0.20608 -0.12315
As3 0.00153 0.00331 -0.00482
As4 0.00495 0.00241 -0.00114
As5 0.01343 0.01057 0.00220
As6 0.00132 -0.00545 0.00031
Eu1 0.00532 0.00813 -0.00397
Eu2 0.00008 -0.00407 0.00215
W1 0.02364 -0.00200 0.00582
W2 -0.02839 -0.00936 -0.02185
W3 -0.00881 0.00106 -0.00265
W4 -0.00009 -0.00314 -0.00165
W5 0.00075 -0.00175 0.00682
W6 -0.00777 0.00001 -0.00543

O3 moved by 0.01351 -0.00651 0.00004
O1 -0.00224 -0.00001 0.00113
O2 -0.00093 -0.00162 0.00084
O3 -0.27731 0.29928 -0.12968
O4 -0.00362 -0.00298 0.00479
O5 -0.01402 -0.07210 -0.01256
O6 -0.00080 -0.00120 0.00242
O7 -0.01075 0.00949 -0.00555
O8 0.00149 0.00080 -0.00498
O9 0.00417 -0.00058 0.00229
O10 0.02895 -0.01171 0.01257
O11 0.00564 0.00681 -0.00259
O12 0.00690 -0.01909 0.00513
O13 -0.00353 0.00520 -0.00643
O14 -0.00008 0.00013 0.00551
O15 -0.00033 -0.00285 0.00782
O16 0.02682 -0.01601 -0.02028
O17 -0.00632 -0.00198 0.00662
O18 -0.00237 -0.00151 -0.00572
O19 -0.00356 0.00328 0.00552
O20 -0.00365 0.00102 0.00235
O21 -0.00184 -0.00266 -0.00093
O22 -0.00171 0.00013 0.00127
O23 -0.00912 -0.00304 -0.00265
O24 -0.00283 -0.00171 0.00119
O25 0.00369 0.00241 -0.00411
O26 0.00173 -0.00149 0.00164
O27 0.00446 0.00011 0.00382
O28 -0.00110 -0.00064 -0.00028
O29 0.00076 -0.00113 -0.00036
O30 -0.00323 -0.00150 -0.00216
O31 -0.00042 -0.00111 0.00050
O32 -0.00412 -0.00405 -0.00125
O33 0.00080 0.00180 0.00664
O34 0.00333 -0.00001 -0.00260
O35 -0.00592 0.00246 0.00520
O36 0.00273 0.00269 -0.00071
As1 0.00206 -0.00465 0.00490
As2 0.23834 -0.20668 0.11239
As3 0.00079 0.00690 0.00118
As4 0.00548 0.00251 -0.00274
As5 0.01326 0.01064 0.00068
As6 0.00095 -0.00478 -0.00362
Eu1 -0.00494 -0.00075 0.00489
Eu2 0.00024 -0.00323 -0.00102
W1 -0.02392 0.00844 -0.01175
W2 0.02965 0.01117 0.03239
W3 0.00362 -0.00202 -0.00689
W4 -0.00043 -0.00339 -0.00459
W5 0.00056 -0.00177 0.00395
W6 0.00269 0.00099 -0.00414

O3 moved by 0.00082 0.00000 -0.01498
O1 -0.00116 0.00100 -0.00029
O2 -0.00271 0.00189 0.00378
O3 0.06252 -0.12268 0.14578
O4 -0.00371 -0.00489 0.00412
O5 0.00377 0.02132 0.01195
O6 -0.00232 0.00038 0.00430
O7 0.01914 0.02030 -0.00684
O8 0.00300 -0.00022 -0.00396
O9 0.00280 -0.00032 -0.00023
O10 0.00241 -0.00169 0.01061
O11 0.00114 0.00250 0.00705
O12 -0.00731 0.01322 -0.00421
O13 0.01778 0.01615 -0.02353
O14 -0.01188 0.01044 0.00044
O15 -0.00072 -0.00241 0.00678
O16 0.00387 -0.00596 0.00032
O17 -0.00476 -0.00317 0.00291
O18 -0.00555 -0.02337 -0.01200
O19 -0.00321 0.00304 0.00352
O20 -0.00358 0.00070 0.00105
O21 -0.00206 -0.00173 -0.00262
O22 -0.00123 0.00062 -0.00067
O23 -0.00919 -0.00352 -0.00430
O24 -0.00282 -0.00107 -0.00009
O25 0.00546 0.00301 -0.00632
O26 0.00008 -0.00036 -0.00196
O27 0.00497 0.00005 0.00114
O28 -0.00131 -0.00120 -0.00343
O29 0.00020 0.00016 -0.00433
O30 -0.00526 -0.00219 -0.00456
O31 -0.00176 -0.00113 -0.00294
O32 -0.00340 -0.00415 -0.00395
O33 0.00029 0.00110 0.00282
O34 0.00507 0.00004 -0.00453
O35 -0.00342 0.00142 0.00234
O36 0.00209 0.00289 -0.00577
As1 -0.00295 -0.00561 -0.01723
As2 -0.08356 0.07758 -0.08728
As3 0.00106 0.00368 0.00441
As4 0.00590 0.00179 0.00248
As5 0.01354 0.01040 0.00579
As6 -0.00003 -0.00563 0.00384
Eu1 -0.00247 0.00438 -0.00212
Eu2 0.00157 -0.00344 0.00701
W1 0.00673 0.00487 -0.01347
W2 0.00311 -0.00442 -0.03834
W3 0.00024 -0.00156 0.00578
W4 -0.00064 -0.00291 0.00142
W5 0.00080 -0.00161 0.01179
W6 -0.00055 0.00225 0.00360

O3 moved by -0.00082 0.00000 0.01498
O1 -0.00190 -0.00013 0.00224
O2 -0.00283 0.00109 -0.00194
O3 -0.07895 0.12576 -0.15169
O4 -0.00332 -0.00368 0.00619
O5 -0.00744 -0.01580 -0.01420
O6 -0.00485 -0.00206 -0.00012
O7 -0.01141 -0.02560 -0.00209
O8 0.00205 0.00355 0.00618
O9 0.00636 0.00029 0.00574
O10 -0.00498 0.00313 -0.01214
O11 0.00019 -0.00068 -0.00909
O12 -0.00007 -0.01006 -0.00106
O13 -0.01785 -0.01339 0.02341
O14 0.00334 -0.00200 -0.00378
O15 0.00145 -0.00107 0.00428
O16 0.00346 0.00592 -0.00608
O17 -0.00483 -0.00099 0.00660
O18 0.01048 0.01746 0.00868
O19 -0.00382 0.00550 0.00676
O20 -0.00360 0.00101 0.00311
O21 -0.00169 -0.00340 0.00025
O22 -0.00183 -0.00146 0.00261
O23 -0.00910 -0.00258 -0.00150
O24 -0.00272 -0.00193 0.00190
O25 0.00245 0.00203 -0.00253
O26 0.00501 -0.00291 0.00404
O27 0.00419 -0.00001 0.00434
O28 -0.00116 -0.00025 0.00179
O29 0.00115 -0.00199 0.00224
O30 -0.00205 -0.00105 -0.00070
O31 0.00109 -0.00115 0.00360
O32 -0.00477 -0.00397 0.00086
O33 0.00046 0.00237 0.00818
O34 0.00241 -0.00001 -0.00141
O35 -0.00618 0.00277 0.00712
O36 0.00302 0.00263 0.00238
As1 0.01332 0.00072 0.01346
As2 0.10841 -0.09709 0.09143
As3 0.00132 0.00650 -0.00780
As4 0.00452 0.00311 -0.00608
As5 0.01319 0.01081 -0.00293
As6 0.00241 -0.00458 -0.00709
Eu1 0.00331 0.00277 0.00289
Eu2 -0.00078 -0.00373 -0.00626
W1 -0.00700 0.00174 0.00676
W2 -0.00153 0.00874 0.04862
W3 -0.00518 0.00051 -0.01513
W4 0.00008 -0.00369 -0.00788
W5 0.00055 -0.00191 -0.00107
W6 -0.00441 -0.00124 -0.01307

O4 moved by 0.00000 -0.01500 0.00000
O1 0.01567 -0.13369 -0.01998
O2 -0.00595 0.00083 0.00116
O3 -0.00831 0.00775 -0.00344
O4 0.17285 0.53011 -0.13626
O5 -0.00194 -0.00420 -0.00238
O6 -0.00708 -0.00336 0.00259
O7 0.00314 -0.00169 -0.00141
O8 0.00311 0.00197 0.00189
O9 -0.03029 -0.03335 -0.00991
O10 0.00011 0.00173 -0.00342
O11 -0.00143 0.00002 -0.00403
O12 0.00220 -0.00021 0.00031
O13 -0.01919 -0.01098 -0.02705
O14 0.00768 -0.00564 -0.02024
O15 0.00294 -0.00323 0.00437
O16 0.00899 -0.00052 -0.00469
O17 -0.00527 -0.00228 0.00532
O18 -0.00066 -0.01374 0.04052
O19 -0.00351 0.00411 0.00584
O20 -0.00370 0.00122 0.00303
O21 -0.00221 -0.00034 -0.00013
O22 -0.00150 -0.00040 0.00158
O23 -0.00911 -0.00537 -0.00167
O24 -0.00281 -0.00185 0.00157
O25 0.00549 0.00000 -0.01012
O26 0.03271 -0.03692 0.02411
O27 0.00462 -0.00016 0.00408
O28 -0.00014 -0.00093 0.00234
O29 -0.00006 -0.00069 0.00088
O30 -0.00213 -0.00150 -0.00486
O31 0.00032 -0.00117 0.00187
O32 -0.00436 -0.00396 -0.00009
O33 0.00051 0.00221 0.00751
O34 0.00393 -0.00010 -0.00307
O35 -0.04452 -0.01247 0.02219
O36 0.00246 0.00267 -0.00107
As1 0.02427 -0.00234 0.00239
As2 0.01503 -0.01278 0.01197
As3 -0.11620 -0.17596 0.08731
As4 0.00512 0.00300 -0.00427
As5 0.01413 0.01058 -0.00422
As6 0.00105 -0.00509 -0.00376
Eu1 0.00019 0.00397 -0.00143
Eu2 0.00307 0.00463 0.00996
W1 -0.01094 0.00517 -0.00087
W2 -0.01590 0.00521 -0.01399
W3 -0.02641 -0.10484 0.04551
W4 -0.00105 -0.00390 -0.00640
W5 -0.00229 -0.00199 0.00825
W6 -0.00265 0.00046 -0.00778

O4 moved by 0.00000 0.01500 0.00000
O1 -0.01844 0.13427 0.02272
O2 0.00044 0.00216 0.00067
O3 -0.00997 -0.00167 -0.00236
O4 -0.17081 -0.53799 0.13698
O5 -0.00182 0.00937 -0.00003
O6 -0.00008 0.00167 0.00163
O7 0.00475 -0.00335 -0.00743
O8 0.00195 0.00132 0.00005
O9 0.03893 0.03364 0.01606
O10 -0.00267 -0.00026 0.00171
O11 0.00300 0.00192 0.00212
O12 -0.00976 0.00352 -0.00557
O13 0.01880 0.01304 0.02828
O14 -0.01601 0.01369 0.01736
O15 -0.00215 -0.00014 0.00659
O16 -0.00157 0.00052 -0.00124
O17 -0.00429 -0.00189 0.00408
O18 0.00564 0.00864 -0.04400
O19 -0.00348 0.00435 0.00441
O20 -0.00350 0.00045 0.00114
O21 -0.00153 -0.00481 -0.00225
O22 -0.00151 -0.00036 0.00033
O23 -0.00917 -0.00071 -0.00416
O24 -0.00274 -0.00112 0.00024
O25 0.00236 0.00515 0.00137
O26 -0.02904 0.03428 -0.02309
O27 0.00454 0.00005 0.00174
O28 -0.00243 -0.00055 -0.00418
O29 0.00161 -0.00122 -0.00291
O30 -0.00539 -0.00175 -0.00027
O31 -0.00099 -0.00111 -0.00123
O32 -0.00378 -0.00417 -0.00304
O33 0.00038 0.00115 0.00321
O34 0.00356 0.00013 -0.00289
O35 0.03654 0.01667 -0.01353
O36 0.00268 0.00286 -0.00229
As1 -0.01396 -0.00265 -0.00636
As2 0.01166 -0.00837 -0.00907
As3 0.10555 0.16476 -0.07959
As4 0.00536 0.00194 0.00049
As5 0.01256 0.01066 0.00722
As6 0.00099 -0.00506 0.00042
Eu1 0.00063 0.00323 0.00218
Eu2 -0.00219 -0.01189 -0.00941
W1 0.01043 0.00140 -0.00553
W2 0.01756 -0.00172 0.02514
W3 0.02535 0.12369 -0.05672
W4 0.00054 -0.00265 0.00020
W5 0.00374 -0.00163 0.00245
W6 -0.00230 0.00055 -0.00162

O4 moved by -0.01351 0.00651 -0.00004
O1 0.00242 0.04560 0.00294
O2 -0.00392 0.00215 0.00109
O3 -0.00872 0.00239 -0.00279
O4 0.05261 -0.08296 0.00184
O5 -0.00091 0.00398 -0.00015
O6 -0.00484 -0.00102 0.00264
O7 0.00404 -0.00266 -0.00507
O8 0.00240 0.00157 0.00092
O9 0.00325 -0.01109 0.00322
O10 -0.00268 0.00010 0.00040
O11 0.00020 0.00071 -0.00195
O12 -0.00358 0.00173 -0.00305
O13 -0.00207 -0.00406 -0.00439
O14 -0.01080 0.01514 0.01328
O15 -0.00602 -0.00073 0.00422
O16 0.00155 0.00047 -0.00296
O17 -0.00465 -0.00207 0.00458
O18 0.00912 -0.00400 -0.00430
O19 -0.00355 0.00434 0.00503
O20 -0.00355 0.00071 0.00179
O21 -0.00162 -0.00332 -0.00131
O22 -0.00157 -0.00047 0.00087
O23 -0.00893 -0.00239 -0.00315
O24 -0.00272 -0.00131 0.00065
O25 0.00554 0.00307 -0.00537
O26 0.00239 0.02136 -0.00747
O27 0.00457 0.00007 0.00245
O28 -0.00113 -0.00086 -0.00189
O29 0.00051 -0.00048 -0.00225
O30 -0.00411 -0.00105 0.00192
O31 -0.00060 -0.00112 -0.00015
O32 -0.00392 -0.00409 -0.00190
O33 0.00037 0.00162 0.00506
O34 0.00354 0.00005 -0.00269
O35 0.00294 -0.00897 0.00320
O36 0.00273 0.00280 -0.00146
As1 0.00863 -0.00232 -0.00063
As2 0.00982 -0.00915 -0.00399
As3 -0.03937 -0.01541 0.00884
As4 0.00516 0.00225 -0.00069
As5 0.01268 0.01073 0.00281
As6 0.00133 -0.00510 -0.00138
Eu1 0.00054 0.00399 0.00117
Eu2 0.00504 -0.00276 0.00295
W1 0.01003 0.00158 -0.00187
W2 0.00075 0.00060 0.00856
W3 -0.02770 0.04527 -0.01595
W4 0.00013 -0.00317 -0.00246
W5 -0.00294 -0.00226 0.00293
W6 -0.00242 0.00054 -0.00406

O4 moved by 0.01351 -0.00651 0.00004
O1 -0.00544 -0.04534 -0.00088
O2 -0.00163 0.00089 0.00072
O3 -0.00956 0.00369 -0.00300
O4 -0.06212 0.07195 0.00967
O5 -0.00282 0.00119 -0.00220
O6 -0.00237 -0.00076 0.00152
O7 0.00389 -0.00239 -0.00380
O8 0.00271 0.00175 0.00122
O9 0.00581 0.01083 0.00222
O10 0.00021 0.00136 -0.00200
O11 0.00114 0.00110 -0.00016
O12 -0.00368 0.00150 -0.00220
O13 0.00127 0.00627 0.00490
O14 0.00256 -0.00680 -0.01610
O15 0.00695 -0.00280 0.00685
O16 0.00592 -0.00051 -0.00293
O17 -0.00497 -0.00214 0.00492
O18 -0.00403 -0.00151 0.00089
O19 -0.00349 0.00419 0.00525
O20 -0.00363 0.00101 0.00236
O21 -0.00213 -0.00181 -0.00105
O22 -0.00150 -0.00038 0.00107
O23 -0.00936 -0.00370 -0.00265
O24 -0.00282 -0.00169 0.00116
O25 0.00239 0.00199 -0.00347
O26 0.00280 -0.02427 0.00943
O27 0.00458 -0.00001 0.00298
O28 -0.00133 -0.00060 0.00028
O29 0.00084 -0.00134 0.00017
O30 -0.00312 -0.00220 -0.00726
O31 -0.00007 -0.00116 0.00080
O32 -0.00425 -0.00403 -0.00118
O33 0.00037 0.00185 0.00596
O34 0.00394 -0.00002 -0.00324
O35 -0.01263 0.01290 0.00637
O36 0.00238 0.00273 -0.00192
As1 0.00187 -0.00257 -0.00294
As2 0.01685 -0.01203 0.00682
As3 0.04353 0.02798 -0.01331
As4 0.00525 0.00265 -0.00292
As5 0.01406 0.01048 0.00004
As6 0.00111 -0.00513 -0.00188
Eu1 0.00019 0.00320 -0.00035
Eu2 -0.00433 -0.00448 -0.00214
W1 -0.01057 0.00502 -0.00468
W2 0.00065 0.00290 0.00215
W3 0.02345 -0.04556 0.00628
W4 -0.00070 -0.00344 -0.00402
W5 0.00429 -0.00126 0.00775
W6 -0.00250 0.00048 -0.00544

O4 moved by 0.00082 0.00000 -0.01498
O1 -0.00735 0.02316 0.01522
O2 -0.00130 0.00215 0.00206
O3 -0.00950 0.00150 -0.00395
O4 -0.08082 -0.14737 0.15425
O5 -0.00255 0.00515 -0.00285
O6 -0.00402 -0.00233 0.00352
O7 0.00540 -0.00340 -0.00776
O8 0.00087 0.00090 -0.00131
O9 0.00472 0.00059 0.01426
O10 0.00025 0.00094 -0.00130
O11 0.00018 0.00040 -0.00269
O12 -0.00907 0.00340 -0.00602
O13 -0.00841 -0.01011 -0.00289
O14 0.00190 -0.00625 -0.00622
O15 0.00072 -0.00386 0.01384
O16 -0.00037 0.00081 -0.00200
O17 -0.00331 -0.00167 0.00307
O18 0.00973 0.01767 -0.03304
O19 -0.00328 0.00355 0.00335
O20 -0.00359 0.00074 0.00113
O21 -0.00215 -0.00107 -0.00310
O22 -0.00142 0.00044 -0.00067
O23 -0.00909 -0.00407 -0.00452
O24 -0.00288 -0.00115 -0.00014
O25 0.00472 0.00045 -0.00979
O26 -0.00428 0.01843 -0.00163
O27 0.00373 0.00067 -0.00026
O28 -0.00221 -0.00092 -0.00317
O29 0.00062 -0.00059 -0.00282
O30 -0.00202 -0.00296 -0.00626
O31 -0.00130 -0.00117 -0.00261
O32 -0.00369 -0.00408 -0.00401
O33 0.00034 0.00056 0.00118
O34 0.00585 0.00004 -0.00517
O35 0.00346 0.01635 0.00463
O36 0.00164 0.00286 -0.00696
As1 0.00583 -0.00335 -0.00302
As2 0.01200 -0.01006 0.00479
As3 0.06592 0.10732 -0.09660
As4 0.00575 0.00208 0.00169
As5 0.01444 0.00975 0.00656
As6 0.00110 -0.00561 0.00472
Eu1 0.00107 0.00396 0.00762
Eu2 0.00203 -0.00387 -0.00287
W1 -0.00144 0.00417 -0.01209
W2 0.01365 -0.00030 0.02235
W3 0.00216 -0.01142 -0.04888
W4 -0.00078 -0.00275 0.00266
W5 -0.00110 -0.00052 0.01572
W6 -0.00217 0.00081 0.00199

O4 moved by -0.00082 0.00000 0.01498
O1 0.00440 -0.02258 -0.01332
O2 -0.00429 0.00085 -0.00026
O3 -0.00876 0.00466 -0.00186
O4 0.07619 0.14396 -0.14410
O5 -0.00118 -0.00011 0.00048
O6 -0.00319 0.00061 0.00065
O7 0.00253 -0.00162 -0.00104
O8 0.00428 0.00242 0.00338
O9 0.00431 -0.00063 -0.00868
O10 -0.00279 0.00053 -0.00042
O11 0.00131 0.00148 0.00066
O12 0.00182 -0.00020 0.00084
O13 0.00782 0.01254 0.00346
O14 -0.01017 0.01455 0.00312
O15 0.00012 0.00049 -0.00304
O16 0.00796 -0.00086 -0.00395
O17 -0.00630 -0.00253 0.00640
O18 -0.00509 -0.02394 0.03097
O19 -0.00373 0.00496 0.00694
O20 -0.00361 0.00096 0.00307
O21 -0.00159 -0.00403 0.00074
O22 -0.00163 -0.00125 0.00263
O23 -0.00919 -0.00206 -0.00126
O24 -0.00267 -0.00186 0.00197
O25 0.00320 0.00450 0.00085
O26 0.00950 -0.02162 0.00381
O27 0.00545 -0.00070 0.00591
O28 -0.00031 -0.00054 0.00151
O29 0.00088 -0.00131 0.00086
O30 -0.00522 -0.00032 0.00096
O31 0.00066 -0.00111 0.00332
O32 -0.00449 -0.00404 0.00095
O33 0.00050 0.00285 0.00973
O34 0.00164 -0.00001 -0.00078
O35 -0.01316 -0.01201 0.00490
O36 0.00349 0.00266 0.00363
As1 0.00477 -0.00155 -0.00068
As2 0.01472 -0.01117 -0.00187
As3 -0.06543 -0.10048 0.09230
As4 0.00469 0.00285 -0.00552
As5 0.01229 0.01146 -0.00376
As6 0.00115 -0.00459 -0.00811
Eu1 -0.00044 0.00326 -0.00680
Eu2 -0.00143 -0.00335 0.00366
W1 0.00085 0.00238 0.00584
W2 -0.01254 0.00388 -0.01187
W3 -0.00720 0.00923 0.03948
W4 0.00023 -0.00383 -0.00907
W5 0.00242 -0.00300 -0.00500
W6 -0.00280 0.00019 -0.01158

O5 moved by 0.00000 -0.01500 0.00000
O1 -0.00286 0.00585 0.00218
O2 -0.00281 0.00360 0.00229
O3 0.00554 -0.14106 0.01644
O4 -0.00522 -0.01098 0.00766
O5 0.16538 0.63443 0.16411
O6 -0.00522 -0.00233 0.00124
O7 0.03107 -0.03055 -0.02247
O8 0.00301 -0.00087 0.00555
O9 0.00634 0.00146 0.00560
O10 -0.03267 -0.01999 -0.00329
O11 0.00838 0.00119 0.00622
O12 -0.03957 -0.01382 -0.02372
O13 0.00758 -0.00358 -0.00754
O14 -0.01977 -0.00904 -0.02522
O15 0.00018 -0.00057 0.00270
O16 -0.02068 -0.00865 0.01273
O17 -0.00396 -0.00164 0.00531
O18 0.01183 -0.02920 0.03839
O19 -0.00373 0.00644 0.00365
O20 -0.00346 0.00033 0.00136
O21 -0.00199 -0.00220 -0.00204
O22 -0.00133 -0.00176 0.00021
O23 -0.00919 -0.00316 -0.00373
O24 -0.00263 -0.00088 0.00006
O25 0.00477 0.00286 -0.00538
O26 0.00196 -0.00074 -0.00166
O27 0.00500 -0.00054 0.00014
O28 -0.00170 -0.00102 -0.00265
O29 0.00066 -0.00037 -0.00300
O30 -0.00492 -0.00197 -0.00405
O31 -0.00051 -0.00116 -0.00053
O32 -0.00405 -0.00406 -0.00260
O33 -0.00021 0.00126 0.00166
O34 0.00501 0.00006 -0.00413
O35 -0.00255 0.00130 0.00270
O36 0.00209 0.00288 -0.00452
As1 -0.00508 -0.00248 -0.00781
As2 -0.12562 -0.28378 -0.10467
As3 0.00548 0.00039 -0.02315
As4 0.00466 0.00224 0.00064
As5 0.01368 0.01046 0.00395
As6 0.00159 -0.00531 0.00423
Eu1 0.00320 0.00588 -0.00697
Eu2 0.00028 -0.00492 0.00472
W1 0.03188 -0.00134 0.00031
W2 -0.00731 -0.08747 -0.04853
W3 -0.00875 0.00026 0.00922
W4 0.00002 -0.00283 0.00126
W5 0.00099 -0.00170 0.00967
W6 -0.00483 -0.00094 -0.00649

O5 moved by 0.00000 0.01500 0.00000
O1 -0.00015 -0.00511 -0.00019
O2 -0.00264 -0.00062 -0.00041
O3 -0.02329 0.14645 -0.02232
O4 -0.00176 0.00257 0.00260
O5 -0.15689 -0.61841 -0.15811
O6 -0.00195 0.00065 0.00296
O7 -0.02458 0.02583 0.01440
O8 0.00214 0.00432 -0.00357
O9 0.00283 -0.00141 0.00009
O10 0.02973 0.02157 0.00141
O11 -0.00711 0.00078 -0.00842
O12 0.03359 0.01705 0.01943
O13 -0.00816 0.00593 0.00822
O14 0.01156 0.01742 0.02202
O15 0.00069 -0.00280 0.00814
O16 0.02847 0.00857 -0.01899
O17 -0.00568 -0.00256 0.00410
O18 -0.00701 0.02390 -0.04273
O19 -0.00326 0.00199 0.00666
O20 -0.00375 0.00138 0.00286
O21 -0.00175 -0.00292 -0.00030
O22 -0.00171 0.00100 0.00176
O23 -0.00908 -0.00295 -0.00203
O24 -0.00292 -0.00214 0.00179
O25 0.00315 0.00218 -0.00342
O26 0.00321 -0.00259 0.00375
O27 0.00420 0.00047 0.00567
O28 -0.00083 -0.00044 0.00099
O29 0.00088 -0.00157 0.00111
O30 -0.00240 -0.00128 -0.00112
O31 -0.00013 -0.00111 0.00127
O32 -0.00412 -0.00406 -0.00044
O33 0.00109 0.00214 0.00930
O34 0.00244 -0.00004 -0.00178
O35 -0.00710 0.00294 0.00679
O36 0.00306 0.00263 0.00128
As1 0.01567 -0.00250 0.00400
As2 0.13734 0.23225 0.09516
As3 -0.00342 0.00999 0.01989
As4 0.00580 0.00270 -0.00460
As5 0.01302 0.01075 -0.00118
As6 0.00056 -0.00484 -0.00778
Eu1 -0.00260 0.00140 0.00791
Eu2 0.00029 -0.00230 -0.00401
W1 -0.03276 0.00784 -0.00661
W2 0.01178 0.10997 0.06329
W3 0.00382 -0.00135 -0.01904
W4 -0.00057 -0.00375 -0.00775
W5 0.00036 -0.00182 0.00094
W6 -0.00012 0.00188 -0.00298

O5 moved by -0.01351 0.00651 -0.00004
O1 -0.00036 -0.00184 0.00079
O2 -0.00776 0.00332 -0.00079
O3 -0.00710 0.05677 -0.00572
O4 -0.00181 -0.00135 0.00347
O5 0.04545 -0.12551 -0.01412
O6 -0.00566 -0.00239 0.00216
O7 0.00053 0.02059 0.00546
O8 0.00369 0.00213 0.00186
O9 0.00404 -0.00040 0.00170
O10 -0.00317 -0.00768 -0.00480
O11 -0.01477 0.00292 -0.00425
O12 0.00416 -0.00556 -0.00022
O13 -0.00684 0.00655 0.00997
O14 0.00121 0.00414 -0.00135
O15 0.00083 -0.00182 0.00494
O16 0.00134 -0.00361 -0.00217
O17 -0.00413 -0.00205 0.00285
O18 0.00145 0.01375 -0.02084
O19 -0.00328 0.00357 0.00555
O20 -0.00366 0.00096 0.00229
O21 -0.00185 -0.00259 -0.00099
O22 -0.00137 0.00001 0.00121
O23 -0.00911 -0.00308 -0.00270
O24 -0.00283 -0.00164 0.00112
O25 0.00382 0.00243 -0.00421
O26 0.00366 -0.00197 0.00189
O27 0.00449 0.00005 0.00379
O28 -0.00118 -0.00068 -0.00049
O29 0.00086 -0.00112 -0.00047
O30 -0.00347 -0.00157 -0.00228
O31 -0.00022 -0.00112 0.00053
O32 -0.00403 -0.00406 -0.00133
O33 0.00055 0.00184 0.00620
O34 0.00349 0.00000 -0.00273
O35 -0.00472 0.00219 0.00556
O36 0.00271 0.00273 -0.00097
As1 0.01785 -0.00536 -0.00447
As2 -0.00599 -0.01058 0.00270
As3 -0.00178 0.00802 0.00820
As4 0.00541 0.00254 -0.00260
As5 0.01327 0.01063 0.00083
As6 0.00064 -0.00502 -0.00353
Eu1 0.00390 0.00538 0.00129
Eu2 0.00031 -0.00326 -0.00036
W1 0.00311 0.00480 0.00185
W2 -0.02052 0.04474 0.01998
W3 -0.00654 -0.00116 -0.01121
W4 -0.00033 -0.00340 -0.00416
W5 0.00060 -0.00176 0.00446
W6 -0.00493 0.00052 -0.00386

O5 moved by 0.01351 -0.00651 0.00004
O1 -0.00267 0.00263 0.00117
O2 0.00212 -0.00036 0.00257
O3 -0.01108 -0.05121 0.00001
O4 -0.00519 -0.00714 0.00681
O5 -0.05155 0.12712 0.01053
O6 -0.00154 0.00074 0.00204
O7 0.00741 -0.02512 -0.01404
O8 0.00148 0.00124 0.00014
O9 0.00514 0.00051 0.00409
O10 0.00052 0.00899 0.00301
O11 0.01691 -0.00106 0.00243
O12 -0.01157 0.00854 -0.00507
O13 0.00632 -0.00439 -0.00945
O14 -0.00938 0.00400 -0.00174
O15 0.00010 -0.00153 0.00579
O16 0.00610 0.00356 -0.00377
O17 -0.00548 -0.00217 0.00661
O18 0.00372 -0.01908 0.01728
O19 -0.00371 0.00492 0.00474
O20 -0.00355 0.00072 0.00192
O21 -0.00189 -0.00252 -0.00138
O22 -0.00166 -0.00081 0.00074
O23 -0.00915 -0.00304 -0.00310
O24 -0.00273 -0.00136 0.00071
O25 0.00414 0.00261 -0.00462
O26 0.00149 -0.00137 0.00011
O27 0.00469 -0.00016 0.00200
O28 -0.00139 -0.00080 -0.00128
O29 0.00077 -0.00085 -0.00142
O30 -0.00391 -0.00169 -0.00292
O31 -0.00040 -0.00115 0.00020
O32 -0.00414 -0.00406 -0.00174
O33 0.00038 0.00149 0.00453
O34 0.00402 0.00002 -0.00324
O35 -0.00490 0.00204 0.00387
O36 0.00243 0.00279 -0.00235
As1 -0.00743 0.00039 0.00052
As2 0.03383 -0.00748 0.00118
As3 0.00390 0.00219 -0.01162
As4 0.00505 0.00242 -0.00139
As5 0.01344 0.01057 0.00202
As6 0.00147 -0.00516 0.00010
Eu1 -0.00337 0.00180 -0.00038
Eu2 0.00015 -0.00399 0.00129
W1 -0.00362 0.00179 -0.00813
W2 0.02258 -0.04034 -0.00885
W3 0.00161 0.00015 0.00163
W4 -0.00019 -0.00313 -0.00209
W5 0.00074 -0.00176 0.00632
W6 -0.00008 0.00046 -0.00574

O5 moved by 0.00082 0.00000 -0.01498
O1 -0.00145 0.00108 -0.00102
O2 -0.00348 0.00321 0.00317
O3 -0.00567 -0.01473 0.01008
O4 -0.00297 -0.00542 0.00356
O5 0.05467 0.15501 0.11197
O6 -0.00454 -0.00233 0.00480
O7 0.01192 -0.02172 -0.00740
O8 0.00207 0.00270 -0.00349
O9 0.00345 -0.00018 0.00153
O10 -0.00115 0.00066 0.01147
O11 0.00171 0.00322 0.00771
O12 -0.01527 -0.01292 -0.00608
O13 0.00700 -0.00463 -0.00371
O14 -0.01913 -0.01359 -0.01231
O15 -0.00053 -0.00162 0.00605
O16 0.00182 0.00411 0.00263
O17 -0.00503 -0.00172 0.00338
O18 -0.00006 0.01563 -0.00183
O19 -0.00312 0.00315 0.00325
O20 -0.00359 0.00061 0.00108
O21 -0.00206 -0.00167 -0.00266
O22 -0.00138 0.00064 -0.00065
O23 -0.00918 -0.00356 -0.00433
O24 -0.00282 -0.00102 -0.00011
O25 0.00544 0.00299 -0.00629
O26 0.00087 -0.00081 -0.00200
O27 0.00498 -0.00020 0.00142
O28 -0.00147 -0.00121 -0.00363
O29 0.00047 0.00002 -0.00419
O30 -0.00548 -0.00224 -0.00465
O31 -0.00169 -0.00112 -0.00287
O32 -0.00343 -0.00412 -0.00395
O33 0.00040 0.00094 0.00227
O34 0.00517 0.00003 -0.00463
O35 -0.00225 0.00147 0.00258
O36 0.00211 0.00281 -0.00592
As1 -0.00056 -0.00392 -0.01424
As2 -0.03361 -0.10201 -0.07065
As3 0.00299 0.00443 0.00274
As4 0.00590 0.00184 0.00219
As5 0.01356 0.01037 0.00587
As6 -0.00036 -0.00490 0.00392
Eu1 -0.00123 0.00326 -0.00249
Eu2 0.00125 -0.00383 0.00725
W1 0.01254 0.00425 -0.01448
W2 -0.00021 -0.00882 -0.03983
W3 -0.00681 0.00014 0.00639
W4 -0.00055 -0.00280 0.00190
W5 0.00096 -0.00159 0.01220
W6 -0.00024 0.00010 0.00406

O5 moved by -0.00082 0.00000 0.01498
O1 -0.00158 -0.00027 0.00294
O2 -0.00209 -0.00021 -0.00131
O3 -0.01245 0.02075 -0.01582
O4 -0.00403 -0.00312 0.00676
O5 -0.05769 -0.14856 -0.11540
O6 -0.00267 0.00064 -0.00057
O7 -0.00399 0.01695 -0.00146
O8 0.00308 0.00060 0.00554
O9 0.00575 0.00034 0.00432
O10 -0.00151 0.00077 -0.01321
O11 -0.00006 -0.00121 -0.00955
O12 0.00785 0.01634 0.00087
O13 -0.00742 0.00674 0.00428
O14 0.01047 0.02115 0.00865
O15 0.00146 -0.00170 0.00468
O16 0.00555 -0.00414 -0.00847
O17 -0.00456 -0.00249 0.00608
O18 0.00517 -0.02102 -0.00124
O19 -0.00387 0.00535 0.00703
O20 -0.00361 0.00106 0.00313
O21 -0.00168 -0.00342 0.00029
O22 -0.00164 -0.00144 0.00260
O23 -0.00909 -0.00257 -0.00147
O24 -0.00273 -0.00198 0.00194
O25 0.00252 0.00204 -0.00254
O26 0.00428 -0.00252 0.00395
O27 0.00422 0.00006 0.00440
O28 -0.00111 -0.00027 0.00183
O29 0.00119 -0.00201 0.00230
O30 -0.00193 -0.00103 -0.00056
O31 0.00107 -0.00115 0.00360
O32 -0.00474 -0.00401 0.00087
O33 0.00054 0.00237 0.00841
O34 0.00234 -0.00001 -0.00135
O35 -0.00734 0.00275 0.00683
O36 0.00304 0.00272 0.00260
As1 0.01091 -0.00105 0.01010
As2 0.05991 0.08043 0.07549
As3 -0.00086 0.00569 -0.00634
As4 0.00456 0.00310 -0.00620
As5 0.01313 0.01083 -0.00301
As6 0.00245 -0.00529 -0.00734
Eu1 0.00175 0.00399 0.00349
Eu2 -0.00079 -0.00344 -0.00626
W1 -0.01279 0.00230 0.00808
W2 0.00156 0.01176 0.05015
W3 0.00175 -0.00109 -0.01586
W4 0.00005 -0.00371 -0.00810
W5 0.00040 -0.00192 -0.00139
W6 -0.00481 0.00088 -0.01369

O6 moved by 0.00000 -0.01500 0.00000
O1 -0.00035 0.00276 0.00213
O2 -0.00710 -0.11594 -0.01949
O3 -0.01041 -0.00015 -0.00172
O4 -0.00486 -0.00678 0.00361
O5 -0.00434 0.00105 -0.00279
O6 0.07617 0.48363 -0.09473
O7 0.00913 -0.00412 -0.00595
O8 0.00219 0.00189 -0.00075
O9 0.01275 -0.01426 -0.01135
O10 -0.01106 -0.00561 -0.01692
O11 -0.00275 -0.00046 0.02857
O12 -0.00320 0.00256 -0.00514
O13 -0.04676 -0.02232 -0.00618
O14 -0.03627 -0.00804 -0.00618
O15 0.00021 -0.03396 0.04043
O16 0.04275 -0.01505 -0.03102
O17 -0.00753 -0.00234 0.00766
O18 0.01802 -0.00783 0.00437
O19 -0.00352 0.00464 0.00525
O20 -0.00362 0.00079 0.00230
O21 -0.00176 -0.00308 -0.00097
O22 -0.00149 -0.00071 0.00116
O23 -0.00913 -0.00269 -0.00274
O24 -0.00276 -0.00151 0.00112
O25 0.00437 0.00254 -0.00537
O26 -0.00410 -0.00020 -0.00079
O27 0.00538 -0.00056 0.00379
O28 -0.00137 -0.00049 -0.00012
O29 0.00082 -0.00127 -0.00027
O30 -0.00117 -0.00156 -0.00018
O31 -0.00009 -0.00114 0.00099
O32 -0.00430 -0.00403 -0.00094
O33 0.00033 0.00205 0.00622
O34 0.00338 0.00002 -0.00255
O35 -0.00611 0.00088 0.00289
O36 0.00280 0.00270 -0.00055
As1 -0.08436 -0.11879 0.09114
As2 0.03235 -0.01214 0.00142
As3 -0.00800 0.00646 -0.00337
As4 0.00513 0.00253 -0.00255
As5 0.01347 0.01066 0.00095
As6 0.00056 -0.00486 -0.00252
Eu1 -0.00580 -0.00574 -0.00597
Eu2 0.00576 0.00493 -0.00707
W1 0.03749 -0.12930 0.01246
W2 -0.02030 0.00577 0.01509
W3 0.02102 -0.00619 0.01346
W4 -0.00011 -0.00338 -0.00428
W5 -0.00165 -0.00192 0.00335
W6 0.00014 0.00055 -0.00587

O6 moved by 0.00000 0.01500 0.00000
O1 -0.00262 -0.00199 -0.00017
O2 0.00180 0.11930 0.02215
O3 -0.00788 0.00633 -0.00404
O4 -0.00216 -0.00172 0.00669
O5 0.00056 0.00402 0.00047
O6 -0.07269 -0.49301 0.08522
O7 -0.00132 -0.00088 -0.00288
O8 0.00293 0.00144 0.00284
O9 -0.00327 0.01434 0.01670
O10 0.00858 0.00681 0.01540
O11 0.00413 0.00273 -0.03079
O12 -0.00409 0.00065 -0.00004
O13 0.04542 0.02467 0.00698
O14 0.02865 0.01623 0.00319
O15 0.00047 0.03144 -0.03111
O16 -0.03679 0.01483 0.02605
O17 -0.00201 -0.00187 0.00173
O18 -0.01301 0.00246 -0.00778
O19 -0.00349 0.00384 0.00501
O20 -0.00357 0.00091 0.00186
O21 -0.00199 -0.00203 -0.00141
O22 -0.00156 -0.00009 0.00077
O23 -0.00915 -0.00343 -0.00307
O24 -0.00278 -0.00148 0.00068
O25 0.00361 0.00252 -0.00351
O26 0.00931 -0.00313 0.00291
O27 0.00380 0.00056 0.00174
O28 -0.00112 -0.00099 -0.00160
O29 0.00061 -0.00059 -0.00179
O30 -0.00619 -0.00169 -0.00513
O31 -0.00058 -0.00113 -0.00035
O32 -0.00386 -0.00410 -0.00218
O33 0.00048 0.00134 0.00462
O34 0.00414 0.00001 -0.00342
O35 -0.00350 0.00341 0.00660
O36 0.00232 0.00283 -0.00286
As1 0.08629 0.09893 -0.08350
As2 -0.00555 -0.00897 0.00134
As3 0.01053 0.00363 0.00001
As4 0.00529 0.00236 -0.00114
As5 0.01324 0.01055 0.00194
As6 0.00177 -0.00537 -0.00075
Eu1 0.00647 0.01315 0.00713
Eu2 -0.00533 -0.01238 0.00825
W1 -0.03928 0.15705 -0.01673
W2 0.02216 -0.00231 -0.00471
W3 -0.02620 0.00512 -0.02313
W4 -0.00045 -0.00317 -0.00203
W5 0.00300 -0.00160 0.00744
W6 -0.00516 0.00047 -0.00359

O6 moved by -0.01351 0.00651 -0.00004
O1 -0.00665 0.00247 0.00082
O2 0.00063 0.05548 0.00681
O3 -0.01149 0.00437 -0.00242
O4 -0.00567 -0.00631 0.00528
O5 -0.00358 0.00167 -0.00146
O6 0.10049 -0.14881 -0.03495
O7 0.00189 -0.00179 -0.00427
O8 0.00250 0.00171 0.00110
O9 -0.00259 0.01450 0.01654
O10 -0.00110 -0.00365 -0.00391
O11 0.00783 0.00009 -0.00429
O12 -0.00588 0.00160 -0.00192
O13 -0.00471 -0.00730 0.00047
O14 -0.00615 -0.00324 -0.00118
O15 0.00317 0.01277 -0.00857
O16 -0.02183 0.02820 0.01772
O17 -0.00447 -0.00199 0.00424
O18 -0.02249 0.00775 -0.01018
O19 -0.00350 0.00417 0.00510
O20 -0.00360 0.00090 0.00206
O21 -0.00190 -0.00246 -0.00127
O22 -0.00153 -0.00033 0.00091
O23 -0.00913 -0.00311 -0.00297
O24 -0.00280 -0.00156 0.00089
O25 0.00349 0.00243 -0.00371
O26 0.00225 -0.00147 0.00042
O27 0.00448 0.00010 0.00259
O28 -0.00136 -0.00078 -0.00115
O29 0.00097 -0.00106 -0.00090
O30 -0.00453 -0.00159 -0.00360
O31 -0.00034 -0.00114 0.00025
O32 -0.00404 -0.00407 -0.00169
O33 0.00045 0.00161 0.00526
O34 0.00383 0.00001 -0.00309
O35 -0.00486 0.00217 0.00444
O36 0.00251 0.00278 -0.00194
As1 -0.03328 -0.03918 0.02122
As2 0.01866 -0.00911 0.00299
As3 0.01474 0.00129 -0.00704
As4 0.00528 0.00248 -0.00211
As5 0.01331 0.01059 0.00167
As6 0.00122 -0.00515 -0.00143
Eu1 0.00043 0.00438 0.00210
Eu2 -0.00299 -0.00768 0.00212
W1 -0.03661 0.09153 -0.00250
W2 0.01916 0.00066 0.00428
W3 0.00101 0.00051 -0.00128
W4 -0.00030 -0.00323 -0.00288
W5 0.00183 -0.00170 0.00598
W6 -0.00279 0.00046 -0.00453

O6 moved by 0.01351 -0.00651 0.00004
O1 0.00357 -0.00170 0.00110
O2 -0.00608 -0.05255 -0.00477
O3 -0.00681 0.00185 -0.00337
O4 -0.00133 -0.00218 0.00500
O5 -0.00019 0.00332 -0.00092
O6 -0.11021 0.14147 0.04001
O7 0.00603 -0.00321 -0.00454
O8 0.00270 0.00166 0.00092
O9 0.01183 -0.01466 -0.01113
O10 -0.00161 0.00505 0.00200
O11 -0.00610 0.00194 0.00223
O12 -0.00141 0.00161 -0.00322
O13 0.00399 0.00940 0.00028
O14 -0.00213 0.01129 -0.00195
O15 -0.00218 -0.01588 0.01901
O16 0.02870 -0.02737 -0.02306
O17 -0.00513 -0.00224 0.00518
O18 0.02842 -0.01366 0.00718
O19 -0.00350 0.00432 0.00520
O20 -0.00360 0.00078 0.00214
O21 -0.00183 -0.00265 -0.00110
O22 -0.00150 -0.00047 0.00104
O23 -0.00913 -0.00302 -0.00282
O24 -0.00275 -0.00143 0.00093
O25 0.00453 0.00261 -0.00514
O26 0.00297 -0.00190 0.00162
O27 0.00469 -0.00020 0.00315
O28 -0.00121 -0.00071 -0.00066
O29 0.00069 -0.00092 -0.00101
O30 -0.00283 -0.00166 -0.00161
O31 -0.00028 -0.00113 0.00048
O32 -0.00413 -0.00405 -0.00139
O33 0.00051 0.00169 0.00542
O34 0.00369 0.00001 -0.00290
O35 -0.00476 0.00209 0.00502
O36 0.00263 0.00274 -0.00139
As1 0.04507 0.03552 -0.02679
As2 0.00815 -0.01212 -0.00003
As3 -0.01249 0.00892 0.00373
As4 0.00517 0.00246 -0.00190
As5 0.01337 0.01062 0.00119
As6 0.00093 -0.00505 -0.00199
Eu1 -0.00006 0.00296 -0.00093
Eu2 0.00330 0.00038 -0.00101
W1 0.03698 -0.08074 -0.00326
W2 -0.01764 0.00290 0.00614
W3 -0.00609 -0.00152 -0.00842
W4 -0.00020 -0.00329 -0.00332
W5 -0.00051 -0.00183 0.00480
W6 -0.00227 0.00051 -0.00509

O6 moved by 0.00082 0.00000 -0.01498
O1 -0.00221 0.00010 0.00201
O2 -0.00309 0.01749 0.01083
O3 -0.00906 0.00365 -0.00075
O4 -0.00247 -0.00360 0.00667
O5 -0.00207 0.00179 0.00151
O6 -0.09555 -0.09026 0.19384
O7 0.00114 -0.00174 -0.00331
O8 0.00127 0.00126 0.00001
O9 0.01416 -0.01298 -0.00624
O10 -0.01196 -0.01238 -0.00843
O11 0.00858 0.01231 -0.02517
O12 -0.00133 0.00045 -0.00146
O13 0.00040 0.00072 0.01300
O14 0.00108 0.00810 0.00708
O15 0.00094 0.01616 0.01212
O16 0.00172 -0.01115 0.00534
O17 -0.00181 -0.00176 0.00145
O18 0.00080 -0.00071 0.00663
O19 -0.00335 0.00331 0.00419
O20 -0.00352 0.00062 0.00123
O21 -0.00204 -0.00180 -0.00223
O22 -0.00153 0.00043 -0.00003
O23 -0.00920 -0.00354 -0.00391
O24 -0.00275 -0.00103 0.00002
O25 0.00552 0.00299 -0.00620
O26 0.00314 -0.00199 0.00053
O27 0.00342 0.00075 0.00065
O28 -0.00129 -0.00116 -0.00288
O29 0.00034 -0.00003 -0.00376
O30 -0.00502 -0.00205 -0.00402
O31 -0.00128 -0.00111 -0.00208
O32 -0.00359 -0.00414 -0.00339
O33 0.00062 0.00068 0.00240
O34 0.00494 0.00002 -0.00427
O35 -0.00711 0.00129 0.00449
O36 0.00203 0.00287 -0.00496
As1 0.08171 0.11528 -0.13820
As2 0.01855 -0.00981 -0.01143
As3 -0.00580 0.00394 -0.00972
As4 0.00549 0.00196 0.00163
As5 0.01359 0.01043 0.00448
As6 0.00145 -0.00553 0.00187
Eu1 0.00434 0.01002 0.01226
Eu2 0.00160 -0.00245 0.00709
W1 0.00375 -0.04836 -0.05861
W2 0.00072 0.00219 -0.00275
W3 -0.00160 0.00256 -0.00897
W4 -0.00050 -0.00285 0.00094
W5 0.00054 -0.00170 0.01048
W6 -0.00376 0.00077 0.00003

O6 moved by -0.00082 0.00000 0.01498
O1 -0.00081 0.00069 -0.00005
O2 -0.00237 -0.01515 -0.00916
O3 -0.00921 0.00248 -0.00507
O4 -0.00451 -0.00491 0.00362
O5 -0.00167 0.00332 -0.00391
O6 0.09202 0.09750 -0.19207
O7 0.00687 -0.00330 -0.00554
O8 0.00391 0.00210 0.00199
O9 -0.00481 0.01277 0.01188
O10 0.00955 0.01415 0.00679
O11 -0.00745 -0.01087 0.02457
O12 -0.00609 0.00283 -0.00376
O13 -0.00112 0.00154 -0.01240
O14 -0.00934 -0.00004 -0.01013
O15 -0.00006 -0.01944 -0.00116
O16 0.00583 0.01113 -0.01150
O17 -0.00783 -0.00246 0.00802
O18 0.00432 -0.00479 -0.01003
O19 -0.00364 0.00518 0.00610
O20 -0.00368 0.00106 0.00299
O21 -0.00170 -0.00331 -0.00013
O22 -0.00149 -0.00123 0.00198
O23 -0.00907 -0.00259 -0.00187
O24 -0.00280 -0.00197 0.00182
O25 0.00244 0.00204 -0.00262
O26 0.00201 -0.00136 0.00148
O27 0.00579 -0.00088 0.00518
O28 -0.00128 -0.00032 0.00113
O29 0.00130 -0.00193 0.00187
O30 -0.00235 -0.00121 -0.00115
O31 0.00066 -0.00116 0.00282
O32 -0.00458 -0.00399 0.00034
O33 0.00030 0.00266 0.00836
O34 0.00256 0.00001 -0.00169
O35 -0.00253 0.00290 0.00494
O36 0.00312 0.00265 0.00168
As1 -0.07482 -0.12713 0.13632
As2 0.00819 -0.01136 0.01440
As3 0.00788 0.00626 0.00628
As4 0.00496 0.00299 -0.00564
As5 0.01311 0.01077 -0.00166
As6 0.00065 -0.00465 -0.00533
Eu1 -0.00395 -0.00289 -0.01145
Eu2 -0.00110 -0.00476 -0.00627
W1 -0.00402 0.05413 0.05176
W2 0.00056 0.00132 0.01366
W3 -0.00337 -0.00354 -0.00068
W4 -0.00001 -0.00369 -0.00723
W5 0.00081 -0.00182 0.00025
W6 -0.00124 0.00021 -0.00967

O7 moved by 0.00000 -0.01500 0.00000
O1 -0.00164 -0.00008 0.00047
O2 -0.00342 0.00211 0.00091
O3 -0.03216 -0.01805 0.01864
O4 -0.00324 -0.00341 0.00428
O5 0.01015 -0.02588 -0.02013
O6 -0.00360 -0.00243 0.00289
O7 -0.06633 0.08270 0.04067
O8 -0.00090 -0.00607 -0.00361
O9 0.00415 -0.00027 0.00176
O10 0.00008 -0.00818 0.00558
O11 0.00243 0.00363 0.00297
O12 0.01258 -0.00224 0.00590
O13 -0.00027 -0.00022 0.00177
O14 -0.00341 0.00219 -0.00088
O15 0.00025 -0.00141 0.00393
O16 0.01748 -0.00249 -0.01423
O17 -0.00472 -0.00235 0.00544
O18 0.00106 -0.00042 -0.00549
O19 -0.00284 0.00167 0.00723
O20 -0.00350 0.00085 0.00165
O21 -0.00195 -0.00220 -0.00167
O22 -0.00177 -0.00038 0.00020
O23 -0.00917 -0.00327 -0.00337
O24 -0.00277 -0.00133 0.00049
O25 0.00449 0.00267 -0.00505
O26 0.00219 -0.00154 0.00028
O27 0.00523 0.00385 -0.00057
O28 -0.00146 -0.00095 -0.00191
O29 0.00068 -0.00059 -0.00210
O30 -0.00448 -0.00186 -0.00340
O31 -0.00068 -0.00144 -0.00068
O32 -0.00399 -0.00421 -0.00224
O33 0.00100 0.00018 0.00282
O34 0.00429 0.00003 -0.00357
O35 -0.00432 0.00205 0.00426
O36 0.00212 0.00299 -0.00312
As1 0.00696 -0.00332 -0.00524
As2 0.01706 0.01712 -0.00310
As3 0.00066 0.00577 0.00199
As4 0.00521 0.00219 -0.00041
As5 0.01351 0.01051 0.00275
As6 0.00238 -0.00820 0.00042
Eu1 -0.00423 -0.00088 -0.00288
Eu2 0.00059 -0.00381 0.00316
W1 -0.00722 0.00492 -0.00327
W2 0.05495 -0.03970 -0.03476
W3 -0.00293 -0.00052 -0.00329
W4 -0.00024 -0.00285 -0.00122
W5 0.00084 -0.00170 0.00780
W6 0.00088 0.00680 -0.00208

O7 moved by 0.00000 0.01500 0.00000
O1 -0.00138 0.00089 0.00151
O2 -0.00216 0.00086 0.00090
O3 0.01446 0.02448 -0.02480
O4 -0.00376 -0.00511 0.00603
O5 -0.01351 0.03053 0.01733
O6 -0.00361 0.00078 0.00131
O7 0.07739 -0.09062 -0.05127
O8 0.00615 0.00964 0.00579
O9 0.00505 0.00041 0.00413
O10 -0.00277 0.00985 -0.00757
O11 -0.00075 -0.00168 -0.00491
O12 -0.02030 0.00563 -0.01146
O13 -0.00033 0.00249 -0.00109
O14 -0.00483 0.00593 -0.00227
O15 0.00068 -0.00194 0.00686
O16 -0.01048 0.00234 0.00863
O17 -0.00486 -0.00185 0.00397
O18 0.00414 -0.00512 0.00239
O19 -0.00413 0.00686 0.00311
O20 -0.00371 0.00084 0.00257
O21 -0.00179 -0.00290 -0.00069
O22 -0.00126 -0.00044 0.00178
O23 -0.00910 -0.00285 -0.00241
O24 -0.00278 -0.00167 0.00135
O25 0.00343 0.00235 -0.00374
O26 0.00296 -0.00179 0.00172
O27 0.00401 -0.00401 0.00628
O28 -0.00112 -0.00052 0.00017
O29 0.00095 -0.00138 0.00024
O30 -0.00292 -0.00140 -0.00178
O31 0.00008 -0.00084 0.00146
O32 -0.00418 -0.00391 -0.00080
O33 -0.00008 0.00317 0.00794
O34 0.00320 0.00000 -0.00239
O35 -0.00527 0.00216 0.00518
O36 0.00303 0.00253 -0.00015
As1 0.00346 -0.00165 0.00131
As2 0.00968 -0.03826 0.00608
As3 0.00140 0.00437 -0.00557
As4 0.00524 0.00278 -0.00362
As5 0.01320 0.01069 0.00006
As6 -0.00026 -0.00199 -0.00391
Eu1 0.00440 0.00846 0.00395
Eu2 -0.00004 -0.00343 -0.00240
W1 0.00700 0.00164 -0.00301
W2 -0.05674 0.04552 0.04798
W3 -0.00209 -0.00047 -0.00631
W4 -0.00026 -0.00369 -0.00508
W5 0.00054 -0.00182 0.00293
W6 -0.00602 -0.00585 -0.00764

O7 moved by -0.01351 0.00651 -0.00004
O1 -0.00132 0.00150 0.00284
O2 -0.00341 -0.00490 -0.00324
O3 0.00086 -0.01825 0.00164
O4 -0.00391 -0.00534 0.00680
O5 0.00153 0.03968 0.01461
O6 -0.00342 0.00449 -0.00084
O7 0.47091 -0.10412 -0.27843
O8 0.00783 0.00830 0.00430
O9 0.00612 0.00111 0.00672
O10 0.00303 0.01252 -0.01138
O11 -0.01837 -0.00031 -0.01981
O12 -0.05821 0.01673 -0.02736
O13 -0.00452 0.00025 0.00000
O14 -0.00475 0.00506 -0.00105
O15 0.00082 -0.00320 0.01023
O16 -0.03514 -0.00028 0.02806
O17 -0.00525 -0.00194 0.00297
O18 0.01138 -0.00509 0.00920
O19 -0.00155 0.00403 0.00499
O20 -0.00403 0.00057 0.00365
O21 -0.00163 -0.00344 0.00038
O22 0.00048 0.00044 0.00196
O23 -0.00901 -0.00260 -0.00133
O24 -0.00316 -0.00164 0.00249
O25 0.00208 0.00191 -0.00215
O26 0.00393 -0.00226 0.00353
O27 0.00486 -0.00057 0.02018
O28 -0.00094 -0.00007 0.00230
O29 0.00117 -0.00225 0.00288
O30 -0.00121 -0.00090 0.00007
O31 0.00074 -0.00095 0.00322
O32 -0.00441 -0.00385 0.00070
O33 -0.00173 0.00510 0.01050
O34 0.00232 0.00007 -0.00121
O35 -0.00636 0.00245 0.00649
O36 0.00444 0.00214 0.00446
As1 0.00958 0.00153 0.01871
As2 -0.00945 -0.02654 -0.00082
As3 0.00185 0.00387 -0.01195
As4 0.00583 0.00335 -0.00718
As5 0.01296 0.01094 -0.00300
As6 -0.00909 -0.00166 -0.01335
Eu1 0.02129 -0.01205 0.00545
Eu2 -0.00027 -0.00294 -0.00881
W1 0.01848 0.00383 -0.00673
W2 -0.39157 0.08545 0.24978
W3 -0.00162 -0.00061 -0.01134
W4 0.00008 -0.00434 -0.00845
W5 -0.00024 -0.00207 -0.00283
W6 -0.00802 -0.00315 -0.00785

O7 moved by 0.01351 -0.00651 0.00004
O1 -0.00172 -0.00070 -0.00087
O2 -0.00211 0.00792 0.00509
O3 -0.01957 0.02418 -0.00704
O4 -0.00310 -0.00318 0.00352
O5 -0.00549 -0.03485 -0.01700
O6 -0.00377 -0.00621 0.00503
O7 -0.48703 0.10022 0.29089
O8 -0.00257 -0.00491 -0.00229
O9 0.00306 -0.00099 -0.00085
O10 -0.00550 -0.01089 0.00952
O11 0.01956 0.00213 0.01757
O12 0.05163 -0.01352 0.02229
O13 0.00382 0.00199 0.00073
O14 -0.00332 0.00305 -0.00200
O15 0.00009 -0.00014 0.00052
O16 0.04321 0.00022 -0.03450
O17 -0.00449 -0.00230 0.00651
O18 -0.00642 -0.00039 -0.01234
O19 -0.00545 0.00456 0.00520
O20 -0.00318 0.00115 0.00056
O21 -0.00212 -0.00166 -0.00275
O22 -0.00349 -0.00127 -0.00006
O23 -0.00926 -0.00353 -0.00446
O24 -0.00240 -0.00137 -0.00064
O25 0.00580 0.00311 -0.00663
O26 0.00122 -0.00106 -0.00152
O27 0.00451 0.00034 -0.01417
O28 -0.00161 -0.00139 -0.00403
O29 0.00042 0.00029 -0.00479
O30 -0.00622 -0.00237 -0.00525
O31 -0.00139 -0.00133 -0.00252
O32 -0.00374 -0.00427 -0.00377
O33 0.00260 -0.00164 0.00052
O34 0.00513 -0.00005 -0.00473
O35 -0.00325 0.00174 0.00296
O36 0.00073 0.00337 -0.00777
As1 0.00087 -0.00639 -0.02255
As2 0.03593 0.00546 0.00350
As3 0.00019 0.00628 0.00840
As4 0.00467 0.00162 0.00322
As5 0.01373 0.01027 0.00585
As6 0.01102 -0.00846 0.01016
Eu1 -0.02218 0.02054 -0.00428
Eu2 0.00095 -0.00430 0.00953
W1 -0.01914 0.00267 0.00048
W2 0.41853 -0.08397 -0.26087
W3 -0.00337 -0.00038 0.00174
W4 -0.00062 -0.00225 0.00202
W5 0.00166 -0.00144 0.01361
W6 0.00312 0.00407 -0.00168

O7 moved by 0.00082 0.00000 -0.01498
O1 -0.00080 -0.00300 -0.00226
O2 -0.00334 0.00349 0.00212
O3 -0.00041 0.02046 -0.00549
O4 -0.00270 -0.00117 0.00176
O5 -0.00048 -0.01742 -0.00446
O6 -0.00419 -0.00263 0.00338
O7 -0.32542 0.04872 0.29032
O8 0.00097 -0.00313 0.00024
O9 0.00251 -0.00124 -0.00169
O10 -0.00503 -0.00065 0.00436
O11 0.00231 0.00349 0.00857
O12 0.01375 -0.00349 0.04604
O13 0.00090 0.00161 -0.00070
O14 -0.00376 0.00391 -0.00187
O15 0.00026 -0.00049 0.00113
O16 0.02156 0.00032 -0.01564
O17 -0.00685 -0.00274 0.00751
O18 0.00101 -0.00323 -0.02800
O19 -0.00737 0.00996 -0.00036
O20 -0.00322 0.00176 0.00028
O21 -0.00214 -0.00151 -0.00317
O22 -0.00338 -0.00274 -0.00106
O23 -0.00925 -0.00359 -0.00485
O24 -0.00229 -0.00184 -0.00095
O25 0.00618 0.00322 -0.00720
O26 0.00026 -0.00074 -0.00218
O27 0.01403 -0.00386 -0.02163
O28 -0.00132 -0.00145 -0.00439
O29 0.00030 0.00055 -0.00559
O30 -0.00676 -0.00255 -0.00572
O31 -0.00204 -0.00124 -0.00348
O32 -0.00332 -0.00418 -0.00442
O33 0.00169 0.00025 0.00453
O34 0.00497 -0.00001 -0.00496
O35 -0.00272 0.00159 0.00253
O36 0.00068 0.00333 -0.00949
As1 0.00613 -0.00391 -0.00864
As2 0.02354 -0.00723 0.00183
As3 0.00215 0.00710 0.01404
As4 0.00504 0.00137 0.00456
As5 0.01348 0.01024 0.00720
As6 0.00945 -0.00755 0.01799
Eu1 -0.02208 0.01800 -0.01780
Eu2 0.00147 -0.00404 0.01101
W1 -0.00770 0.00304 0.00030
W2 0.29191 -0.05233 -0.28034
W3 -0.00235 -0.00083 0.00212
W4 -0.00096 -0.00258 0.00113
W5 0.00211 -0.00133 0.01572
W6 0.00320 0.00032 -0.00232

O7 moved by -0.00082 0.00000 0.01498
O1 -0.00221 0.00376 0.00422
O2 -0.00221 -0.00048 -0.00026
O3 -0.01781 -0.01435 -0.00007
O4 -0.00428 -0.00730 0.00853
O5 -0.00327 0.02246 0.00224
O6 -0.00301 0.00094 0.00084
O7 0.31748 -0.05097 -0.29391
O8 0.00420 0.00652 0.00168
O9 0.00669 0.00139 0.00755
O10 0.00249 0.00211 -0.00616
O11 -0.00060 -0.00154 -0.01050
O12 -0.02115 0.00676 -0.05038
O13 -0.00151 0.00064 0.00151
O14 -0.00441 0.00422 -0.00116
O15 0.00069 -0.00283 0.00963
O16 -0.01406 -0.00032 0.00959
O17 -0.00276 -0.00148 0.00189
O18 0.00420 -0.00230 0.02423
O19 0.00046 -0.00164 0.01077
O20 -0.00399 -0.00009 0.00395
O21 -0.00159 -0.00359 0.00082
O22 0.00037 0.00199 0.00305
O23 -0.00901 -0.00254 -0.00093
O24 -0.00327 -0.00115 0.00280
O25 0.00178 0.00180 -0.00161
O26 0.00494 -0.00261 0.00419
O27 -0.00526 0.00382 0.02816
O28 -0.00126 -0.00003 0.00260
O29 0.00138 -0.00255 0.00375
O30 -0.00062 -0.00070 0.00054
O31 0.00144 -0.00103 0.00424
O32 -0.00486 -0.00395 0.00136
O33 -0.00072 0.00303 0.00614
O34 0.00253 0.00003 -0.00101
O35 -0.00691 0.00264 0.00693
O36 0.00448 0.00219 0.00623
As1 0.00427 -0.00101 0.00454
As2 0.00307 -0.01389 0.00092
As3 -0.00002 0.00311 -0.01751
As4 0.00542 0.00358 -0.00867
As5 0.01321 0.01097 -0.00439
As6 -0.00740 -0.00259 -0.02162
Eu1 0.02236 -0.01065 0.01906
Eu2 -0.00106 -0.00323 -0.01010
W1 0.00718 0.00346 -0.00661
W2 -0.27424 0.05298 0.28444
W3 -0.00269 -0.00015 -0.01186
W4 0.00046 -0.00393 -0.00735
W5 -0.00076 -0.00218 -0.00500
W6 -0.00822 0.00067 -0.00724

O8 moved by 0.00000 -0.01500 0.00000
O1 -0.00153 0.00007 0.00028
O2 -0.00260 0.00104 0.00030
O3 -0.00840 0.00255 -0.00474
O4 -0.00346 -0.00396 0.00438
O5 -0.00261 -0.00003 -0.00018
O6 -0.00346 -0.00066 0.00165
O7 0.00763 -0.01047 -0.00915
O8 0.09818 0.10804 0.06751
O9 0.00413 -0.00036 0.00134
O10 -0.00191 0.00350 -0.00293
O11 -0.00045 -0.00151 -0.00500
O12 -0.00468 0.00209 -0.00185
O13 -0.00110 0.00119 -0.00152
O14 -0.00363 0.00420 -0.00260
O15 0.00046 -0.00104 0.00330
O16 0.00470 -0.00026 -0.00393
O17 -0.02216 -0.00519 0.01426
O18 0.00227 -0.00304 -0.00372
O19 -0.01145 -0.03101 -0.01512
O20 -0.00456 0.00238 0.00234
O21 -0.00196 -0.00164 -0.00205
O22 0.01597 -0.01283 0.02498
O23 -0.00840 -0.00416 -0.00415
O24 -0.00417 -0.00306 0.00121
O25 0.00465 0.00264 -0.00534
O26 0.00167 -0.00128 -0.00008
O27 0.00435 -0.01391 0.01061
O28 -0.00059 -0.00098 -0.00171
O29 -0.00053 0.00039 -0.00388
O30 -0.00448 -0.00190 -0.00359
O31 -0.00977 -0.00382 -0.01618
O32 -0.00255 -0.00248 -0.00422
O33 -0.00066 0.00406 0.00963
O34 0.00396 -0.00077 -0.00285
O35 -0.00404 0.00192 0.00389
O36 0.00378 0.00044 -0.00307
As1 0.00506 -0.00213 0.00080
As2 0.01321 -0.01393 0.00328
As3 0.00128 0.00539 0.00094
As4 0.01339 -0.00054 0.00094
As5 0.01155 0.01044 0.00454
As6 -0.00927 0.02302 -0.00402
Eu1 -0.00260 -0.00538 -0.00384
Eu2 0.00067 -0.00416 0.00455
W1 -0.00058 0.00294 -0.00029
W2 -0.00303 0.00819 0.00843
W3 -0.00219 -0.00077 -0.00150
W4 -0.00205 -0.00367 -0.00516
W5 0.00102 -0.00102 0.00756
W6 -0.06909 -0.04855 -0.06401

O8 moved by 0.00000 0.01500 0.00000
O1 -0.00151 0.00073 0.00165
O2 -0.00296 0.00195 0.00151
O3 -0.00986 0.00359 -0.00106
O4 -0.00355 -0.00455 0.00589
O5 -0.00111 0.00510 -0.00223
O6 -0.00373 -0.00105 0.00253
O7 0.00040 0.00522 0.00015
O8 -0.09098 -0.10190 -0.06443
O9 0.00503 0.00040 0.00428
O10 -0.00059 -0.00203 0.00127
O11 0.00195 0.00339 0.00301
O12 -0.00266 0.00116 -0.00336
O13 0.00045 0.00108 0.00219
O14 -0.00454 0.00392 -0.00050
O15 0.00039 -0.00233 0.00752
O16 0.00283 0.00023 -0.00204
O17 0.01227 0.00091 -0.00452
O18 0.00285 -0.00249 0.00032
O19 0.00479 0.04013 0.02588
O20 -0.00267 -0.00063 0.00186
O21 -0.00177 -0.00344 -0.00034
O22 -0.01867 0.01197 -0.02267
O23 -0.00986 -0.00199 -0.00167
O24 -0.00142 0.00002 0.00062
O25 0.00330 0.00240 -0.00351
O26 0.00346 -0.00203 0.00211
O27 0.00469 0.01357 -0.00475
O28 -0.00192 -0.00049 -0.00002
O29 0.00200 -0.00226 0.00182
O30 -0.00286 -0.00134 -0.00165
O31 0.00878 0.00169 0.01642
O32 -0.00558 -0.00566 0.00108
O33 0.00151 -0.00066 0.00130
O34 0.00355 0.00079 -0.00311
O35 -0.00556 0.00229 0.00555
O36 0.00134 0.00509 -0.00020
As1 0.00538 -0.00281 -0.00459
As2 0.01350 -0.00726 -0.00038
As3 0.00097 0.00482 -0.00424
As4 -0.00268 0.00542 -0.00472
As5 0.01511 0.01076 -0.00161
As6 0.01151 -0.03331 0.00055
Eu1 0.00272 0.01240 0.00449
Eu2 -0.00007 -0.00308 -0.00358
W1 0.00003 0.00364 -0.00601
W2 0.00425 -0.00466 0.00240
W3 -0.00278 -0.00023 -0.00800
W4 0.00148 -0.00289 -0.00124
W5 0.00030 -0.00249 0.00318
W6 0.06246 0.04693 0.05290

O8 moved by -0.01351 0.00651 -0.00004
O1 -0.00156 -0.00004 -0.00018
O2 -0.00288 0.00153 -0.00022
O3 -0.00834 0.00330 -0.00160
O4 -0.00344 -0.00389 0.00393
O5 -0.00024 0.00409 -0.00198
O6 -0.00391 -0.00132 0.00104
O7 0.00608 -0.00229 -0.00364
O8 0.31199 0.03902 0.21118
O9 0.00392 -0.00057 0.00045
O10 -0.00162 -0.00052 -0.01329
O11 -0.00126 -0.00190 -0.00574
O12 -0.00619 0.00231 -0.00177
O13 -0.00186 0.00102 -0.00229
O14 -0.00237 0.00434 -0.00452
O15 0.00067 -0.00052 0.00106
O16 0.00389 0.00004 -0.00363
O17 -0.04280 -0.01366 0.01124
O18 0.00239 -0.00279 -0.00392
O19 0.01314 -0.00826 0.00840
O20 -0.00646 0.00633 0.00228
O21 -0.00101 -0.00240 -0.00230
O22 -0.00474 0.03175 -0.02610
O23 -0.00795 -0.00392 -0.00451
O24 -0.00550 -0.00599 0.00174
O25 0.00489 0.00280 -0.00607
O26 0.00107 -0.00097 -0.00081
O27 0.01354 -0.00630 0.01068
O28 -0.00067 -0.00073 -0.00048
O29 -0.00258 0.00186 -0.00713
O30 -0.00544 -0.00207 -0.00435
O31 -0.02411 0.00092 -0.03421
O32 0.00216 -0.00414 0.00093
O33 -0.00953 0.00259 0.02357
O34 -0.00042 0.00066 -0.00231
O35 -0.00329 0.00171 0.00319
O36 0.00398 0.00347 -0.00590
As1 0.00586 -0.00211 0.00125
As2 0.00550 -0.00936 0.00726
As3 0.00138 0.00535 0.00216
As4 0.02390 -0.00134 0.00406
As5 0.00801 0.01084 0.00541
As6 -0.02290 -0.01282 0.00157
Eu1 0.00602 0.01759 -0.00595
Eu2 0.00152 -0.00516 0.00758
W1 0.00112 0.00208 0.00477
W2 -0.00060 -0.00104 0.00553
W3 -0.00256 -0.00076 0.00098
W4 0.00354 -0.00609 -0.01877
W5 0.00269 -0.00121 0.01123
W6 -0.25306 -0.04139 -0.16979

O8 moved by 0.01351 -0.00651 0.00004
O1 -0.00152 0.00089 0.00212
O2 -0.00265 0.00144 0.00201
O3 -0.00994 0.00282 -0.00417
O4 -0.00359 -0.00467 0.00635
O5 -0.00351 0.00102 -0.00034
O6 -0.00326 -0.00041 0.00309
O7 0.00188 -0.00279 -0.00524
O8 -0.31543 -0.04070 -0.22006
O9 0.00524 0.00048 0.00491
O10 -0.00074 0.00197 0.01166
O11 0.00248 0.00364 0.00352
O12 -0.00111 0.00091 -0.00355
O13 0.00115 0.00125 0.00291
O14 -0.00578 0.00379 0.00144
O15 0.00003 -0.00297 0.01001
O16 0.00357 -0.00007 -0.00229
O17 0.03368 0.00970 -0.00144
O18 0.00271 -0.00274 0.00054
O19 -0.02032 0.01657 0.00159
O20 -0.00071 -0.00457 0.00186
O21 -0.00274 -0.00274 -0.00007
O22 0.00170 -0.03302 0.02842
O23 -0.01034 -0.00218 -0.00130
O24 -0.00002 0.00297 0.00006
O25 0.00305 0.00226 -0.00282
O26 0.00403 -0.00232 0.00298
O27 -0.00429 0.00642 -0.00528
O28 -0.00173 -0.00072 -0.00112
O29 0.00388 -0.00366 0.00503
O30 -0.00181 -0.00115 -0.00093
O31 0.02357 -0.00327 0.03507
O32 -0.01033 -0.00401 -0.00417
O33 0.01001 0.00091 -0.01218
O34 0.00783 -0.00062 -0.00358
O35 -0.00635 0.00252 0.00631
O36 0.00114 0.00204 0.00247
As1 0.00453 -0.00275 -0.00469
As2 0.02117 -0.01185 -0.00456
As3 0.00112 0.00489 -0.00539
As4 -0.01344 0.00619 -0.00754
As5 0.01872 0.01036 -0.00248
As6 0.02531 0.00263 -0.00469
Eu1 -0.00546 -0.01072 0.00663
Eu2 -0.00078 -0.00201 -0.00677
W1 -0.00171 0.00454 -0.01128
W2 0.00193 0.00454 0.00510
W3 -0.00233 -0.00028 -0.01046
W4 -0.00419 -0.00056 0.01207
W5 -0.00134 -0.00229 -0.00056
W6 0.25660 0.04828 0.17086

O8 moved by 0.00082 0.00000 -0.01498
O1 -0.00142 -0.00068 -0.00124
O2 -0.00347 0.00318 0.00008
O3 -0.00503 -0.00249 -0.00787
O4 -0.00323 -0.00333 0.00288
O5 0.00128 0.00714 -0.00550
O6 -0.00439 -0.00263 0.00115
O7 0.00511 -0.00699 -0.00489
O8 0.24399 0.06063 0.28556
O9 0.00339 -0.00081 -0.00108
O10 -0.01067 0.00030 -0.02539
O11 0.00065 0.00092 0.00091
O12 -0.00211 0.00090 0.00171
O13 -0.00131 0.00139 -0.00315
O14 -0.00212 0.00453 -0.00678
O15 0.00112 0.00065 -0.00285
O16 0.00519 -0.00034 -0.00479
O17 -0.02834 -0.00510 0.05108
O18 0.00176 -0.00298 -0.00666
O19 -0.00232 -0.01767 0.00276
O20 -0.00499 0.00231 0.00151
O21 -0.00219 0.00013 -0.00405
O22 -0.00985 0.01943 -0.00904
O23 -0.00883 -0.00518 -0.00580
O24 -0.00404 -0.00235 0.00055
O25 0.00637 0.00318 -0.00730
O26 0.00007 -0.00058 -0.00271
O27 0.01190 -0.00277 0.01256
O28 0.00058 -0.00166 -0.00540
O29 -0.00101 0.00134 -0.00707
O30 -0.00655 -0.00254 -0.00592
O31 -0.01181 -0.00141 -0.02045
O32 -0.00191 -0.00554 -0.01596
O33 0.00168 0.00278 0.01042
O34 0.00393 0.00010 -0.00498
O35 -0.00232 0.00144 0.00214
O36 0.00350 0.00252 -0.00516
As1 0.00665 -0.00292 -0.00188
As2 0.00532 -0.01135 0.02218
As3 0.00114 0.00551 0.00601
As4 0.01492 -0.00013 0.00500
As5 0.01229 0.01016 0.01145
As6 -0.01601 -0.00369 -0.00172
Eu1 0.01880 0.01862 -0.01924
Eu2 0.00124 -0.00480 0.01298
W1 0.00150 0.00068 0.01125
W2 -0.00378 0.00379 0.00618
W3 -0.00291 -0.00081 0.00524
W4 -0.00331 -0.00360 -0.00329
W5 0.00080 -0.00145 0.01445
W6 -0.20930 -0.05785 -0.27786

O8 moved by -0.00082 0.00000 0.01498
O1 -0.00160 0.00145 0.00317
O2 -0.00210 -0.00016 0.00176
O3 -0.01311 0.00845 0.00197
O4 -0.00377 -0.00516 0.00739
O5 -0.00495 -0.00190 0.00304
O6 -0.00283 0.00090 0.00306
O7 0.00274 0.00195 -0.00383
O8 -0.25248 -0.06071 -0.29012
O9 0.00579 0.00092 0.00688
O10 0.00774 0.00116 0.02300
O11 0.00104 0.00109 -0.00273
O12 -0.00530 0.00236 -0.00684
O13 0.00069 0.00088 0.00386
O14 -0.00603 0.00360 0.00366
O15 -0.00018 -0.00396 0.01348
O16 0.00231 0.00031 -0.00118
O17 0.01894 0.00084 -0.04261
O18 0.00337 -0.00254 0.00331
O19 -0.00469 0.02613 0.00736
O20 -0.00222 -0.00063 0.00269
O21 -0.00155 -0.00523 0.00167
O22 0.00702 -0.02039 0.01089
O23 -0.00943 -0.00095 -0.00001
O24 -0.00153 -0.00065 0.00128
O25 0.00157 0.00185 -0.00154
O26 0.00505 -0.00273 0.00467
O27 -0.00265 0.00264 -0.00662
O28 -0.00318 0.00019 0.00363
O29 0.00261 -0.00328 0.00513
O30 -0.00089 -0.00074 0.00069
O31 0.01100 -0.00086 0.02112
O32 -0.00625 -0.00253 0.01327
O33 -0.00074 0.00054 0.00025
O34 0.00358 -0.00008 -0.00101
O35 -0.00727 0.00276 0.00728
O36 0.00166 0.00299 0.00179
As1 0.00384 -0.00206 -0.00218
As2 0.02129 -0.00987 -0.01903
As3 0.00094 0.00466 -0.00940
As4 -0.00437 0.00506 -0.00894
As5 0.01438 0.01106 -0.00854
As6 0.01798 -0.00651 -0.00163
Eu1 -0.01811 -0.01129 0.01984
Eu2 -0.00065 -0.00245 -0.01205
W1 -0.00202 0.00582 -0.01735
W2 0.00525 -0.00025 0.00451
W3 -0.00209 -0.00018 -0.01474
W4 0.00282 -0.00292 -0.00287
W5 0.00059 -0.00207 -0.00355
W6 0.21774 0.06245 0.27613

O9 moved by 0.00000 -0.01500 0.00000
O1 0.00838 0.00036 0.00274
O2 -0.00504 0.00129 0.00489
O3 -0.00909 0.00177 -0.00315
O4 -0.03151 -0.03769 0.00424
O5 -0.00172 0.00403 -0.00149
O6 0.00568 -0.01513 -0.01018
O7 0.00500 -0.00291 -0.00576
O8 0.00181 0.00132 0.00015
O9 0.11825 0.10879 0.09573
O10 -0.00062 -0.00004 -0.00026
O11 0.00062 0.00147 -0.00227
O12 -0.00717 0.00235 -0.00424
O13 -0.00035 -0.00018 0.00059
O14 -0.00320 0.00142 -0.00028
O15 -0.00698 -0.01450 0.01760
O16 0.00136 -0.00066 -0.00197
O17 -0.00419 -0.00194 0.00402
O18 -0.00712 -0.00028 -0.01955
O19 -0.00350 0.00421 0.00449
O20 -0.00344 0.00032 0.00127
O21 -0.00177 -0.00309 -0.00110
O22 -0.00157 -0.00031 0.00042
O23 -0.00921 -0.00261 -0.00288
O24 -0.00237 -0.00045 -0.00001
O25 0.00255 0.00648 -0.00063
O26 0.01640 -0.01558 0.00448
O27 0.00433 0.00025 0.00156
O28 0.00088 -0.00200 -0.00273
O29 -0.00116 0.00356 -0.00717
O30 -0.00817 -0.00392 -0.00408
O31 -0.00150 -0.00106 -0.00165
O32 -0.00350 -0.00411 -0.00270
O33 0.00037 0.00121 0.00364
O34 0.00384 0.00007 -0.00325
O35 -0.00828 0.00202 0.00705
O36 0.00251 0.00280 -0.00284
As1 0.00356 -0.00799 0.00023
As2 0.01181 -0.01015 0.00070
As3 -0.07346 -0.04766 -0.04256
As4 0.00474 0.00167 0.00322
As5 0.01215 0.01092 0.00189
As6 0.00126 -0.00526 0.00024
Eu1 0.00079 0.00388 0.00342
Eu2 -0.01085 -0.03037 -0.03296
W1 0.00006 0.01718 -0.01280
W2 0.00690 0.00070 0.01265
W3 -0.00891 0.03415 -0.01171
W4 0.00002 -0.00296 -0.00064
W5 0.00350 -0.00207 0.00551
W6 -0.00214 0.00070 -0.00180

O9 moved by 0.00000 0.01500 0.00000
O1 -0.01144 0.00069 -0.00077
O2 -0.00050 0.00178 -0.00308
O3 -0.00919 0.00432 -0.00265
O4 0.02511 0.02943 0.00606
O5 -0.00201 0.00111 -0.00088
O6 -0.01307 0.01353 0.01461
O7 0.00295 -0.00213 -0.00308
O8 0.00333 0.00201 0.00189
O9 -0.10722 -0.10631 -0.08835
O10 -0.00192 0.00152 -0.00146
O11 0.00092 0.00045 0.00033
O12 -0.00021 0.00090 -0.00099
O13 -0.00026 0.00247 0.00014
O14 -0.00495 0.00668 -0.00274
O15 0.00767 0.01090 -0.00671
O16 0.00608 0.00066 -0.00396
O17 -0.00544 -0.00228 0.00544
O18 0.01224 -0.00535 0.01621
O19 -0.00351 0.00430 0.00580
O20 -0.00375 0.00139 0.00292
O21 -0.00196 -0.00202 -0.00127
O22 -0.00147 -0.00051 0.00153
O23 -0.00905 -0.00350 -0.00291
O24 -0.00318 -0.00254 0.00183
O25 0.00532 -0.00147 -0.00803
O26 -0.01103 0.01202 -0.00254
O27 0.00485 -0.00031 0.00413
O28 -0.00343 0.00051 0.00095
O29 0.00276 -0.00546 0.00516
O30 0.00072 0.00064 -0.00114
O31 0.00086 -0.00122 0.00235
O32 -0.00466 -0.00402 -0.00039
O33 0.00050 0.00216 0.00717
O34 0.00365 -0.00004 -0.00271
O35 -0.00134 0.00225 0.00240
O36 0.00262 0.00273 -0.00050
As1 0.00683 0.00309 -0.00405
As2 0.01487 -0.01106 0.00211
As3 0.07428 0.05601 0.03853
As4 0.00570 0.00330 -0.00714
As5 0.01453 0.01029 0.00098
As6 0.00095 -0.00493 -0.00361
Eu1 -0.00018 0.00334 -0.00256
Eu2 0.01074 0.02279 0.03256
W1 -0.00056 -0.01072 0.00641
W2 -0.00549 0.00279 -0.00180
W3 0.00376 -0.03546 0.00194
W4 -0.00055 -0.00361 -0.00565
W5 -0.00204 -0.00143 0.00528
W6 -0.00284 0.00030 -0.00776

O9 moved by -0.01351 0.00651 -0.00004
O1 -0.02951 0.02530 -0.00334
O2 -0.00331 -0.00121 0.00547
O3 -0.00949 0.00197 -0.00442
O4 -0.00752 -0.02083 0.00487
O5 -0.00172 0.00353 -0.00209
O6 -0.01140 0.01269 0.01594
O7 0.00490 -0.00277 -0.00568
O8 0.00206 0.00141 0.00030
O9 0.38305 0.05101 0.15341
O10 0.00134 0.00033 -0.00019
O11 -0.00020 0.00056 -0.00020
O12 -0.00652 0.00221 -0.00392
O13 -0.00605 0.00396 -0.00489
O14 -0.00166 0.00533 -0.00350
O15 -0.00074 -0.00653 0.00928
O16 -0.00156 0.00037 -0.00198
O17 -0.00439 -0.00198 0.00424
O18 0.00104 -0.00668 -0.01585
O19 -0.00350 0.00426 0.00465
O20 -0.00341 0.00040 0.00138
O21 -0.00184 -0.00269 -0.00089
O22 -0.00155 -0.00036 0.00056
O23 -0.00899 -0.00317 -0.00255
O24 -0.00253 -0.00084 0.00020
O25 0.00502 0.00027 0.00269
O26 0.00547 0.00439 0.00650
O27 0.00448 0.00012 0.00198
O28 0.00120 -0.00197 -0.00334
O29 -0.00011 0.00097 -0.00515
O30 -0.00798 -0.00305 -0.00320
O31 -0.00130 -0.00102 -0.00114
O32 -0.00340 -0.00413 -0.00256
O33 0.00040 0.00131 0.00397
O34 0.00376 -0.00009 -0.00319
O35 -0.02348 0.00514 0.00908
O36 0.00258 0.00285 -0.00222
As1 0.01557 -0.00107 -0.00898
As2 0.01045 -0.01010 0.00409
As3 -0.32866 -0.04340 -0.14934
As4 0.00496 0.00174 0.00150
As5 0.01164 0.01073 0.00073
As6 0.00110 -0.00517 -0.00041
Eu1 0.00044 0.00351 0.00207
Eu2 -0.00185 -0.00220 0.00100
W1 0.00008 0.00077 -0.00721
W2 0.00735 -0.00018 0.01367
W3 0.00449 -0.02285 -0.01285
W4 0.00009 -0.00295 -0.00091
W5 0.00338 -0.00056 0.00486
W6 -0.00224 0.00064 -0.00241

O9 moved by 0.01351 -0.00651 0.00004
O1 0.02791 -0.02537 0.00554
O2 -0.00214 0.00423 -0.00371
O3 -0.00876 0.00414 -0.00137
O4 0.00055 0.01250 0.00543
O5 -0.00202 0.00159 -0.00027
O6 0.00418 -0.01411 -0.01146
O7 0.00312 -0.00227 -0.00318
O8 0.00316 0.00196 0.00176
O9 -0.39434 -0.05952 -0.16095
O10 -0.00390 0.00117 -0.00158
O11 0.00183 0.00138 -0.00171
O12 -0.00079 0.00102 -0.00128
O13 0.00546 -0.00175 0.00569
O14 -0.00654 0.00279 0.00044
O15 0.00177 0.00330 0.00133
O16 0.00909 -0.00038 -0.00399
O17 -0.00524 -0.00226 0.00523
O18 0.00405 0.00127 0.01273
O19 -0.00350 0.00425 0.00565
O20 -0.00378 0.00130 0.00281
O21 -0.00189 -0.00244 -0.00148
O22 -0.00149 -0.00046 0.00140
O23 -0.00927 -0.00294 -0.00324
O24 -0.00302 -0.00217 0.00163
O25 0.00285 0.00479 -0.01138
O26 -0.00036 -0.00783 -0.00461
O27 0.00471 -0.00019 0.00369
O28 -0.00375 0.00048 0.00151
O29 0.00178 -0.00296 0.00327
O30 0.00062 -0.00017 -0.00203
O31 0.00068 -0.00126 0.00189
O32 -0.00477 -0.00400 -0.00051
O33 0.00051 0.00202 0.00679
O34 0.00373 0.00011 -0.00277
O35 0.01389 -0.00098 0.00024
O36 0.00255 0.00267 -0.00109
As1 -0.00524 -0.00385 0.00497
As2 0.01625 -0.01111 -0.00126
As3 0.34994 0.06202 0.15819
As4 0.00548 0.00320 -0.00553
As5 0.01503 0.01049 0.00214
As6 0.00114 -0.00504 -0.00300
Eu1 -0.00012 0.00375 -0.00104
Eu2 0.00206 -0.00498 0.00030
W1 -0.00064 0.00564 0.00107
W2 -0.00607 0.00370 -0.00295
W3 -0.00940 0.02245 0.00342
W4 -0.00059 -0.00358 -0.00534
W5 -0.00196 -0.00296 0.00589
W6 -0.00280 0.00033 -0.00725

O9 moved by 0.00082 0.00000 -0.01498
O1 -0.01154 0.01134 0.01108
O2 0.00596 0.00996 -0.01022
O3 -0.01016 -0.00021 -0.00573
O4 -0.00833 -0.01559 0.01638
O5 -0.00198 0.00522 -0.00265
O6 0.00524 -0.01520 -0.00697
O7 0.00748 -0.00379 -0.00886
O8 -0.00059 0.00031 -0.00307
O9 0.19386 0.08615 0.22676
O10 -0.00031 0.00100 -0.00189
O11 0.00099 -0.00075 -0.00468
O12 -0.01242 0.00349 -0.00785
O13 0.00338 0.00088 0.00626
O14 -0.00580 0.00486 0.00022
O15 -0.00118 -0.00780 0.02420
O16 0.00121 0.00026 -0.00209
O17 -0.00219 -0.00138 0.00179
O18 -0.02506 -0.00947 -0.04087
O19 -0.00321 0.00317 0.00218
O20 -0.00333 -0.00011 -0.00010
O21 -0.00231 0.00022 -0.00283
O22 -0.00144 0.00087 -0.00170
O23 -0.00918 -0.00537 -0.00441
O24 -0.00243 0.00032 -0.00153
O25 0.02156 0.00613 -0.02930
O26 0.01461 -0.00947 0.01090
O27 0.00312 0.00116 -0.00231
O28 0.00147 -0.00263 -0.00487
O29 -0.00293 0.00448 -0.01122
O30 -0.00710 -0.00464 -0.00153
O31 -0.00316 -0.00099 -0.00587
O32 -0.00273 -0.00416 -0.00561
O33 0.00030 -0.00024 -0.00172
O34 0.00710 -0.00012 -0.00638
O35 -0.01785 0.00542 0.01156
O36 0.00143 0.00297 -0.00988
As1 -0.00657 0.00004 0.00231
As2 0.01201 -0.00898 0.00320
As3 -0.14385 -0.02888 -0.12357
As4 0.00521 0.00052 0.00999
As5 0.01329 0.01044 0.00545
As6 0.00113 -0.00598 0.00842
Eu1 0.00183 0.00421 0.01339
Eu2 -0.01379 -0.03472 -0.05744
W1 -0.00160 0.00362 -0.01763
W2 0.01451 -0.00229 0.02878
W3 -0.00401 -0.00121 -0.02852
W4 -0.00092 -0.00235 0.00651
W5 -0.00833 -0.00192 0.01489
W6 -0.00147 0.00124 0.00708

O9 moved by -0.00082 0.00000 0.01498
O1 0.00831 -0.01036 -0.00928
O2 -0.01175 -0.00719 0.01240
O3 -0.00810 0.00640 -0.00007
O4 0.00114 0.00678 -0.00616
O5 -0.00177 -0.00019 0.00025
O6 -0.01263 0.01374 0.01125
O7 0.00037 -0.00122 0.00008
O8 0.00566 0.00298 0.00501
O9 -0.18825 -0.08541 -0.21828
O10 -0.00229 0.00047 0.00009
O11 0.00059 0.00269 0.00270
O12 0.00502 -0.00021 0.00266
O13 -0.00406 0.00141 -0.00567
O14 -0.00236 0.00326 -0.00333
O15 0.00218 0.00456 -0.01359
O16 0.00629 -0.00029 -0.00392
O17 -0.00738 -0.00278 0.00762
O18 0.03093 0.00429 0.03856
O19 -0.00378 0.00529 0.00809
O20 -0.00388 0.00181 0.00432
O21 -0.00144 -0.00526 0.00046
O22 -0.00158 -0.00163 0.00363
O23 -0.00908 -0.00080 -0.00138
O24 -0.00312 -0.00331 0.00336
O25 -0.01335 -0.00101 0.01995
O26 -0.00952 0.00621 -0.00897
O27 0.00603 -0.00128 0.00819
O28 -0.00410 0.00114 0.00305
O29 0.00467 -0.00641 0.00918
O30 -0.00059 0.00131 -0.00354
O31 0.00250 -0.00128 0.00655
O32 -0.00542 -0.00396 0.00252
O33 0.00061 0.00359 0.01246
O34 0.00041 0.00014 0.00037
O35 0.00796 -0.00120 -0.00204
O36 0.00370 0.00255 0.00653
As1 0.01710 -0.00501 -0.00603
As2 0.01473 -0.01222 -0.00025
As3 0.15096 0.04037 0.11955
As4 0.00523 0.00448 -0.01404
As5 0.01339 0.01075 -0.00261
As6 0.00088 -0.00418 -0.01183
Eu1 -0.00100 0.00302 -0.01263
Eu2 0.01304 0.02500 0.05571
W1 0.00111 0.00297 0.01154
W2 -0.01323 0.00581 -0.01801
W3 -0.00093 0.00015 0.01882
W4 0.00037 -0.00421 -0.01273
W5 0.00991 -0.00157 -0.00398
W6 -0.00350 -0.00023 -0.01656

O10 moved by 0.00000 -0.01500 0.00000
O1 -0.00117 -0.00028 0.00060
O2 0.00848 -0.02647 0.01145
O3 0.00327 -0.00066 -0.00462
O4 -0.00373 -0.00326 0.00533
O5 -0.02089 -0.01810 -0.00230
O6 -0.01141 -0.00704 -0.01173
O7 0.01272 -0.01160 -0.00529
O8 0.00252 0.00444 0.00057
O9 0.00374 -0.00077 0.00301
O10 0.06072 0.10376 -0.05045
O11 -0.00640 -0.00901 -0.00518
O12 -0.00487 0.00078 -0.00384
O13 0.00105 -0.00020 -0.00067
O14 -0.01342 0.01396 0.01160
O15 -0.00052 -0.00546 0.01040
O16 0.00757 0.00062 -0.00508
O17 -0.00666 -0.00294 0.00530
O18 0.00337 -0.00576 -0.00481
O19 -0.00328 0.00407 0.00535
O20 -0.00368 0.00111 0.00251
O21 -0.00180 -0.00286 -0.00070
O22 -0.00139 -0.00033 0.00119
O23 -0.00911 -0.00290 -0.00241
O24 -0.00284 -0.00183 0.00140
O25 0.00336 0.00230 -0.00374
O26 0.00270 -0.00191 0.00198
O27 0.00655 -0.00126 0.00479
O28 -0.00111 -0.00049 0.00025
O29 0.00088 -0.00141 0.00031
O30 -0.00293 -0.00135 -0.00184
O31 -0.00009 -0.00112 0.00120
O32 -0.00422 -0.00403 -0.00076
O33 0.00014 0.00329 0.00805
O34 0.00305 0.00003 -0.00231
O35 -0.00640 0.00241 0.00547
O36 0.00297 0.00267 -0.00006
As1 0.00271 0.01477 0.00851
As2 -0.03200 -0.05953 0.02624
As3 0.00103 0.00559 0.00069
As4 0.00540 0.00274 -0.00349
As5 0.01319 0.01071 0.00002
As6 0.00006 -0.00467 -0.00318
Eu1 -0.00131 -0.00443 0.00528
Eu2 0.00033 -0.00312 -0.00284
W1 -0.00096 -0.01502 -0.00305
W2 -0.00590 0.03013 0.01361
W3 0.00144 0.00012 -0.00821
W4 -0.00031 -0.00383 -0.00570
W5 0.00057 -0.00184 0.00289
W6 -0.00148 -0.00007 -0.00572

O10 moved by 0.00000 0.01500 0.00000
O1 -0.00187 0.00106 0.00134
O2 -0.01429 0.03004 -0.01002
O3 -0.02136 0.00682 -0.00115
O4 -0.00328 -0.00524 0.00494
O5 0.01764 0.02344 -0.00008
O6 0.00415 0.00541 0.01572
O7 -0.00457 0.00641 -0.00350
O8 0.00263 -0.00108 0.00141
O9 0.00543 0.00083 0.00263
O10 -0.06112 -0.10115 0.04778
O11 0.00782 0.01080 0.00321
O12 -0.00242 0.00249 -0.00135
O13 -0.00177 0.00248 0.00134
O14 0.00501 -0.00605 -0.01447
O15 0.00140 0.00210 0.00055
O16 0.00002 -0.00063 -0.00093
O17 -0.00299 -0.00130 0.00416
O18 0.00179 0.00019 0.00138
O19 -0.00373 0.00443 0.00494
O20 -0.00352 0.00058 0.00169
O21 -0.00194 -0.00227 -0.00166
O22 -0.00165 -0.00049 0.00077
O23 -0.00916 -0.00322 -0.00337
O24 -0.00271 -0.00118 0.00042
O25 0.00463 0.00273 -0.00511
O26 0.00247 -0.00144 0.00009
O27 0.00264 0.00119 0.00090
O28 -0.00144 -0.00099 -0.00198
O29 0.00071 -0.00054 -0.00224
O30 -0.00437 -0.00189 -0.00336
O31 -0.00054 -0.00115 -0.00047
O32 -0.00395 -0.00410 -0.00230
O33 0.00075 0.00008 0.00278
O34 0.00444 0.00000 -0.00364
O35 -0.00326 0.00184 0.00399
O36 0.00217 0.00285 -0.00324
As1 0.00777 -0.01975 -0.01241
As2 0.05677 0.03723 -0.02251
As3 0.00118 0.00463 -0.00399
As4 0.00504 0.00220 -0.00045
As5 0.01350 0.01051 0.00280
As6 0.00217 -0.00554 -0.00023
Eu1 0.00155 0.01161 -0.00388
Eu2 0.00008 -0.00412 0.00381
W1 0.00035 0.02140 -0.00328
W2 0.00707 -0.02679 -0.00279
W3 -0.00630 -0.00114 -0.00144
W4 -0.00021 -0.00272 -0.00063
W5 0.00074 -0.00168 0.00780
W6 -0.00351 0.00107 -0.00391

O10 moved by -0.01351 0.00651 -0.00004
O1 -0.00311 -0.00048 0.00235
O2 -0.00883 0.02875 -0.00797
O3 -0.03530 0.02414 0.00003
O4 -0.00425 -0.00341 0.00636
O5 -0.00884 -0.01642 -0.00136
O6 -0.00417 -0.00699 -0.00181
O7 0.00504 0.00268 -0.00708
O8 0.00180 -0.00013 -0.00721
O9 0.00784 0.00095 0.00376
O10 0.35610 0.00797 -0.07235
O11 -0.00283 -0.00318 0.00206
O12 -0.01476 0.00400 -0.00614
O13 -0.00916 0.00127 0.00194
O14 -0.01034 -0.00589 0.02524
O15 0.00640 0.00965 -0.02617
O16 -0.01526 0.00219 -0.00501
O17 -0.00658 -0.00262 0.00480
O18 0.00309 -0.00071 0.00577
O19 -0.00300 0.00326 0.00420
O20 -0.00371 0.00083 0.00190
O21 -0.00196 -0.00202 -0.00155
O22 -0.00106 0.00040 0.00016
O23 -0.00913 -0.00347 -0.00321
O24 -0.00285 -0.00140 0.00070
O25 0.00455 0.00276 -0.00473
O26 0.00334 -0.00214 0.00234
O27 0.00711 -0.00141 0.00465
O28 -0.00104 -0.00099 -0.00167
O29 0.00052 -0.00043 -0.00222
O30 -0.00505 -0.00183 -0.00387
O31 -0.00097 -0.00114 -0.00101
O32 -0.00370 -0.00408 -0.00241
O33 0.00044 0.00165 0.00494
O34 0.00410 0.00002 -0.00349
O35 -0.00836 0.00311 0.00576
O36 0.00276 0.00273 -0.00263
As1 0.01978 -0.00617 -0.00775
As2 -0.24818 -0.02065 0.07226
As3 -0.00056 0.00468 -0.00789
As4 0.00583 0.00224 -0.00077
As5 0.01321 0.01056 0.00243
As6 -0.00143 -0.00498 0.00026
Eu1 -0.00796 0.00656 -0.00251
Eu2 -0.00159 -0.00673 0.00538
W1 -0.03599 -0.00185 0.02814
W2 0.00945 -0.01591 0.00163
W3 0.00763 -0.00185 -0.01078
W4 -0.00046 -0.00325 -0.00201
W5 0.00129 -0.00170 0.00733
W6 0.00013 0.00146 -0.00078

O10 moved by 0.01351 -0.00651 0.00004
O1 0.00009 0.00125 -0.00041
O2 0.00331 -0.02536 0.00962
O3 0.01841 -0.01878 -0.00578
O4 -0.00275 -0.00506 0.00392
O5 0.00520 0.02179 -0.00106
O6 -0.00288 0.00536 0.00616
O7 0.00275 -0.00775 -0.00165
O8 0.00324 0.00350 0.00922
O9 0.00135 -0.00086 0.00196
O10 -0.37961 -0.01277 0.08000
O11 0.00450 0.00517 -0.00394
O12 0.00741 -0.00083 0.00102
O13 0.00854 0.00102 -0.00127
O14 0.00179 0.01423 -0.02857
O15 -0.00559 -0.01287 0.03673
O16 0.02245 -0.00221 -0.00122
O17 -0.00301 -0.00155 0.00464
O18 0.00202 -0.00485 -0.00920
O19 -0.00400 0.00521 0.00608
O20 -0.00349 0.00086 0.00230
O21 -0.00178 -0.00308 -0.00082
O22 -0.00197 -0.00119 0.00179
O23 -0.00914 -0.00265 -0.00258
O24 -0.00270 -0.00159 0.00113
O25 0.00337 0.00227 -0.00410
O26 0.00178 -0.00118 -0.00031
O27 0.00206 0.00132 0.00115
O28 -0.00151 -0.00048 -0.00007
O29 0.00103 -0.00150 0.00030
O30 -0.00233 -0.00143 -0.00135
O31 0.00034 -0.00113 0.00172
O32 -0.00447 -0.00404 -0.00067
O33 0.00047 0.00168 0.00582
O34 0.00340 0.00001 -0.00247
O35 -0.00127 0.00111 0.00369
O36 0.00239 0.00279 -0.00068
As1 -0.00936 0.00108 0.00376
As2 0.29561 0.00500 -0.07663
As3 0.00271 0.00550 0.00457
As4 0.00463 0.00270 -0.00314
As5 0.01350 0.01064 0.00041
As6 0.00356 -0.00520 -0.00368
Eu1 0.00858 0.00066 0.00327
Eu2 0.00219 -0.00049 -0.00458
W1 0.03465 0.00847 -0.03574
W2 -0.00786 0.01994 0.00910
W3 -0.01254 0.00085 0.00119
W4 -0.00006 -0.00329 -0.00427
W5 0.00008 -0.00181 0.00343
W6 -0.00509 -0.00047 -0.00880

O10 moved by 0.00082 0.00000 -0.01498
O1 -0.00115 0.00271 0.00045
O2 -0.00866 0.02219 0.00507
O3 -0.01965 0.00912 0.00768
O4 -0.00338 -0.00691 0.00462
O5 -0.00660 0.00165 0.01092
O6 -0.01447 -0.01662 -0.00564
O7 -0.00473 0.00393 0.00048
O8 -0.01210 -0.00044 -0.02315
O9 0.00544 0.00047 0.00159
O10 -0.13416 -0.05199 0.23433
O11 0.00441 0.00959 0.01566
O12 0.00424 -0.00019 0.00231
O13 0.00049 0.00120 0.00610
O14 0.04346 0.01521 -0.05968
O15 0.00500 0.00716 -0.02119
O16 -0.01467 0.00042 0.01043
O17 -0.00440 -0.00058 0.00606
O18 0.00473 -0.00341 0.00959
O19 -0.00318 0.00105 0.00284
O20 -0.00349 0.00009 0.00008
O21 -0.00228 -0.00077 -0.00390
O22 -0.00190 0.00230 -0.00176
O23 -0.00926 -0.00411 -0.00554
O24 -0.00277 -0.00030 -0.00123
O25 0.00694 0.00356 -0.00776
O26 0.00244 -0.00075 -0.00350
O27 0.00084 0.00206 -0.00176
O28 -0.00153 -0.00181 -0.00620
O29 -0.00026 0.00139 -0.00789
O30 -0.00765 -0.00277 -0.00702
O31 -0.00291 -0.00102 -0.00608
O32 -0.00296 -0.00424 -0.00613
O33 0.00138 -0.00158 -0.00261
O34 0.00667 0.00000 -0.00623
O35 0.00149 0.00036 0.00149
O36 0.00133 0.00303 -0.00963
As1 0.01327 -0.00388 -0.02783
As2 0.14140 0.01197 -0.11109
As3 0.00264 0.00389 -0.00629
As4 0.00614 0.00111 0.00650
As5 0.01384 0.01015 0.00948
As6 0.00077 -0.00609 0.00613
Eu1 -0.00231 0.00327 -0.01361
Eu2 0.00046 -0.00665 0.01589
W1 0.00271 -0.00392 -0.03289
W2 0.00616 -0.00186 -0.02081
W3 -0.01978 0.00225 0.00765
W4 -0.00079 -0.00180 0.00766
W5 0.00147 -0.00144 0.01811
W6 0.00729 0.00295 0.00833

O10 moved by -0.00082 0.00000 0.01498
O1 -0.00193 -0.00182 0.00152
O2 0.00318 -0.01915 -0.00314
O3 0.00097 -0.00273 -0.01347
O4 -0.00367 -0.00169 0.00569
O5 0.00249 0.00297 -0.01328
O6 0.00711 0.01452 0.00958
O7 0.01273 -0.00901 -0.00946
O8 0.01743 0.00373 0.02581
O9 0.00373 -0.00055 0.00383
O10 0.13109 0.05287 -0.23272
O11 -0.00324 -0.00792 -0.01794
O12 -0.01165 0.00346 -0.00771
O13 -0.00118 0.00104 -0.00538
O14 -0.05011 -0.00667 0.05465
O15 -0.00419 -0.01056 0.03181
O16 0.02176 -0.00041 -0.01619
O17 -0.00525 -0.00366 0.00341
O18 0.00036 -0.00210 -0.01279
O19 -0.00386 0.00751 0.00743
O20 -0.00368 0.00166 0.00407
O21 -0.00147 -0.00438 0.00154
O22 -0.00117 -0.00318 0.00368
O23 -0.00904 -0.00198 -0.00025
O24 -0.00275 -0.00272 0.00304
O25 0.00097 0.00149 -0.00110
O26 0.00267 -0.00254 0.00567
O27 0.00837 -0.00193 0.00707
O28 -0.00091 0.00036 0.00465
O29 0.00152 -0.00318 0.00577
O30 0.00042 -0.00044 0.00176
O31 0.00221 -0.00126 0.00672
O32 -0.00521 -0.00388 0.00305
O33 -0.00076 0.00516 0.01384
O34 0.00077 0.00004 0.00034
O35 -0.01104 0.00384 0.00800
O36 0.00378 0.00250 0.00625
As1 -0.00290 -0.00091 0.02428
As2 -0.11135 -0.03248 0.11483
As3 -0.00010 0.00633 0.00287
As4 0.00426 0.00378 -0.01002
As5 0.01289 0.01106 -0.00664
As6 0.00178 -0.00415 -0.00929
Eu1 0.00244 0.00296 0.01575
Eu2 0.00035 -0.00053 -0.01517
W1 -0.00565 0.01126 0.02292
W2 -0.00476 0.00533 0.03145
W3 0.01471 -0.00324 -0.01716
W4 0.00020 -0.00486 -0.01431
W5 -0.00015 -0.00207 -0.00749
W6 -0.01219 -0.00190 -0.01773

O11 moved by 0.00000 -0.01500 0.00000
O1 -0.00209 0.00166 0.00068
O2 0.01026 -0.03869 -0.03003
O3 -0.01849 -0.00276 -0.00178
O4 -0.00416 -0.00522 0.00459
O5 0.00043 0.00276 0.00112
O6 -0.00541 -0.00266 0.01362
O7 0.00379 0.00012 -0.00193
O8 -0.00165 -0.00076 0.00072
O9 0.00443 0.00057 0.00118
O10 -0.01058 -0.00907 0.00739
O11 0.00403 0.12489 0.19185
O12 0.00710 -0.00705 0.00027
O13 -0.01148 0.00411 -0.01645
O14 -0.00419 0.00173 0.00140
O15 -0.00045 -0.00384 0.00409
O16 -0.00231 -0.00630 0.00346
O17 -0.00345 0.00060 0.00437
O18 0.00402 -0.00299 0.00153
O19 -0.00411 0.00455 0.00478
O20 -0.00334 0.00055 0.00115
O21 -0.00203 -0.00198 -0.00223
O22 -0.00209 -0.00046 0.00041
O23 -0.00921 -0.00335 -0.00393
O24 -0.00264 -0.00094 -0.00010
O25 0.00516 0.00293 -0.00591
O26 -0.00113 -0.00035 -0.00149
O27 0.00029 0.00444 -0.00279
O28 -0.00164 -0.00117 -0.00310
O29 0.00048 -0.00011 -0.00357
O30 -0.00515 -0.00210 -0.00426
O31 -0.00098 -0.00116 -0.00150
O32 -0.00395 -0.00414 -0.00309
O33 0.00145 -0.00107 0.00008
O34 0.00515 0.00001 -0.00432
O35 -0.00388 0.00189 0.00319
O36 0.00158 0.00291 -0.00527
As1 0.01869 -0.06953 -0.12644
As2 0.02151 -0.01434 -0.00654
As3 0.00129 0.00405 -0.00199
As4 0.00485 0.00193 0.00139
As5 0.01373 0.01038 0.00445
As6 0.00504 -0.00590 0.00170
Eu1 -0.01467 -0.02511 -0.03321
Eu2 0.00111 -0.00393 0.00614
W1 0.00691 0.04018 -0.00737
W2 -0.00557 0.01044 -0.00643
W3 0.00414 -0.00259 0.00397
W4 -0.00033 -0.00230 0.00166
W5 0.00086 -0.00161 0.01063
W6 -0.00136 0.00073 -0.00210

O11 moved by 0.00000 0.01500 0.00000
O1 -0.00095 -0.00087 0.00127
O2 -0.01532 0.04119 0.03122
O3 0.00011 0.00885 -0.00404
O4 -0.00283 -0.00328 0.00571
O5 -0.00411 0.00233 -0.00351
O6 -0.00178 0.00058 -0.00936
O7 0.00400 -0.00518 -0.00694
O8 0.00681 0.00408 0.00138
O9 0.00474 -0.00054 0.00446
O10 0.00830 0.01071 -0.00916
O11 -0.00339 -0.12560 -0.19435
O12 -0.01461 0.01043 -0.00550
O13 0.01083 -0.00173 0.01712
O14 -0.00395 0.00637 -0.00453
O15 0.00126 0.00038 0.00682
O16 0.00978 0.00634 -0.00949
O17 -0.00616 -0.00484 0.00508
O18 0.00108 -0.00253 -0.00493
O19 -0.00290 0.00396 0.00551
O20 -0.00385 0.00118 0.00304
O21 -0.00171 -0.00315 -0.00013
O22 -0.00096 -0.00037 0.00154
O23 -0.00907 -0.00276 -0.00185
O24 -0.00291 -0.00207 0.00193
O25 0.00274 0.00211 -0.00292
O26 0.00627 -0.00297 0.00359
O27 0.00896 -0.00449 0.00843
O28 -0.00086 -0.00028 0.00145
O29 0.00097 -0.00178 0.00159
O30 -0.00217 -0.00114 -0.00096
O31 0.00033 -0.00112 0.00220
O32 -0.00421 -0.00399 0.00003
O33 -0.00068 0.00454 0.01094
O34 0.00231 0.00002 -0.00161
O35 -0.00573 0.00233 0.00629
O36 0.00356 0.00261 0.00195
As1 -0.00840 0.06683 0.12217
As2 0.00510 -0.00687 0.00947
As3 0.00098 0.00614 -0.00134
As4 0.00558 0.00300 -0.00517
As5 0.01298 0.01083 -0.00163
As6 -0.00276 -0.00431 -0.00505
Eu1 0.01597 0.03270 0.03548
Eu2 -0.00043 -0.00327 -0.00542
W1 -0.00750 -0.03319 0.00119
W2 0.00706 -0.00687 0.01725
W3 -0.00918 0.00161 -0.01360
W4 -0.00023 -0.00430 -0.00816
W5 0.00049 -0.00190 0.00004
W6 -0.00360 0.00029 -0.00745

O11 moved by -0.01351 0.00651 -0.00004
O1 -0.00201 0.00173 0.00113
O2 -0.00399 0.02979 0.02385
O3 -0.01424 -0.00323 -0.00337
O4 -0.00464 -0.00588 0.00482
O5 -0.01560 0.00957 -0.00211
O6 0.00266 -0.00327 0.00458
O7 -0.01413 -0.00221 -0.00512
O8 0.00208 0.00169 0.00085
O9 0.00368 -0.00028 0.00377
O10 -0.00398 -0.00136 -0.00130
O11 0.07293 -0.04991 -0.11527
O12 -0.00875 0.00728 -0.00368
O13 -0.00233 -0.00477 -0.01670
O14 -0.00753 0.00524 -0.00196
O15 0.00083 -0.00208 0.00809
O16 0.00871 0.00381 -0.00683
O17 -0.00669 -0.00326 0.01029
O18 0.00118 -0.00245 -0.00264
O19 -0.00377 0.00492 0.00520
O20 -0.00350 0.00095 0.00207
O21 -0.00184 -0.00273 -0.00110
O22 -0.00178 -0.00100 0.00110
O23 -0.00913 -0.00291 -0.00282
O24 -0.00271 -0.00157 0.00093
O25 0.00382 0.00248 -0.00428
O26 0.00041 -0.00112 0.00024
O27 0.00468 -0.00025 0.00184
O28 -0.00135 -0.00066 -0.00068
O29 0.00089 -0.00111 -0.00066
O30 -0.00335 -0.00159 -0.00229
O31 -0.00009 -0.00116 0.00090
O32 -0.00422 -0.00406 -0.00129
O33 -0.00005 0.00175 0.00533
O34 0.00366 0.00003 -0.00279
O35 -0.00446 0.00209 0.00428
O36 0.00247 0.00279 -0.00150
As1 -0.04224 0.04296 0.10821
As2 0.02504 -0.00701 0.00367
As3 0.00363 0.00573 -0.00327
As4 0.00490 0.00259 -0.00225
As5 0.01337 0.01062 0.00122
As6 0.00255 -0.00532 -0.00120
Eu1 -0.00473 0.00005 -0.00513
Eu2 0.00051 -0.00333 -0.00124
W1 -0.00698 -0.01139 -0.00268
W2 0.01345 -0.00538 0.00451
W3 0.00271 -0.00251 0.00003
W4 -0.00027 -0.00343 -0.00376
W5 0.00058 -0.00177 0.00491
W6 -0.00037 0.00091 -0.00587

O11 moved by 0.01351 -0.00651 0.00004
O1 -0.00099 -0.00099 0.00081
O2 -0.00146 -0.02742 -0.02256
O3 -0.00404 0.00932 -0.00243
O4 -0.00234 -0.00258 0.00546
O5 0.01139 -0.00433 -0.00030
O6 -0.00993 0.00148 -0.00031
O7 0.02233 -0.00280 -0.00354
O8 0.00302 0.00163 0.00112
O9 0.00551 0.00043 0.00213
O10 0.00133 0.00279 -0.00043
O11 -0.06860 0.05107 0.11243
O12 0.00133 -0.00398 -0.00142
O13 0.00170 0.00693 0.01736
O14 -0.00063 0.00287 -0.00112
O15 0.00010 -0.00128 0.00261
O16 -0.00118 -0.00380 0.00083
O17 -0.00286 -0.00093 -0.00088
O18 0.00397 -0.00306 -0.00071
O19 -0.00321 0.00353 0.00509
O20 -0.00371 0.00073 0.00215
O21 -0.00190 -0.00236 -0.00127
O22 -0.00124 0.00024 0.00085
O23 -0.00913 -0.00322 -0.00297
O24 -0.00285 -0.00142 0.00091
O25 0.00408 0.00254 -0.00451
O26 0.00473 -0.00221 0.00173
O27 0.00454 0.00011 0.00408
O28 -0.00124 -0.00081 -0.00109
O29 0.00074 -0.00086 -0.00122
O30 -0.00410 -0.00169 -0.00290
O31 -0.00053 -0.00111 -0.00017
O32 -0.00394 -0.00406 -0.00178
O33 0.00099 0.00156 0.00536
O34 0.00384 0.00000 -0.00318
O35 -0.00512 0.00210 0.00514
O36 0.00269 0.00273 -0.00179
As1 0.05069 -0.04650 -0.11042
As2 0.00169 -0.01414 -0.00080
As3 -0.00163 0.00441 -0.00014
As4 0.00559 0.00239 -0.00176
As5 0.01335 0.01058 0.00162
As6 -0.00056 -0.00484 -0.00227
Eu1 0.00504 0.00704 0.00551
Eu2 0.00011 -0.00391 0.00200
W1 0.00641 0.01820 -0.00353
W2 -0.01217 0.00883 0.00627
W3 -0.00776 0.00154 -0.00964
W4 -0.00024 -0.00312 -0.00252
W5 0.00082 -0.00175 0.00590
W6 -0.00466 0.00008 -0.00369

O11 moved by 0.00082 0.00000 -0.01498
O1 -0.00358 0.00300 0.00031
O2 0.00696 -0.02946 -0.01054
O3 -0.00948 -0.00206 0.00521
O4 -0.00589 -0.00726 0.00341
O5 -0.00127 0.00937 0.00741
O6 0.00709 0.02941 -0.02315
O7 -0.01387 0.00130 0.00397
O8 -0.00427 -0.00220 0.00249
O9 0.00494 -0.00116 -0.00060
O10 0.00034 -0.00313 0.01591
O11 -0.04281 0.20101 0.67546
O12 0.01092 -0.00668 0.00629
O13 -0.02558 -0.00492 -0.03254
O14 -0.00232 0.00350 0.00562
O15 -0.00042 0.00157 -0.00050
O16 -0.00936 0.00023 0.00779
O17 0.00894 0.00050 -0.01143
O18 0.00624 -0.00333 0.01103
O19 -0.00389 0.00237 0.00332
O20 -0.00315 0.00015 -0.00067
O21 -0.00237 -0.00050 -0.00448
O22 -0.00231 0.00131 -0.00132
O23 -0.00931 -0.00419 -0.00611
O24 -0.00261 -0.00007 -0.00189
O25 0.00762 0.00369 -0.00885
O26 -0.00533 0.00109 -0.00547
O27 -0.00284 0.00597 -0.00748
O28 -0.00204 -0.00201 -0.00765
O29 -0.00006 0.00157 -0.00889
O30 -0.00833 -0.00300 -0.00778
O31 -0.00279 -0.00114 -0.00628
O32 -0.00298 -0.00434 -0.00700
O33 0.00256 -0.00317 -0.00710
O34 0.00769 0.00001 -0.00704
O35 -0.00294 0.00135 0.00068
O36 0.00034 0.00321 -0.01205
As1 0.06167 -0.14642 -0.54901
As2 0.01507 -0.01075 -0.02136
As3 0.00174 0.00512 -0.00564
As4 0.00530 0.00098 0.00823
As5 0.01426 0.00998 0.01112
As6 0.00704 -0.00721 0.00841
Eu1 -0.01684 -0.02645 -0.04449
Eu2 0.00178 -0.00525 0.01842
W1 0.00478 -0.00725 -0.01926
W2 0.00471 0.00201 -0.03202
W3 0.01331 -0.00550 0.01731
W4 -0.00078 -0.00137 0.01049
W5 0.00138 -0.00135 0.02145
W6 -0.00733 0.00145 0.00628

O11 moved by -0.00082 0.00000 0.01498
O1 0.00052 -0.00214 0.00167
O2 -0.01219 0.03192 0.01228
O3 -0.00863 0.00832 -0.01094
O4 -0.00115 -0.00130 0.00689
O5 -0.00228 -0.00440 -0.00973
O6 -0.01378 -0.03026 0.02633
O7 0.02165 -0.00637 -0.01295
O8 0.00952 0.00557 -0.00041
O9 0.00425 0.00121 0.00635
O10 -0.00297 0.00443 -0.01749
O11 0.03684 -0.18480 -0.62913
O12 -0.01837 0.00999 -0.01167
O13 0.02426 0.00689 0.03233
O14 -0.00588 0.00464 -0.00859
O15 0.00125 -0.00494 0.01142
O16 0.01667 -0.00033 -0.01355
O17 -0.01879 -0.00478 0.02128
O18 -0.00110 -0.00218 -0.01421
O19 -0.00311 0.00615 0.00695
O20 -0.00404 0.00160 0.00486
O21 -0.00137 -0.00461 0.00212
O22 -0.00072 -0.00215 0.00325
O23 -0.00897 -0.00193 0.00033
O24 -0.00294 -0.00296 0.00372
O25 0.00027 0.00133 0.00005
O26 0.01038 -0.00438 0.00751
O27 0.01213 -0.00604 0.01314
O28 -0.00047 0.00056 0.00600
O29 0.00155 -0.00349 0.00696
O30 0.00099 -0.00025 0.00259
O31 0.00214 -0.00114 0.00699
O32 -0.00518 -0.00378 0.00394
O33 -0.00185 0.00668 0.01821
O34 -0.00024 0.00002 0.00113
O35 -0.00667 0.00285 0.00879
O36 0.00479 0.00231 0.00874
As1 -0.04550 0.12503 0.49584
As2 0.01164 -0.01050 0.02397
As3 0.00048 0.00507 0.00208
As4 0.00516 0.00397 -0.01207
As5 0.01244 0.01122 -0.00828
As6 -0.00478 -0.00299 -0.01172
Eu1 0.01910 0.03621 0.04805
Eu2 -0.00111 -0.00196 -0.01776
W1 -0.00513 0.01355 0.01244
W2 -0.00328 0.00156 0.04268
W3 -0.01809 0.00444 -0.02678
W4 0.00022 -0.00526 -0.01705
W5 -0.00001 -0.00217 -0.01077
W6 0.00232 -0.00043 -0.01574

O12 moved by 0.00000 -0.01500 0.00000
O1 -0.00182 0.00147 0.00183
O2 -0.00193 -0.00066 -0.00013
O3 0.00269 -0.01919 0.00929
O4 -0.00429 -0.00617 0.00693
O5 -0.01723 -0.01297 -0.01682
O6 -0.00312 0.00011 0.00092
O7 0.01904 -0.00655 -0.00894
O8 0.00359 0.00217 0.00035
O9 0.00564 0.00081 0.00486
O10 0.00098 -0.00011 -0.00260
O11 0.00292 -0.00787 -0.00930
O12 -0.06621 0.07937 -0.04244
O13 -0.00188 0.00025 -0.00016
O14 -0.00340 0.00096 -0.00221
O15 0.00053 -0.00208 0.00611
O16 0.00103 0.00505 0.00119
O17 -0.00811 -0.00853 0.00875
O18 0.00485 -0.00479 0.01139
O19 -0.00420 0.00442 0.00644
O20 -0.00366 0.00092 0.00253
O21 -0.00178 -0.00290 -0.00058
O22 -0.00077 -0.00203 0.00057
O23 -0.00910 -0.00286 -0.00231
O24 -0.00281 -0.00169 0.00132
O25 0.00326 0.00230 -0.00355
O26 0.00322 -0.00196 0.00195
O27 0.00730 -0.00235 0.00599
O28 -0.00118 -0.00046 0.00030
O29 0.00099 -0.00146 0.00044
O30 -0.00285 -0.00134 -0.00166
O31 0.00014 -0.00127 0.00164
O32 -0.00434 -0.00420 -0.00046
O33 0.00060 0.00450 0.00773
O34 0.00289 0.00009 -0.00221
O35 -0.00551 0.00215 0.00536
O36 0.00304 0.00286 0.00059
As1 0.00423 0.00065 0.00439
As2 0.00954 0.00736 0.00255
As3 0.00177 0.00230 -0.00778
As4 0.00504 0.00288 -0.00375
As5 0.01320 0.01075 -0.00034
As6 -0.00042 -0.00646 -0.00200
Eu1 0.00593 -0.00581 0.00425
Eu2 -0.00019 -0.00368 -0.00273
W1 0.00175 0.00272 -0.00401
W2 0.04158 -0.02657 0.03308
W3 -0.00218 0.00049 -0.00632
W4 0.00002 -0.00406 -0.00537
W5 0.00056 -0.00189 0.00232
W6 0.00061 0.00536 -0.00737

O12 moved by 0.00000 0.01500 0.00000
O1 -0.00126 -0.00058 0.00014
O2 -0.00359 0.00362 0.00191
O3 -0.02120 0.02559 -0.01536
O4 -0.00276 -0.00244 0.00339
O5 0.01322 0.01793 0.01418
O6 -0.00404 -0.00182 0.00322
O7 -0.01078 0.00133 -0.00031
O8 0.00153 0.00116 0.00178
O9 0.00360 -0.00080 0.00072
O10 -0.00350 0.00157 0.00091
O11 -0.00144 0.00952 0.00705
O12 0.05542 -0.07400 0.03466
O13 0.00121 0.00202 0.00078
O14 -0.00483 0.00717 -0.00098
O15 0.00023 -0.00137 0.00487
O16 0.00633 -0.00512 -0.00691
O17 -0.00162 0.00414 0.00089
O18 0.00034 -0.00065 -0.01403
O19 -0.00283 0.00417 0.00385
O20 -0.00352 0.00081 0.00165
O21 -0.00196 -0.00224 -0.00177
O22 -0.00232 0.00114 0.00140
O23 -0.00918 -0.00324 -0.00348
O24 -0.00273 -0.00132 0.00050
O25 0.00467 0.00275 -0.00531
O26 0.00190 -0.00134 0.00018
O27 0.00190 0.00235 -0.00055
O28 -0.00129 -0.00099 -0.00193
O29 0.00040 -0.00040 -0.00245
O30 -0.00442 -0.00189 -0.00359
O31 -0.00079 -0.00100 -0.00093
O32 -0.00384 -0.00392 -0.00259
O33 0.00010 -0.00103 0.00322
O34 0.00459 -0.00006 -0.00371
O35 -0.00413 0.00207 0.00413
O36 0.00208 0.00267 -0.00392
As1 0.00613 -0.00552 -0.00789
As2 0.01711 -0.02851 0.00028
As3 0.00069 0.00787 0.00426
As4 0.00536 0.00201 0.00005
As5 0.01352 0.01046 0.00315
As6 0.00288 -0.00376 -0.00126
Eu1 -0.00471 0.01282 -0.00320
Eu2 0.00085 -0.00354 0.00349
W1 -0.00218 0.00388 -0.00241
W2 -0.03715 0.02849 -0.01980
W3 -0.00275 -0.00150 -0.00317
W4 -0.00058 -0.00252 -0.00112
W5 0.00076 -0.00162 0.00831
W6 -0.00542 -0.00437 -0.00226

O12 moved by -0.01351 0.00651 -0.00004
O1 0.00057 -0.00403 -0.00261
O2 -0.00605 0.00323 0.00333
O3 -0.01471 0.03375 -0.01158
O4 -0.00049 0.00202 -0.00044
O5 -0.00305 -0.02363 -0.00513
O6 -0.00590 -0.00084 0.00462
O7 -0.05064 0.01405 0.01053
O8 -0.00079 0.00052 0.00263
O9 -0.00027 -0.00349 -0.00619
O10 -0.01384 0.00002 0.00634
O11 -0.00061 0.01441 0.01566
O12 0.39948 -0.08607 0.27901
O13 0.00385 0.00195 0.00156
O14 -0.00928 0.00463 -0.00133
O15 -0.00020 -0.00228 0.00644
O16 0.00851 -0.00295 0.00712
O17 0.00127 0.00329 0.00052
O18 -0.00716 -0.00218 -0.06318
O19 -0.00295 0.00273 0.00594
O20 -0.00337 -0.00142 0.00071
O21 -0.00219 -0.00126 -0.00302
O22 -0.00127 0.00114 0.00075
O23 -0.00927 -0.00378 -0.00464
O24 -0.00267 0.00079 -0.00106
O25 0.00645 0.00327 -0.00738
O26 0.00012 -0.00075 -0.00206
O27 -0.00269 0.00495 -0.00177
O28 -0.00236 -0.00149 -0.00508
O29 0.00036 0.00057 -0.00573
O30 -0.00589 -0.00251 -0.00544
O31 -0.00066 -0.00101 -0.00211
O32 -0.00432 -0.00413 -0.00401
O33 -0.00188 -0.00094 -0.01105
O34 0.00784 0.00009 -0.00604
O35 -0.00248 0.00175 0.00262
O36 0.00153 0.00294 -0.00656
As1 0.00751 -0.00604 -0.01616
As2 0.03419 -0.01211 0.00574
As3 -0.00556 0.01159 0.02362
As4 0.00404 0.00177 0.00372
As5 0.01450 0.01019 0.00647
As6 0.00188 -0.00548 -0.00306
Eu1 0.00863 -0.00487 -0.00639
Eu2 0.00258 -0.00234 0.01062
W1 0.00785 0.00404 -0.01158
W2 -0.33835 0.05622 -0.22723
W3 -0.00347 -0.00234 0.00034
W4 0.00046 -0.00141 0.00997
W5 -0.00052 -0.00165 0.01479
W6 -0.00876 -0.00092 -0.00221

O12 moved by 0.01351 -0.00651 0.00004
O1 -0.00357 0.00480 0.00456
O2 0.00050 -0.00035 -0.00153
O3 -0.00347 -0.02750 0.00580
O4 -0.00648 -0.01046 0.01070
O5 -0.00035 0.02900 0.00308
O6 -0.00131 -0.00077 -0.00046
O7 0.05799 -0.01915 -0.01980
O8 0.00608 0.00288 -0.00054
O9 0.00939 0.00355 0.01194
O10 0.01149 0.00152 -0.00817
O11 0.00201 -0.01279 -0.01796
O12 -0.39062 0.09021 -0.26552
O13 -0.00454 0.00030 -0.00087
O14 0.00113 0.00353 -0.00171
O15 0.00105 -0.00116 0.00453
O16 -0.00133 0.00293 -0.01247
O17 -0.01101 -0.00756 0.00896
O18 0.01206 -0.00317 0.05904
O19 -0.00398 0.00583 0.00423
O20 -0.00384 0.00315 0.00349
O21 -0.00155 -0.00385 0.00066
O22 -0.00171 -0.00199 0.00115
O23 -0.00901 -0.00234 -0.00114
O24 -0.00288 -0.00380 0.00291
O25 0.00139 0.00176 -0.00139
O26 0.00497 -0.00255 0.00410
O27 0.01210 -0.00517 0.00773
O28 -0.00017 0.00004 0.00342
O29 0.00114 -0.00249 0.00381
O30 -0.00152 -0.00076 0.00026
O31 0.00000 -0.00127 0.00281
O32 -0.00383 -0.00398 0.00094
O33 0.00268 0.00444 0.02220
O34 -0.00041 -0.00006 0.00013
O35 -0.00713 0.00244 0.00684
O36 0.00364 0.00257 0.00326
As1 0.00295 0.00117 0.01250
As2 -0.00764 -0.00930 -0.00297
As3 0.00760 -0.00136 -0.02702
As4 0.00646 0.00319 -0.00758
As5 0.01221 0.01101 -0.00365
As6 0.00006 -0.00465 -0.00023
Eu1 -0.00583 0.01077 0.00780
Eu2 -0.00174 -0.00484 -0.01007
W1 -0.00805 0.00251 0.00503
W2 0.32181 -0.05239 0.21905
W3 -0.00146 0.00130 -0.00995
W4 -0.00100 -0.00520 -0.01649
W5 0.00194 -0.00186 -0.00407
W6 0.00375 0.00185 -0.00731

O12 moved by 0.00082 0.00000 -0.01498
O1 -0.00134 -0.00211 -0.00170
O2 -0.00363 0.00412 0.00193
O3 -0.01047 0.01645 -0.00429
O4 -0.00272 -0.00169 0.00207
O5 -0.00907 -0.01699 -0.00438
O6 -0.00396 -0.00346 0.00307
O7 -0.01670 0.00526 0.04214
O8 0.00408 0.00249 0.00533
O9 0.00264 -0.00147 -0.00222
O10 -0.00509 -0.00043 0.00356
O11 0.00080 0.00320 0.00714
O12 0.26339 -0.03468 0.31242
O13 -0.00012 0.00139 -0.00050
O14 -0.00296 0.00360 -0.00209
O15 0.00046 0.00009 -0.00056
O16 0.01720 0.00176 -0.03520
O17 -0.00236 0.00113 0.00283
O18 -0.00222 -0.00220 -0.02483
O19 0.00044 0.00662 0.00171
O20 -0.00350 -0.00146 0.00072
O21 -0.00221 -0.00120 -0.00316
O22 0.00057 -0.00077 -0.00088
O23 -0.00926 -0.00380 -0.00472
O24 -0.00273 0.00089 -0.00105
O25 0.00641 0.00332 -0.00729
O26 0.00036 -0.00075 -0.00216
O27 0.00359 0.00125 0.00382
O28 -0.00216 -0.00145 -0.00499
O29 0.00022 0.00068 -0.00604
O30 -0.00615 -0.00249 -0.00605
O31 -0.00086 -0.00104 -0.00210
O32 -0.00412 -0.00401 -0.00427
O33 -0.00717 0.00170 -0.01212
O34 0.00818 0.00025 -0.00614
O35 -0.00276 0.00168 0.00258
O36 0.00232 0.00270 -0.00654
As1 0.00733 -0.00323 -0.00671
As2 0.01937 -0.00720 0.00221
As3 0.00111 0.00733 0.01121
As4 0.00429 0.00183 0.00406
As5 0.01436 0.01028 0.00703
As6 -0.00454 -0.00453 0.00062
Eu1 0.02064 -0.01165 -0.01356
Eu2 0.00132 -0.00426 0.01217
W1 -0.01204 0.00286 0.00362
W2 -0.24998 0.03712 -0.29029
W3 -0.00258 -0.00106 0.00240
W4 0.00034 -0.00210 0.00942
W5 -0.00030 -0.00172 0.01527
W6 -0.00845 -0.00226 -0.00347

O12 moved by -0.00082 0.00000 0.01498
O1 -0.00173 0.00295 0.00365
O2 -0.00192 -0.00109 -0.00010
O3 -0.00772 -0.01036 -0.00143
O4 -0.00431 -0.00687 0.00822
O5 0.00535 0.02205 0.00212
O6 -0.00323 0.00172 0.00110
O7 0.02448 -0.01024 -0.05006
O8 0.00104 0.00083 -0.00325
O9 0.00654 0.00143 0.00764
O10 0.00260 0.00191 -0.00523
O11 0.00061 -0.00132 -0.00916
O12 -0.25605 0.03575 -0.30999
O13 -0.00053 0.00088 0.00121
O14 -0.00517 0.00453 -0.00096
O15 0.00031 -0.00353 0.01153
O16 -0.00951 -0.00173 0.02830
O17 -0.00725 -0.00538 0.00662
O18 0.00732 -0.00331 0.02159
O19 -0.00753 0.00181 0.00865
O20 -0.00368 0.00318 0.00345
O21 -0.00153 -0.00396 0.00080
O22 -0.00366 -0.00005 0.00286
O23 -0.00902 -0.00229 -0.00107
O24 -0.00281 -0.00390 0.00287
O25 0.00157 0.00174 -0.00158
O26 0.00482 -0.00258 0.00433
O27 0.00555 -0.00119 0.00160
O28 -0.00030 -0.00002 0.00335
O29 0.00117 -0.00253 0.00399
O30 -0.00105 -0.00072 0.00081
O31 0.00019 -0.00123 0.00277
O32 -0.00404 -0.00412 0.00119
O33 0.00816 0.00169 0.02336
O34 -0.00074 -0.00023 0.00022
O35 -0.00690 0.00257 0.00694
O36 0.00280 0.00283 0.00319
As1 0.00310 -0.00167 0.00292
As2 0.00728 -0.01403 0.00065
As3 0.00142 0.00290 -0.01454
As4 0.00613 0.00305 -0.00774
As5 0.01234 0.01093 -0.00421
As6 0.00701 -0.00570 -0.00394
Eu1 -0.02013 0.01891 0.01470
Eu2 -0.00081 -0.00296 -0.01124
W1 0.01140 0.00371 -0.01010
W2 0.23661 -0.03150 0.29254
W3 -0.00237 0.00005 -0.01201
W4 -0.00089 -0.00445 -0.01587
W5 0.00158 -0.00180 -0.00467
W6 0.00347 0.00328 -0.00597

O13 moved by 0.00000 -0.01500 0.00000
O1 0.01424 -0.02630 0.01359
O2 0.01423 -0.00760 0.00574
O3 -0.01667 -0.00293 0.01153
O4 -0.01502 -0.01622 -0.00689
O5 0.00190 -0.00217 -0.00662
O6 -0.02391 -0.02422 0.00051
O7 0.00237 -0.00387 -0.00404
O8 0.00250 0.00174 0.00130
O9 0.00711 -0.00131 0.00264
O10 -0.00176 -0.00060 -0.00082
O11 -0.00425 0.00386 -0.00711
O12 -0.00315 0.00072 -0.00233
O13 0.06636 0.09680 0.01092
O14 -0.00360 0.00601 -0.00219
O15 0.00126 -0.00461 0.00545
O16 0.00682 -0.00682 -0.00327
O17 -0.00446 -0.00203 0.00447
O18 0.00235 -0.00433 -0.00276
O19 -0.00352 0.00424 0.00518
O20 -0.00359 0.00085 0.00207
O21 -0.00188 -0.00258 -0.00120
O22 -0.00157 -0.00041 0.00102
O23 -0.00912 -0.00302 -0.00290
O24 -0.00277 -0.00151 0.00090
O25 0.00394 0.00223 -0.00433
O26 0.00168 -0.00448 0.00132
O27 0.00442 0.00007 0.00263
O28 -0.00126 -0.00072 -0.00099
O29 0.00082 -0.00098 -0.00098
O30 -0.00372 -0.00175 -0.00271
O31 -0.00031 -0.00113 0.00036
O32 -0.00407 -0.00407 -0.00157
O33 0.00048 0.00160 0.00526
O34 0.00376 0.00001 -0.00299
O35 -0.00497 0.00618 0.00431
O36 0.00253 0.00277 -0.00171
As1 -0.05894 -0.04736 -0.04003
As2 0.01380 -0.01982 0.00165
As3 -0.00165 0.02002 0.00220
As4 0.00520 0.00245 -0.00195
As5 0.01331 0.01056 0.00143
As6 0.00136 -0.00513 -0.00174
Eu1 0.00118 0.00569 0.00221
Eu2 -0.00120 -0.00425 0.00094
W1 -0.00458 0.03732 0.00304
W2 0.00254 0.01397 0.00468
W3 0.00405 -0.01242 0.00642
W4 -0.00025 -0.00323 -0.00306
W5 0.00079 -0.00155 0.00536
W6 -0.00281 0.00034 -0.00490

O13 moved by 0.00000 0.01500 0.00000
O1 -0.01758 0.02753 -0.01203
O2 -0.01948 0.01058 -0.00384
O3 -0.00162 0.00913 -0.01721
O4 0.00796 0.00783 0.01705
O5 -0.00571 0.00733 0.00436
O6 0.01726 0.02277 0.00361
O7 0.00554 -0.00115 -0.00478
O8 0.00266 0.00160 0.00077
O9 0.00205 0.00137 0.00301
O10 -0.00076 0.00207 -0.00090
O11 0.00586 -0.00197 0.00529
O12 -0.00420 0.00251 -0.00288
O13 -0.06593 -0.09303 -0.00987
O14 -0.00447 0.00213 -0.00091
O15 -0.00036 0.00123 0.00530
O16 0.00074 0.00662 -0.00261
O17 -0.00517 -0.00218 0.00500
O18 0.00277 -0.00120 -0.00061
O19 -0.00349 0.00428 0.00512
O20 -0.00361 0.00085 0.00213
O21 -0.00186 -0.00253 -0.00116
O22 -0.00147 -0.00041 0.00094
O23 -0.00915 -0.00309 -0.00288
O24 -0.00278 -0.00149 0.00093
O25 0.00400 0.00281 -0.00450
O26 0.00363 0.00107 0.00085
O27 0.00476 -0.00012 0.00305
O28 -0.00127 -0.00075 -0.00072
O29 0.00072 -0.00095 -0.00096
O30 -0.00363 -0.00150 -0.00251
O31 -0.00032 -0.00114 0.00036
O32 -0.00410 -0.00406 -0.00149
O33 0.00038 0.00178 0.00558
O34 0.00373 0.00002 -0.00296
O35 -0.00464 -0.00198 0.00520
O36 0.00260 0.00275 -0.00161
As1 0.06766 0.04072 0.03544
As2 0.01286 -0.00138 0.00121
As3 0.00382 -0.00988 -0.00550
As4 0.00524 0.00249 -0.00193
As5 0.01340 0.01065 0.00139
As6 0.00087 -0.00507 -0.00165
Eu1 -0.00060 0.00153 -0.00137
Eu2 0.00172 -0.00297 -0.00004
W1 0.00391 -0.03085 -0.00936
W2 -0.00111 -0.01052 0.00601
W3 -0.00897 0.01123 -0.01561
W4 -0.00028 -0.00333 -0.00329
W5 0.00056 -0.00197 0.00536
W6 -0.00217 0.00065 -0.00471

O13 moved by -0.01351 0.00651 -0.00004
O1 -0.01360 0.03190 -0.00758
O2 -0.03663 0.03697 -0.00622
O3 -0.00894 -0.00735 0.00661
O4 -0.00837 -0.01620 0.00250
O5 -0.00670 0.01177 0.00759
O6 -0.01897 -0.03206 0.00216
O7 0.00058 -0.00188 -0.00375
O8 0.00083 0.00098 -0.00012
O9 -0.00228 0.00063 0.00603
O10 -0.00932 0.00257 -0.00060
O11 -0.00381 -0.01026 -0.02110
O12 -0.00038 0.00060 -0.00233
O13 0.34776 0.01660 0.19692
O14 -0.06992 0.00730 0.00319
O15 -0.00137 -0.00210 0.01658
O16 0.00746 0.00396 -0.00343
O17 -0.00278 -0.00167 0.00298
O18 -0.00013 -0.00265 0.00502
O19 -0.00347 0.00368 0.00425
O20 -0.00352 0.00063 0.00124
O21 -0.00186 -0.00237 -0.00244
O22 -0.00161 0.00017 0.00006
O23 -0.00907 -0.00300 -0.00418
O24 -0.00277 -0.00110 0.00008
O25 0.00498 0.00300 -0.00601
O26 -0.02489 0.00790 -0.01093
O27 0.00319 0.00095 0.00033
O28 -0.00186 -0.00097 -0.00322
O29 0.00082 -0.00041 -0.00317
O30 -0.00379 -0.00197 -0.00304
O31 -0.00108 -0.00114 -0.00178
O32 -0.00372 -0.00414 -0.00333
O33 0.00073 0.00051 0.00195
O34 0.00491 0.00004 -0.00420
O35 0.00920 -0.00098 0.00687
O36 0.00199 0.00288 -0.00480
As1 -0.22431 -0.02606 -0.11267
As2 0.04250 -0.00822 -0.02608
As3 0.01809 0.00041 -0.01734
As4 0.00543 0.00204 0.00097
As5 0.01353 0.01042 0.00564
As6 0.00190 -0.00555 0.00189
Eu1 0.00306 0.00802 0.01150
Eu2 0.00469 -0.00368 -0.00070
W1 0.00841 -0.01534 -0.02031
W2 -0.00398 0.00067 0.00522
W3 -0.00749 -0.00176 -0.03107
W4 -0.00031 -0.00270 0.00123
W5 -0.00023 -0.00178 0.01024
W6 -0.00294 0.00077 -0.00060

O13 moved by 0.01351 -0.00651 0.00004
O1 0.01054 -0.03066 0.00926
O2 0.03252 -0.03506 0.00852
O3 -0.00911 0.01358 -0.01258
O4 0.00154 0.00778 0.00784
O5 0.00294 -0.00651 -0.00979
O6 0.01187 0.03063 0.00206
O7 0.00741 -0.00312 -0.00509
O8 0.00437 0.00239 0.00213
O9 0.01148 -0.00049 -0.00024
O10 0.00674 -0.00116 -0.00114
O11 0.00541 0.01242 0.01940
O12 -0.00699 0.00266 -0.00286
O13 -0.36363 -0.02041 -0.20531
O14 0.06012 0.00079 -0.00643
O15 0.00234 -0.00121 -0.00603
O16 -0.00016 -0.00404 -0.00241
O17 -0.00684 -0.00257 0.00646
O18 0.00528 -0.00285 -0.00834
O19 -0.00352 0.00481 0.00604
O20 -0.00368 0.00106 0.00297
O21 -0.00188 -0.00273 0.00007
O22 -0.00142 -0.00097 0.00190
O23 -0.00919 -0.00313 -0.00162
O24 -0.00279 -0.00190 0.00176
O25 0.00303 0.00204 -0.00283
O26 0.03008 -0.01126 0.01304
O27 0.00600 -0.00107 0.00546
O28 -0.00072 -0.00052 0.00143
O29 0.00087 -0.00158 0.00131
O30 -0.00358 -0.00129 -0.00217
O31 0.00047 -0.00114 0.00253
O32 -0.00445 -0.00398 0.00026
O33 0.00023 0.00279 0.00873
O34 0.00261 -0.00001 -0.00178
O35 -0.01855 0.00521 0.00278
O36 0.00315 0.00265 0.00148
As1 0.25056 0.02682 0.11921
As2 -0.01594 -0.01285 0.02881
As3 -0.01598 0.00969 0.01390
As4 0.00502 0.00292 -0.00503
As5 0.01316 0.01079 -0.00279
As6 0.00023 -0.00464 -0.00532
Eu1 -0.00270 -0.00071 -0.01047
Eu2 -0.00436 -0.00361 0.00178
W1 -0.00862 0.02247 0.01416
W2 0.00536 0.00268 0.00553
W3 0.00149 0.00064 0.01940
W4 -0.00019 -0.00382 -0.00743
W5 0.00156 -0.00174 0.00055
W6 -0.00211 0.00021 -0.00905

O13 moved by 0.00082 0.00000 -0.01498
O1 -0.01400 0.03116 0.00542
O2 -0.01781 0.02101 0.01139
O3 0.00907 0.02549 -0.02601
O4 -0.02160 -0.03131 0.00142
O5 0.00523 -0.00569 -0.00515
O6 -0.00544 -0.00529 0.01460
O7 0.00445 -0.00111 -0.00557
O8 -0.00114 -0.00018 -0.00261
O9 -0.00091 0.00020 0.00829
O10 0.00052 -0.00033 0.00499
O11 -0.02550 -0.01509 -0.03323
O12 -0.00277 0.00121 -0.00346
O13 0.20293 0.00702 0.28944
O14 -0.01567 0.00614 0.01433
O15 0.00116 -0.00673 0.02178
O16 0.00028 0.00166 0.00305
O17 -0.00074 -0.00118 0.00076
O18 0.00306 -0.00201 0.01962
O19 -0.00329 0.00276 0.00223
O20 -0.00339 0.00022 -0.00033
O21 -0.00213 -0.00169 -0.00439
O22 -0.00157 0.00112 -0.00187
O23 -0.00924 -0.00323 -0.00610
O24 -0.00273 -0.00032 -0.00142
O25 0.00655 0.00358 -0.00805
O26 -0.04258 0.01435 -0.02192
O27 0.00203 0.00197 -0.00347
O28 -0.00230 -0.00155 -0.00712
O29 0.00035 0.00093 -0.00764
O30 -0.00576 -0.00286 -0.00515
O31 -0.00270 -0.00113 -0.00579
O32 -0.00296 -0.00426 -0.00648
O33 0.00064 -0.00084 -0.00294
O34 0.00675 0.00008 -0.00623
O35 -0.00293 0.00206 -0.01984
O36 0.00115 0.00307 -0.01037
As1 -0.10753 -0.02877 -0.12147
As2 -0.01479 -0.01128 -0.00552
As3 0.01874 0.00633 -0.03392
As4 0.00590 0.00116 0.00697
As5 0.01391 0.01013 0.01167
As6 0.00216 -0.00615 0.00900
Eu1 0.00509 0.01169 0.01974
Eu2 0.00510 -0.00303 0.00555
W1 0.00021 -0.00357 -0.03022
W2 -0.00433 -0.00422 -0.00767
W3 0.02156 -0.00961 -0.09116
W4 -0.00054 -0.00195 0.00815
W5 0.00013 -0.00143 0.01831
W6 -0.00266 0.00146 0.00844

O13 moved by -0.00082 0.00000 0.01498
O1 0.01081 -0.02985 -0.00318
O2 0.01197 -0.01767 -0.00985
O3 -0.02779 -0.01991 0.02084
O4 0.01410 0.02191 0.00881
O5 -0.00909 0.01090 0.00286
O6 -0.00221 0.00284 -0.01052
O7 0.00340 -0.00396 -0.00329
O8 0.00615 0.00343 0.00469
O9 0.00992 -0.00028 -0.00271
O10 -0.00303 0.00182 -0.00662
O11 0.02738 0.01722 0.03182
O12 -0.00452 0.00203 -0.00186
O13 -0.20416 -0.00650 -0.28372
O14 0.00755 0.00197 -0.01719
O15 -0.00049 0.00312 -0.01030
O16 0.00727 -0.00162 -0.00905
O17 -0.00883 -0.00299 0.00868
O18 0.00201 -0.00350 -0.02275
O19 -0.00374 0.00575 0.00800
O20 -0.00379 0.00150 0.00445
O21 -0.00162 -0.00345 0.00199
O22 -0.00150 -0.00194 0.00376
O23 -0.00906 -0.00285 0.00026
O24 -0.00280 -0.00265 0.00320
O25 0.00133 0.00148 -0.00082
O26 0.04638 -0.01720 0.02329
O27 0.00709 -0.00187 0.00883
O28 -0.00017 0.00010 0.00547
O29 0.00091 -0.00270 0.00543
O30 -0.00152 -0.00039 -0.00012
O31 0.00197 -0.00115 0.00634
O32 -0.00519 -0.00386 0.00333
O33 0.00004 0.00434 0.01397
O34 0.00074 -0.00004 0.00029
O35 -0.00640 0.00210 0.02823
O36 0.00395 0.00246 0.00690
As1 0.12399 0.02517 0.11926
As2 0.04118 -0.00984 0.00885
As3 -0.01602 0.00404 0.03009
As4 0.00452 0.00372 -0.01035
As5 0.01285 0.01107 -0.00867
As6 0.00028 -0.00408 -0.01211
Eu1 -0.00409 -0.00453 -0.01890
Eu2 -0.00407 -0.00405 -0.00504
W1 -0.00081 0.01025 0.02342
W2 0.00555 0.00779 0.01847
W3 -0.02940 0.00903 0.07535
W4 -0.00005 -0.00467 -0.01458
W5 0.00121 -0.00207 -0.00751
W6 -0.00220 -0.00041 -0.01770

O14 moved by 0.00000 -0.01500 0.00000
O1 -0.01053 -0.00936 0.00959
O2 0.01238 -0.01571 -0.00459
O3 -0.00748 -0.00289 0.00353
O4 0.00413 -0.01398 -0.00497
O5 -0.00803 -0.01063 -0.01873
O6 -0.01769 -0.01307 0.00541
O7 0.00420 -0.00438 -0.00456
O8 0.00295 0.00181 0.00150
O9 0.00471 -0.00258 0.00364
O10 -0.00766 0.01082 0.00964
O11 0.00100 -0.00133 -0.00150
O12 -0.00452 -0.00149 -0.00311
O13 0.00412 0.00308 0.00266
O14 -0.00085 0.09689 -0.01841
O15 0.00242 -0.00020 0.00472
O16 0.00548 -0.00256 -0.00537
O17 -0.00487 -0.00198 0.00474
O18 0.00435 -0.01475 0.00027
O19 -0.00352 0.00436 0.00516
O20 -0.00361 0.00089 0.00217
O21 -0.00187 -0.00255 -0.00113
O22 -0.00154 -0.00049 0.00108
O23 -0.00912 -0.00307 -0.00281
O24 -0.00278 -0.00155 0.00098
O25 0.00383 0.00237 -0.00432
O26 0.00190 -0.00008 0.00249
O27 0.00467 -0.00007 0.00295
O28 -0.00127 -0.00070 -0.00070
O29 0.00083 -0.00105 -0.00068
O30 -0.00353 -0.00176 -0.00266
O31 -0.00022 -0.00114 0.00057
O32 -0.00412 -0.00405 -0.00141
O33 0.00042 0.00173 0.00562
O34 0.00369 0.00001 -0.00291
O35 -0.00522 0.00158 0.00476
O36 0.00259 0.00274 -0.00149
As1 0.00367 0.01144 -0.00716
As2 0.01507 -0.04961 0.01760
As3 0.00071 0.02452 -0.00081
As4 0.00521 0.00253 -0.00226
As5 0.01335 0.01056 0.00116
As6 0.00115 -0.00498 -0.00187
Eu1 0.00102 0.00493 -0.00049
Eu2 -0.00039 -0.00392 -0.00065
W1 -0.00082 -0.01290 0.00487
W2 0.00055 0.02649 0.00411
W3 -0.00258 -0.01916 -0.00323
W4 -0.00026 -0.00332 -0.00346
W5 0.00070 -0.00158 0.00523
W6 -0.00268 0.00011 -0.00515

O14 moved by 0.00000 0.01500 0.00000
O1 0.00772 0.01028 -0.00784
O2 -0.01828 0.01894 0.00654
O3 -0.01070 0.00896 -0.00911
O4 -0.01098 0.00535 0.01503
O5 0.00446 0.01585 0.01674
O6 0.01017 0.01121 -0.00122
O7 0.00374 -0.00065 -0.00427
O8 0.00219 0.00151 0.00054
O9 0.00443 0.00266 0.00198
O10 0.00511 -0.00920 -0.01152
O11 0.00054 0.00327 -0.00043
O12 -0.00274 0.00472 -0.00209
O13 -0.00498 -0.00079 -0.00203
O14 -0.00688 -0.08920 0.01771
O15 -0.00157 -0.00320 0.00618
O16 0.00221 0.00255 -0.00069
O17 -0.00475 -0.00223 0.00472
O18 0.00086 0.00895 -0.00350
O19 -0.00349 0.00414 0.00512
O20 -0.00359 0.00081 0.00202
O21 -0.00187 -0.00256 -0.00124
O22 -0.00151 -0.00032 0.00087
O23 -0.00915 -0.00305 -0.00299
O24 -0.00277 -0.00145 0.00084
O25 0.00412 0.00267 -0.00453
O26 0.00327 -0.00325 -0.00044
O27 0.00449 0.00003 0.00269
O28 -0.00126 -0.00077 -0.00103
O29 0.00070 -0.00086 -0.00129
O30 -0.00381 -0.00148 -0.00258
O31 -0.00041 -0.00113 0.00013
O32 -0.00405 -0.00408 -0.00167
O33 0.00044 0.00164 0.00522
O34 0.00381 0.00001 -0.00305
O35 -0.00445 0.00266 0.00473
O36 0.00254 0.00279 -0.00186
As1 0.00679 -0.01636 0.00334
As2 0.01119 0.02886 -0.01732
As3 0.00154 -0.01436 -0.00245
As4 0.00523 0.00240 -0.00159
As5 0.01336 0.01065 0.00170
As6 0.00109 -0.00523 -0.00149
Eu1 -0.00048 0.00224 0.00143
Eu2 0.00097 -0.00331 0.00156
W1 0.00056 0.01942 -0.01130
W2 0.00060 -0.02294 0.00646
W3 -0.00252 0.01814 -0.00627
W4 -0.00027 -0.00324 -0.00287
W5 0.00064 -0.00194 0.00553
W6 -0.00229 0.00089 -0.00442

O14 moved by -0.01351 0.00651 -0.00004
O1 -0.00266 -0.00787 0.00220
O2 -0.02475 0.03813 0.00827
O3 -0.00977 0.01423 -0.01237
O4 -0.00830 0.01048 0.01473
O5 -0.00076 -0.00607 -0.00707
O6 -0.01362 -0.02492 0.00455
O7 0.00347 -0.00105 -0.00407
O8 0.00431 0.00203 0.00263
O9 0.00739 0.00202 0.00120
O10 -0.00841 -0.01197 0.03598
O11 -0.00274 0.00197 0.00086
O12 -0.00823 0.00361 -0.00163
O13 -0.06633 0.00069 -0.01458
O14 0.20512 -0.03383 0.02384
O15 -0.00861 0.00296 -0.00954
O16 -0.03661 0.00065 0.02719
O17 -0.00539 -0.00251 0.00477
O18 0.00251 0.00374 -0.00548
O19 -0.00345 0.00444 0.00549
O20 -0.00366 0.00102 0.00251
O21 -0.00181 -0.00257 -0.00063
O22 -0.00137 -0.00064 0.00134
O23 -0.00906 -0.00315 -0.00233
O24 -0.00279 -0.00173 0.00129
O25 0.00379 0.00251 -0.00380
O26 0.00978 -0.00372 0.00263
O27 0.00548 -0.00057 0.00412
O28 -0.00098 -0.00065 0.00002
O29 0.00075 -0.00108 -0.00008
O30 -0.00414 -0.00136 -0.00266
O31 0.00002 -0.00115 0.00129
O32 -0.00418 -0.00404 -0.00080
O33 0.00032 0.00227 0.00693
O34 0.00328 0.00001 -0.00249
O35 -0.02159 0.00678 0.01037
O36 0.00285 0.00271 -0.00034
As1 0.02945 -0.00313 0.00845
As2 -0.04555 0.00910 -0.04537
As3 -0.00844 -0.00299 0.00313
As4 0.00517 0.00272 -0.00342
As5 0.01303 0.01071 -0.00026
As6 0.00057 -0.00492 -0.00317
Eu1 0.00152 0.00535 -0.00636
Eu2 0.00027 -0.00750 0.00377
W1 -0.00972 0.00911 -0.02538
W2 0.01487 -0.00980 -0.00017
W3 0.00164 0.00503 -0.01754
W4 -0.00024 -0.00357 -0.00498
W5 0.00098 -0.00190 0.00322
W6 -0.00346 0.00041 -0.00622

O14 moved by 0.01351 -0.00651 0.00004
O1 -0.00050 0.00856 -0.00014
O2 0.01882 -0.03431 -0.00605
O3 -0.00847 -0.00813 0.00683
O4 0.00132 -0.01916 -0.00465
O5 -0.00319 0.01080 0.00446
O6 0.00653 0.02305 -0.00026
O7 0.00449 -0.00396 -0.00475
O8 0.00086 0.00133 -0.00066
O9 0.00186 -0.00187 0.00463
O10 0.00623 0.01324 -0.03776
O11 0.00443 0.00016 -0.00252
O12 0.00080 -0.00038 -0.00354
O13 0.06715 0.00160 0.01543
O14 -0.20893 0.04160 -0.02682
O15 0.00924 -0.00614 0.01977
O16 0.04292 -0.00061 -0.03220
O17 -0.00423 -0.00171 0.00466
O18 0.00262 -0.00929 0.00225
O19 -0.00354 0.00403 0.00479
O20 -0.00355 0.00066 0.00170
O21 -0.00193 -0.00251 -0.00176
O22 -0.00165 -0.00014 0.00061
O23 -0.00920 -0.00299 -0.00348
O24 -0.00277 -0.00127 0.00053
O25 0.00423 0.00254 -0.00506
O26 -0.00462 0.00038 -0.00067
O27 0.00372 0.00044 0.00169
O28 -0.00161 -0.00084 -0.00185
O29 0.00093 -0.00091 -0.00179
O30 -0.00328 -0.00191 -0.00257
O31 -0.00064 -0.00113 -0.00057
O32 -0.00398 -0.00409 -0.00229
O33 0.00064 0.00102 0.00373
O34 0.00425 0.00002 -0.00351
O35 0.01194 -0.00254 -0.00087
O36 0.00230 0.00281 -0.00300
As1 -0.01880 -0.00200 -0.01262
As2 0.07168 -0.02987 0.04903
As3 0.01051 0.01326 -0.00669
As4 0.00530 0.00224 -0.00062
As5 0.01365 0.01049 0.00315
As6 0.00151 -0.00526 -0.00025
Eu1 -0.00119 0.00182 0.00737
Eu2 0.00008 0.00014 -0.00268
W1 0.00436 -0.00278 0.01850
W2 -0.01322 0.01360 0.01074
W3 -0.00565 -0.00599 0.00668
W4 -0.00026 -0.00295 -0.00118
W5 0.00036 -0.00163 0.00763
W6 -0.00156 0.00057 -0.00336

O14 moved by 0.00082 0.00000 -0.01498
O1 0.00535 0.01473 0.00105
O2 0.00246 -0.00511 0.00609
O3 -0.01315 0.01060 -0.00046
O4 0.00393 -0.02388 0.00051
O5 -0.01271 -0.01982 -0.01119
O6 -0.00435 -0.00359 0.01030
O7 0.00487 -0.00189 -0.00477
O8 -0.00136 0.00058 -0.00449
O9 0.00280 0.00119 0.00458
O10 0.03473 0.01397 -0.05734
O11 0.00186 0.00384 0.00596
O12 -0.00343 0.00096 -0.00325
O13 0.00855 0.00048 0.01722
O14 -0.00333 -0.01307 0.42580
O15 -0.00931 -0.00524 0.02048
O16 -0.00516 -0.00096 0.00797
O17 -0.00302 -0.00137 0.00281
O18 0.00392 -0.00192 0.01811
O19 -0.00319 0.00277 0.00266
O20 -0.00345 0.00023 0.00020
O21 -0.00216 -0.00148 -0.00365
O22 -0.00148 0.00105 -0.00145
O23 -0.00924 -0.00352 -0.00534
O24 -0.00275 -0.00049 -0.00094
O25 0.00610 0.00324 -0.00723
O26 0.00371 0.00112 -0.01389
O27 0.00287 0.00118 -0.00143
O28 -0.00184 -0.00151 -0.00550
O29 0.00024 0.00063 -0.00656
O30 -0.00585 -0.00270 -0.00547
O31 -0.00234 -0.00110 -0.00474
O32 -0.00318 -0.00419 -0.00543
O33 0.00054 -0.00023 -0.00104
O34 0.00621 0.00005 -0.00568
O35 0.02477 -0.00568 -0.00549
O36 0.00152 0.00298 -0.00863
As1 0.00080 -0.00127 -0.01738
As2 -0.01887 0.00478 -0.29228
As3 0.01015 0.00533 -0.02252
As4 0.00585 0.00134 0.00539
As5 0.01394 0.01021 0.00909
As6 0.00087 -0.00573 0.00666
Eu1 -0.00299 -0.00326 0.01418
Eu2 0.00135 -0.00147 0.00756
W1 0.01372 0.01234 -0.07154
W2 -0.00325 0.01076 -0.01228
W3 -0.04472 0.00744 -0.01530
W4 -0.00058 -0.00223 0.00589
W5 0.00097 -0.00145 0.01621
W6 -0.00042 0.00135 0.00659

O14 moved by -0.00082 0.00000 0.01498
O1 -0.00825 -0.01372 0.00098
O2 -0.00784 0.00777 -0.00443
O3 -0.00491 -0.00480 -0.00508
O4 -0.01074 0.01499 0.00971
O5 0.00935 0.02563 0.00936
O6 -0.00261 0.00224 -0.00621
O7 0.00312 -0.00318 -0.00409
O8 0.00651 0.00275 0.00653
O9 0.00636 -0.00107 0.00125
O10 -0.03914 -0.01306 0.05797
O11 -0.00029 -0.00201 -0.00807
O12 -0.00392 0.00229 -0.00198
O13 -0.00925 0.00180 -0.01651
O14 -0.01429 0.02342 -0.45784
O15 0.00999 0.00190 -0.00962
O16 0.01341 0.00093 -0.01459
O17 -0.00658 -0.00283 0.00662
O18 0.00116 -0.00354 -0.02150
O19 -0.00381 0.00572 0.00764
O20 -0.00375 0.00147 0.00400
O21 -0.00158 -0.00362 0.00128
O22 -0.00155 -0.00185 0.00340
O23 -0.00903 -0.00261 -0.00045
O24 -0.00280 -0.00252 0.00278
O25 0.00182 0.00179 -0.00159
O26 0.00140 -0.00436 0.01537
O27 0.00633 -0.00127 0.00721
O28 -0.00072 0.00004 0.00376
O29 0.00134 -0.00258 0.00466
O30 -0.00153 -0.00057 0.00027
O31 0.00172 -0.00118 0.00546
O32 -0.00499 -0.00393 0.00236
O33 0.00035 0.00360 0.01186
O34 0.00128 -0.00002 -0.00028
O35 -0.03371 0.00974 0.01462
O36 0.00362 0.00254 0.00533
As1 0.00954 -0.00362 0.01371
As2 0.05425 -0.02817 0.32335
As3 -0.00788 0.00490 0.01888
As4 0.00460 0.00360 -0.00933
As5 0.01276 0.01099 -0.00624
As6 0.00128 -0.00445 -0.01008
Eu1 0.00366 0.01062 -0.01338
Eu2 -0.00077 -0.00573 -0.00683
W1 -0.01482 -0.00583 0.06599
W2 0.00439 -0.00725 0.02336
W3 0.04061 -0.00826 0.00430
W4 0.00006 -0.00433 -0.01221
W5 0.00040 -0.00206 -0.00546
W6 -0.00459 -0.00035 -0.01619

O15 moved by 0.00000 -0.01500 0.00000
O1 -0.00548 -0.00200 -0.00179
O2 -0.00765 -0.00226 -0.02251
O3 -0.00816 0.00239 -0.00347
O4 -0.00308 -0.00583 0.00303
O5 -0.00153 0.00366 -0.00113
O6 -0.00346 -0.03389 0.02019
O7 0.00247 -0.00225 -0.00335
O8 0.00425 0.00233 0.00335
O9 -0.00680 -0.01245 -0.00382
O10 0.00916 -0.00305 0.00846
O11 -0.00061 -0.00110 0.00225
O12 -0.00452 0.00122 -0.00082
O13 -0.00224 -0.00179 -0.00461
O14 0.00161 0.00555 -0.00471
O15 -0.00727 0.10602 -0.15170
O16 -0.01321 0.00135 0.00112
O17 -0.00596 -0.00243 0.00599
O18 0.00057 -0.00320 -0.00729
O19 -0.00362 0.00479 0.00630
O20 -0.00372 0.00123 0.00308
O21 -0.00187 -0.00300 -0.00050
O22 -0.00152 -0.00097 0.00205
O23 -0.00922 -0.00265 -0.00224
O24 -0.00291 -0.00214 0.00188
O25 0.00100 0.00102 -0.00320
O26 0.00057 0.00065 -0.00023
O27 0.00527 -0.00057 0.00490
O28 -0.00206 0.00082 0.00241
O29 0.00209 -0.00380 0.00406
O30 -0.00209 0.00120 -0.00248
O31 0.00095 -0.00122 0.00302
O32 -0.00481 -0.00400 0.00037
O33 0.00042 0.00258 0.00847
O34 0.00273 0.00003 -0.00176
O35 0.00219 -0.00340 0.00338
O36 0.00299 0.00268 0.00126
As1 0.01232 0.01817 0.00020
As2 0.00646 -0.01240 0.00521
As3 0.00818 0.00551 0.01030
As4 0.00517 0.00319 -0.00583
As5 0.01422 0.01062 -0.00078
As6 0.00107 -0.00477 -0.00548
Eu1 0.00028 0.00374 -0.00657
Eu2 -0.00327 -0.01214 0.00736
W1 0.02318 -0.05689 0.13303
W2 0.00804 0.00114 0.00290
W3 -0.00757 0.00432 0.00615
W4 -0.00030 -0.00389 -0.00759
W5 0.00083 -0.00226 0.00109
W6 -0.00315 0.00010 -0.00989

O15 moved by 0.00000 0.01500 0.00000
O1 0.00246 0.00277 0.00381
O2 0.00220 0.00527 0.02472
O3 -0.01013 0.00377 -0.00231
O4 -0.00387 -0.00263 0.00730
O5 -0.00224 0.00138 -0.00122
O6 -0.00367 0.03161 -0.01544
O7 0.00548 -0.00277 -0.00545
O8 0.00086 0.00099 -0.00147
O9 0.01633 0.01296 0.00992
O10 -0.01211 0.00446 -0.01050
O11 0.00231 0.00313 -0.00399
O12 -0.00294 0.00206 -0.00439
O13 0.00161 0.00408 0.00545
O14 -0.00992 0.00258 0.00172
O15 0.00795 -0.11250 0.16388
O16 0.02099 -0.00142 -0.00718
O17 -0.00362 -0.00175 0.00341
O18 0.00466 -0.00231 0.00412
O19 -0.00335 0.00365 0.00398
O20 -0.00350 0.00045 0.00115
O21 -0.00187 -0.00206 -0.00189
O22 -0.00149 0.00022 -0.00012
O23 -0.00904 -0.00350 -0.00357
O24 -0.00266 -0.00085 -0.00005
O25 0.00694 0.00401 -0.00560
O26 0.00456 -0.00398 0.00219
O27 0.00392 0.00040 0.00107
O28 -0.00054 -0.00232 -0.00428
O29 -0.00036 0.00179 -0.00591
O30 -0.00543 -0.00446 -0.00267
O31 -0.00158 -0.00106 -0.00231
O32 -0.00335 -0.00413 -0.00347
O33 0.00057 0.00070 0.00214
O34 0.00479 0.00000 -0.00424
O35 -0.01197 0.00773 0.00603
O36 0.00216 0.00284 -0.00460
As1 -0.00178 -0.02314 -0.00438
As2 0.02047 -0.00875 -0.00251
As3 -0.00634 0.00463 -0.01402
As4 0.00532 0.00180 0.00175
As5 0.01247 0.01059 0.00367
As6 0.00085 -0.00538 0.00204
Eu1 0.00027 0.00347 0.00745
Eu2 0.00395 0.00492 -0.00698
W1 -0.02385 0.06668 -0.14088
W2 -0.00678 0.00239 0.00797
W3 0.00269 -0.00533 -0.01594
W4 -0.00019 -0.00263 0.00146
W5 0.00059 -0.00127 0.00982
W6 -0.00186 0.00089 0.00036

O15 moved by -0.01351 0.00651 -0.00004
O1 -0.00464 -0.00144 0.00264
O2 0.00317 -0.00005 0.00746
O3 -0.00893 0.00319 -0.00352
O4 -0.00917 -0.00129 0.00610
O5 -0.00181 0.00183 -0.00209
O6 -0.00104 0.01331 -0.00497
O7 0.00490 -0.00283 -0.00507
O8 0.00215 0.00142 0.00050
O9 0.00519 -0.00098 0.00423
O10 -0.00062 0.00155 -0.00071
O11 0.00148 0.00113 -0.00310
O12 -0.00395 0.00189 -0.00331
O13 -0.00094 0.00316 0.00331
O14 -0.01460 0.00517 -0.00899
O15 0.08044 -0.05698 0.15110
O16 0.03092 -0.00795 0.01326
O17 -0.00415 -0.00197 0.00398
O18 0.00403 -0.00278 0.00093
O19 -0.00341 0.00396 0.00458
O20 -0.00360 0.00077 0.00180
O21 -0.00210 -0.00176 -0.00160
O22 -0.00147 -0.00010 0.00047
O23 -0.00929 -0.00366 -0.00324
O24 -0.00281 -0.00138 0.00062
O25 0.00331 0.00268 -0.00396
O26 -0.00661 -0.00172 0.00204
O27 0.00426 0.00017 0.00200
O28 -0.00110 -0.00118 -0.00137
O29 0.00019 -0.00071 -0.00117
O30 -0.00665 -0.00305 -0.00974
O31 -0.00063 -0.00115 -0.00055
O32 -0.00394 -0.00407 -0.00227
O33 0.00044 0.00131 0.00409
O34 0.00449 0.00002 -0.00375
O35 -0.01068 0.00650 0.00563
O36 0.00230 0.00279 -0.00340
As1 0.00025 -0.00971 -0.00609
As2 0.01334 -0.01014 0.00545
As3 0.00694 0.00615 -0.00741
As4 0.00541 0.00214 -0.00025
As5 0.01380 0.01048 0.00220
As6 0.00101 -0.00525 0.00022
Eu1 0.00101 0.00426 0.00308
Eu2 -0.00671 -0.00575 0.00704
W1 -0.08876 0.05927 -0.16156
W2 -0.00235 0.00189 0.00837
W3 0.01074 -0.00552 -0.00714
W4 -0.00057 -0.00310 -0.00144
W5 0.00337 -0.00117 0.00830
W6 -0.00263 0.00060 -0.00270

O15 moved by 0.01351 -0.00651 0.00004
O1 0.00156 0.00220 -0.00066
O2 -0.00868 0.00286 -0.00576
O3 -0.00938 0.00294 -0.00223
O4 0.00196 -0.00715 0.00419
O5 -0.00195 0.00326 -0.00024
O6 -0.00621 -0.01500 0.00927
O7 0.00295 -0.00218 -0.00373
O8 0.00293 0.00188 0.00147
O9 0.00395 0.00105 0.00158
O10 -0.00228 -0.00005 -0.00124
O11 0.00009 0.00080 0.00119
O12 -0.00345 0.00138 -0.00189
O13 0.00037 -0.00084 -0.00251
O14 0.00660 0.00291 0.00633
O15 -0.07718 0.05247 -0.13928
O16 -0.02363 0.00776 -0.01900
O17 -0.00544 -0.00221 0.00545
O18 0.00109 -0.00273 -0.00419
O19 -0.00359 0.00451 0.00569
O20 -0.00361 0.00092 0.00240
O21 -0.00165 -0.00333 -0.00078
O22 -0.00156 -0.00068 0.00147
O23 -0.00898 -0.00247 -0.00256
O24 -0.00274 -0.00161 0.00121
O25 0.00453 0.00234 -0.00484
O26 0.01189 -0.00154 -0.00012
O27 0.00491 -0.00027 0.00381
O28 -0.00146 -0.00028 -0.00034
O29 0.00135 -0.00122 -0.00077
O30 -0.00076 -0.00025 0.00446
O31 -0.00001 -0.00113 0.00123
O32 -0.00422 -0.00406 -0.00082
O33 0.00044 0.00207 0.00672
O34 0.00300 0.00001 -0.00221
O35 0.00103 -0.00222 0.00379
O36 0.00284 0.00272 0.00006
As1 0.01002 0.00474 0.00219
As2 0.01362 -0.01102 -0.00280
As3 -0.00471 0.00406 0.00391
As4 0.00506 0.00281 -0.00361
As5 0.01294 0.01072 0.00067
As6 0.00108 -0.00491 -0.00362
Eu1 -0.00026 0.00292 -0.00234
Eu2 0.00728 -0.00168 -0.00591
W1 0.08645 -0.05115 0.15373
W2 0.00376 0.00161 0.00235
W3 -0.01572 0.00445 -0.00251
W4 0.00003 -0.00347 -0.00488
W5 -0.00193 -0.00234 0.00251
W6 -0.00232 0.00041 -0.00680

O15 moved by 0.00082 0.00000 -0.01498
O1 -0.00177 0.00302 0.01096
O2 -0.00414 -0.03244 -0.01574
O3 -0.01115 0.00457 -0.00181
O4 -0.00514 -0.00549 0.01344
O5 -0.00361 -0.00019 -0.00054
O6 -0.00188 0.03485 0.00852
O7 0.00862 -0.00397 -0.00840
O8 -0.00342 -0.00047 -0.00747
O9 0.01509 0.01246 0.02237
O10 -0.03359 0.00564 -0.02907
O11 0.00313 -0.00039 -0.00677
O12 -0.00220 0.00235 -0.00866
O13 0.01235 0.00115 0.01698
O14 -0.02020 0.00329 0.01283
O15 0.07423 -0.15266 0.66384
O16 0.04946 0.00121 -0.02524
O17 -0.00112 -0.00105 0.00070
O18 0.00761 -0.00145 0.01532
O19 -0.00296 0.00206 0.00085
O20 -0.00331 -0.00002 -0.00086
O21 -0.00272 0.00127 -0.00426
O22 -0.00141 0.00188 -0.00304
O23 -0.00918 -0.00569 -0.00565
O24 -0.00258 0.00024 -0.00227
O25 0.00846 0.00518 -0.00504
O26 0.02495 -0.00585 0.00738
O27 0.00210 0.00182 -0.00454
O28 -0.00041 -0.00335 -0.00913
O29 -0.00187 0.00459 -0.01405
O30 -0.02084 -0.00398 -0.02105
O31 -0.00411 -0.00099 -0.00838
O32 -0.00216 -0.00429 -0.00799
O33 0.00056 -0.00147 -0.00558
O34 0.00823 0.00001 -0.00792
O35 -0.01478 0.00751 0.00995
O36 0.00082 0.00318 -0.01383
As1 -0.01963 -0.00359 -0.00260
As2 0.03431 -0.00710 -0.01139
As3 -0.00397 0.00258 -0.03619
As4 0.00580 0.00078 0.00974
As5 0.01276 0.01012 0.00990
As6 0.00090 -0.00632 0.01269
Eu1 -0.00001 0.00269 0.02404
Eu2 0.00075 -0.00921 -0.00543
W1 -0.07073 0.13338 -0.58513
W2 -0.02063 0.00426 0.01541
W3 -0.00811 0.00074 -0.04667
W4 -0.00106 -0.00165 0.01237
W5 0.00854 -0.00107 0.02433
W6 -0.00002 0.00184 0.01315

O15 moved by -0.00082 0.00000 0.01498
O1 -0.00111 -0.00210 -0.00899
O2 -0.00136 0.03595 0.01751
O3 -0.00705 0.00157 -0.00405
O4 -0.00177 -0.00312 -0.00312
O5 -0.00011 0.00526 -0.00191
O6 -0.00535 -0.03672 -0.00491
O7 -0.00071 -0.00105 -0.00042
O8 0.00855 0.00380 0.00942
O9 -0.00587 -0.01240 -0.01628
O10 0.03174 -0.00424 0.02806
O11 -0.00145 0.00233 0.00477
O12 -0.00530 0.00094 0.00347
O13 -0.01295 0.00106 -0.01631
O14 0.01202 0.00491 -0.01637
O15 -0.08250 0.16217 -0.69975
O16 -0.04308 -0.00118 0.01957
O17 -0.00844 -0.00315 0.00868
O18 -0.00254 -0.00406 -0.01874
O19 -0.00403 0.00641 0.00942
O20 -0.00390 0.00169 0.00506
O21 -0.00102 -0.00634 0.00190
O22 -0.00161 -0.00265 0.00497
O23 -0.00909 -0.00047 -0.00013
O24 -0.00296 -0.00321 0.00408
O25 -0.00038 -0.00005 -0.00375
O26 -0.01969 0.00246 -0.00521
O27 0.00708 -0.00197 0.01044
O28 -0.00213 0.00185 0.00734
O29 0.00346 -0.00647 0.01193
O30 0.01322 0.00068 0.01562
O31 0.00345 -0.00128 0.00904
O32 -0.00600 -0.00383 0.00489
O33 0.00040 0.00477 0.01621
O34 -0.00071 0.00002 0.00193
O35 0.00504 -0.00324 -0.00039
O36 0.00434 0.00234 0.01051
As1 0.03014 -0.00127 -0.00125
As2 -0.00791 -0.01415 0.01469
As3 0.00595 0.00762 0.03291
As4 0.00463 0.00419 -0.01364
As5 0.01392 0.01109 -0.00706
As6 0.00111 -0.00384 -0.01612
Eu1 0.00062 0.00464 -0.02313
Eu2 0.00040 0.00299 0.00413
W1 0.07925 -0.14129 0.62737
W2 0.02223 -0.00077 -0.00452
W3 0.00306 -0.00170 0.03687
W4 0.00056 -0.00489 -0.01852
W5 -0.00721 -0.00246 -0.01355
W6 -0.00500 -0.00085 -0.02266

O16 moved by 0.00000 -0.01500 0.00000
O1 -0.00559 -0.00338 -0.00460
O2 -0.02670 -0.02040 0.00515
O3 0.00205 -0.00967 -0.00812
O4 -0.00322 -0.00477 0.00599
O5 -0.01016 -0.00615 0.00256
O6 0.02036 -0.01594 -0.00793
O7 0.00268 -0.00500 -0.00423
O8 0.00252 0.00143 0.00069
O9 0.00470 -0.00062 0.00315
O10 0.00142 0.00137 -0.00036
O11 0.00201 -0.00541 -0.00058
O12 -0.00451 0.00673 -0.00096
O13 0.00084 -0.00552 0.00201
O14 -0.00482 0.00151 -0.00258
O15 -0.00753 -0.00038 0.00626
O16 0.01386 0.08006 -0.00372
O17 -0.00490 -0.00218 0.00480
O18 0.00619 0.00149 -0.00008
O19 -0.00348 0.00413 0.00512
O20 -0.00360 0.00086 0.00210
O21 -0.00188 -0.00250 -0.00120
O22 -0.00149 -0.00032 0.00094
O23 -0.00915 -0.00310 -0.00292
O24 -0.00279 -0.00150 0.00092
O25 0.00391 0.00254 -0.00440
O26 0.00222 -0.00245 0.00090
O27 0.00469 0.00001 0.00301
O28 -0.00129 -0.00073 -0.00085
O29 0.00078 -0.00097 -0.00096
O30 -0.00380 -0.00155 -0.00284
O31 -0.00034 -0.00114 0.00030
O32 -0.00408 -0.00406 -0.00156
O33 0.00044 0.00170 0.00540
O34 0.00377 0.00001 -0.00301
O35 -0.00468 0.00170 0.00481
O36 0.00258 0.00276 -0.00171
As1 0.00310 0.02609 -0.00266
As2 0.01148 -0.00198 0.00115
As3 0.00174 0.00277 -0.00367
As4 0.00526 0.00248 -0.00191
As5 0.01339 0.01061 0.00147
As6 0.00094 -0.00509 -0.00168
Eu1 -0.00077 0.00304 -0.00108
Eu2 0.00053 -0.00334 0.00003
W1 -0.00225 -0.03298 0.00832
W2 0.00066 -0.01042 0.00723
W3 -0.00333 0.00472 -0.00649
W4 -0.00029 -0.00329 -0.00313
W5 0.00077 -0.00182 0.00551
W6 -0.00227 0.00066 -0.00454

O16 moved by 0.00000 0.01500 0.00000
O1 0.00249 0.00415 0.00642
O2 0.02180 0.02371 -0.00340
O3 -0.02073 0.01614 0.00253
O4 -0.00380 -0.00374 0.00429
O5 0.00613 0.01108 -0.00481
O6 -0.02698 0.01395 0.01179
O7 0.00553 -0.00017 -0.00470
O8 0.00263 0.00190 0.00137
O9 0.00447 0.00067 0.00254
O10 -0.00405 0.00011 -0.00148
O11 -0.00039 0.00721 -0.00129
O12 -0.00286 -0.00344 -0.00437
O13 -0.00156 0.00792 -0.00141
O14 -0.00375 0.00662 -0.00063
O15 0.00856 -0.00317 0.00479
O16 -0.00293 -0.08012 -0.00397
O17 -0.00471 -0.00202 0.00467
O18 -0.00078 -0.00707 -0.00319
O19 -0.00353 0.00438 0.00517
O20 -0.00359 0.00084 0.00210
O21 -0.00186 -0.00261 -0.00116
O22 -0.00155 -0.00049 0.00101
O23 -0.00913 -0.00302 -0.00287
O24 -0.00276 -0.00150 0.00091
O25 0.00403 0.00250 -0.00443
O26 0.00288 -0.00088 0.00113
O27 0.00449 -0.00008 0.00270
O28 -0.00126 -0.00074 -0.00087
O29 0.00077 -0.00095 -0.00099
O30 -0.00354 -0.00170 -0.00235
O31 -0.00029 -0.00114 0.00042
O32 -0.00409 -0.00406 -0.00150
O33 0.00044 0.00168 0.00543
O34 0.00371 0.00002 -0.00294
O35 -0.00494 0.00251 0.00464
O36 0.00256 0.00277 -0.00161
As1 0.00733 -0.03098 -0.00120
As2 0.01538 -0.01919 0.00206
As3 0.00049 0.00740 0.00029
As4 0.00518 0.00246 -0.00197
As5 0.01332 0.01060 0.00137
As6 0.00126 -0.00510 -0.00170
Eu1 0.00130 0.00422 0.00187
Eu2 0.00007 -0.00384 0.00076
W1 -0.00303 0.03940 -0.01236
W2 0.00115 0.01408 0.00305
W3 -0.00152 -0.00570 -0.00304
W4 -0.00024 -0.00327 -0.00322
W5 0.00057 -0.00171 0.00522
W6 -0.00272 0.00034 -0.00507

O16 moved by -0.01351 0.00651 -0.00004
O1 -0.00285 -0.00830 -0.00712
O2 -0.00391 -0.02678 -0.00675
O3 -0.02658 0.03109 -0.00095
O4 -0.00351 0.00074 0.00101
O5 -0.01138 -0.01590 -0.00518
O6 -0.02179 0.04109 0.00399
O7 -0.02880 0.01125 0.00983
O8 0.00318 0.00262 0.00248
O9 -0.00178 -0.00179 0.00013
O10 -0.01967 0.00387 -0.01843
O11 0.00264 -0.00169 -0.01273
O12 0.00059 -0.00298 0.00879
O13 0.00434 0.00679 -0.00323
O14 -0.04260 0.00659 -0.01155
O15 0.02315 -0.01750 0.04736
O16 0.51311 -0.02883 -0.21124
O17 -0.00529 -0.00236 0.00538
O18 -0.05022 -0.00074 -0.02286
O19 -0.00363 0.00414 0.00705
O20 -0.00370 0.00119 0.00317
O21 -0.00158 -0.00373 0.00011
O22 -0.00164 -0.00067 0.00249
O23 -0.00905 -0.00233 -0.00168
O24 -0.00283 -0.00211 0.00206
O25 0.00285 0.00202 -0.00339
O26 -0.00127 -0.00152 0.00100
O27 0.00461 -0.00017 0.00585
O28 -0.00125 -0.00013 0.00177
O29 0.00132 -0.00225 0.00263
O30 0.00009 -0.00089 0.00172
O31 0.00083 -0.00114 0.00316
O32 -0.00461 -0.00400 0.00067
O33 0.00075 0.00259 0.00941
O34 0.00207 -0.00001 -0.00119
O35 -0.00364 0.00171 0.00466
O36 0.00321 0.00262 0.00284
As1 -0.01575 -0.01015 0.01824
As2 0.03693 -0.01268 0.03275
As3 0.01373 0.00869 0.02733
As4 0.00505 0.00305 -0.00623
As5 0.01313 0.01083 -0.00221
As6 0.00127 -0.00471 -0.00816
Eu1 0.00217 0.00251 0.00192
Eu2 0.00380 0.00300 -0.01324
W1 -0.41271 0.01926 0.16821
W2 0.04357 -0.00716 -0.01279
W3 0.00230 0.00032 -0.00628
W4 -0.00002 -0.00381 -0.00868
W5 -0.00143 -0.00204 -0.00159
W6 -0.00324 0.00036 -0.01051

O16 moved by 0.01351 -0.00651 0.00004
O1 -0.00005 0.00916 0.00918
O2 -0.00215 0.02966 0.00873
O3 0.00798 -0.02435 -0.00462
O4 -0.00349 -0.00922 0.00924
O5 0.00759 0.02083 0.00278
O6 0.01471 -0.04335 -0.00005
O7 0.03611 -0.01600 -0.01845
O8 0.00202 0.00075 -0.00039
O9 0.01098 0.00183 0.00549
O10 0.01709 -0.00237 0.01674
O11 -0.00109 0.00365 0.01070
O12 -0.00757 0.00618 -0.01410
O13 -0.00487 -0.00451 0.00395
O14 0.03478 0.00144 0.00855
O15 -0.02342 0.01449 -0.03750
O16 -0.53127 0.02540 0.22001
O17 -0.00433 -0.00189 0.00408
O18 0.05374 -0.00478 0.01912
O19 -0.00338 0.00438 0.00325
O20 -0.00350 0.00051 0.00103
O21 -0.00216 -0.00139 -0.00248
O22 -0.00141 -0.00016 -0.00053
O23 -0.00921 -0.00379 -0.00411
O24 -0.00272 -0.00090 -0.00023
O25 0.00516 0.00304 -0.00547
O26 0.00651 -0.00183 0.00110
O27 0.00457 0.00012 -0.00023
O28 -0.00129 -0.00136 -0.00352
O29 0.00026 0.00032 -0.00458
O30 -0.00740 -0.00235 -0.00696
O31 -0.00146 -0.00113 -0.00244
O32 -0.00356 -0.00412 -0.00375
O33 0.00015 0.00076 0.00139
O34 0.00543 0.00004 -0.00477
O35 -0.00602 0.00256 0.00483
O36 0.00192 0.00291 -0.00616
As1 0.02627 0.00527 -0.02217
As2 -0.01008 -0.00860 -0.02969
As3 -0.01160 0.00165 -0.03058
As4 0.00537 0.00188 0.00231
As5 0.01356 0.01038 0.00506
As6 0.00101 -0.00551 0.00477
Eu1 -0.00171 0.00472 -0.00074
Eu2 -0.00349 -0.01031 0.01431
W1 0.44179 -0.00916 -0.18986
W2 -0.04289 0.01019 0.02470
W3 -0.00739 -0.00144 -0.00347
W4 -0.00050 -0.00273 0.00238
W5 0.00274 -0.00148 0.01230
W6 -0.00179 0.00062 0.00087

O16 moved by 0.00082 0.00000 -0.01498
O1 -0.00705 -0.00251 -0.00259
O2 -0.00288 0.01577 0.01458
O3 0.00156 -0.01692 0.00085
O4 -0.00432 -0.00625 0.00629
O5 0.00735 0.01959 0.00495
O6 0.00563 -0.03149 0.01124
O7 0.03488 -0.01459 -0.01613
O8 0.00138 0.00069 -0.00095
O9 0.00658 0.00122 0.00411
O10 -0.00344 -0.00153 0.01319
O11 -0.00043 0.00776 0.01033
O12 0.00886 0.00575 -0.03368
O13 -0.00129 0.00062 0.00655
O14 0.03031 0.00162 0.01200
O15 0.01978 0.00346 -0.01875
O16 -0.27124 -0.00039 0.22979
O17 -0.00387 -0.00167 0.00371
O18 0.00826 -0.00339 0.01832
O19 -0.00322 0.00432 0.00286
O20 -0.00349 0.00037 0.00077
O21 -0.00216 -0.00131 -0.00290
O22 -0.00134 0.00001 -0.00086
O23 -0.00920 -0.00380 -0.00453
O24 -0.00272 -0.00072 -0.00050
O25 0.00574 0.00314 -0.00635
O26 0.00363 -0.00180 -0.00094
O27 0.00424 0.00020 -0.00064
O28 -0.00153 -0.00143 -0.00437
O29 0.00043 0.00042 -0.00522
O30 -0.00696 -0.00244 -0.00618
O31 -0.00169 -0.00113 -0.00311
O32 -0.00345 -0.00414 -0.00434
O33 0.00024 0.00035 0.00016
O34 0.00583 0.00004 -0.00518
O35 -0.00388 0.00191 0.00358
O36 0.00178 0.00293 -0.00712
As1 0.01633 0.00043 -0.02816
As2 0.00118 -0.01015 -0.03402
As3 0.00156 0.00310 -0.01455
As4 0.00547 0.00179 0.00312
As5 0.01366 0.01032 0.00640
As6 0.00072 -0.00552 0.00583
Eu1 -0.00012 0.00284 0.00396
Eu2 -0.00113 -0.00807 0.01334
W1 0.20333 0.01706 -0.17533
W2 -0.04633 0.01537 -0.01849
W3 -0.00661 0.00171 -0.00118
W4 -0.00045 -0.00252 0.00397
W5 0.00188 -0.00152 0.01416
W6 -0.00183 0.00050 0.00203

O16 moved by -0.00082 0.00000 0.01498
O1 0.00401 0.00323 0.00447
O2 -0.00301 -0.01308 -0.01268
O3 -0.01996 0.02336 -0.00669
O4 -0.00263 -0.00227 0.00399
O5 -0.01124 -0.01477 -0.00739
O6 -0.01302 0.02979 -0.00686
O7 -0.02756 0.00978 0.00765
O8 0.00384 0.00270 0.00295
O9 0.00262 -0.00104 0.00179
O10 0.00074 0.00305 -0.01519
O11 0.00219 -0.00582 -0.01229
O12 -0.01651 -0.00266 0.02992
O13 0.00080 0.00160 -0.00580
O14 -0.03793 0.00647 -0.01529
O15 -0.01774 -0.00672 0.02910
O16 0.27172 0.00028 -0.23772
O17 -0.00575 -0.00257 0.00572
O18 -0.00304 -0.00215 -0.02171
O19 -0.00377 0.00416 0.00747
O20 -0.00372 0.00131 0.00346
O21 -0.00157 -0.00381 0.00055
O22 -0.00168 -0.00080 0.00285
O23 -0.00905 -0.00232 -0.00124
O24 -0.00284 -0.00230 0.00236
O25 0.00225 0.00190 -0.00246
O26 0.00161 -0.00157 0.00295
O27 0.00497 -0.00036 0.00654
O28 -0.00107 -0.00005 0.00257
O29 0.00132 -0.00245 0.00344
O30 -0.00041 -0.00082 0.00104
O31 0.00110 -0.00115 0.00390
O32 -0.00473 -0.00399 0.00130
O33 0.00076 0.00293 0.01052
O34 0.00166 -0.00002 -0.00077
O35 -0.00573 0.00233 0.00586
O36 0.00338 0.00259 0.00389
As1 -0.00601 -0.00531 0.02418
As2 0.02568 -0.01101 0.03703
As3 0.00037 0.00712 0.01112
As4 0.00499 0.00319 -0.00732
As5 0.01301 0.01090 -0.00361
As6 0.00135 -0.00465 -0.00938
Eu1 0.00041 0.00447 -0.00287
Eu2 0.00142 0.00079 -0.01240
W1 -0.19539 -0.00994 0.16833
W2 0.04650 -0.01210 0.03069
W3 0.00142 -0.00271 -0.00851
W4 -0.00004 -0.00399 -0.01021
W5 -0.00055 -0.00201 -0.00345
W6 -0.00324 0.00047 -0.01177

O17 moved by 0.00000 -0.01500 0.00000
O1 -0.00150 0.00056 0.00136
O2 -0.00288 0.00209 0.00139
O3 -0.00983 0.00194 -0.00402
O4 -0.00353 -0.00442 0.00558
O5 -0.00160 0.00298 -0.00080
O6 -0.00357 -0.00105 0.00248
O7 0.00400 -0.00279 -0.00504
O8 -0.01171 -0.00125 -0.00258
O9 0.00483 0.00030 0.00373
O10 -0.00228 -0.00008 0.00060
O11 0.00086 0.00371 0.00176
O12 -0.00080 -0.00461 0.00077
O13 0.00025 0.00123 0.00130
O14 -0.00447 0.00420 -0.00083
O15 0.00046 -0.00197 0.00640
O16 0.00345 -0.00009 -0.00256
O17 0.03014 0.06647 -0.01459
O18 0.00271 -0.00299 -0.00048
O19 0.01554 -0.01021 -0.00790
O20 -0.00303 -0.00045 0.00297
O21 -0.00158 -0.00333 -0.00056
O22 -0.01766 -0.01881 0.01324
O23 -0.00897 -0.00263 -0.00221
O24 -0.00296 -0.00137 0.00069
O25 0.00356 0.00248 -0.00391
O26 0.00309 -0.00186 0.00164
O27 0.00126 -0.00021 -0.00047
O28 -0.00252 -0.00046 0.00072
O29 0.00098 -0.00121 -0.00018
O30 -0.00337 -0.00161 -0.00213
O31 0.00115 0.00294 0.00039
O32 -0.00889 -0.00463 0.00571
O33 -0.00161 -0.00387 -0.00008
O34 0.00441 -0.00040 -0.00276
O35 -0.00519 0.00220 0.00513
O36 0.00163 -0.00010 -0.00219
As1 0.00487 -0.00295 -0.00391
As2 0.01400 -0.01233 0.00211
As3 0.00098 0.00494 -0.00314
As4 0.00443 0.00111 -0.00301
As5 0.01180 0.01038 -0.00197
As6 0.00819 0.01307 0.00165
Eu1 0.00245 -0.00200 0.00489
Eu2 0.00025 -0.00361 -0.00169
W1 -0.00026 0.00346 -0.00455
W2 -0.00197 0.00614 0.00320
W3 -0.00268 -0.00037 -0.00658
W4 0.00240 0.00039 0.00003
W5 0.00060 -0.00170 0.00400
W6 -0.02541 -0.03726 0.00647

O17 moved by 0.00000 0.01500 0.00000
O1 -0.00151 0.00018 0.00059
O2 -0.00269 0.00090 0.00046
O3 -0.00844 0.00424 -0.00178
O4 -0.00343 -0.00403 0.00471
O5 -0.00215 0.00206 -0.00157
O6 -0.00366 -0.00063 0.00176
O7 0.00387 -0.00222 -0.00373
O8 0.01713 0.00481 0.00493
O9 0.00437 -0.00007 0.00228
O10 -0.00032 0.00157 -0.00240
O11 0.00083 -0.00169 -0.00350
O12 -0.00676 0.00807 -0.00608
O13 -0.00085 0.00104 -0.00055
O14 -0.00370 0.00393 -0.00225
O15 0.00052 -0.00132 0.00426
O16 0.00407 0.00007 -0.00342
O17 -0.04403 -0.07234 0.02673
O18 0.00244 -0.00253 -0.00283
O19 -0.02288 0.01894 0.01839
O20 -0.00419 0.00212 0.00128
O21 -0.00218 -0.00170 -0.00184
O22 0.01440 0.01782 -0.01104
O23 -0.00930 -0.00356 -0.00360
O24 -0.00262 -0.00164 0.00116
O25 0.00435 0.00254 -0.00489
O26 0.00203 -0.00146 0.00026
O27 0.00792 0.00002 0.00652
O28 -0.00004 -0.00104 -0.00264
O29 0.00073 -0.00080 -0.00167
O30 -0.00412 -0.00169 -0.00306
O31 -0.00182 -0.00520 0.00019
O32 0.00097 -0.00354 -0.00919
O33 0.00267 0.00728 0.01087
O34 0.00311 0.00042 -0.00324
O35 -0.00438 0.00198 0.00426
O36 0.00352 0.00560 -0.00099
As1 0.00560 -0.00202 -0.00019
As2 0.01273 -0.00887 0.00069
As3 0.00092 0.00522 -0.00035
As4 0.00614 0.00380 -0.00110
As5 0.01498 0.01082 0.00501
As6 -0.00638 -0.02327 -0.00517
Eu1 -0.00147 0.00949 -0.00429
Eu2 0.00041 -0.00367 0.00261
W1 -0.00024 0.00305 -0.00164
W2 0.00349 -0.00262 0.00771
W3 -0.00234 -0.00062 -0.00300
W4 -0.00307 -0.00690 -0.00631
W5 0.00080 -0.00182 0.00683
W6 0.02461 0.03925 -0.01915

O17 moved by -0.01351 0.00651 -0.00004
O1 -0.00144 0.00080 0.00203
O2 -0.00334 0.00367 0.00251
O3 -0.00764 0.00284 -0.00229
O4 -0.00352 -0.00460 0.00631
O5 -0.00095 0.00311 -0.00150
O6 -0.00448 -0.00320 0.00462
O7 0.00364 -0.00235 -0.00602
O8 -0.03702 -0.01257 -0.02116
O9 0.00519 0.00060 0.00505
O10 -0.00343 -0.00054 -0.00135
O11 -0.00051 0.00105 0.01030
O12 -0.00028 0.00146 -0.00160
O13 0.00163 0.00142 0.00373
O14 -0.00452 0.00396 -0.00027
O15 0.00066 -0.00252 0.00814
O16 0.00335 -0.00006 -0.00236
O17 0.46028 0.00379 -0.27100
O18 0.00277 -0.00247 0.00076
O19 -0.02173 0.04732 0.01792
O20 -0.00446 0.00257 -0.00034
O21 -0.00094 -0.00423 0.00087
O22 0.00231 -0.01837 0.00139
O23 -0.00843 -0.00252 -0.00191
O24 -0.00284 -0.00160 0.00024
O25 0.00280 0.00211 -0.00283
O26 0.00423 -0.00230 0.00300
O27 -0.01401 0.00309 -0.00822
O28 -0.00501 0.00054 0.00377
O29 0.00158 -0.00176 0.00047
O30 -0.00185 -0.00103 -0.00080
O31 0.01295 -0.00274 0.00250
O32 -0.01909 -0.00346 0.02080
O33 -0.00134 -0.00234 -0.00137
O34 0.00470 0.00007 -0.00219
O35 -0.00583 0.00243 0.00593
O36 0.00096 0.00526 0.00287
As1 0.00526 -0.00481 -0.01034
As2 0.01118 -0.00983 0.00383
As3 0.00104 0.00482 -0.00528
As4 0.00226 0.00481 0.00251
As5 0.00790 0.01033 -0.00920
As6 0.02429 -0.01951 -0.00486
Eu1 0.02177 0.02179 0.00422
Eu2 -0.00006 -0.00381 -0.00547
W1 0.00001 0.00397 -0.00565
W2 -0.00387 0.00050 0.00398
W3 -0.00364 -0.00003 -0.01032
W4 0.00861 -0.00465 0.00284
W5 -0.00122 -0.00149 -0.00003
W6 -0.42795 -0.01957 0.25582

O17 moved by 0.01351 -0.00651 0.00004
O1 -0.00159 -0.00001 -0.00007
O2 -0.00222 -0.00069 -0.00069
O3 -0.01060 0.00330 -0.00346
O4 -0.00349 -0.00390 0.00399
O5 -0.00278 0.00198 -0.00082
O6 -0.00272 0.00151 -0.00042
O7 0.00434 -0.00269 -0.00282
O8 0.04159 0.01568 0.02300
O9 0.00399 -0.00050 0.00075
O10 0.00091 0.00203 -0.00042
O11 0.00200 0.00087 -0.01230
O12 -0.00713 0.00178 -0.00359
O13 -0.00227 0.00085 -0.00303
O14 -0.00364 0.00416 -0.00280
O15 0.00023 -0.00085 0.00268
O16 0.00413 0.00004 -0.00358
O17 -0.44937 -0.00284 0.26264
O18 0.00238 -0.00305 -0.00406
O19 0.01454 -0.03825 -0.00743
O20 -0.00275 -0.00087 0.00456
O21 -0.00280 -0.00088 -0.00323
O22 -0.00501 0.01752 0.00039
O23 -0.00983 -0.00362 -0.00389
O24 -0.00273 -0.00142 0.00159
O25 0.00511 0.00291 -0.00598
O26 0.00092 -0.00103 -0.00098
O27 0.02335 -0.00315 0.01409
O28 0.00243 -0.00200 -0.00545
O29 -0.00002 -0.00018 -0.00241
O30 -0.00553 -0.00223 -0.00439
O31 -0.01340 0.00050 -0.00198
O32 0.01062 -0.00461 -0.02357
O33 0.00217 0.00568 0.01219
O34 0.00277 -0.00005 -0.00375
O35 -0.00378 0.00177 0.00351
O36 0.00419 0.00028 -0.00614
As1 0.00519 -0.00014 0.00645
As2 0.01544 -0.01139 -0.00104
As3 0.00109 0.00535 0.00184
As4 0.00831 0.00012 -0.00636
As5 0.01874 0.01088 0.01201
As6 -0.02218 0.00928 0.00145
Eu1 -0.02084 -0.01440 -0.00341
Eu2 0.00069 -0.00342 0.00627
W1 -0.00053 0.00259 -0.00068
W2 0.00519 0.00305 0.00673
W3 -0.00134 -0.00097 0.00074
W4 -0.00905 -0.00189 -0.00918
W5 0.00259 -0.00202 0.01078
W6 0.40264 0.01488 -0.24765

O17 moved by 0.00082 0.00000 -0.01498
O1 -0.00155 -0.00034 -0.00065
O2 -0.00219 -0.00149 -0.00113
O3 -0.01159 0.00253 -0.00492
O4 -0.00339 -0.00359 0.00338
O5 -0.00371 0.00313 -0.00262
O6 -0.00264 0.00228 -0.00133
O7 0.00234 -0.00177 -0.00153
O8 0.01670 0.01187 0.04949
O9 0.00364 -0.00074 -0.00029
O10 -0.00077 0.00139 0.00048
O11 0.00698 0.00052 -0.01798
O12 -0.00677 0.00576 -0.00481
O13 -0.00251 0.00084 -0.00397
O14 -0.00397 0.00407 -0.00356
O15 0.00022 -0.00037 0.00121
O16 0.00454 0.00006 -0.00398
O17 -0.33165 -0.02412 0.29690
O18 0.00211 -0.00294 -0.00585
O19 0.00398 -0.01583 0.00489
O20 -0.00478 0.00262 0.00191
O21 -0.00197 -0.00038 -0.00344
O22 0.00299 0.01731 -0.00221
O23 -0.00876 -0.00506 -0.00536
O24 -0.00402 -0.00277 0.00073
O25 0.00577 0.00299 -0.00661
O26 0.00030 -0.00075 -0.00182
O27 0.01183 -0.00254 0.01078
O28 0.00050 -0.00155 -0.00437
O29 -0.00055 0.00065 -0.00521
O30 -0.00586 -0.00231 -0.00505
O31 0.00089 -0.00068 -0.02342
O32 0.00325 -0.00409 -0.01282
O33 0.00093 0.00342 0.01117
O34 0.00364 -0.00006 -0.00418
O35 -0.00315 0.00164 0.00278
O36 0.00323 0.00267 -0.00410
As1 0.00623 0.00055 0.00759
As2 0.01835 -0.01004 0.00217
As3 0.00102 0.00550 0.00407
As4 0.01429 -0.00010 0.00523
As5 0.01201 0.01058 0.01106
As6 -0.01192 -0.00410 -0.00080
Eu1 -0.02076 -0.00799 -0.01455
Eu2 0.00118 -0.00425 0.00954
W1 -0.00061 0.00212 0.00053
W2 0.00730 -0.00019 0.00859
W3 -0.00129 -0.00109 0.00324
W4 -0.00348 -0.00380 -0.00573
W5 0.00108 -0.00142 0.01201
W6 0.30253 0.02185 -0.29545

O17 moved by -0.00082 0.00000 0.01498
O1 -0.00147 0.00112 0.00259
O2 -0.00336 0.00444 0.00294
O3 -0.00668 0.00355 -0.00092
O4 -0.00360 -0.00490 0.00689
O5 -0.00004 0.00201 0.00022
O6 -0.00455 -0.00392 0.00548
O7 0.00563 -0.00327 -0.00728
O8 -0.01154 -0.00866 -0.04837
O9 0.00555 0.00087 0.00607
O10 -0.00182 0.00010 -0.00228
O11 -0.00512 0.00145 0.01566
O12 -0.00061 -0.00247 -0.00037
O13 0.00187 0.00142 0.00467
O14 -0.00420 0.00406 0.00046
O15 0.00072 -0.00292 0.00944
O16 0.00297 -0.00008 -0.00199
O17 0.33867 0.02120 -0.29276
O18 0.00303 -0.00259 0.00250
O19 -0.01086 0.02430 0.00528
O20 -0.00241 -0.00095 0.00227
O21 -0.00178 -0.00471 0.00105
O22 -0.00593 -0.01815 0.00412
O23 -0.00951 -0.00106 -0.00043
O24 -0.00152 -0.00021 0.00109
O25 0.00223 0.00206 -0.00226
O26 0.00486 -0.00259 0.00379
O27 -0.00259 0.00238 -0.00493
O28 -0.00308 0.00006 0.00253
O29 0.00221 -0.00262 0.00330
O30 -0.00155 -0.00096 -0.00018
O31 -0.00166 -0.00156 0.02474
O32 -0.01136 -0.00403 0.00972
O33 -0.00003 -0.00012 -0.00046
O34 0.00390 0.00009 -0.00182
O35 -0.00645 0.00259 0.00664
O36 0.00191 0.00284 0.00071
As1 0.00426 -0.00546 -0.01155
As2 0.00836 -0.01116 0.00072
As3 0.00108 0.00469 -0.00746
As4 -0.00392 0.00506 -0.00918
As5 0.01476 0.01062 -0.00814
As6 0.01393 -0.00605 -0.00264
Eu1 0.02129 0.01533 0.01535
Eu2 -0.00078 -0.00303 -0.00847
W1 0.00011 0.00438 -0.00672
W2 -0.00596 0.00371 0.00213
W3 -0.00373 0.00011 -0.01279
W4 0.00294 -0.00273 -0.00044
W5 0.00028 -0.00211 -0.00112
W6 -0.32449 -0.02212 0.29223

O18 moved by 0.00000 -0.01500 0.00000
O1 0.00600 -0.01689 -0.01683
O2 -0.01507 -0.00686 0.00070
O3 -0.01807 -0.01328 -0.02365
O4 -0.01027 -0.01546 0.02550
O5 0.00358 -0.02417 0.01771
O6 0.00575 -0.00599 0.00467
O7 0.00252 -0.00017 -0.00498
O8 0.00244 0.00141 0.00076
O9 0.00139 0.00266 -0.00416
O10 -0.00045 -0.00221 -0.00149
O11 0.00109 0.00078 -0.00147
O12 -0.00423 -0.00038 -0.00209
O13 -0.00094 -0.00043 0.00109
O14 -0.00262 -0.00762 -0.00067
O15 0.00025 -0.00208 0.00663
O16 0.00789 0.00430 -0.00335
O17 -0.00460 -0.00234 0.00455
O18 -0.00994 0.09526 0.05733
O19 -0.00348 0.00415 0.00505
O20 -0.00359 0.00077 0.00200
O21 -0.00190 -0.00242 -0.00124
O22 -0.00148 -0.00028 0.00084
O23 -0.00916 -0.00318 -0.00303
O24 -0.00277 -0.00141 0.00080
O25 0.00455 0.00275 -0.00495
O26 0.00291 -0.00401 0.00122
O27 0.00449 -0.00006 0.00274
O28 -0.00122 -0.00084 -0.00118
O29 0.00076 -0.00085 -0.00138
O30 -0.00396 -0.00154 -0.00254
O31 -0.00044 -0.00113 0.00006
O32 -0.00402 -0.00409 -0.00175
O33 0.00049 0.00156 0.00490
O34 0.00392 0.00001 -0.00315
O35 -0.00617 -0.00075 0.00471
O36 0.00252 0.00279 -0.00203
As1 0.00498 -0.00724 -0.00212
As2 0.01486 0.01995 0.00919
As3 0.01016 -0.04079 -0.07222
As4 0.00524 0.00238 -0.00152
As5 0.01335 0.01071 0.00169
As6 0.00100 -0.00520 -0.00132
Eu1 -0.00034 0.00339 0.00164
Eu2 0.00149 -0.00150 0.00220
W1 -0.00462 0.01381 -0.00262
W2 0.00765 -0.01913 0.01113
W3 0.00245 0.03011 -0.00637
W4 -0.00027 -0.00319 -0.00255
W5 0.00041 -0.00212 0.00585
W6 -0.00259 0.00082 -0.00424

O18 moved by 0.00000 0.01500 0.00000
O1 -0.00873 0.01754 0.01838
O2 0.00924 0.00980 0.00117
O3 0.00000 0.01937 0.01823
O4 0.00340 0.00691 -0.01542
O5 -0.00715 0.02896 -0.01958
O6 -0.01302 0.00428 -0.00047
O7 0.00550 -0.00488 -0.00391
O8 0.00276 0.00195 0.00126
O9 0.00772 -0.00248 0.00982
O10 -0.00216 0.00373 -0.00026
O11 0.00058 0.00122 -0.00037
O12 -0.00328 0.00374 -0.00318
O13 0.00034 0.00270 -0.00034
O14 -0.00566 0.01608 -0.00246
O15 0.00070 -0.00123 0.00409
O16 -0.00073 -0.00427 -0.00257
O17 -0.00503 -0.00189 0.00489
O18 0.01565 -0.10237 -0.06190
O19 -0.00351 0.00435 0.00523
O20 -0.00361 0.00091 0.00221
O21 -0.00184 -0.00268 -0.00114
O22 -0.00154 -0.00053 0.00111
O23 -0.00910 -0.00295 -0.00277
O24 -0.00278 -0.00159 0.00103
O25 0.00344 0.00229 -0.00389
O26 0.00227 0.00065 0.00077
O27 0.00470 -0.00006 0.00303
O28 -0.00136 -0.00065 -0.00064
O29 0.00091 -0.00112 -0.00051
O30 -0.00342 -0.00171 -0.00266
O31 -0.00018 -0.00114 0.00067
O32 -0.00415 -0.00404 -0.00133
O33 0.00045 0.00174 0.00578
O34 0.00360 0.00002 -0.00283
O35 -0.00341 0.00496 0.00471
O36 0.00262 0.00273 -0.00130
As1 0.00543 0.00228 -0.00195
As2 0.01173 -0.04122 -0.00662
As3 -0.00842 0.05250 0.07045
As4 0.00522 0.00256 -0.00249
As5 0.01333 0.01050 0.00119
As6 0.00114 -0.00500 -0.00209
Eu1 0.00075 0.00386 -0.00063
Eu2 -0.00113 -0.00577 -0.00116
W1 0.00435 -0.00727 -0.00371
W2 -0.00633 0.02269 -0.00058
W3 -0.00755 -0.03094 -0.00314
W4 -0.00024 -0.00332 -0.00365
W5 0.00093 -0.00140 0.00495
W6 -0.00244 0.00016 -0.00538

O18 moved by -0.01351 0.00651 -0.00004
O1 -0.00265 0.01627 0.01719
O2 -0.01500 -0.01128 0.00141
O3 -0.00538 -0.00075 -0.00110
O4 0.00466 -0.00223 0.00321
O5 -0.00129 0.02256 -0.01138
O6 -0.02677 0.01559 -0.00174
O7 0.01284 -0.00494 -0.00531
O8 0.00236 0.00152 0.00038
O9 0.00026 -0.00987 -0.01980
O10 -0.00075 0.00274 0.00147
O11 -0.00011 0.00238 0.00256
O12 -0.01225 0.00459 -0.00764
O13 -0.00284 0.00162 0.00039
O14 -0.00404 0.01083 -0.00061
O15 0.00110 -0.00330 0.00944
O16 -0.04805 0.00130 -0.00031
O17 -0.00464 -0.00188 0.00440
O18 0.13537 -0.05736 -0.01038
O19 -0.00338 0.00440 0.00435
O20 -0.00355 0.00065 0.00165
O21 -0.00194 -0.00217 -0.00160
O22 -0.00145 -0.00034 0.00038
O23 -0.00913 -0.00334 -0.00326
O24 -0.00272 -0.00117 0.00043
O25 0.00540 0.00284 -0.00583
O26 0.00439 -0.00177 0.00184
O27 0.00464 0.00001 0.00188
O28 -0.00093 -0.00107 -0.00185
O29 0.00028 -0.00011 -0.00285
O30 -0.00442 -0.00209 -0.00290
O31 -0.00086 -0.00111 -0.00083
O32 -0.00382 -0.00407 -0.00238
O33 0.00034 0.00134 0.00401
O34 0.00434 0.00001 -0.00360
O35 -0.00621 0.00419 0.00520
O36 0.00236 0.00280 -0.00327
As1 0.02090 -0.00064 -0.00733
As2 0.00419 -0.02633 -0.01063
As3 -0.04541 0.03648 0.07857
As4 0.00524 0.00213 0.00020
As5 0.01329 0.01051 0.00256
As6 0.00089 -0.00521 0.00066
Eu1 0.00101 0.00268 0.00004
Eu2 0.00293 -0.00050 0.00535
W1 0.01629 -0.00199 -0.01459
W2 -0.02777 0.01554 -0.02824
W3 -0.00509 -0.01515 -0.00390
W4 -0.00031 -0.00307 -0.00113
W5 -0.00008 -0.00161 0.00752
W6 -0.00226 0.00037 -0.00258

O18 moved by 0.01351 -0.00651 0.00004
O1 -0.00029 -0.01574 -0.01566
O2 0.00935 0.01413 0.00043
O3 -0.01291 0.00679 -0.00476
O4 -0.01174 -0.00649 0.00721
O5 -0.00254 -0.01772 0.00923
O6 0.01882 -0.01688 0.00568
O7 -0.00497 -0.00009 -0.00364
O8 0.00281 0.00181 0.00167
O9 0.00891 0.00987 0.02546
O10 -0.00180 -0.00124 -0.00318
O11 0.00166 -0.00045 -0.00447
O12 0.00490 -0.00132 0.00251
O13 0.00216 0.00064 0.00026
O14 -0.00408 -0.00261 -0.00253
O15 -0.00023 0.00003 0.00119
O16 0.05678 -0.00127 -0.00541
O17 -0.00498 -0.00232 0.00507
O18 -0.12922 0.05116 0.00414
O19 -0.00362 0.00410 0.00594
O20 -0.00365 0.00104 0.00256
O21 -0.00180 -0.00294 -0.00076
O22 -0.00159 -0.00047 0.00158
O23 -0.00914 -0.00277 -0.00252
O24 -0.00283 -0.00183 0.00141
O25 0.00253 0.00220 -0.00297
O26 0.00078 -0.00157 0.00019
O27 0.00454 -0.00009 0.00385
O28 -0.00162 -0.00040 0.00012
O29 0.00129 -0.00183 0.00093
O30 -0.00296 -0.00115 -0.00231
O31 0.00023 -0.00116 0.00156
O32 -0.00435 -0.00405 -0.00068
O33 0.00055 0.00202 0.00682
O34 0.00315 0.00002 -0.00235
O35 -0.00340 0.00001 0.00425
O36 0.00278 0.00272 -0.00003
As1 -0.01031 -0.00425 0.00344
As2 0.02245 0.00510 0.01351
As3 0.04613 -0.02530 -0.08051
As4 0.00521 0.00282 -0.00414
As5 0.01341 0.01070 0.00027
As6 0.00130 -0.00499 -0.00408
Eu1 -0.00044 0.00455 0.00077
Eu2 -0.00242 -0.00680 -0.00450
W1 -0.01681 0.00831 0.00835
W2 0.02933 -0.01193 0.04075
W3 0.00010 0.01439 -0.00557
W4 -0.00021 -0.00348 -0.00521
W5 0.00145 -0.00192 0.00320
W6 -0.00273 0.00062 -0.00704

O18 moved by 0.00082 0.00000 -0.01498
O1 0.01029 -0.03074 -0.01257
O2 -0.00101 0.00463 0.01061
O3 -0.02096 -0.03083 -0.01342
O4 0.01409 0.03859 -0.02684
O5 -0.00365 0.04225 -0.00157
O6 -0.00903 0.00431 0.01026
O7 0.01349 -0.00634 -0.02951
O8 -0.00084 -0.00031 -0.00415
O9 -0.01976 -0.01751 -0.03716
O10 0.00539 -0.00238 0.01049
O11 0.00136 0.00409 0.01140
O12 -0.06395 0.01407 -0.02847
O13 0.00673 0.00007 0.02194
O14 -0.00760 0.00578 0.01800
O15 0.00049 -0.00727 0.02226
O16 -0.01613 0.00139 0.01557
O17 -0.00158 -0.00095 0.00076
O18 0.00882 0.06227 0.61062
O19 -0.00293 0.00362 -0.00006
O20 -0.00333 -0.00029 -0.00117
O21 -0.00250 0.00031 -0.00547
O22 -0.00114 0.00108 -0.00347
O23 -0.00934 -0.00483 -0.00693
O24 -0.00266 0.00046 -0.00254
O25 0.00997 0.00398 -0.01185
O26 -0.00284 -0.00019 -0.00281
O27 0.00346 0.00109 -0.00527
O28 -0.00159 -0.00232 -0.00877
O29 -0.00066 0.00256 -0.01128
O30 -0.00797 -0.00384 -0.00766
O31 -0.00375 -0.00110 -0.00838
O32 -0.00252 -0.00424 -0.00836
O33 0.00001 -0.00126 -0.00671
O34 0.00868 0.00006 -0.00817
O35 0.00004 0.00268 0.00254
O36 0.00066 0.00313 -0.01466
As1 0.00073 -0.00380 -0.03180
As2 -0.00602 -0.01027 -0.03656
As3 0.03935 -0.06339 -0.38245
As4 0.00590 0.00056 0.01143
As5 0.01445 0.00977 0.01360
As6 0.00039 -0.00627 0.01589
Eu1 0.00268 0.00115 0.01040
Eu2 0.00886 0.00572 0.01988
W1 0.00526 0.00155 -0.03741
W2 0.03602 -0.00372 -0.07782
W3 -0.00181 -0.01173 -0.02536
W4 -0.00078 -0.00157 0.01347
W5 -0.00089 -0.00101 0.02660
W6 -0.00186 0.00096 0.01298

O18 moved by -0.00082 0.00000 0.01498
O1 -0.01294 0.03106 0.01431
O2 -0.00416 -0.00142 -0.00880
O3 0.00306 0.03766 0.00766
O4 -0.02041 -0.04611 0.03606
O5 -0.00004 -0.03773 -0.00104
O6 0.00210 -0.00611 -0.00597
O7 -0.00580 0.00141 0.02159
O8 0.00597 0.00365 0.00608
O9 0.02819 0.01716 0.04191
O10 -0.00808 0.00387 -0.01243
O11 0.00038 -0.00216 -0.01341
O12 0.05801 -0.01101 0.02414
O13 -0.00724 0.00218 -0.02112
O14 -0.00063 0.00221 -0.02112
O15 0.00051 0.00388 -0.01132
O16 0.02288 -0.00134 -0.02169
O17 -0.00801 -0.00325 0.00866
O18 -0.01319 -0.05848 -0.58275
O19 -0.00405 0.00482 0.01036
O20 -0.00388 0.00197 0.00540
O21 -0.00124 -0.00540 0.00310
O22 -0.00187 -0.00184 0.00544
O23 -0.00892 -0.00130 0.00115
O24 -0.00291 -0.00346 0.00439
O25 -0.00204 0.00104 0.00307
O26 0.00797 -0.00313 0.00478
O27 0.00572 -0.00124 0.01122
O28 -0.00101 0.00084 0.00698
O29 0.00236 -0.00457 0.00947
O30 0.00054 0.00056 0.00252
O31 0.00314 -0.00118 0.00913
O32 -0.00564 -0.00388 0.00529
O33 0.00097 0.00456 0.01739
O34 -0.00118 -0.00004 0.00221
O35 -0.00960 0.00156 0.00687
O36 0.00450 0.00238 0.01141
As1 0.00929 -0.00112 0.02791
As2 0.03305 -0.01066 0.03997
As3 -0.03284 0.06497 0.33950
As4 0.00459 0.00442 -0.01554
As5 0.01225 0.01143 -0.01077
As6 0.00162 -0.00388 -0.01944
Eu1 -0.00217 0.00613 -0.00940
Eu2 -0.00832 -0.01290 -0.01910
W1 -0.00566 0.00498 0.03097
W2 -0.03147 0.00641 0.09764
W3 -0.00322 0.01047 0.01549
W4 0.00028 -0.00496 -0.01971
W5 0.00227 -0.00251 -0.01584
W6 -0.00315 0.00003 -0.02259

As1 moved by 0.00000 -0.01500 0.00000
O1 -0.00237 -0.00443 0.00088
O2 0.16809 -0.20448 0.00197
O3 -0.00589 0.00467 -0.00588
O4 -0.00330 -0.00412 0.00425
O5 -0.00506 0.00258 -0.00276
O6 -0.09373 -0.10311 0.11293
O7 0.00797 -0.00333 -0.00564
O8 0.00307 0.00198 0.00060
O9 0.00340 -0.00550 0.00539
O10 0.00297 0.01792 -0.00205
O11 0.01806 -0.06852 -0.13571
O12 -0.00618 0.00472 -0.00353
O13 -0.04974 -0.04219 -0.02900
O14 0.00208 0.01792 -0.00001
O15 0.00233 0.01910 0.00411
O16 0.00850 0.02848 0.00049
O17 -0.00762 -0.00256 0.00757
O18 0.00220 -0.00753 -0.00304
O19 -0.00353 0.00475 0.00551
O20 -0.00366 0.00093 0.00261
O21 -0.00181 -0.00278 -0.00054
O22 -0.00139 -0.00083 0.00140
O23 -0.00913 -0.00298 -0.00225
O24 -0.00281 -0.00169 0.00142
O25 0.00315 0.00220 -0.00333
O26 0.00813 -0.00460 0.00390
O27 0.00579 -0.00083 0.00488
O28 -0.00116 -0.00046 0.00046
O29 0.00090 -0.00150 0.00054
O30 -0.00311 -0.00121 -0.00198
O31 0.00017 -0.00115 0.00166
O32 -0.00437 -0.00400 -0.00045
O33 0.00047 0.00239 0.00709
O34 0.00311 0.00002 -0.00231
O35 -0.00673 0.00076 0.00717
O36 0.00299 0.00266 0.00027
As1 -0.02857 0.66116 0.09932
As2 0.00607 -0.01163 0.01038
As3 0.00177 0.01178 -0.00081
As4 0.00514 0.00283 -0.00383
As5 0.01327 0.01070 -0.00060
As6 0.00011 -0.00459 -0.00353
Eu1 -0.00602 -0.00907 -0.01926
Eu2 -0.00055 -0.00435 -0.00391
W1 -0.01259 -0.29420 -0.03642
W2 0.00193 -0.00831 0.01057
W3 -0.01238 0.00742 -0.01895
W4 -0.00011 -0.00364 -0.00528
W5 0.00085 -0.00187 0.00271
W6 -0.00074 0.00047 -0.00693

As1 moved by 0.00000 0.01500 0.00000
O1 -0.00064 0.00528 0.00111
O2 -0.15736 0.18550 -0.00208
O3 -0.01238 0.00137 0.00014
O4 -0.00371 -0.00445 0.00606
O5 0.00127 0.00257 0.00044
O6 0.09502 0.11461 -0.11967
O7 -0.00007 -0.00169 -0.00318
O8 0.00205 0.00134 0.00140
O9 0.00570 0.00563 0.00056
O10 -0.00561 -0.01660 0.00048
O11 -0.01635 0.06784 0.13366
O12 -0.00118 -0.00147 -0.00167
O13 0.05099 0.04590 0.03052
O14 -0.01006 -0.00989 -0.00300
O15 -0.00156 -0.02221 0.00630
O16 -0.00190 -0.02860 -0.00582
O17 -0.00197 -0.00163 0.00186
O18 0.00279 0.00198 -0.00029
O19 -0.00347 0.00373 0.00477
O20 -0.00354 0.00076 0.00159
O21 -0.00193 -0.00233 -0.00183
O22 -0.00164 0.00004 0.00054
O23 -0.00915 -0.00314 -0.00354
O24 -0.00274 -0.00130 0.00041
O25 0.00474 0.00282 -0.00546
O26 -0.00311 0.00133 -0.00193
O27 0.00339 0.00074 0.00090
O28 -0.00140 -0.00100 -0.00218
O29 0.00064 -0.00042 -0.00250
O30 -0.00431 -0.00205 -0.00324
O31 -0.00081 -0.00113 -0.00097
O32 -0.00379 -0.00412 -0.00264
O33 0.00040 0.00099 0.00374
O34 0.00438 0.00001 -0.00364
O35 -0.00283 0.00344 0.00223
O36 0.00216 0.00286 -0.00360
As1 0.01092 -0.65623 -0.09062
As2 0.02090 -0.00953 -0.00781
As3 0.00047 -0.00158 -0.00268
As4 0.00532 0.00212 -0.00004
As5 0.01345 0.01051 0.00346
As6 0.00202 -0.00558 0.00015
Eu1 0.00677 0.01621 0.02016
Eu2 0.00120 -0.00293 0.00469
W1 0.01404 0.30103 0.02915
W2 -0.00057 0.01183 0.00020
W3 0.00755 -0.00852 0.00949
W4 -0.00043 -0.00293 -0.00105
W5 0.00056 -0.00165 0.00807
W6 -0.00423 0.00053 -0.00258

As1 moved by -0.01351 0.00651 -0.00004
O1 0.00863 -0.01866 0.00047
O2 -0.19271 0.19804 0.00269
O3 -0.00096 0.01544 -0.00845
O4 0.00804 0.01275 0.00668
O5 0.00769 -0.00682 -0.00530
O6 -0.03958 -0.03093 0.01824
O7 0.00744 -0.00065 -0.00286
O8 0.00301 0.00145 0.00251
O9 0.01481 0.00104 -0.00813
O10 0.01042 -0.00897 0.00771
O11 -0.04625 0.04164 0.10120
O12 -0.00081 -0.00059 -0.00024
O13 -0.25121 -0.03987 -0.11155
O14 0.01687 -0.00338 -0.00486
O15 -0.00213 -0.00412 -0.01694
O16 -0.02076 -0.01429 0.00465
O17 -0.00376 -0.00226 0.00440
O18 0.01798 -0.00095 -0.00407
O19 -0.00358 0.00416 0.00546
O20 -0.00353 0.00089 0.00213
O21 -0.00198 -0.00195 -0.00087
O22 -0.00165 -0.00046 0.00117
O23 -0.00914 -0.00363 -0.00253
O24 -0.00270 -0.00148 0.00086
O25 0.00493 0.00269 -0.00504
O26 0.02223 -0.00764 0.00964
O27 0.00365 0.00072 0.00195
O28 -0.00065 -0.00103 -0.00057
O29 0.00032 -0.00043 -0.00156
O30 -0.00521 -0.00164 -0.00376
O31 -0.00031 -0.00112 0.00045
O32 -0.00403 -0.00407 -0.00143
O33 0.00057 0.00143 0.00524
O34 0.00387 -0.00002 -0.00306
O35 -0.00736 0.00348 0.01170
O36 0.00241 0.00280 -0.00189
As1 0.58062 -0.28834 0.00241
As2 -0.04451 -0.01075 0.01593
As3 -0.03245 0.00208 0.02377
As4 0.00497 0.00240 -0.00169
As5 0.01322 0.01062 0.00001
As6 0.00222 -0.00546 -0.00220
Eu1 0.00517 0.01063 0.00386
Eu2 -0.00107 -0.00474 0.01116
W1 0.01574 0.14341 0.01964
W2 -0.01292 0.00253 -0.01072
W3 -0.06237 0.01039 -0.06327
W4 -0.00044 -0.00328 -0.00344
W5 0.00114 -0.00175 0.00553
W6 -0.00393 0.00071 -0.00501

As1 moved by 0.01351 -0.00651 0.00004
O1 -0.01168 0.01959 0.00165
O2 0.19981 -0.22035 -0.00271
O3 -0.01720 -0.00927 0.00263
O4 -0.01516 -0.02155 0.00365
O5 -0.01129 0.01191 0.00286
O6 0.03091 0.02764 -0.01294
O7 0.00052 -0.00445 -0.00607
O8 0.00217 0.00190 -0.00046
O9 -0.00567 -0.00097 0.01410
O10 -0.01274 0.01049 -0.00926
O11 0.04969 -0.04127 -0.10481
O12 -0.00666 0.00382 -0.00505
O13 0.23492 0.03634 0.10143
O14 -0.02482 0.01154 0.00181
O15 0.00299 0.00099 0.02735
O16 0.02755 0.01430 -0.01019
O17 -0.00586 -0.00196 0.00505
O18 -0.01330 -0.00466 0.00089
O19 -0.00342 0.00434 0.00480
O20 -0.00366 0.00081 0.00206
O21 -0.00177 -0.00316 -0.00150
O22 -0.00139 -0.00035 0.00076
O23 -0.00913 -0.00249 -0.00327
O24 -0.00285 -0.00152 0.00096
O25 0.00304 0.00236 -0.00379
O26 -0.01726 0.00436 -0.00767
O27 0.00557 -0.00077 0.00369
O28 -0.00189 -0.00045 -0.00118
O29 0.00124 -0.00148 -0.00042
O30 -0.00215 -0.00160 -0.00148
O31 -0.00033 -0.00115 0.00024
O32 -0.00413 -0.00405 -0.00166
O33 0.00028 0.00195 0.00559
O34 0.00363 0.00005 -0.00291
O35 -0.00221 0.00074 -0.00223
O36 0.00272 0.00272 -0.00147
As1 -0.56736 0.31852 0.00683
As2 0.07047 -0.01075 -0.01311
As3 0.03499 0.00826 -0.02773
As4 0.00548 0.00253 -0.00216
As5 0.01347 0.01058 0.00287
As6 0.00001 -0.00475 -0.00111
Eu1 -0.00468 -0.00339 -0.00300
Eu2 0.00148 -0.00263 -0.01018
W1 -0.01565 -0.13758 -0.02601
W2 0.01475 0.00122 0.02169
W3 0.05749 -0.01164 0.05366
W4 -0.00009 -0.00327 -0.00287
W5 0.00023 -0.00176 0.00524
W6 -0.00107 0.00028 -0.00450

As1 moved by 0.00082 0.00000 -0.01498
O1 0.00239 -0.00615 -0.00035
O2 0.01538 -0.04583 -0.04703
O3 -0.01487 0.00701 -0.01817
O4 -0.00086 -0.00090 0.00400
O5 -0.00781 -0.00286 -0.01326
O6 0.07190 0.09481 -0.13668
O7 0.02484 -0.00589 -0.00990
O8 0.00702 0.00427 0.00131
O9 -0.00297 0.00220 0.00715
O10 -0.00343 0.01119 -0.02751
O11 0.06351 -0.11599 -0.49805
O12 -0.01670 0.00796 -0.00833
O13 -0.13306 -0.03360 -0.12101
O14 0.00374 -0.00105 -0.01654
O15 -0.00287 0.00025 0.00562
O16 0.02706 -0.00067 -0.02833
O17 -0.01494 -0.00399 0.01357
O18 -0.00432 -0.00279 -0.03172
O19 -0.00339 0.00649 0.00866
O20 -0.00411 0.00146 0.00572
O21 -0.00122 -0.00516 0.00308
O22 -0.00100 -0.00260 0.00466
O23 -0.00887 -0.00160 0.00126
O24 -0.00296 -0.00315 0.00443
O25 -0.00109 0.00088 0.00200
O26 0.00896 -0.00399 0.00783
O27 0.01109 -0.00523 0.01521
O28 -0.00074 0.00083 0.00729
O29 0.00205 -0.00429 0.00939
O30 0.00181 0.00012 0.00356
O31 0.00303 -0.00113 0.00915
O32 -0.00578 -0.00377 0.00557
O33 0.00047 0.00546 0.01691
O34 -0.00094 -0.00003 0.00198
O35 0.00010 0.00303 0.01156
O36 0.00517 0.00223 0.01194
As1 0.01579 0.08110 0.84670
As2 0.01506 -0.00836 0.04822
As3 0.00989 0.00923 0.01868
As4 0.00475 0.00435 -0.01550
As5 0.01231 0.01133 -0.01114
As6 -0.00407 -0.00293 -0.01690
Eu1 -0.02074 -0.03036 -0.05570
Eu2 -0.00190 -0.00591 -0.02412
W1 -0.00250 0.05083 0.04651
W2 -0.00568 0.00039 0.05336
W3 -0.04298 0.00048 -0.03901
W4 0.00074 -0.00489 -0.01874
W5 0.00018 -0.00222 -0.01513
W6 0.00251 -0.00057 -0.02217

As1 moved by -0.00082 0.00000 0.01498
O1 -0.00550 0.00704 0.00225
O2 -0.02224 0.05095 0.04993
O3 -0.00317 -0.00077 0.01248
O4 -0.00622 -0.00773 0.00623
O5 0.00418 0.00790 0.01098
O6 -0.07531 -0.08891 0.13827
O7 -0.01714 0.00081 0.00099
O8 -0.00186 -0.00093 0.00072
O9 0.01185 -0.00212 -0.00149
O10 0.00074 -0.00987 0.02585
O11 -0.06764 0.13428 0.54540
O12 0.00926 -0.00470 0.00308
O13 0.12693 0.03484 0.12129
O14 -0.01187 0.00919 0.01344
O15 0.00371 -0.00356 0.00496
O16 -0.01997 0.00052 0.02270
O17 0.00525 -0.00030 -0.00413
O18 0.00943 -0.00273 0.02833
O19 -0.00359 0.00199 0.00163
O20 -0.00309 0.00024 -0.00152
O21 -0.00252 0.00004 -0.00543
O22 -0.00203 0.00179 -0.00271
O23 -0.00940 -0.00452 -0.00704
O24 -0.00259 0.00014 -0.00260
O25 0.00904 0.00416 -0.01081
O26 -0.00382 0.00067 -0.00575
O27 -0.00168 0.00505 -0.00935
O28 -0.00179 -0.00230 -0.00898
O29 -0.00054 0.00237 -0.01133
O30 -0.00910 -0.00335 -0.00878
O31 -0.00367 -0.00114 -0.00844
O32 -0.00240 -0.00436 -0.00863
O33 0.00039 -0.00211 -0.00610
O34 0.00841 0.00006 -0.00790
O35 -0.00949 0.00120 -0.00211
O36 0.00000 0.00329 -0.01517
As1 0.00378 -0.11140 -0.89846
As2 0.01169 -0.01277 -0.04572
As3 -0.00724 0.00109 -0.02180
As4 0.00570 0.00057 0.01163
As5 0.01439 0.00988 0.01395
As6 0.00617 -0.00728 0.01349
Eu1 0.02129 0.03817 0.05699
Eu2 0.00236 -0.00145 0.02492
W1 0.00206 -0.04409 -0.05277
W2 0.00733 0.00306 -0.04289
W3 0.03755 -0.00155 0.02974
W4 -0.00126 -0.00168 0.01235
W5 0.00114 -0.00130 0.02574
W6 -0.00756 0.00159 0.01262

As2 moved by 0.00000 -0.01500 0.00000
O1 -0.00334 0.00238 0.00054
O2 -0.00678 -0.00152 -0.00142
O3 0.15518 -0.14846 0.09734
O4 -0.00298 -0.00653 0.00577
O5 -0.12047 -0.24100 -0.09365
O6 -0.00267 -0.00247 0.00293
O7 -0.00082 0.02522 -0.00122
O8 0.00239 -0.00164 0.00026
O9 0.00540 0.00052 0.00460
O10 -0.03782 -0.04706 0.01907
O11 0.00294 -0.00277 -0.00099
O12 0.00357 0.01947 0.00135
O13 -0.00210 -0.00809 -0.00045
O14 -0.00105 -0.03523 0.01611
O15 0.00005 -0.00345 0.00882
O16 0.00559 0.00858 -0.00249
O17 -0.00477 -0.00384 0.00527
O18 -0.00027 0.02800 -0.00157
O19 -0.00362 0.00421 0.00600
O20 -0.00361 0.00090 0.00228
O21 -0.00183 -0.00270 -0.00095
O22 -0.00133 -0.00053 0.00107
O23 -0.00913 -0.00297 -0.00268
O24 -0.00279 -0.00160 0.00110
O25 0.00365 0.00242 -0.00406
O26 0.00242 -0.00183 0.00145
O27 0.00432 0.00026 0.00303
O28 -0.00128 -0.00064 -0.00042
O29 0.00091 -0.00121 -0.00032
O30 -0.00328 -0.00147 -0.00224
O31 -0.00008 -0.00118 0.00086
O32 -0.00419 -0.00411 -0.00114
O33 0.00059 0.00167 0.00588
O34 0.00349 0.00002 -0.00270
O35 -0.00438 0.00189 0.00475
O36 0.00262 0.00287 -0.00080
As1 0.00457 -0.00350 0.00014
As2 0.01122 0.66827 -0.04601
As3 0.00302 -0.00269 -0.00766
As4 0.00516 0.00257 -0.00274
As5 0.01333 0.01066 0.00073
As6 0.00134 -0.00614 -0.00292
Eu1 -0.00798 -0.00003 0.00640
Eu2 -0.00002 -0.00352 -0.00107
W1 0.00409 0.02648 -0.01335
W2 -0.00272 -0.27391 0.00385
W3 -0.00416 0.00453 -0.00186
W4 -0.00021 -0.00333 -0.00399
W5 0.00062 -0.00184 0.00416
W6 -0.00280 0.00431 -0.00700

As2 moved by 0.00000 0.01500 0.00000
O1 0.00027 -0.00142 0.00155
O2 0.00145 0.00457 0.00336
O3 -0.16073 0.14486 -0.09510
O4 -0.00405 -0.00211 0.00460
O5 0.13117 0.27502 0.10324
O6 -0.00449 0.00071 0.00128
O7 0.00808 -0.03017 -0.00742
O8 0.00287 0.00505 0.00175
O9 0.00387 -0.00035 0.00134
O10 0.03713 0.04971 -0.02138
O11 -0.00129 0.00475 -0.00091
O12 -0.01059 -0.01640 -0.00626
O13 0.00165 0.01034 0.00121
O14 -0.00641 0.04324 -0.01711
O15 0.00092 0.00024 0.00170
O16 0.00185 -0.00863 -0.00357
O17 -0.00484 -0.00039 0.00414
O18 0.00515 -0.03318 -0.00166
O19 -0.00337 0.00428 0.00430
O20 -0.00359 0.00078 0.00195
O21 -0.00190 -0.00241 -0.00141
O22 -0.00170 -0.00027 0.00091
O23 -0.00912 -0.00315 -0.00310
O24 -0.00277 -0.00141 0.00075
O25 0.00435 0.00261 -0.00476
O26 0.00282 -0.00153 0.00054
O27 0.00490 -0.00040 0.00281
O28 -0.00131 -0.00085 -0.00139
O29 0.00083 -0.00081 -0.00150
O30 -0.00408 -0.00177 -0.00293
O31 -0.00052 -0.00109 -0.00009
O32 -0.00399 -0.00402 -0.00191
O33 0.00040 0.00161 0.00481
O34 0.00401 0.00001 -0.00327
O35 -0.00520 0.00234 0.00466
O36 0.00253 0.00265 -0.00246
As1 0.00560 -0.00140 -0.00432
As2 -0.01588 -0.70988 0.02573
As3 -0.00089 0.01293 0.00350
As4 0.00530 0.00239 -0.00141
As5 0.01334 0.01055 0.00209
As6 0.00076 -0.00404 -0.00059
Eu1 0.00821 0.00744 -0.00526
Eu2 0.00023 -0.00381 0.00209
W1 -0.00409 -0.02026 0.00749
W2 0.00598 0.27747 0.00803
W3 -0.00103 -0.00557 -0.00762
W4 -0.00029 -0.00318 -0.00224
W5 0.00071 -0.00169 0.00655
W6 -0.00229 -0.00336 -0.00268

As2 moved by -0.01351 0.00651 -0.00004
O1 -0.00321 0.00007 -0.00041
O2 0.01135 -0.01948 0.00473
O3 -0.23864 0.18876 -0.13403
O4 -0.00647 -0.00171 0.00352
O5 -0.02489 -0.00549 -0.00560
O6 0.00940 0.01676 0.00714
O7 -0.01542 -0.01113 0.00237
O8 -0.00518 0.00301 -0.00627
O9 0.00068 -0.00151 0.00076
O10 -0.28693 -0.02113 0.09197
O11 0.01506 0.00987 0.00127
O12 0.01267 -0.00960 0.00234
O13 0.02965 0.00540 -0.02253
O14 -0.06284 0.02267 -0.04587
O15 -0.00257 -0.00712 0.02262
O16 0.02572 -0.00544 -0.01315
O17 -0.00664 -0.00080 0.00884
O18 -0.00470 -0.01452 -0.01998
O19 -0.00379 0.00355 0.00575
O20 -0.00358 0.00070 0.00227
O21 -0.00182 -0.00279 -0.00107
O22 -0.00225 0.00007 0.00149
O23 -0.00913 -0.00289 -0.00281
O24 -0.00277 -0.00147 0.00102
O25 0.00380 0.00242 -0.00444
O26 -0.00337 -0.00004 -0.00042
O27 0.00253 0.00085 0.00275
O28 -0.00149 -0.00063 -0.00065
O29 0.00099 -0.00126 -0.00031
O30 -0.00275 -0.00155 -0.00175
O31 -0.00021 -0.00108 0.00069
O32 -0.00436 -0.00405 -0.00116
O33 0.00126 0.00085 0.00467
O34 0.00364 -0.00002 -0.00281
O35 -0.01104 0.00364 0.00315
O36 0.00251 0.00270 -0.00095
As1 -0.05474 -0.00841 -0.00454
As2 0.67571 -0.28183 0.15098
As3 0.00398 0.00969 0.00987
As4 0.00511 0.00252 -0.00273
As5 0.01348 0.01060 0.00108
As6 0.00223 -0.00466 -0.00409
Eu1 -0.01237 -0.01316 0.02143
Eu2 0.00158 -0.00140 -0.00264
W1 -0.09003 0.01212 -0.08901
W2 -0.00078 0.14109 0.01169
W3 0.03513 -0.00909 0.01116
W4 -0.00017 -0.00297 -0.00307
W5 -0.00005 -0.00178 0.00438
W6 0.00567 -0.00034 -0.00759

As2 moved by 0.01351 -0.00651 0.00004
O1 0.00027 0.00066 0.00232
O2 -0.01681 0.02252 -0.00276
O3 0.23707 -0.20455 0.14213
O4 -0.00045 -0.00676 0.00677
O5 0.01981 0.00788 0.00233
O6 -0.01675 -0.01879 -0.00293
O7 0.02300 0.00631 -0.01110
O8 0.01035 0.00035 0.00831
O9 0.00847 0.00158 0.00491
O10 0.26297 0.01694 -0.08608
O11 -0.01367 -0.00818 -0.00346
O12 -0.01966 0.01274 -0.00740
O13 -0.03085 -0.00346 0.02405
O14 0.05505 -0.01500 0.04233
O15 0.00343 0.00383 -0.01188
O16 -0.01823 0.00554 0.00714
O17 -0.00295 -0.00345 0.00058
O18 0.00979 0.00917 0.01643
O19 -0.00321 0.00495 0.00456
O20 -0.00362 0.00100 0.00194
O21 -0.00191 -0.00234 -0.00128
O22 -0.00079 -0.00088 0.00049
O23 -0.00913 -0.00323 -0.00296
O24 -0.00278 -0.00154 0.00082
O25 0.00418 0.00262 -0.00439
O26 0.00869 -0.00335 0.00251
O27 0.00667 -0.00092 0.00297
O28 -0.00105 -0.00084 -0.00107
O29 0.00061 -0.00070 -0.00158
O30 -0.00455 -0.00168 -0.00344
O31 -0.00041 -0.00119 0.00006
O32 -0.00382 -0.00408 -0.00188
O33 -0.00036 0.00251 0.00616
O34 0.00385 0.00005 -0.00314
O35 0.00154 0.00057 0.00636
O36 0.00264 0.00282 -0.00232
As1 0.06607 0.00402 0.00090
As2 -0.64251 0.29241 -0.16858
As3 -0.00180 0.00049 -0.01308
As4 0.00532 0.00242 -0.00126
As5 0.01321 0.01062 0.00172
As6 -0.00001 -0.00555 0.00062
Eu1 0.01278 0.02050 -0.02035
Eu2 -0.00119 -0.00585 0.00356
W1 0.08874 -0.00613 0.08179
W2 0.00269 -0.13840 -0.00053
W3 -0.04099 0.00834 -0.02114
W4 -0.00035 -0.00357 -0.00328
W5 0.00136 -0.00174 0.00628
W6 -0.01075 0.00133 -0.00209

As2 moved by 0.00082 0.00000 -0.01498
O1 -0.00314 -0.01003 0.00391
O2 -0.00295 -0.00004 -0.01184
O3 -0.08879 0.07459 -0.09189
O4 -0.00428 0.00615 0.00852
O5 -0.04384 -0.08921 -0.07487
O6 -0.00271 -0.00202 -0.01112
O7 0.00054 -0.00725 -0.00461
O8 0.01036 0.00349 0.02227
O9 0.00744 -0.00069 0.00455
O10 0.10968 0.02732 -0.11522
O11 -0.00158 -0.00754 -0.02389
O12 0.00073 0.00291 -0.00184
O13 -0.03280 0.00129 -0.00724
O14 -0.04814 0.02250 -0.32385
O15 0.00700 0.00254 -0.00846
O16 0.03679 -0.00036 -0.03598
O17 -0.00176 -0.00147 0.00543
O18 -0.00640 0.00510 -0.03949
O19 -0.00472 0.00998 0.01017
O20 -0.00357 0.00137 0.00512
O21 -0.00131 -0.00511 0.00327
O22 -0.00190 -0.00502 0.00619
O23 -0.00901 -0.00163 0.00144
O24 -0.00255 -0.00280 0.00386
O25 -0.00023 0.00120 0.00110
O26 0.00881 -0.00481 0.01146
O27 0.00415 -0.00046 0.00667
O28 -0.00078 0.00064 0.00723
O29 0.00184 -0.00391 0.00862
O30 0.00109 0.00013 0.00316
O31 0.00426 -0.00115 0.01068
O32 -0.00611 -0.00379 0.00595
O33 0.00007 0.00401 0.01401
O34 -0.00026 -0.00003 0.00179
O35 -0.01792 0.00552 0.01373
O36 0.00391 0.00252 0.01048
As1 0.02936 0.00710 0.04658
As2 0.13557 -0.04766 0.60182
As3 -0.00706 0.00747 0.01056
As4 0.00269 0.00445 -0.01437
As5 0.01271 0.01128 -0.01212
As6 0.00537 -0.00448 -0.01618
Eu1 0.01575 0.01173 -0.00481
Eu2 -0.00291 -0.00401 -0.01819
W1 -0.10799 -0.00652 0.07774
W2 -0.00871 0.00772 0.04429
W3 0.03076 0.00013 -0.06792
W4 0.00092 -0.00464 -0.01751
W5 0.00011 -0.00224 -0.01429
W6 -0.01851 -0.00428 -0.03485

As2 moved by -0.00082 0.00000 0.01498
O1 0.00009 0.01075 -0.00194
O2 -0.00264 0.00323 0.01365
O3 0.07285 -0.07076 0.08517
O4 -0.00272 -0.01462 0.00180
O5 0.04061 0.09549 0.07075
O6 -0.00455 0.00002 0.01523
O7 0.00703 0.00232 -0.00395
O8 -0.00540 -0.00020 -0.02081
O9 0.00175 0.00070 0.00102
O10 -0.11475 -0.02625 0.11225
O11 0.00299 0.00940 0.02198
O12 -0.00783 0.00027 -0.00314
O13 0.03141 0.00093 0.00761
O14 0.03107 -0.01222 0.29213
O15 -0.00624 -0.00590 0.01912
O16 -0.02945 0.00034 0.03008
O17 -0.00801 -0.00277 0.00411
O18 0.01151 -0.01051 0.03596
O19 -0.00227 -0.00160 0.00010
O20 -0.00362 0.00034 -0.00095
O21 -0.00244 0.00001 -0.00566
O22 -0.00115 0.00430 -0.00429
O23 -0.00927 -0.00450 -0.00725
O24 -0.00300 -0.00020 -0.00204
O25 0.00813 0.00385 -0.00993
O26 -0.00364 0.00153 -0.00945
O27 0.00506 0.00045 -0.00097
O28 -0.00171 -0.00210 -0.00892
O29 -0.00045 0.00206 -0.01067
O30 -0.00846 -0.00338 -0.00843
O31 -0.00498 -0.00112 -0.01009
O32 -0.00204 -0.00434 -0.00909
O33 0.00075 -0.00057 -0.00304
O34 0.00774 0.00006 -0.00774
O35 0.00833 -0.00133 -0.00427
O36 0.00123 0.00300 -0.01385
As1 -0.01859 -0.01194 -0.04997
As2 -0.09952 0.02576 -0.56549
As3 0.00924 0.00270 -0.01383
As4 0.00780 0.00046 0.01071
As5 0.01402 0.00993 0.01504
As6 -0.00321 -0.00570 0.01285
Eu1 -0.01518 -0.00464 0.00516
Eu2 0.00372 -0.00322 0.01901
W1 0.10737 0.01313 -0.08363
W2 0.01028 -0.00432 -0.03390
W3 -0.03574 -0.00106 0.05766
W4 -0.00150 -0.00196 0.01110
W5 0.00127 -0.00127 0.02508
W6 0.01409 0.00544 0.02577

As3 moved by 0.00000 -0.01500 0.00000
O1 0.15433 -0.13743 -0.01786
O2 -0.00165 0.00145 -0.00124
O3 -0.01069 0.00403 -0.00443
O4 -0.10398 -0.16476 0.09812
O5 -0.00094 -0.00233 -0.00179
O6 -0.00714 0.00061 0.00072
O7 0.00295 -0.00178 -0.00242
O8 0.00294 0.00192 0.00143
O9 -0.07770 -0.05069 -0.03592
O10 -0.00148 0.00122 -0.00217
O11 0.00100 -0.00006 -0.00091
O12 0.00218 -0.00114 -0.00006
O13 0.00175 0.01600 0.00177
O14 -0.00371 0.02353 -0.00145
O15 0.00183 -0.00126 0.00292
O16 0.00661 -0.00233 -0.00488
O17 -0.00516 -0.00223 0.00510
O18 0.01478 -0.05006 -0.06593
O19 -0.00352 0.00421 0.00564
O20 -0.00369 0.00111 0.00253
O21 -0.00182 -0.00278 -0.00137
O22 -0.00152 -0.00047 0.00138
O23 -0.00887 -0.00286 -0.00238
O24 -0.00288 -0.00186 0.00132
O25 0.00169 -0.00060 -0.00201
O26 -0.00278 0.02663 -0.00084
O27 0.00472 -0.00019 0.00380
O28 -0.00164 -0.00030 0.00005
O29 0.00142 -0.00178 0.00119
O30 -0.00262 -0.00301 -0.00311
O31 0.00018 -0.00115 0.00142
O32 -0.00433 -0.00394 -0.00093
O33 0.00049 0.00200 0.00659
O34 0.00331 0.00002 -0.00257
O35 0.00267 0.02021 0.00400
O36 0.00273 0.00265 -0.00048
As1 0.00500 0.00416 0.00208
As2 0.01476 -0.01840 0.00410
As3 0.03898 0.62253 0.06008
As4 0.00539 0.00298 -0.00412
As5 0.01338 0.00956 0.00079
As6 0.00100 -0.00493 -0.00337
Eu1 0.00008 0.00348 -0.00089
Eu2 -0.01255 -0.01438 -0.01554
W1 0.00052 -0.00791 0.00055
W2 -0.01100 0.00791 -0.00416
W3 -0.01382 -0.27631 -0.01900
W4 -0.00024 -0.00352 -0.00471
W5 0.00162 0.00184 0.00544
W6 -0.00263 0.00042 -0.00642

As3 moved by 0.00000 0.01500 0.00000
O1 -0.14342 0.12577 0.01674
O2 -0.00389 0.00143 0.00306
O3 -0.00759 0.00218 -0.00141
O4 0.10919 0.17592 -0.09858
O5 -0.00283 0.00728 -0.00067
O6 0.00000 -0.00220 0.00345
O7 0.00498 -0.00323 -0.00636
O8 0.00219 0.00141 0.00053
O9 0.08873 0.05302 0.04258
O10 -0.00104 0.00027 0.00030
O11 0.00064 0.00202 -0.00102
O12 -0.00948 0.00439 -0.00510
O13 -0.00231 -0.01387 -0.00074
O14 -0.00442 -0.01536 -0.00189
O15 -0.00092 -0.00208 0.00785
O16 0.00100 0.00229 -0.00117
O17 -0.00444 -0.00196 0.00432
O18 -0.00924 0.04320 0.06098
O19 -0.00348 0.00426 0.00464
O20 -0.00351 0.00057 0.00167
O21 -0.00192 -0.00232 -0.00101
O22 -0.00150 -0.00031 0.00056
O23 -0.00940 -0.00326 -0.00342
O24 -0.00268 -0.00113 0.00051
O25 0.00627 0.00566 -0.00679
O26 0.00726 -0.02978 0.00254
O27 0.00446 0.00007 0.00203
O28 -0.00094 -0.00118 -0.00186
O29 0.00020 -0.00018 -0.00313
O30 -0.00481 -0.00026 -0.00204
O31 -0.00081 -0.00112 -0.00072
O32 -0.00383 -0.00418 -0.00216
O33 0.00044 0.00132 0.00412
O34 0.00419 0.00001 -0.00340
O35 -0.01178 -0.01610 0.00514
O36 0.00241 0.00287 -0.00287
As1 0.00546 -0.00918 -0.00610
As2 0.01206 -0.00278 -0.00073
As3 -0.06645 -0.62063 -0.04796
As4 0.00508 0.00197 0.00018
As5 0.01332 0.01165 0.00210
As6 0.00106 -0.00525 -0.00003
Eu1 0.00050 0.00375 0.00183
Eu2 0.01306 0.00723 0.01625
W1 -0.00144 0.01449 -0.00665
W2 0.01215 -0.00434 0.01482
W3 0.01034 0.27544 0.00890
W4 -0.00027 -0.00301 -0.00150
W5 -0.00026 -0.00537 0.00536
W6 -0.00237 0.00058 -0.00311

As3 moved by -0.01351 0.00651 -0.00004
O1 -0.22626 0.16122 0.02918
O2 0.00505 0.00728 -0.00245
O3 -0.00992 -0.00114 -0.00249
O4 -0.04770 -0.03087 0.01701
O5 -0.00311 0.00849 0.00084
O6 0.00761 -0.00992 -0.00314
O7 0.00504 -0.00306 -0.00408
O8 0.00258 0.00159 0.00091
O9 -0.34030 -0.04859 -0.14022
O10 -0.00296 0.00044 0.00069
O11 0.00333 0.00159 -0.00024
O12 -0.01241 0.00341 -0.00420
O13 0.01467 -0.00782 0.01640
O14 -0.01392 -0.00469 0.00581
O15 0.00877 0.00457 0.00239
O16 0.01556 0.00150 -0.00104
O17 -0.00458 -0.00200 0.00449
O18 -0.04373 0.02524 0.05434
O19 -0.00338 0.00415 0.00486
O20 -0.00376 0.00127 0.00227
O21 -0.00200 -0.00291 -0.00228
O22 -0.00141 -0.00023 0.00070
O23 -0.00947 -0.00226 -0.00432
O24 -0.00312 -0.00228 0.00128
O25 -0.00459 0.00261 0.00184
O26 -0.02409 -0.00423 -0.01526
O27 0.00450 -0.00004 0.00253
O28 -0.00413 0.00006 -0.00195
O29 0.00367 -0.00413 0.00357
O30 -0.00400 0.00033 -0.00756
O31 0.00039 -0.00130 0.00080
O32 -0.00442 -0.00415 -0.00208
O33 0.00048 0.00150 0.00465
O34 0.00405 0.00014 -0.00342
O35 0.01870 -0.01235 -0.00531
O36 0.00226 0.00281 -0.00277
As1 -0.02826 -0.00494 0.00245
As2 0.01669 -0.00553 -0.00682
As3 0.68506 -0.19898 0.05672
As4 0.00583 0.00314 -0.00555
As5 0.01465 0.01081 0.00548
As6 0.00087 -0.00512 -0.00049
Eu1 0.00086 0.00331 0.00047
Eu2 -0.01950 -0.02547 -0.02750
W1 -0.02548 0.00629 -0.00011
W2 0.01769 -0.00389 0.00731
W3 -0.00178 0.13981 0.01038
W4 -0.00033 -0.00300 -0.00197
W5 0.00927 -0.00308 0.01220
W6 -0.00299 0.00038 -0.00428

As3 moved by 0.01351 -0.00651 0.00004
O1 0.24212 -0.18443 -0.03221
O2 -0.01057 -0.00430 0.00415
O3 -0.00832 0.00737 -0.00326
O4 0.03898 0.02021 -0.00574
O5 -0.00062 -0.00353 -0.00323
O6 -0.01453 0.00802 0.00703
O7 0.00283 -0.00196 -0.00471
O8 0.00249 0.00171 0.00105
O9 0.33033 0.04017 0.13370
O10 0.00030 0.00103 -0.00251
O11 -0.00175 0.00033 -0.00185
O12 0.00519 -0.00017 -0.00098
O13 -0.01506 0.01015 -0.01543
O14 0.00565 0.01290 -0.00891
O15 -0.00797 -0.00806 0.00859
O16 -0.00818 -0.00166 -0.00512
O17 -0.00499 -0.00217 0.00492
O18 0.05006 -0.03169 -0.05897
O19 -0.00362 0.00431 0.00540
O20 -0.00344 0.00042 0.00192
O21 -0.00174 -0.00220 -0.00010
O22 -0.00162 -0.00054 0.00123
O23 -0.00880 -0.00386 -0.00148
O24 -0.00243 -0.00070 0.00053
O25 0.01248 0.00245 -0.01057
O26 0.02883 0.00124 0.01711
O27 0.00466 -0.00004 0.00324
O28 0.00156 -0.00155 0.00014
O29 -0.00209 0.00225 -0.00567
O30 -0.00347 -0.00364 0.00246
O31 -0.00106 -0.00097 -0.00015
O32 -0.00373 -0.00397 -0.00103
O33 0.00040 0.00186 0.00612
O34 0.00344 -0.00011 -0.00255
O35 -0.02798 0.01655 0.01464
O36 0.00287 0.00271 -0.00060
As1 0.03822 -0.00028 -0.00595
As2 0.01018 -0.01573 0.00978
As3 -0.68255 0.24557 -0.04197
As4 0.00461 0.00181 0.00170
As5 0.01204 0.01038 -0.00258
As6 0.00124 -0.00506 -0.00286
Eu1 -0.00007 0.00392 0.00043
Eu2 0.02026 0.01802 0.02805
W1 0.02539 0.00078 -0.00611
W2 -0.01686 0.00756 0.00327
W3 -0.00265 -0.14178 -0.02009
W4 -0.00020 -0.00356 -0.00427
W5 -0.00789 -0.00041 -0.00136
W6 -0.00196 0.00064 -0.00516

As3 moved by 0.00082 0.00000 -0.01498
O1 0.03724 -0.04108 -0.05134
O2 -0.01234 -0.00121 -0.00732
O3 -0.00406 0.02052 0.00345
O4 0.05554 0.08702 -0.08947
O5 -0.00118 -0.01921 0.00326
O6 -0.01090 -0.00206 -0.00592
O7 -0.00563 0.00132 0.01087
O8 0.00797 0.00421 0.00904
O9 -0.16488 -0.03699 -0.11935
O10 -0.00695 0.00307 -0.00585
O11 -0.00130 0.00062 -0.00494
O12 0.02201 -0.00439 0.01173
O13 -0.01664 0.00510 -0.03347
O14 0.00240 0.00488 -0.02240
O15 -0.00043 0.01004 -0.02896
O16 0.03393 -0.00201 -0.01415
O17 -0.00939 -0.00351 0.01021
O18 0.05795 -0.07040 -0.34180
O19 -0.00427 0.00632 0.01150
O20 -0.00375 0.00168 0.00567
O21 -0.00095 -0.00856 0.00463
O22 -0.00194 -0.00311 0.00667
O23 -0.00900 0.00120 0.00261
O24 -0.00264 -0.00338 0.00486
O25 -0.00756 0.00041 0.01456
O26 0.00650 0.00013 0.00199
O27 0.00687 -0.00190 0.01302
O28 0.00035 0.00070 0.00691
O29 0.00275 -0.00410 0.00883
O30 -0.00550 -0.00142 -0.00017
O31 0.00356 -0.00106 0.01107
O32 -0.00578 -0.00389 0.00671
O33 0.00072 0.00548 0.01980
O34 -0.00344 -0.00001 0.00428
O35 -0.00813 -0.00090 0.00606
O36 0.00534 0.00235 0.01623
As1 0.03610 -0.00153 0.01956
As2 0.02315 -0.01632 0.01457
As3 0.04097 0.05008 0.69322
As4 0.00372 0.00426 -0.01691
As5 0.01016 0.01180 -0.01355
As6 0.00173 -0.00342 -0.02393
Eu1 -0.00098 0.00327 -0.02061
Eu2 -0.02146 -0.02029 -0.01750
W1 -0.00951 -0.00017 0.04567
W2 -0.06248 0.01190 -0.10235
W3 0.00852 0.02049 0.03306
W4 0.00132 -0.00501 -0.02288
W5 0.01621 -0.00040 -0.02908
W6 -0.00398 -0.00052 -0.02806

As3 moved by -0.00082 0.00000 0.01498
O1 -0.04114 0.04289 0.05455
O2 0.00698 0.00431 0.00917
O3 -0.01413 -0.01428 -0.00924
O4 -0.06066 -0.09155 0.10032
O5 -0.00259 0.02428 -0.00575
O6 0.00384 0.00026 0.01014
O7 0.01351 -0.00634 -0.01962
O8 -0.00277 -0.00084 -0.00699
O9 0.16879 0.03597 0.12601
O10 0.00437 -0.00157 0.00410
O11 0.00294 0.00132 0.00302
O12 -0.02903 0.00757 -0.01676
O13 0.01600 -0.00287 0.03426
O14 -0.01060 0.00318 0.01936
O15 0.00131 -0.01337 0.03975
O16 -0.02689 0.00201 0.00823
O17 -0.00024 -0.00073 -0.00075
O18 -0.05725 0.07338 0.37783
O19 -0.00273 0.00220 -0.00119
O20 -0.00344 -0.00001 -0.00148
O21 -0.00277 0.00335 -0.00697
O22 -0.00110 0.00228 -0.00469
O23 -0.00927 -0.00723 -0.00838
O24 -0.00290 0.00039 -0.00304
O25 0.01539 0.00464 -0.02296
O26 -0.00161 -0.00341 -0.00022
O27 0.00234 0.00180 -0.00728
O28 -0.00287 -0.00219 -0.00871
O29 -0.00115 0.00221 -0.01087
O30 -0.00197 -0.00187 -0.00512
O31 -0.00421 -0.00120 -0.01035
O32 -0.00239 -0.00424 -0.00978
O33 0.00020 -0.00215 -0.00903
O34 0.01088 0.00004 -0.01019
O35 -0.00129 0.00512 0.00323
O36 -0.00019 0.00318 -0.01942
As1 -0.02584 -0.00333 -0.02354
As2 0.00355 -0.00494 -0.01165
As3 -0.02976 -0.05256 -0.73968
As4 0.00669 0.00066 0.01301
As5 0.01648 0.00941 0.01641
As6 0.00048 -0.00677 0.02041
Eu1 0.00131 0.00402 0.02160
Eu2 0.02173 0.01286 0.01879
W1 0.00914 0.00664 -0.05219
W2 0.06355 -0.00810 0.11374
W3 -0.01346 -0.02136 -0.04245
W4 -0.00181 -0.00152 0.01659
W5 -0.01443 -0.00305 0.03944
W6 -0.00103 0.00151 0.01840

Eu1 moved by 0.00000 -0.01500 0.00000
O1 -0.00101 0.00016 0.00122
O2 -0.00567 0.01280 0.00537
O3 -0.00522 0.00095 -0.00185
O4 -0.00290 -0.00392 0.00553
O5 0.00121 0.00484 -0.00137
O6 -0.00737 -0.01036 0.00834
O7 -0.01611 -0.00747 0.00872
O8 0.01437 -0.00692 0.01672
O9 0.00461 0.00023 0.00329
O10 -0.00172 -0.00711 -0.00101
O11 -0.01726 -0.02832 -0.03423
O12 -0.01717 -0.00746 -0.01871
O13 0.00544 0.00320 0.00877
O14 -0.00144 0.00540 -0.00836
O15 0.00117 -0.00161 0.00459
O16 0.00223 -0.00061 -0.00387
O17 0.01226 -0.00811 -0.00589
O18 0.00140 -0.00301 -0.00426
O19 -0.00842 0.01250 0.00512
O20 -0.00329 0.00952 0.00093
O21 -0.00165 -0.00389 -0.00098
O22 -0.00851 -0.00646 0.00189
O23 -0.00918 -0.00205 -0.00303
O24 -0.00154 -0.00769 0.00193
O25 0.00335 0.00233 -0.00408
O26 0.00457 -0.00219 0.00237
O27 0.01622 -0.02697 0.03415
O28 0.00198 -0.00024 0.00243
O29 0.00049 -0.00125 0.00057
O30 -0.00496 -0.00165 -0.00204
O31 0.00000 -0.00176 -0.00014
O32 0.00030 -0.00436 -0.00341
O33 0.00670 -0.00668 0.01215
O34 -0.00377 0.00027 0.00103
O35 -0.00466 0.00215 0.00542
O36 -0.00190 0.00490 -0.01119
As1 0.00694 -0.01515 -0.03630
As2 -0.00722 -0.01434 0.00846
As3 0.00085 0.00500 -0.00201
As4 0.00667 0.00176 0.00052
As5 0.01082 0.01073 0.00167
As6 0.03038 -0.01592 0.01660
Eu1 0.00023 0.13915 0.01188
Eu2 0.00011 -0.00360 -0.00290
W1 0.00299 0.00260 0.01119
W2 0.05422 -0.00308 0.01204
W3 -0.00801 0.00067 -0.00899
W4 -0.00321 -0.01028 -0.03332
W5 0.00731 -0.00069 0.00615
W6 -0.05465 -0.00606 -0.01112

Eu1 moved by 0.00000 0.01500 0.00000
O1 -0.00203 0.00065 0.00074
O2 0.00015 -0.00981 -0.00352
O3 -0.01301 0.00515 -0.00391
O4 -0.00410 -0.00459 0.00476
O5 -0.00493 0.00031 -0.00096
O6 0.00017 0.00863 -0.00411
O7 0.02454 0.00186 -0.01769
O8 -0.00846 0.01082 -0.01457
O9 0.00459 -0.00016 0.00242
O10 -0.00059 0.00889 -0.00130
O11 0.01826 0.02955 0.03052
O12 0.00901 0.01127 0.01335
O13 -0.00611 -0.00094 -0.00811
O14 -0.00669 0.00272 0.00523
O15 -0.00030 -0.00176 0.00625
O16 0.00526 0.00059 -0.00207
O17 -0.02234 0.00341 0.01545
O18 0.00372 -0.00251 0.00093
O19 0.00148 -0.00410 0.00513
O20 -0.00392 -0.00786 0.00326
O21 -0.00209 -0.00121 -0.00139
O22 0.00552 0.00571 0.00003
O23 -0.00909 -0.00408 -0.00276
O24 -0.00402 0.00471 -0.00010
O25 0.00458 0.00270 -0.00475
O26 0.00055 -0.00112 -0.00033
O27 -0.00610 0.02610 -0.02668
O28 -0.00451 -0.00122 -0.00415
O29 0.00104 -0.00068 -0.00252
O30 -0.00237 -0.00160 -0.00318
O31 -0.00062 -0.00051 0.00086
O32 -0.00847 -0.00377 0.00033
O33 -0.00595 0.01035 -0.00084
O34 0.01127 -0.00024 -0.00700
O35 -0.00495 0.00206 0.00404
O36 0.00712 0.00061 0.00800
As1 0.00342 0.01013 0.03201
As2 0.03383 -0.00689 -0.00569
As3 0.00135 0.00521 -0.00141
As4 0.00379 0.00319 -0.00438
As5 0.01589 0.01048 0.00118
As6 -0.02843 0.00575 -0.01993
Eu1 -0.00007 -0.13090 -0.01078
Eu2 0.00050 -0.00363 0.00374
W1 -0.00347 0.00392 -0.01751
W2 -0.05278 0.00656 -0.00137
W3 0.00304 -0.00168 -0.00058
W4 0.00271 0.00369 0.02719
W5 -0.00600 -0.00284 0.00455
W6 0.04964 0.00707 0.00166

Eu1 moved by -0.01351 0.00651 -0.00004
O1 -0.00149 0.00058 0.00132
O2 -0.00456 0.00521 0.00242
O3 -0.00629 0.00234 -0.00565
O4 -0.00369 -0.00462 0.00568
O5 0.00172 0.00439 -0.00213
O6 -0.00431 -0.00209 0.00299
O7 0.03339 -0.00529 -0.02949
O8 0.00225 0.00343 0.01134
O9 0.00499 0.00026 0.00371
O10 -0.00956 0.00293 -0.00358
O11 -0.00315 -0.00055 -0.00414
O12 0.01066 0.01145 0.02293
O13 0.00050 0.00113 0.00089
O14 -0.00348 0.00420 -0.00157
O15 0.00068 -0.00174 0.00582
O16 0.00575 -0.00067 -0.00261
O17 0.00986 0.00204 -0.00850
O18 0.00356 -0.00316 0.00185
O19 0.00453 -0.00175 0.00694
O20 -0.00441 -0.00801 0.00380
O21 -0.00192 -0.00196 -0.00038
O22 0.00818 0.00611 0.00358
O23 -0.00905 -0.00359 -0.00177
O24 -0.00415 0.00457 0.00058
O25 0.00362 0.00243 -0.00356
O26 0.00294 -0.00183 0.00154
O27 -0.00643 0.02088 -0.02233
O28 -0.00430 -0.00099 -0.00218
O29 0.00128 -0.00139 -0.00038
O30 -0.00095 -0.00118 -0.00185
O31 0.00354 0.00035 0.00483
O32 -0.00615 -0.00335 0.00014
O33 -0.01104 0.00884 0.00289
O34 0.01065 -0.00033 -0.00559
O35 -0.00514 0.00219 0.00518
O36 0.00778 0.00065 0.01053
As1 0.00669 -0.00261 -0.00550
As2 0.00599 -0.01634 0.01141
As3 0.00186 0.00492 -0.00270
As4 0.00312 0.00348 -0.00474
As5 0.01580 0.01073 -0.00151
As6 -0.03696 0.01114 -0.03018
Eu1 0.12474 -0.05485 0.03597
Eu2 -0.00008 -0.00340 -0.00110
W1 0.00427 0.00231 -0.00318
W2 -0.09536 0.02158 -0.00396
W3 -0.00276 -0.00031 -0.00628
W4 0.00466 0.00320 0.02083
W5 -0.00623 -0.00294 0.00018
W6 -0.05157 -0.01839 -0.01247

Eu1 moved by 0.01351 -0.00651 0.00004
O1 -0.00157 0.00029 0.00067
O2 -0.00093 -0.00236 -0.00068
O3 -0.01194 0.00344 0.00002
O4 -0.00334 -0.00395 0.00463
O5 -0.00533 0.00123 -0.00004
O6 -0.00285 0.00052 0.00107
O7 -0.02385 -0.00124 0.02026
O8 0.00352 0.00052 -0.00894
O9 0.00423 -0.00017 0.00201
O10 0.00740 -0.00130 0.00161
O11 0.00478 0.00244 0.00203
O12 -0.01994 -0.00644 -0.02855
O13 -0.00131 0.00110 -0.00035
O14 -0.00457 0.00394 -0.00157
O15 0.00022 -0.00160 0.00494
O16 0.00155 0.00064 -0.00315
O17 -0.01987 -0.00654 0.01809
O18 0.00164 -0.00236 -0.00488
O19 -0.01149 0.01034 0.00324
O20 -0.00277 0.00975 0.00037
O21 -0.00182 -0.00315 -0.00199
O22 -0.01119 -0.00701 -0.00169
O23 -0.00921 -0.00253 -0.00402
O24 -0.00140 -0.00760 0.00123
O25 0.00436 0.00261 -0.00529
O26 0.00222 -0.00151 0.00051
O27 0.01649 -0.02202 0.02967
O28 0.00178 -0.00048 0.00045
O29 0.00030 -0.00056 -0.00156
O30 -0.00637 -0.00207 -0.00336
O31 -0.00418 -0.00262 -0.00412
O32 -0.00201 -0.00477 -0.00322
O33 0.01170 -0.00505 0.00871
O34 -0.00317 0.00036 -0.00036
O35 -0.00449 0.00205 0.00428
O36 -0.00259 0.00486 -0.01379
As1 0.00363 -0.00211 0.00223
As2 0.02017 -0.00491 -0.00880
As3 0.00039 0.00527 -0.00090
As4 0.00733 0.00145 0.00085
As5 0.01088 0.01048 0.00439
As6 0.03929 -0.02151 0.02741
Eu1 -0.12484 0.06207 -0.03675
Eu2 0.00050 -0.00387 0.00209
W1 -0.00457 0.00414 -0.00303
W2 0.09633 -0.01811 0.01319
W3 -0.00220 -0.00070 -0.00328
W4 -0.00516 -0.00979 -0.02721
W5 0.00755 -0.00058 0.01055
W6 0.04667 0.01939 0.00305

Eu1 moved by 0.00082 0.00000 -0.01498
O1 -0.00096 0.00278 0.00768
O2 -0.00512 0.00993 0.01070
O3 -0.01240 0.00747 -0.00546
O4 -0.00357 -0.00604 0.01231
O5 -0.00479 -0.00513 -0.00425
O6 -0.00503 -0.00721 0.01366
O7 0.00680 -0.00565 -0.02136
O8 -0.00632 -0.00233 -0.02002
O9 0.00775 0.00302 0.01605
O10 -0.00140 0.00594 -0.01633
O11 -0.02169 -0.03378 -0.04888
O12 -0.01058 0.00508 -0.01822
O13 0.01231 0.00277 0.02015
O14 -0.01232 0.00303 0.01199
O15 -0.00001 -0.00875 0.02879
O16 0.00454 -0.00147 0.00044
O17 -0.00001 0.00223 -0.00858
O18 0.00262 -0.00156 0.00798
O19 0.00357 -0.00513 0.00222
O20 -0.00558 0.00892 0.00856
O21 -0.00066 -0.00693 0.00563
O22 0.00696 0.00724 -0.00031
O23 -0.00855 -0.00085 0.00371
O24 -0.00447 -0.00908 0.01019
O25 -0.00472 -0.00038 0.00573
O26 0.01243 -0.00562 0.01392
O27 -0.00941 0.03093 -0.05232
O28 0.00256 0.00254 0.01483
O29 0.00172 -0.00682 0.01718
O30 0.00604 0.00148 0.00966
O31 -0.00179 -0.00159 0.00549
O32 -0.00111 -0.00299 0.00585
O33 0.01116 -0.00486 0.00212
O34 -0.01185 0.00040 0.00907
O35 -0.01249 0.00425 0.01341
O36 0.00856 0.00113 0.01770
As1 -0.00062 -0.02212 -0.05781
As2 0.04053 -0.00420 -0.00309
As3 0.00039 0.00380 -0.02272
As4 0.01494 0.00680 -0.02595
As5 0.00915 0.01212 -0.01738
As6 -0.03542 0.00987 -0.02061
Eu1 0.03757 0.01655 0.26888
Eu2 -0.00291 -0.00033 -0.04216
W1 -0.00308 0.01387 -0.04332
W2 -0.00168 0.00291 0.01247
W3 -0.00644 0.00167 -0.04047
W4 -0.00014 -0.01965 -0.06050
W5 0.00282 -0.00216 -0.03081
W6 0.00263 -0.00210 0.00417

Eu1 moved by -0.00082 0.00000 0.01498
O1 -0.00206 -0.00200 -0.00573
O2 -0.00041 -0.00696 -0.00887
O3 -0.00593 -0.00117 -0.00041
O4 -0.00342 -0.00246 -0.00203
O5 0.00099 0.00998 0.00178
O6 -0.00217 0.00547 -0.00937
O7 0.00145 0.00033 0.01245
O8 0.01183 0.00584 0.02218
O9 0.00139 -0.00290 -0.01024
O10 -0.00036 -0.00351 0.01294
O11 0.02154 0.03300 0.04385
O12 0.00282 -0.00169 0.01291
O13 -0.01294 -0.00049 -0.01951
O14 0.00413 0.00507 -0.01514
O15 0.00095 0.00541 -0.01807
O16 0.00310 0.00139 -0.00648
O17 -0.01003 -0.00674 0.01814
O18 0.00247 -0.00395 -0.01148
O19 -0.01063 0.01388 0.00815
O20 -0.00160 -0.00728 -0.00439
O21 -0.00308 0.00184 -0.00800
O22 -0.01009 -0.00827 0.00236
O23 -0.00971 -0.00528 -0.00950
O24 -0.00106 0.00610 -0.00841
O25 0.01267 0.00541 -0.01453
O26 -0.00729 0.00228 -0.01196
O27 0.02027 -0.03338 0.06097
O28 -0.00515 -0.00401 -0.01658
O29 -0.00006 0.00484 -0.01906
O30 -0.01340 -0.00474 -0.01482
O31 0.00130 -0.00067 -0.00459
O32 -0.00716 -0.00516 -0.00887
O33 -0.01121 0.00972 0.01074
O34 0.01944 -0.00038 -0.01505
O35 0.00291 -0.00004 -0.00400
O36 -0.00343 0.00440 -0.02091
As1 0.01086 0.01670 0.05337
As2 -0.01336 -0.01683 0.00594
As3 0.00171 0.00640 0.01935
As4 -0.00465 -0.00186 0.02200
As5 0.01757 0.00908 0.02025
As6 0.03829 -0.02037 0.01736
Eu1 -0.03737 -0.00598 -0.26841
Eu2 0.00338 -0.00693 0.04309
W1 0.00256 -0.00710 0.03684
W2 0.00313 0.00059 -0.00107
W3 0.00141 -0.00266 0.03090
W4 -0.00038 0.01335 0.05474
W5 -0.00151 -0.00137 0.04158
W6 -0.00774 0.00306 -0.01439

W1 moved by 0.00000 -0.01500 0.00000
O1 0.00132 0.00095 0.00280
O2 -0.04405 -0.05250 -0.02053
O3 -0.01341 0.00641 -0.00156
O4 -0.00450 -0.00232 0.00600
O5 -0.00248 -0.00213 -0.00022
O6 0.02431 -0.15575 -0.04984
O7 0.00531 -0.00087 -0.00452
O8 0.00101 0.00131 -0.00172
O9 0.00866 0.01414 0.00365
O10 -0.01624 -0.01748 -0.00988
O11 0.00211 0.03774 -0.01121
O12 -0.00318 0.00107 -0.00295
O13 -0.00483 0.03516 -0.00678
O14 -0.00611 -0.01212 0.00753
O15 0.03186 -0.06509 0.14486
O16 0.00433 -0.03640 0.00961
O17 -0.00387 -0.00189 0.00357
O18 0.00187 0.00777 -0.00339
O19 -0.00333 0.00358 0.00459
O20 -0.00360 0.00071 0.00170
O21 -0.00194 -0.00206 -0.00165
O22 -0.00150 0.00018 0.00039
O23 -0.00908 -0.00342 -0.00331
O24 -0.00277 -0.00129 0.00048
O25 0.00490 0.00295 -0.00501
O26 0.00589 -0.00206 0.00151
O27 0.00407 0.00024 0.00200
O28 -0.00105 -0.00128 -0.00245
O29 0.00057 -0.00001 -0.00290
O30 -0.00550 -0.00243 -0.00391
O31 -0.00093 -0.00109 -0.00105
O32 -0.00371 -0.00411 -0.00260
O33 0.00062 0.00099 0.00367
O34 0.00437 0.00000 -0.00371
O35 -0.00500 0.00577 0.00522
O36 0.00232 0.00282 -0.00338
As1 0.01711 -0.30021 0.04681
As2 0.03482 0.01280 -0.00724
As3 -0.00114 -0.00612 -0.00538
As4 0.00543 0.00213 -0.00042
As5 0.01306 0.01054 0.00277
As6 0.00078 -0.00533 0.00000
Eu1 -0.00117 0.00300 0.01098
Eu2 -0.00376 -0.01079 0.01691
W1 -0.02386 0.54603 -0.12264
W2 -0.00257 0.00188 0.00600
W3 -0.00451 -0.00788 -0.00802
W4 -0.00034 -0.00288 -0.00080
W5 0.00151 -0.00152 0.00806
W6 -0.00183 0.00086 -0.00202

W1 moved by 0.00000 0.01500 0.00000
O1 -0.00436 -0.00029 -0.00085
O2 0.04190 0.07169 0.02755
O3 -0.00501 -0.00011 -0.00421
O4 -0.00252 -0.00615 0.00433
O5 -0.00139 0.00709 -0.00212
O6 -0.02953 0.13064 0.04996
O7 0.00251 -0.00415 -0.00429
O8 0.00409 0.00202 0.00366
O9 0.00063 -0.01384 0.00239
O10 0.01273 0.01897 0.00700
O11 -0.00059 -0.03569 0.00936
O12 -0.00427 0.00215 -0.00217
O13 0.00418 -0.03302 0.00754
O14 -0.00372 0.02020 -0.01049
O15 -0.03036 0.05846 -0.13305
O16 0.00756 0.03600 -0.01724
O17 -0.00570 -0.00232 0.00584
O18 0.00312 -0.01332 0.00008
O19 -0.00366 0.00489 0.00568
O20 -0.00361 0.00098 0.00249
O21 -0.00181 -0.00301 -0.00074
O22 -0.00153 -0.00096 0.00155
O23 -0.00918 -0.00273 -0.00250
O24 -0.00279 -0.00172 0.00134
O25 0.00306 0.00209 -0.00381
O26 -0.00057 -0.00129 0.00054
O27 0.00511 -0.00033 0.00373
O28 -0.00151 -0.00020 0.00064
O29 0.00105 -0.00195 0.00095
O30 -0.00198 -0.00081 -0.00137
O31 0.00029 -0.00118 0.00173
O32 -0.00445 -0.00402 -0.00051
O33 0.00030 0.00233 0.00704
O34 0.00315 0.00003 -0.00229
O35 -0.00463 -0.00150 0.00427
O36 0.00281 0.00271 0.00000
As1 -0.00773 0.29503 -0.04947
As2 -0.00803 -0.03391 0.01008
As3 0.00371 0.01633 0.00179
As4 0.00503 0.00281 -0.00351
As5 0.01364 0.01066 0.00013
As6 0.00136 -0.00487 -0.00335
Eu1 0.00166 0.00434 -0.00984
Eu2 0.00411 0.00318 -0.01567
W1 0.01619 -0.52827 0.11559
W2 0.00489 0.00160 0.00439
W3 -0.00073 0.00693 -0.00205
W4 -0.00018 -0.00365 -0.00540
W5 -0.00008 -0.00200 0.00283
W6 -0.00316 0.00015 -0.00749

W1 moved by -0.01351 0.00651 -0.00004
O1 0.00859 0.01358 0.00432
O2 -0.01085 -0.01111 0.00383
O3 0.00633 -0.01912 0.00343
O4 0.00260 -0.01470 0.00411
O5 0.01562 0.03348 0.01067
O6 -0.03577 0.09446 0.02555
O7 0.01889 -0.00955 -0.01014
O8 0.00452 0.00154 0.00382
O9 0.00341 -0.00557 0.00162
O10 -0.03053 0.00802 0.00494
O11 -0.00338 -0.00839 0.00781
O12 0.00482 0.00363 -0.01244
O13 0.00812 -0.01765 0.00415
O14 -0.00866 0.01042 0.00646
O15 -0.09031 0.04644 -0.12936
O16 -0.43877 0.01408 0.15586
O17 -0.00495 -0.00219 0.00491
O18 0.01738 -0.01130 0.00467
O19 -0.00349 0.00524 0.00494
O20 -0.00358 0.00076 0.00207
O21 -0.00179 -0.00302 -0.00125
O22 -0.00138 -0.00103 0.00104
O23 -0.00913 -0.00264 -0.00301
O24 -0.00276 -0.00144 0.00092
O25 0.00386 0.00230 -0.00471
O26 0.00430 0.00007 -0.00177
O27 0.00532 -0.00048 0.00285
O28 -0.00161 -0.00046 -0.00065
O29 0.00090 -0.00138 -0.00051
O30 -0.00217 -0.00155 -0.00146
O31 -0.00010 -0.00117 0.00077
O32 -0.00424 -0.00404 -0.00134
O33 0.00006 0.00202 0.00540
O34 0.00370 0.00005 -0.00283
O35 0.00522 -0.00193 0.00222
O36 0.00264 0.00275 -0.00136
As1 0.00977 0.11413 -0.02386
As2 -0.08259 -0.01688 -0.09552
As3 -0.02310 0.01076 -0.00996
As4 0.00504 0.00250 -0.00184
As5 0.01356 0.01059 0.00191
As6 0.00103 -0.00498 -0.00109
Eu1 0.00687 0.00683 -0.00650
Eu2 0.00564 0.00196 -0.00642
W1 0.73932 -0.24406 -0.01586
W2 -0.08559 0.00520 0.04794
W3 -0.04820 -0.00102 0.02071
W4 -0.00012 -0.00336 -0.00330
W5 -0.00058 -0.00179 0.00446
W6 -0.00389 -0.00005 -0.00617

W1 moved by 0.01351 -0.00651 0.00004
O1 -0.01149 -0.01269 -0.00217
O2 0.00487 0.01443 -0.00192
O3 -0.02472 0.02551 -0.00928
O4 -0.00961 0.00622 0.00632
O5 -0.01958 -0.02879 -0.01318
O6 0.02784 -0.09877 -0.02221
O7 -0.01127 0.00467 0.00142
O8 0.00062 0.00180 -0.00188
O9 0.00596 0.00600 0.00449
O10 0.02792 -0.00662 -0.00597
O11 0.00501 0.01054 -0.00956
O12 -0.01224 -0.00036 0.00733
O13 -0.00902 0.01957 -0.00356
O14 0.00521 -0.00238 -0.01033
O15 0.09165 -0.05031 0.13833
O16 0.41388 -0.01791 -0.14473
O17 -0.00464 -0.00201 0.00450
O18 -0.01227 0.00595 -0.00811
O19 -0.00349 0.00321 0.00533
O20 -0.00363 0.00092 0.00214
O21 -0.00195 -0.00204 -0.00112
O22 -0.00164 0.00026 0.00090
O23 -0.00913 -0.00352 -0.00278
O24 -0.00280 -0.00156 0.00091
O25 0.00406 0.00272 -0.00405
O26 0.00101 -0.00345 0.00388
O27 0.00388 0.00034 0.00302
O28 -0.00096 -0.00103 -0.00117
O29 0.00077 -0.00059 -0.00137
O30 -0.00541 -0.00174 -0.00388
O31 -0.00052 -0.00111 -0.00006
O32 -0.00392 -0.00409 -0.00176
O33 0.00089 0.00128 0.00527
O34 0.00383 -0.00002 -0.00316
O35 -0.01501 0.00621 0.00732
O36 0.00251 0.00277 -0.00198
As1 0.00066 -0.12007 0.02065
As2 0.11117 -0.00393 0.10043
As3 0.02483 -0.00075 0.00625
As4 0.00544 0.00246 -0.00220
As5 0.01312 0.01062 0.00094
As6 0.00100 -0.00519 -0.00233
Eu1 -0.00642 0.00034 0.00746
Eu2 -0.00542 -0.00961 0.00765
W1 -0.71320 0.25844 -0.00757
W2 0.08798 -0.00197 -0.03737
W3 0.04366 0.00006 -0.03096
W4 -0.00039 -0.00316 -0.00288
W5 0.00208 -0.00172 0.00641
W6 -0.00112 0.00104 -0.00337

W1 moved by 0.00082 0.00000 -0.01498
O1 0.00108 -0.00454 -0.01279
O2 -0.01389 -0.03679 -0.05378
O3 -0.00061 0.00349 -0.01276
O4 -0.00115 -0.00142 -0.00368
O5 0.00425 0.00431 -0.01275
O6 0.00519 0.01210 -0.05328
O7 -0.00110 -0.00225 -0.00079
O8 0.01269 0.00452 0.01583
O9 -0.00467 -0.00973 -0.01227
O10 0.03711 0.00054 -0.02490
O11 -0.00072 -0.00375 -0.01708
O12 -0.01374 0.00062 0.00441
O13 -0.01703 0.00747 -0.02752
O14 -0.02394 0.01220 -0.07260
O15 -0.10681 0.14092 -0.62686
O16 0.22835 0.01029 -0.17305
O17 -0.00839 -0.00353 0.00831
O18 -0.01077 -0.00201 -0.03687
O19 -0.00427 0.00757 0.01103
O20 -0.00389 0.00207 0.00614
O21 -0.00089 -0.00709 0.00388
O22 -0.00165 -0.00378 0.00660
O23 -0.00897 -0.00018 0.00184
O24 -0.00283 -0.00373 0.00524
O25 -0.00095 0.00058 -0.00041
O26 -0.01583 0.00022 -0.00004
O27 0.00823 -0.00248 0.01265
O28 -0.00124 0.00178 0.01026
O29 0.00229 -0.00582 0.01284
O30 0.00989 0.00058 0.01086
O31 0.00442 -0.00124 0.01198
O32 -0.00639 -0.00374 0.00747
O33 -0.00001 0.00631 0.02112
O34 -0.00245 -0.00001 0.00383
O35 0.00276 -0.00096 0.00273
O36 0.00505 0.00223 0.01510
As1 0.01408 -0.03403 0.04793
As2 -0.08079 -0.02119 0.08252
As3 0.00766 0.00871 0.04847
As4 0.00388 0.00459 -0.01750
As5 0.01307 0.01144 -0.01297
As6 0.00179 -0.00352 -0.02140
Eu1 0.00733 0.01769 -0.03931
Eu2 0.01281 0.02660 -0.05696
W1 -0.09968 -0.12264 0.98910
W2 0.05353 -0.00086 0.00149
W3 0.01140 -0.00175 0.02446
W4 0.00067 -0.00560 -0.02499
W5 -0.00627 -0.00255 -0.02182
W6 -0.00858 -0.00166 -0.02969

W1 moved by -0.00082 0.00000 0.01498
O1 -0.00403 0.00538 0.01454
O2 0.00836 0.03997 0.05503
O3 -0.01761 0.00247 0.00719
O4 -0.00586 -0.00713 0.01380
O5 -0.00805 0.00088 0.01056
O6 -0.01254 -0.01277 0.05659
O7 0.00894 -0.00280 -0.00799
O8 -0.00763 -0.00123 -0.01368
O9 0.01372 0.00942 0.01760
O10 -0.03821 0.00017 0.02715
O11 0.00199 0.00562 0.01545
O12 0.00666 0.00260 -0.00957
O13 0.01597 -0.00533 0.02797
O14 0.01560 -0.00396 0.06853
O15 0.09796 -0.13040 0.58851
O16 -0.23113 -0.01027 0.16725
O17 -0.00123 -0.00066 0.00121
O18 0.01568 -0.00355 0.03355
O19 -0.00277 0.00097 -0.00073
O20 -0.00329 -0.00033 -0.00197
O21 -0.00284 0.00193 -0.00623
O22 -0.00142 0.00293 -0.00464
O23 -0.00932 -0.00590 -0.00762
O24 -0.00270 0.00072 -0.00342
O25 0.00886 0.00449 -0.00845
O26 0.02051 -0.00345 0.00206
O27 0.00093 0.00254 -0.00717
O28 -0.00124 -0.00322 -0.01182
O29 -0.00094 0.00399 -0.01491
O30 -0.01706 -0.00384 -0.01593
O31 -0.00510 -0.00104 -0.01132
O32 -0.00179 -0.00438 -0.01054
O33 0.00072 -0.00279 -0.01002
O34 0.00988 0.00005 -0.00972
O35 -0.01224 0.00510 0.00668
O36 0.00008 0.00329 -0.01840
As1 -0.00329 0.03000 -0.05257
As2 0.10843 -0.00001 -0.08028
As3 -0.00519 0.00162 -0.05116
As4 0.00652 0.00032 0.01387
As5 0.01368 0.00977 0.01579
As6 0.00065 -0.00669 0.01807
Eu1 -0.00645 -0.01070 0.04006
Eu2 -0.01177 -0.03347 0.05718
W1 0.11700 0.11384 -0.94682
W2 -0.05237 0.00454 0.00854
W3 -0.01609 0.00064 -0.03314
W4 -0.00124 -0.00103 0.01841
W5 0.00751 -0.00097 0.03238
W6 0.00372 0.00270 0.02018

W2 moved by 0.00000 -0.01500 0.00000
O1 0.00085 -0.00265 0.00065
O2 -0.00074 0.00044 0.00290
O3 -0.05672 -0.06651 -0.01258
O4 -0.00312 -0.00078 0.00307
O5 -0.00333 -0.10713 -0.01322
O6 -0.00288 0.00316 0.00255
O7 0.07901 -0.04649 -0.05450
O8 0.00257 0.00812 0.00304
O9 0.00195 -0.00103 -0.00138
O10 -0.00738 0.02914 -0.00481
O11 -0.00316 0.00950 -0.00118
O12 0.04174 -0.02535 0.03276
O13 0.00443 0.01332 -0.00536
O14 -0.00524 0.02877 0.00731
O15 0.00023 -0.00236 0.00802
O16 -0.01233 -0.01250 0.01023
O17 -0.00414 0.00224 0.00282
O18 0.00807 -0.02368 -0.00537
O19 -0.00286 0.00404 0.00397
O20 -0.00359 0.00071 0.00204
O21 -0.00190 -0.00251 -0.00133
O22 -0.00193 0.00009 0.00175
O23 -0.00914 -0.00308 -0.00303
O24 -0.00275 -0.00137 0.00081
O25 0.00424 0.00258 -0.00479
O26 0.00162 -0.00092 0.00071
O27 0.00340 -0.00031 0.00291
O28 -0.00127 -0.00080 -0.00110
O29 0.00063 -0.00079 -0.00140
O30 -0.00369 -0.00175 -0.00264
O31 -0.00041 -0.00092 0.00003
O32 -0.00402 -0.00388 -0.00181
O33 -0.00003 0.00126 0.00483
O34 0.00405 -0.00004 -0.00317
O35 -0.00516 0.00217 0.00440
O36 0.00258 0.00240 -0.00238
As1 0.00129 -0.01249 -0.00332
As2 0.03475 -0.28611 0.00812
As3 -0.00222 0.01116 0.00820
As4 0.00526 0.00235 -0.00141
As5 0.01342 0.01053 0.00186
As6 0.00093 -0.00150 -0.00311
Eu1 0.02002 -0.00119 0.00258
Eu2 0.00121 -0.00251 0.00068
W1 0.00361 0.00346 -0.00566
W2 -0.09555 0.49331 0.02274
W3 0.00182 -0.00569 -0.00657
W4 -0.00036 -0.00307 -0.00253
W5 0.00045 -0.00166 0.00615
W6 -0.00424 -0.00970 -0.00245

W2 moved by 0.00000 0.01500 0.00000
O1 -0.00387 0.00338 0.00128
O2 -0.00477 0.00251 -0.00112
O3 0.04103 0.08944 0.00591
O4 -0.00391 -0.00772 0.00722
O5 -0.00288 0.09042 0.00753
O6 -0.00428 -0.00491 0.00161
O7 -0.06823 0.03877 0.04278
O8 0.00263 -0.00471 -0.00098
O9 0.00723 0.00105 0.00696
O10 0.00496 -0.02777 0.00303
O11 0.00433 -0.00780 -0.00121
O12 -0.05207 0.02976 -0.04109
O13 -0.00516 -0.01117 0.00615
O14 -0.00303 -0.02065 -0.01062
O15 0.00055 -0.00108 0.00296
O16 0.01879 0.01202 -0.01555
O17 -0.00554 -0.00655 0.00665
O18 -0.00230 0.01815 0.00424
O19 -0.00415 0.00441 0.00637
O20 -0.00359 0.00102 0.00216
O21 -0.00184 -0.00264 -0.00100
O22 -0.00114 -0.00090 0.00023
O23 -0.00914 -0.00301 -0.00273
O24 -0.00279 -0.00165 0.00103
O25 0.00366 0.00246 -0.00401
O26 0.00356 -0.00241 0.00146
O27 0.00577 0.00034 0.00262
O28 -0.00121 -0.00065 -0.00049
O29 0.00079 -0.00109 -0.00058
O30 -0.00355 -0.00147 -0.00256
O31 -0.00024 -0.00135 0.00069
O32 -0.00415 -0.00424 -0.00122
O33 0.00081 0.00221 0.00622
O34 0.00338 0.00007 -0.00272
O35 -0.00451 0.00206 0.00513
O36 0.00256 0.00313 -0.00088
As1 0.00954 0.00767 -0.00023
As2 -0.00975 0.26526 -0.00638
As3 0.00471 -0.00106 -0.01144
As4 0.00516 0.00256 -0.00237
As5 0.01329 0.01069 0.00089
As6 0.00149 -0.00873 -0.00042
Eu1 -0.01959 0.00849 -0.00173
Eu2 -0.00057 -0.00469 -0.00002
W1 -0.00450 0.00315 -0.00067
W2 0.09926 -0.48288 -0.00313
W3 -0.00675 0.00472 -0.00325
W4 -0.00020 -0.00353 -0.00407
W5 0.00088 -0.00186 0.00439
W6 -0.00069 0.01076 -0.00698

W2 moved by -0.01351 0.00651 -0.00004
O1 -0.01061 0.01365 0.00790
O2 0.00896 0.02059 0.00427
O3 -0.02407 0.02240 0.00131
O4 -0.01087 -0.02082 0.01744
O5 -0.02772 0.03612 0.00104
O6 0.00524 -0.02160 0.00249
O7 -0.42177 0.06732 0.26153
O8 -0.00025 -0.00437 -0.00407
O9 0.01503 0.00603 0.01759
O10 0.00698 -0.01754 0.00603
O11 0.01249 -0.00848 0.00309
O12 -0.32836 0.04876 -0.24615
O13 -0.00611 -0.00250 -0.00186
O14 0.01028 -0.00670 -0.00828
O15 0.00070 0.00525 -0.01481
O16 0.05370 0.00505 -0.04814
O17 -0.01081 -0.00644 0.01117
O18 -0.02617 0.01280 0.02832
O19 -0.00869 0.00704 0.00384
O20 -0.00341 0.00299 0.00202
O21 -0.00182 -0.00288 -0.00088
O22 -0.00446 -0.00237 0.00047
O23 -0.00913 -0.00283 -0.00268
O24 -0.00252 -0.00327 0.00125
O25 0.00292 0.00240 -0.00304
O26 0.00516 -0.00234 0.00143
O27 0.00897 -0.00240 -0.00523
O28 -0.00066 -0.00062 0.00008
O29 0.00077 -0.00117 -0.00021
O30 -0.00486 -0.00144 -0.00348
O31 -0.00109 -0.00136 -0.00003
O32 -0.00380 -0.00417 -0.00111
O33 0.00331 0.00177 0.01304
O34 0.00151 -0.00005 -0.00188
O35 -0.00661 0.00218 0.00513
O36 0.00169 0.00317 -0.00276
As1 -0.00640 0.00301 -0.00794
As2 0.00046 0.10541 -0.01023
As3 0.01489 -0.00794 -0.06219
As4 0.00572 0.00236 -0.00254
As5 0.01259 0.01069 0.00067
As6 0.01024 -0.00751 0.01313
Eu1 -0.08085 0.05401 -0.00638
Eu2 -0.00404 -0.01009 0.00194
W1 -0.08960 -0.00017 0.04033
W2 0.90179 -0.29896 -0.00430
W3 -0.00288 0.00486 0.00390
W4 -0.00123 -0.00407 -0.00983
W5 0.00367 -0.00159 0.00421
W6 0.01170 0.00582 -0.00555

W2 moved by 0.01351 -0.00651 0.00004
O1 0.00770 -0.01291 -0.00602
O2 -0.01463 -0.01763 -0.00232
O3 0.00606 -0.01534 -0.00674
O4 0.00398 0.01245 -0.00731
O5 0.02356 -0.03192 -0.00318
O6 -0.01259 0.02004 0.00176
O7 0.40385 -0.06999 -0.24837
O8 0.00539 0.00767 0.00620
O9 -0.00607 -0.00616 -0.01239
O10 -0.01003 0.01880 -0.00772
O11 -0.01097 0.01046 -0.00504
O12 0.33822 -0.04617 0.26107
O13 0.00571 0.00479 0.00256
O14 -0.01873 0.01479 0.00494
O15 0.00008 -0.00871 0.02590
O16 -0.04613 -0.00515 0.04221
O17 0.00124 0.00226 -0.00176
O18 0.02975 -0.01794 -0.03353
O19 0.00168 0.00148 0.00642
O20 -0.00377 -0.00128 0.00212
O21 -0.00192 -0.00225 -0.00150
O22 0.00139 0.00152 0.00147
O23 -0.00915 -0.00327 -0.00312
O24 -0.00301 0.00027 0.00055
O25 0.00510 0.00266 -0.00587
O26 -0.00002 -0.00098 0.00065
O27 0.00015 0.00244 0.01058
O28 -0.00184 -0.00085 -0.00180
O29 0.00068 -0.00069 -0.00188
O30 -0.00241 -0.00179 -0.00178
O31 0.00043 -0.00091 0.00068
O32 -0.00436 -0.00396 -0.00200
O33 -0.00250 0.00164 -0.00217
O34 0.00599 0.00008 -0.00408
O35 -0.00296 0.00205 0.00432
O36 0.00341 0.00236 -0.00067
As1 0.01656 -0.00802 0.00375
As2 0.02697 -0.12608 0.01327
As3 -0.01286 0.01830 0.05933
As4 0.00468 0.00253 -0.00114
As5 0.01412 0.01052 0.00223
As6 -0.00774 -0.00274 -0.01636
Eu1 0.08145 -0.04669 0.00788
Eu2 0.00460 0.00293 -0.00091
W1 0.09077 0.00673 -0.04765
W2 -0.89124 0.29982 -0.02528
W3 -0.00220 -0.00592 -0.01344
W4 0.00069 -0.00248 0.00353
W5 -0.00238 -0.00192 0.00657
W6 -0.01674 -0.00483 -0.00393

W2 moved by 0.00082 0.00000 -0.01498
O1 -0.00718 0.02093 0.01722
O2 0.00072 -0.01085 -0.00970
O3 -0.01245 0.05365 -0.04624
O4 -0.00897 -0.02300 0.02132
O5 -0.01099 -0.05207 -0.04621
O6 -0.00038 0.01023 -0.00599
O7 0.28174 -0.04522 -0.28216
O8 0.00453 0.00494 0.00227
O9 0.01667 0.00696 0.02631
O10 -0.00199 0.00929 -0.02745
O11 -0.00637 -0.01055 -0.03902
O12 -0.20965 0.02463 -0.28662
O13 -0.00054 0.00037 -0.01259
O14 -0.01157 0.00288 -0.01980
O15 0.00249 -0.00461 0.01669
O16 -0.01833 0.00211 -0.02677
O17 -0.00716 -0.00419 0.00751
O18 -0.03341 0.00336 -0.09737
O19 -0.00449 0.00129 0.01550
O20 -0.00395 0.00279 0.00722
O21 -0.00085 -0.00691 0.00564
O22 -0.00309 0.00006 0.00917
O23 -0.00880 -0.00054 0.00359
O24 -0.00293 -0.00465 0.00629
O25 -0.00403 0.00009 0.00548
O26 0.00999 -0.00383 0.01040
O27 0.00388 -0.00009 0.01300
O28 -0.00038 0.00172 0.01201
O29 0.00273 -0.00625 0.01523
O30 0.00533 0.00140 0.00798
O31 0.00505 -0.00114 0.01361
O32 -0.00666 -0.00389 0.00919
O33 0.00132 0.00607 0.02410
O34 -0.00385 -0.00012 0.00538
O35 -0.01141 0.00350 0.01093
O36 0.00520 0.00230 0.01987
As1 -0.00967 0.00264 0.04594
As2 0.01924 -0.01232 0.04188
As3 -0.00190 -0.00385 -0.10754
As4 0.00414 0.00518 -0.02250
As5 0.01183 0.01178 -0.01832
As6 0.00799 -0.00500 -0.03641
Eu1 -0.00145 0.00749 0.00694
Eu2 -0.00449 -0.00409 -0.03642
W1 0.05344 0.00426 -0.00671
W2 -0.03360 0.01895 0.85047
W3 -0.00322 -0.00076 -0.01608
W4 0.00006 -0.00585 -0.02998
W5 -0.00022 -0.00264 -0.02851
W6 -0.00235 0.00352 -0.02875

W2 moved by -0.00082 0.00000 0.01498
O1 0.00413 -0.01985 -0.01509
O2 -0.00624 0.01373 0.01139
O3 -0.00568 -0.04924 0.04129
O4 0.00195 0.01424 -0.01090
O5 0.00743 0.05842 0.04472
O6 -0.00680 -0.01184 0.01005
O7 -0.29218 0.04361 0.28220
O8 0.00077 -0.00155 0.00000
O9 -0.00747 -0.00693 -0.02063
O10 -0.00099 -0.00782 0.02548
O11 0.00779 0.01232 0.03679
O12 0.21971 -0.02387 0.29302
O13 -0.00012 0.00188 0.01301
O14 0.00326 0.00525 0.01619
O15 -0.00168 0.00121 -0.00583
O16 0.02638 -0.00208 0.01977
O17 -0.00261 -0.00005 0.00205
O18 0.03383 -0.00759 0.08544
O19 -0.00249 0.00739 -0.00536
O20 -0.00325 -0.00104 -0.00302
O21 -0.00289 0.00177 -0.00798
O22 0.00009 -0.00099 -0.00725
O23 -0.00947 -0.00556 -0.00935
O24 -0.00261 0.00161 -0.00443
O25 0.01189 0.00494 -0.01424
O26 -0.00483 0.00053 -0.00831
O27 0.00546 0.00001 -0.00722
O28 -0.00212 -0.00317 -0.01362
O29 -0.00128 0.00434 -0.01713
O30 -0.01262 -0.00462 -0.01314
O31 -0.00571 -0.00114 -0.01288
O32 -0.00150 -0.00422 -0.01224
O33 -0.00056 -0.00257 -0.01293
O34 0.01125 0.00015 -0.01126
O35 0.00178 0.00071 -0.00145
O36 -0.00003 0.00321 -0.02313
As1 0.01989 -0.00752 -0.04914
As2 0.00758 -0.00865 -0.03803
As3 0.00384 0.01388 0.10202
As4 0.00634 -0.00024 0.01862
As5 0.01488 0.00944 0.02110
As6 -0.00593 -0.00510 0.03315
Eu1 0.00206 -0.00011 -0.00644
Eu2 0.00514 -0.00315 0.03702
W1 -0.05269 0.00230 0.00028
W2 0.03972 -0.01747 -0.85067
W3 -0.00179 -0.00026 0.00669
W4 -0.00060 -0.00077 0.02336
W5 0.00160 -0.00087 0.03904
W6 -0.00261 -0.00267 0.01905

W3 moved by 0.00000 -0.01500 0.00000
O1 -0.04399 -0.05620 -0.00973
O2 -0.00460 0.00531 0.00117
O3 -0.00677 0.00446 -0.00379
O4 -0.00967 -0.12980 -0.00528
O5 -0.00222 0.00339 -0.00060
O6 -0.00518 -0.00647 0.00505
O7 0.00378 -0.00254 -0.00476
O8 0.00211 0.00135 0.00066
O9 -0.00375 0.03483 0.00184
O10 -0.00243 0.00137 0.00185
O11 -0.00259 -0.00121 -0.00623
O12 -0.00526 0.00262 -0.00328
O13 -0.00810 -0.01087 -0.01020
O14 -0.00660 -0.01453 0.00569
O15 -0.00292 0.00304 0.00670
O16 0.00715 0.00516 -0.00057
O17 -0.00421 -0.00195 0.00415
O18 0.00084 0.02782 -0.01282
O19 -0.00352 0.00420 0.00481
O20 -0.00358 0.00090 0.00179
O21 -0.00123 -0.00401 -0.00079
O22 -0.00154 -0.00032 0.00065
O23 -0.00930 -0.00160 -0.00466
O24 -0.00277 -0.00160 0.00065
O25 0.00487 0.00887 -0.00414
O26 0.07583 -0.05092 0.06632
O27 0.00431 0.00020 0.00206
O28 -0.00204 -0.00129 -0.00330
O29 0.00009 -0.00069 -0.00204
O30 -0.00454 0.00320 0.00013
O31 -0.00061 -0.00129 -0.00066
O32 -0.00380 -0.00445 -0.00240
O33 0.00045 0.00134 0.00413
O34 0.00381 0.00018 -0.00299
O35 0.03093 -0.03581 -0.01370
O36 0.00254 0.00310 -0.00219
As1 0.02128 0.00550 -0.00006
As2 0.00625 -0.00554 0.00171
As3 0.02348 -0.27078 0.02099
As4 0.00499 0.00242 -0.00066
As5 0.01244 0.01441 0.00635
As6 0.00130 -0.00518 -0.00056
Eu1 0.00134 0.00477 0.00256
Eu2 0.02465 -0.01018 0.00412
W1 -0.00440 -0.00407 -0.00477
W2 0.00423 -0.00344 0.00545
W3 -0.08836 0.50053 -0.04682
W4 0.00015 -0.00295 -0.00097
W5 -0.00025 -0.01197 0.00215
W6 -0.00260 0.00066 -0.00296

W3 moved by 0.00000 0.01500 0.00000
O1 0.04284 0.07366 0.01580
O2 -0.00090 -0.00236 0.00067
O3 -0.01154 0.00160 -0.00200
O4 -0.00061 0.09883 0.01585
O5 -0.00154 0.00178 -0.00179
O6 -0.00196 0.00485 -0.00089
O7 0.00411 -0.00250 -0.00412
O8 0.00290 0.00190 0.00138
O9 0.01298 -0.03483 0.00399
O10 0.00001 0.00009 -0.00352
O11 0.00386 0.00297 0.00406
O12 -0.00210 0.00063 -0.00203
O13 0.00590 0.01281 0.00921
O14 -0.00082 0.02278 -0.00972
O15 0.00350 -0.00660 0.00459
O16 0.00020 -0.00525 -0.00538
O17 -0.00535 -0.00222 0.00528
O18 0.00414 -0.03323 0.00958
O19 -0.00350 0.00430 0.00542
O20 -0.00360 0.00081 0.00234
O21 -0.00250 -0.00119 -0.00164
O22 -0.00152 -0.00048 0.00125
O23 -0.00900 -0.00444 -0.00117
O24 -0.00277 -0.00137 0.00113
O25 0.00301 -0.00376 -0.00464
O26 -0.06915 0.04460 -0.06200
O27 0.00483 -0.00014 0.00338
O28 -0.00043 -0.00014 0.00164
O29 0.00121 -0.00111 -0.00012
O30 -0.00283 -0.00653 -0.00536
O31 -0.00011 -0.00099 0.00122
O32 -0.00435 -0.00368 -0.00075
O33 0.00027 0.00213 0.00682
O34 0.00369 -0.00014 -0.00296
O35 -0.04406 0.04076 0.02619
O36 0.00257 0.00243 -0.00128
As1 -0.01083 -0.01041 -0.00379
As2 0.02072 -0.01565 0.00131
As3 -0.02299 0.28098 -0.02345
As4 0.00544 0.00247 -0.00276
As5 0.01431 0.00676 -0.00326
As6 0.00106 -0.00504 -0.00258
Eu1 -0.00039 0.00241 -0.00172
Eu2 -0.02381 0.00295 -0.00353
W1 0.00392 0.01074 -0.00192
W2 -0.00277 0.00697 0.00554
W3 0.08929 -0.49337 0.02901
W4 -0.00072 -0.00366 -0.00539
W5 0.00164 0.00849 0.00845
W6 -0.00228 0.00039 -0.00632

W3 moved by -0.01351 0.00651 -0.00004
O1 -0.02343 0.02864 0.00490
O2 0.01117 -0.01646 0.00120
O3 -0.01711 0.00088 -0.00041
O4 -0.03834 0.02177 0.01156
O5 -0.00853 -0.00347 -0.00564
O6 0.01095 0.02302 0.00231
O7 0.00462 -0.00286 -0.00400
O8 0.00275 0.00205 0.00078
O9 0.01211 -0.02092 0.00219
O10 0.01101 0.00391 -0.01694
O11 0.01039 0.00796 0.01608
O12 -0.00392 0.00150 -0.00244
O13 0.00176 0.01206 0.02805
O14 0.00040 0.01226 -0.04337
O15 0.01292 -0.00826 0.00018
O16 0.00675 -0.00308 -0.00739
O17 -0.00624 -0.00229 0.00596
O18 0.00281 -0.01152 0.00397
O19 -0.00353 0.00439 0.00557
O20 -0.00272 -0.00160 0.00118
O21 -0.00559 0.00020 0.00053
O22 -0.00152 -0.00060 0.00146
O23 -0.01311 -0.00609 -0.00061
O24 -0.00203 0.00094 0.00059
O25 -0.00064 -0.00337 0.00047
O26 -0.32129 0.08020 -0.24629
O27 0.00511 -0.00049 0.00429
O28 0.00205 -0.00137 0.00917
O29 0.00371 -0.00210 -0.00462
O30 -0.00825 -0.00646 -0.00939
O31 -0.00071 -0.00080 0.00058
O32 -0.00524 -0.00372 0.00065
O33 0.00002 0.00243 0.00820
O34 0.00307 -0.00027 -0.00235
O35 -0.43446 0.04135 0.26116
O36 0.00280 0.00267 -0.00079
As1 -0.06610 -0.01502 -0.04253
As2 0.05402 -0.01422 0.03341
As3 -0.01357 0.11428 -0.00178
As4 0.00469 0.00094 0.00194
As5 0.02193 0.00918 -0.01498
As6 0.00030 -0.00489 -0.00365
Eu1 -0.00269 -0.00193 -0.00443
Eu2 -0.08181 0.04622 -0.00080
W1 -0.04528 0.00479 0.00765
W2 0.00073 0.00788 0.00480
W3 0.90780 -0.29856 0.00267
W4 -0.00155 -0.00405 -0.00981
W5 0.01458 0.00429 0.00753
W6 -0.00080 0.00058 -0.00678

W3 moved by 0.01351 -0.00651 0.00004
O1 0.02082 -0.02641 -0.00265
O2 -0.01657 0.01925 0.00055
O3 -0.00116 0.00522 -0.00534
O4 0.03125 -0.03107 -0.00177
O5 0.00474 0.00853 0.00328
O6 -0.01808 -0.02464 0.00175
O7 0.00323 -0.00216 -0.00477
O8 0.00234 0.00125 0.00125
O9 -0.00350 0.02065 0.00338
O10 -0.01357 -0.00246 0.01526
O11 -0.00881 -0.00599 -0.01789
O12 -0.00345 0.00175 -0.00276
O13 -0.00081 -0.01001 -0.02578
O14 -0.00955 -0.00391 0.04001
O15 -0.01208 0.00499 0.01045
O16 0.00084 0.00306 0.00144
O17 -0.00335 -0.00188 0.00349
O18 0.00220 0.00595 -0.00693
O19 -0.00348 0.00409 0.00472
O20 -0.00448 0.00330 0.00303
O21 0.00186 -0.00534 -0.00290
O22 -0.00152 -0.00019 0.00048
O23 -0.00516 0.00003 -0.00518
O24 -0.00352 -0.00394 0.00126
O25 0.00844 0.00835 -0.00925
O26 0.30859 -0.08013 0.22777
O27 0.00405 0.00042 0.00146
O28 -0.00464 -0.00008 -0.01085
O29 -0.00228 0.00021 0.00276
O30 0.00097 0.00328 0.00425
O31 0.00006 -0.00148 0.00011
O32 -0.00293 -0.00440 -0.00372
O33 0.00082 0.00100 0.00272
O34 0.00440 0.00030 -0.00358
O35 0.45047 -0.03675 -0.27357
O36 0.00234 0.00285 -0.00254
As1 0.07638 0.00997 0.03926
As2 -0.02694 -0.00699 -0.03013
As3 0.01656 -0.10330 -0.00184
As4 0.00577 0.00401 -0.00578
As5 0.00482 0.01201 0.01790
As6 0.00186 -0.00528 0.00027
Eu1 0.00354 0.00908 0.00505
Eu2 0.08299 -0.05344 0.00105
W1 0.04449 0.00178 -0.01353
W2 0.00059 -0.00432 0.00584
W3 -0.92217 0.29271 0.02827
W4 0.00098 -0.00254 0.00337
W5 -0.01323 -0.00781 0.00312
W6 -0.00415 0.00044 -0.00274

W3 moved by 0.00082 0.00000 -0.01498
O1 -0.00056 -0.05576 -0.05350
O2 0.00931 -0.01042 0.00109
O3 -0.01184 -0.00827 0.00717
O4 0.01132 0.04890 -0.03882
O5 -0.00178 0.01689 0.01013
O6 0.00822 0.01600 -0.00141
O7 -0.00258 -0.00100 0.00216
O8 0.01041 0.00490 0.01144
O9 -0.00804 -0.00647 -0.02137
O10 -0.01024 -0.00286 0.01199
O11 0.00976 0.00934 0.02067
O12 0.00135 0.00007 0.00484
O13 -0.02084 0.01130 -0.08227
O14 -0.01745 0.00560 -0.00910
O15 0.00269 0.00961 -0.03582
O16 0.00106 -0.00167 0.00078
O17 -0.01167 -0.00389 0.01221
O18 0.00280 -0.00465 -0.02178
O19 -0.00423 0.00729 0.01183
O20 -0.00389 0.00208 0.00698
O21 -0.00147 -0.00085 0.00762
O22 -0.00171 -0.00369 0.00735
O23 -0.00830 -0.00558 0.00539
O24 -0.00269 -0.00375 0.00572
O25 0.00225 -0.00001 -0.00250
O26 -0.20434 0.05539 -0.28065
O27 0.00860 -0.00295 0.01472
O28 0.00256 0.00021 0.01169
O29 0.00066 -0.00352 0.01018
O30 -0.00181 0.00103 -0.00099
O31 0.00431 -0.00107 0.01363
O32 -0.00577 -0.00374 0.00956
O33 0.00024 0.00672 0.02305
O34 -0.00240 -0.00025 0.00352
O35 0.31696 -0.01285 -0.29358
O36 0.00523 0.00219 0.01617
As1 -0.06146 -0.01599 -0.03733
As2 0.03021 -0.00769 -0.06161
As3 0.01154 -0.00790 0.03535
As4 0.00404 0.00471 -0.01959
As5 0.00875 0.01278 -0.02824
As6 0.00094 -0.00346 -0.02480
Eu1 -0.00329 -0.00025 -0.03498
Eu2 -0.00711 -0.00016 0.00933
W1 0.02952 0.00042 0.02631
W2 0.00932 -0.00015 -0.00557
W3 -0.09439 -0.03532 0.83306
W4 -0.00038 -0.00595 -0.02764
W5 0.00006 -0.00412 -0.01844
W6 -0.00390 -0.00118 -0.03392

W3 moved by -0.00082 0.00000 0.01498
O1 -0.00213 0.05626 0.05501
O2 -0.01499 0.01356 0.00073
O3 -0.00628 0.01460 -0.01310
O4 -0.01799 -0.05604 0.04848
O5 -0.00191 -0.01197 -0.01260
O6 -0.01564 -0.01805 0.00564
O7 0.01067 -0.00404 -0.01106
O8 -0.00527 -0.00155 -0.00945
O9 0.01690 0.00643 0.02707
O10 0.00777 0.00435 -0.01369
O11 -0.00829 -0.00746 -0.02273
O12 -0.00863 0.00316 -0.01009
O13 0.02377 -0.01006 0.08953
O14 0.00827 0.00251 0.00731
O15 -0.00181 -0.01306 0.04695
O16 0.00641 0.00167 -0.00669
O17 0.00208 -0.00035 -0.00281
O18 0.00231 -0.00089 0.01910
O19 -0.00277 0.00122 -0.00159
O20 -0.00329 -0.00041 -0.00286
O21 -0.00224 -0.00414 -0.00992
O22 -0.00134 0.00287 -0.00543
O23 -0.00991 -0.00064 -0.01111
O24 -0.00285 0.00079 -0.00395
O25 0.00597 0.00512 -0.00655
O26 0.19347 -0.05425 0.27182
O27 0.00056 0.00294 -0.00923
O28 -0.00502 -0.00174 -0.01366
O29 0.00082 0.00171 -0.01242
O30 -0.00560 -0.00430 -0.00433
O31 -0.00503 -0.00119 -0.01304
O32 -0.00233 -0.00440 -0.01273
O33 0.00065 -0.00342 -0.01243
O34 0.00993 0.00027 -0.00952
O35 -0.30715 0.01553 0.29443
O36 -0.00011 0.00334 -0.01962
As1 0.07370 0.01131 0.03440
As2 -0.00423 -0.01357 0.06572
As3 -0.00900 0.01868 -0.04000
As4 0.00642 0.00016 0.01595
As5 0.01771 0.00846 0.03106
As6 0.00138 -0.00678 0.02159
Eu1 0.00363 0.00758 0.03634
Eu2 0.00777 -0.00719 -0.00787
W1 -0.03036 0.00617 -0.03306
W2 -0.00821 0.00367 0.01615
W3 0.08224 0.03093 -0.83118
W4 -0.00014 -0.00054 0.02160
W5 0.00113 0.00055 0.02938
W6 -0.00109 0.00219 0.02454
```

### The stretched cell

Its vectors, as rows in Å, are:

```
  0.0000   -6.4519    0.0000
 -6.7210    3.2260    0.0039
  0.8998    0.0000  -15.3418
```

It returned this stress in GPa, positive in tension:

```
0.9240  0.0000  0.0057
0.0000  0.9463  0.0000
0.0057  0.0000  0.9217
```

So its pressure is -0.9360 GPa from the relaxed cell's 0.0053, at a volume +1.20% from it. The largest force left on an atom is 17.3 meV/Å. Its displaced cells returned these forces in eV/Å, with the shifts in Å:

```
at rest
O1 -0.00202 0.00140 0.00121
O2 -0.00205 0.00173 0.00059
O3 -0.00902 0.00293 -0.00191
O4 -0.00359 -0.00517 0.00422
O5 -0.00193 0.00277 -0.00151
O6 -0.00308 -0.00157 0.00102
O7 0.00402 -0.00284 -0.00480
O8 0.00254 0.00129 0.00174
O9 0.00474 -0.00073 0.00163
O10 -0.00040 0.00062 0.00040
O11 -0.00079 0.00042 -0.00143
O12 -0.00314 0.00107 -0.00297
O13 -0.00066 0.00096 -0.00056
O14 -0.00392 0.00376 -0.00146
O15 -0.00111 -0.00244 0.00596
O16 0.00370 -0.00011 -0.00233
O17 -0.00478 -0.00251 0.00534
O18 0.00200 -0.00215 -0.00204
O19 -0.00359 0.00517 0.00422
O20 -0.00308 0.00157 0.00102
O21 -0.00193 -0.00277 -0.00151
O22 -0.00202 -0.00140 0.00121
O23 -0.00902 -0.00293 -0.00191
O24 -0.00205 -0.00173 0.00059
O25 0.00402 0.00284 -0.00480
O26 0.00254 -0.00129 0.00174
O27 0.00474 0.00073 0.00163
O28 -0.00040 -0.00062 0.00040
O29 -0.00079 -0.00042 -0.00143
O30 -0.00314 -0.00107 -0.00297
O31 -0.00066 -0.00096 -0.00056
O32 -0.00392 -0.00376 -0.00146
O33 -0.00111 0.00244 0.00596
O34 0.00370 0.00011 -0.00233
O35 -0.00478 0.00251 0.00534
O36 0.00200 0.00215 -0.00204
As1 0.00444 -0.00242 -0.00073
As2 0.01360 -0.01059 0.00118
As3 0.00256 0.00546 -0.00038
As4 0.00444 0.00242 -0.00073
As5 0.01360 0.01059 0.00118
As6 0.00256 -0.00546 -0.00038
Eu1 0.00112 0.00331 0.00043
Eu2 0.00112 -0.00331 0.00043
W1 -0.00086 0.00385 -0.00448
W2 0.00045 0.00197 0.00507
W3 -0.00184 -0.00124 -0.00422
W4 -0.00086 -0.00385 -0.00448
W5 0.00045 -0.00197 0.00507
W6 -0.00184 0.00124 -0.00422

O1 moved by 0.00000 -0.01500 0.00000
O1 -0.14180 0.42857 0.09031
O2 0.00268 -0.00164 0.00050
O3 -0.01088 -0.00244 -0.00133
O4 -0.01808 -0.13858 0.02502
O5 -0.00176 0.00815 -0.00102
O6 0.00033 0.00100 0.00083
O7 0.00508 -0.00339 -0.00810
O8 0.00196 0.00098 0.00071
O9 0.03293 -0.00118 0.01383
O10 -0.00158 0.00006 0.00257
O11 0.00143 0.00182 0.00157
O12 -0.00778 0.00220 -0.00578
O13 0.02287 -0.02562 0.03317
O14 -0.01626 -0.00460 0.01111
O15 -0.00391 -0.00454 0.00817
O16 -0.00738 -0.00364 -0.00519
O17 -0.00427 -0.00233 0.00467
O18 0.01126 -0.01866 -0.03368
O19 -0.00352 0.00511 0.00343
O20 -0.00305 0.00130 0.00025
O21 -0.00172 -0.00421 -0.00257
O22 -0.00198 -0.00127 0.00051
O23 -0.00903 -0.00173 -0.00288
O24 -0.00207 -0.00144 -0.00001
O25 0.00295 0.00279 -0.00231
O26 -0.02907 -0.01491 -0.02061
O27 0.00462 0.00083 0.00044
O28 -0.00129 -0.00052 -0.00237
O29 -0.00008 -0.00057 -0.00285
O30 -0.00413 -0.00263 -0.00281
O31 -0.00129 -0.00094 -0.00202
O32 -0.00364 -0.00385 -0.00287
O33 -0.00111 0.00187 0.00370
O34 0.00392 0.00018 -0.00268
O35 0.02376 -0.01580 -0.01100
O36 0.00186 0.00223 -0.00348
As1 -0.01959 -0.00743 -0.00920
As2 0.01354 -0.00943 -0.00857
As3 0.12282 -0.11795 -0.03504
As4 0.00475 0.00204 0.00125
As5 0.01317 0.01046 0.00568
As6 0.00242 -0.00552 0.00219
Eu1 0.00106 0.00291 0.00266
Eu2 -0.00293 -0.01004 -0.00722
W1 0.01338 0.00488 -0.00827
W2 0.01419 -0.00032 0.02648
W3 -0.00331 -0.06895 -0.05955
W4 -0.00038 -0.00331 -0.00119
W5 0.00254 -0.00128 0.00467
W6 -0.00166 0.00130 -0.00112

O1 moved by 0.00000 0.01500 0.00000
O1 0.15315 -0.42408 -0.08739
O2 -0.00669 0.00502 0.00067
O3 -0.00720 0.00824 -0.00248
O4 0.01041 0.12856 -0.01662
O5 -0.00209 -0.00259 -0.00204
O6 -0.00647 -0.00408 0.00116
O7 0.00296 -0.00229 -0.00150
O8 0.00311 0.00159 0.00271
O9 -0.02314 -0.00055 -0.01016
O10 0.00077 0.00117 -0.00178
O11 -0.00294 -0.00093 -0.00436
O12 0.00140 -0.00003 -0.00017
O13 -0.02350 0.02700 -0.03314
O14 0.00828 0.01221 -0.01390
O15 0.00170 -0.00040 0.00383
O16 0.01470 0.00331 0.00055
O17 -0.00525 -0.00268 0.00597
O18 -0.00757 0.01421 0.02986
O19 -0.00365 0.00520 0.00500
O20 -0.00312 0.00182 0.00179
O21 -0.00213 -0.00135 -0.00047
O22 -0.00205 -0.00152 0.00189
O23 -0.00901 -0.00411 -0.00094
O24 -0.00204 -0.00202 0.00118
O25 0.00503 0.00286 -0.00719
O26 0.03297 0.01266 0.02328
O27 0.00482 0.00060 0.00288
O28 0.00046 -0.00071 0.00308
O29 -0.00146 -0.00031 -0.00002
O30 -0.00222 0.00041 -0.00312
O31 -0.00005 -0.00099 0.00087
O32 -0.00419 -0.00368 -0.00009
O33 -0.00109 0.00297 0.00810
O34 0.00349 0.00003 -0.00199
O35 -0.03200 0.02039 0.02090
O36 0.00214 0.00207 -0.00065
As1 0.02807 0.00236 0.00762
As2 0.01366 -0.01183 0.01097
As3 -0.13247 0.14276 0.03770
As4 0.00414 0.00280 -0.00271
As5 0.01401 0.01071 -0.00320
As6 0.00261 -0.00537 -0.00292
Eu1 0.00122 0.00369 -0.00173
Eu2 0.00507 0.00327 0.00782
W1 -0.01488 0.00299 -0.00069
W2 -0.01317 0.00431 -0.01606
W3 -0.00099 0.05205 0.04688
W4 -0.00131 -0.00437 -0.00765
W5 -0.00154 -0.00259 0.00548
W6 -0.00202 0.00117 -0.00723

O1 moved by -0.01352 0.00649 0.00001
O1 0.29922 -0.32754 -0.05529
O2 -0.00679 0.00292 0.00072
O3 -0.00680 0.00691 -0.00176
O4 0.01417 0.06852 -0.00968
O5 -0.00151 -0.00089 -0.00162
O6 -0.00859 -0.00195 0.00041
O7 0.00355 -0.00267 -0.00264
O8 0.00268 0.00138 0.00219
O9 -0.03220 0.00858 -0.01366
O10 -0.00128 0.00111 -0.00031
O11 -0.00256 -0.00078 -0.00476
O12 0.00085 0.00030 -0.00140
O13 -0.01653 0.02677 -0.02702
O14 -0.00314 0.00018 -0.00146
O15 -0.00436 -0.00489 0.00465
O16 0.00548 -0.00197 -0.00579
O17 -0.00489 -0.00256 0.00557
O18 -0.00017 0.01202 0.02350
O19 -0.00365 0.00519 0.00466
O20 -0.00308 0.00162 0.00132
O21 -0.00180 -0.00231 -0.00090
O22 -0.00207 -0.00147 0.00159
O23 -0.00883 -0.00343 -0.00118
O24 -0.00199 -0.00173 0.00078
O25 0.00623 0.00307 -0.00733
O26 0.01994 -0.01152 0.00364
O27 0.00469 0.00070 0.00231
O28 0.00051 -0.00077 0.00134
O29 -0.00166 0.00023 -0.00181
O30 -0.00226 -0.00105 -0.00111
O31 -0.00055 -0.00094 -0.00005
O32 -0.00389 -0.00371 -0.00080
O33 -0.00109 0.00270 0.00704
O34 0.00347 0.00006 -0.00202
O35 -0.01980 0.02407 0.01568
O36 0.00217 0.00209 -0.00105
As1 0.02484 -0.00082 0.00745
As2 0.01161 -0.01245 0.00409
As3 -0.23248 0.20656 0.04757
As4 0.00421 0.00247 -0.00090
As5 0.01310 0.01047 -0.00113
As6 0.00264 -0.00539 -0.00190
Eu1 0.00169 0.00397 -0.00009
Eu2 0.00985 0.00603 0.01138
W1 0.00360 0.00587 -0.00021
W2 -0.01367 0.00488 -0.01005
W3 -0.04272 -0.01503 0.01806
W4 -0.00095 -0.00411 -0.00602
W5 -0.00337 -0.00193 0.00358
W6 -0.00187 0.00123 -0.00560

O1 moved by 0.01352 -0.00649 -0.00001
O1 -0.28354 0.30759 0.05229
O2 0.00267 0.00048 0.00046
O3 -0.01126 -0.00099 -0.00203
O4 -0.02111 -0.07767 0.01789
O5 -0.00236 0.00635 -0.00142
O6 0.00248 -0.00115 0.00168
O7 0.00432 -0.00297 -0.00683
O8 0.00232 0.00115 0.00122
O9 0.03993 -0.00952 0.01662
O10 0.00049 0.00012 0.00111
O11 0.00095 0.00163 0.00191
O12 -0.00720 0.00189 -0.00451
O13 0.01524 -0.02526 0.02633
O14 -0.00451 0.00748 -0.00163
O15 0.00212 -0.00002 0.00731
O16 0.00186 0.00171 0.00109
O17 -0.00461 -0.00241 0.00508
O18 0.00395 -0.01586 -0.02663
O19 -0.00352 0.00511 0.00379
O20 -0.00310 0.00150 0.00075
O21 -0.00206 -0.00321 -0.00209
O22 -0.00195 -0.00129 0.00084
O23 -0.00922 -0.00243 -0.00260
O24 -0.00211 -0.00172 0.00041
O25 0.00169 0.00256 -0.00219
O26 -0.01488 0.00948 -0.00008
O27 0.00470 0.00070 0.00116
O28 -0.00130 -0.00044 -0.00048
O29 0.00003 -0.00106 -0.00108
O30 -0.00417 -0.00115 -0.00480
O31 -0.00078 -0.00099 -0.00108
O32 -0.00395 -0.00381 -0.00211
O33 -0.00114 0.00220 0.00492
O34 0.00391 0.00016 -0.00261
O35 0.01028 -0.01959 -0.00520
O36 0.00185 0.00220 -0.00301
As1 -0.01589 -0.00409 -0.00890
As2 0.01566 -0.00879 -0.00159
As3 0.21896 -0.17294 -0.04301
As4 0.00469 0.00240 -0.00053
As5 0.01412 0.01071 0.00343
As6 0.00230 -0.00547 0.00104
Eu1 0.00101 0.00258 0.00067
Eu2 -0.00710 -0.01242 -0.01066
W1 -0.00535 0.00190 -0.00880
W2 0.01448 -0.00087 0.02002
W3 0.03926 0.01061 -0.02691
W4 -0.00077 -0.00362 -0.00303
W5 0.00436 -0.00199 0.00655
W6 -0.00176 0.00125 -0.00277

O1 moved by 0.00088 0.00000 -0.01497
O1 -0.03395 0.09904 0.10287
O2 -0.00213 0.00167 0.00175
O3 -0.01016 0.00085 -0.00322
O4 -0.01214 -0.02711 0.01779
O5 -0.00167 0.00419 -0.00310
O6 -0.00222 -0.00070 0.00213
O7 0.00570 -0.00333 -0.00796
O8 0.00091 0.00057 -0.00047
O9 0.00206 0.00050 0.01183
O10 0.00109 0.00034 -0.00007
O11 -0.00080 0.00008 -0.00208
O12 -0.00692 0.00192 -0.00586
O13 -0.00412 0.01338 0.00357
O14 0.00174 0.01237 -0.00206
O15 -0.00049 -0.00489 0.01594
O16 -0.00694 -0.00479 -0.00546
O17 -0.00350 -0.00213 0.00383
O18 0.01178 -0.02017 -0.01698
O19 -0.00341 0.00452 0.00264
O20 -0.00308 0.00140 0.00004
O21 -0.00207 -0.00204 -0.00306
O22 -0.00195 -0.00072 -0.00025
O23 -0.00920 -0.00339 -0.00350
O24 -0.00213 -0.00135 -0.00041
O25 0.00468 0.00372 -0.00697
O26 -0.01692 -0.02464 -0.00803
O27 0.00398 0.00132 -0.00111
O28 -0.00115 -0.00080 -0.00214
O29 -0.00104 0.00017 -0.00374
O30 -0.00349 -0.00060 -0.00484
O31 -0.00177 -0.00097 -0.00342
O32 -0.00355 -0.00386 -0.00378
O33 -0.00120 0.00146 0.00215
O34 0.00528 0.00014 -0.00397
O35 0.00086 -0.01020 0.00291
O36 0.00122 0.00229 -0.00663
As1 0.00328 -0.00216 -0.00199
As2 0.01189 -0.01102 0.00407
As3 0.04452 -0.02559 -0.05508
As4 0.00490 0.00198 0.00308
As5 0.01432 0.01062 0.00618
As6 0.00257 -0.00583 0.00533
Eu1 0.00181 0.00348 0.00693
Eu2 0.00450 -0.00489 -0.00119
W1 0.00246 0.00535 -0.01772
W2 0.00906 0.00150 0.02204
W3 -0.00055 -0.00710 -0.05610
W4 -0.00107 -0.00332 0.00084
W5 0.00028 -0.00283 0.01322
W6 -0.00134 0.00155 0.00207

O1 moved by -0.00088 0.00000 0.01497
O1 0.02935 -0.09541 -0.09985
O2 -0.00200 0.00184 -0.00058
O3 -0.00788 0.00503 -0.00060
O4 0.00495 0.01694 -0.00937
O5 -0.00220 0.00134 0.00011
O6 -0.00396 -0.00247 -0.00010
O7 0.00227 -0.00233 -0.00159
O8 0.00410 0.00196 0.00395
O9 0.00741 -0.00198 -0.00856
O10 -0.00186 0.00089 0.00092
O11 -0.00090 0.00069 -0.00089
O12 0.00067 0.00021 -0.00006
O13 0.00269 -0.01145 -0.00494
O14 -0.00964 -0.00492 -0.00092
O15 -0.00183 -0.00002 -0.00394
O16 0.01452 0.00471 0.00093
O17 -0.00605 -0.00288 0.00685
O18 -0.00816 0.01638 0.01338
O19 -0.00378 0.00581 0.00581
O20 -0.00309 0.00173 0.00200
O21 -0.00179 -0.00351 0.00005
O22 -0.00210 -0.00208 0.00267
O23 -0.00886 -0.00247 -0.00031
O24 -0.00197 -0.00212 0.00159
O25 0.00330 0.00196 -0.00263
O26 0.02154 0.02175 0.01143
O27 0.00549 0.00016 0.00433
O28 0.00038 -0.00041 0.00301
O29 -0.00065 -0.00097 0.00082
O30 -0.00276 -0.00151 -0.00110
O31 0.00042 -0.00095 0.00226
O32 -0.00429 -0.00366 0.00086
O33 -0.00110 0.00346 0.00987
O34 0.00212 0.00008 -0.00066
O35 -0.01041 0.01504 0.00777
O36 0.00277 0.00200 0.00254
As1 0.00574 -0.00263 0.00078
As2 0.01533 -0.01013 -0.00166
As3 -0.03835 0.03565 0.05318
As4 0.00396 0.00284 -0.00440
As5 0.01289 0.01057 -0.00381
As6 0.00258 -0.00510 -0.00606
Eu1 0.00066 0.00315 -0.00618
Eu2 -0.00200 -0.00182 0.00185
W1 -0.00422 0.00239 0.00874
W2 -0.00820 0.00240 -0.01205
W3 -0.00284 0.00440 0.04805
W4 -0.00067 -0.00441 -0.00989
W5 0.00063 -0.00112 -0.00310
W6 -0.00227 0.00095 -0.01044

O2 moved by 0.00000 -0.01500 0.00000
O1 -0.00227 -0.00197 0.00111
O2 -0.11137 0.49367 0.08150
O3 -0.00546 0.00229 -0.00109
O4 -0.00309 -0.00544 0.00475
O5 0.00103 0.00514 0.00022
O6 0.00002 -0.12087 0.01775
O7 -0.00272 -0.00213 -0.00304
O8 0.00221 0.00075 0.00330
O9 0.00224 -0.00063 0.00900
O10 0.01543 -0.02578 0.02152
O11 0.01057 -0.03921 -0.03216
O12 -0.00209 -0.00115 -0.00010
O13 0.03661 -0.00918 0.02252
O14 0.02753 -0.01290 -0.00558
O15 -0.00421 -0.00647 -0.03036
O16 -0.03922 -0.02327 0.01027
O17 -0.00219 -0.00196 0.00272
O18 -0.01565 -0.00944 -0.00033
O19 -0.00366 0.00485 0.00386
O20 -0.00301 0.00158 0.00055
O21 -0.00207 -0.00215 -0.00196
O22 -0.00216 -0.00111 0.00081
O23 -0.00906 -0.00337 -0.00233
O24 -0.00204 -0.00157 0.00013
O25 0.00410 0.00298 -0.00453
O26 0.00879 -0.00307 0.00314
O27 0.00338 0.00185 -0.00037
O28 -0.00031 -0.00094 -0.00079
O29 -0.00099 0.00012 -0.00288
O30 -0.00563 -0.00131 -0.00551
O31 -0.00114 -0.00096 -0.00175
O32 -0.00366 -0.00381 -0.00246
O33 -0.00096 0.00183 0.00429
O34 0.00435 0.00011 -0.00304
O35 -0.00483 0.00273 0.00685
O36 0.00155 0.00224 -0.00411
As1 0.12787 -0.17978 -0.04179
As2 -0.01015 -0.01397 -0.00253
As3 0.00845 0.00566 -0.00247
As4 0.00455 0.00225 0.00088
As5 0.01360 0.01054 0.00241
As6 0.00381 -0.00581 0.00170
Eu1 0.01078 0.01475 0.00953
Eu2 -0.00286 -0.00952 0.00829
W1 -0.04334 -0.06477 -0.04667
W2 0.02113 0.00125 -0.00613
W3 -0.02103 0.00229 -0.01899
W4 -0.00102 -0.00367 -0.00235
W5 0.00240 -0.00184 0.00833
W6 -0.00426 0.00113 -0.00211

O2 moved by 0.00000 0.01500 0.00000
O1 -0.00178 0.00470 0.00133
O2 0.12668 -0.49828 -0.07784
O3 -0.01256 0.00360 -0.00271
O4 -0.00411 -0.00493 0.00371
O5 -0.00495 0.00039 -0.00324
O6 -0.00626 0.11767 -0.01595
O7 0.01066 -0.00355 -0.00653
O8 0.00287 0.00183 0.00021
O9 0.00724 -0.00094 -0.00560
O10 -0.01589 0.02653 -0.02005
O11 -0.01275 0.04021 0.03000
O12 -0.00416 0.00326 -0.00579
O13 -0.03779 0.01072 -0.02343
O14 -0.03455 0.02018 0.00252
O15 0.00189 0.00218 0.04109
O16 0.04513 0.02291 -0.01418
O17 -0.00736 -0.00307 0.00795
O18 0.01970 0.00501 -0.00380
O19 -0.00353 0.00548 0.00458
O20 -0.00315 0.00156 0.00149
O21 -0.00179 -0.00338 -0.00106
O22 -0.00190 -0.00170 0.00160
O23 -0.00899 -0.00249 -0.00148
O24 -0.00206 -0.00190 0.00104
O25 0.00396 0.00271 -0.00505
O26 -0.00360 0.00047 0.00039
O27 0.00610 -0.00037 0.00356
O28 -0.00047 -0.00029 0.00159
O29 -0.00062 -0.00094 -0.00003
O30 -0.00066 -0.00081 -0.00047
O31 -0.00020 -0.00096 0.00060
O32 -0.00418 -0.00372 -0.00048
O33 -0.00128 0.00304 0.00763
O34 0.00307 0.00011 -0.00162
O35 -0.00474 0.00230 0.00387
O36 0.00244 0.00206 -0.00001
As1 -0.13530 0.19840 0.04237
As2 0.03724 -0.00748 0.00488
As3 -0.00304 0.00541 0.00168
As4 0.00432 0.00258 -0.00228
As5 0.01359 0.01065 -0.00003
As6 0.00137 -0.00512 -0.00239
Eu1 -0.00851 -0.00807 -0.00859
Eu2 0.00495 0.00272 -0.00727
W1 0.03920 0.05813 0.03265
W2 -0.01970 0.00274 0.01598
W3 0.01704 -0.00473 0.01023
W4 -0.00070 -0.00404 -0.00661
W5 -0.00146 -0.00210 0.00183
W6 0.00058 0.00135 -0.00628

O2 moved by -0.01352 0.00649 0.00001
O1 -0.00464 0.00713 0.00104
O2 0.24037 -0.33244 -0.03693
O3 -0.01279 0.00258 -0.00245
O4 -0.00637 -0.00815 0.00528
O5 -0.00735 0.00171 -0.00285
O6 -0.00278 0.04742 -0.00698
O7 0.00611 -0.00367 -0.00609
O8 0.00262 0.00165 0.00045
O9 0.00412 -0.00248 0.00532
O10 -0.00835 0.02151 -0.01368
O11 -0.00142 0.02895 0.02121
O12 -0.00650 0.00282 -0.00517
O13 -0.04453 0.02098 -0.02640
O14 -0.03159 0.02388 0.00373
O15 0.00430 -0.00471 0.02086
O16 0.01162 -0.01196 -0.00812
O17 -0.00643 -0.00282 0.00690
O18 -0.00822 -0.00953 -0.00223
O19 -0.00352 0.00530 0.00427
O20 -0.00314 0.00155 0.00124
O21 -0.00186 -0.00316 -0.00137
O22 -0.00192 -0.00152 0.00131
O23 -0.00902 -0.00262 -0.00178
O24 -0.00207 -0.00182 0.00080
O25 0.00363 0.00278 -0.00456
O26 -0.00364 0.00083 -0.00021
O27 0.00573 -0.00010 0.00278
O28 -0.00052 -0.00041 0.00092
O29 -0.00068 -0.00073 -0.00073
O30 -0.00195 -0.00093 -0.00185
O31 -0.00048 -0.00097 -0.00008
O32 -0.00404 -0.00374 -0.00104
O33 -0.00129 0.00282 0.00683
O34 0.00338 0.00012 -0.00199
O35 -0.00484 0.00253 0.00351
O36 0.00224 0.00210 -0.00110
As1 -0.17717 0.23104 0.03061
As2 0.03540 -0.01283 0.00379
As3 0.00825 0.00633 -0.00782
As4 0.00444 0.00250 -0.00141
As5 0.01364 0.01062 0.00090
As6 0.00162 -0.00522 -0.00112
Eu1 -0.00594 -0.00429 -0.00574
Eu2 0.00229 -0.00164 -0.00453
W1 -0.00920 -0.00647 0.00297
W2 0.00366 0.00387 0.01392
W3 0.01982 -0.00416 0.01433
W4 -0.00078 -0.00395 -0.00544
W5 -0.00018 -0.00203 0.00359
W6 -0.00006 0.00130 -0.00490

O2 moved by 0.01352 -0.00649 -0.00001
O1 0.00056 -0.00421 0.00139
O2 -0.23195 0.31141 0.03584
O3 -0.00527 0.00323 -0.00135
O4 -0.00086 -0.00228 0.00317
O5 0.00358 0.00387 -0.00011
O6 -0.00315 -0.04929 0.00869
O7 0.00190 -0.00202 -0.00351
O8 0.00239 0.00088 0.00302
O9 0.00527 0.00095 -0.00200
O10 0.00751 -0.02057 0.01481
O11 -0.00037 -0.02746 -0.02336
O12 0.00022 -0.00066 -0.00080
O13 0.04146 -0.01826 0.02439
O14 0.02407 -0.01682 -0.00685
O15 -0.00659 0.00011 -0.00876
O16 -0.00393 0.01214 0.00362
O17 -0.00313 -0.00219 0.00379
O18 0.01223 0.00535 -0.00185
O19 -0.00367 0.00503 0.00417
O20 -0.00303 0.00159 0.00080
O21 -0.00200 -0.00239 -0.00164
O22 -0.00213 -0.00129 0.00111
O23 -0.00903 -0.00322 -0.00203
O24 -0.00203 -0.00165 0.00038
O25 0.00435 0.00289 -0.00500
O26 0.00852 -0.00330 0.00364
O27 0.00374 0.00158 0.00045
O28 -0.00026 -0.00080 -0.00005
O29 -0.00100 -0.00007 -0.00220
O30 -0.00432 -0.00119 -0.00408
O31 -0.00087 -0.00096 -0.00108
O32 -0.00380 -0.00379 -0.00188
O33 -0.00101 0.00211 0.00520
O34 0.00401 0.00010 -0.00265
O35 -0.00465 0.00246 0.00713
O36 0.00175 0.00220 -0.00299
As1 0.17445 -0.21280 -0.02976
As2 -0.00802 -0.00836 -0.00148
As3 -0.00296 0.00462 0.00702
As4 0.00442 0.00233 0.00010
As5 0.01359 0.01057 0.00147
As6 0.00353 -0.00569 0.00040
Eu1 0.00840 0.01086 0.00642
Eu2 0.00020 -0.00498 0.00518
W1 0.00729 0.01282 -0.01217
W2 -0.00283 0.00006 -0.00366
W3 -0.02322 0.00158 -0.02235
W4 -0.00096 -0.00379 -0.00363
W5 0.00111 -0.00191 0.00652
W6 -0.00354 0.00119 -0.00346

O2 moved by 0.00088 0.00000 -0.01497
O1 -0.00173 0.00103 0.00242
O2 -0.01682 0.08926 0.09826
O3 -0.00902 0.00241 0.00092
O4 -0.00321 -0.00487 0.00532
O5 -0.00251 0.00399 0.00073
O6 -0.00687 -0.02164 0.01098
O7 -0.00041 -0.00267 -0.00370
O8 0.00096 0.00064 0.00081
O9 0.01114 0.00264 -0.00786
O10 -0.00487 0.01015 0.00439
O11 0.00920 -0.03042 -0.01320
O12 -0.00068 -0.00005 -0.00163
O13 -0.00448 0.00476 0.01071
O14 0.00235 -0.00235 0.00398
O15 -0.00490 -0.02668 -0.01126
O16 -0.00230 0.00546 0.01107
O17 -0.00285 -0.00207 0.00347
O18 0.00370 -0.00161 0.00772
O19 -0.00357 0.00453 0.00322
O20 -0.00300 0.00135 0.00015
O21 -0.00212 -0.00198 -0.00249
O22 -0.00211 -0.00080 0.00022
O23 -0.00908 -0.00349 -0.00285
O24 -0.00204 -0.00128 -0.00029
O25 0.00545 0.00324 -0.00646
O26 0.00390 -0.00170 0.00153
O27 0.00340 0.00168 -0.00088
O28 -0.00039 -0.00109 -0.00167
O29 -0.00122 0.00057 -0.00427
O30 -0.00515 -0.00148 -0.00501
O31 -0.00166 -0.00093 -0.00291
O32 -0.00352 -0.00383 -0.00324
O33 -0.00096 0.00151 0.00288
O34 0.00489 0.00011 -0.00360
O35 -0.00563 0.00271 0.00522
O36 0.00138 0.00228 -0.00556
As1 0.01971 -0.01353 -0.05066
As2 0.01572 -0.01250 -0.01108
As3 -0.00238 0.00348 -0.00793
As4 0.00467 0.00195 0.00275
As5 0.01381 0.01047 0.00401
As6 0.00330 -0.00581 0.00360
Eu1 0.00523 0.00797 0.01048
Eu2 0.00110 -0.00440 0.00966
W1 -0.00591 -0.01580 -0.05793
W2 0.00406 0.00352 -0.00560
W3 -0.00230 -0.00087 -0.00487
W4 -0.00104 -0.00345 -0.00032
W5 0.00094 -0.00188 0.01033
W6 -0.00223 0.00147 0.00046

O2 moved by -0.00088 0.00000 0.01497
O1 -0.00231 0.00175 0.00002
O2 0.01132 -0.08352 -0.09626
O3 -0.00904 0.00345 -0.00475
O4 -0.00397 -0.00545 0.00313
O5 -0.00133 0.00154 -0.00375
O6 0.00076 0.01864 -0.00898
O7 0.00844 -0.00299 -0.00588
O8 0.00405 0.00189 0.00266
O9 -0.00150 -0.00400 0.01079
O10 0.00406 -0.00890 -0.00362
O11 -0.01118 0.03181 0.01063
O12 -0.00562 0.00219 -0.00433
O13 0.00318 -0.00290 -0.01173
O14 -0.01010 0.00983 -0.00689
O15 0.00251 0.02111 0.02274
O16 0.00976 -0.00547 -0.01566
O17 -0.00670 -0.00293 0.00721
O18 0.00019 -0.00277 -0.01182
O19 -0.00361 0.00579 0.00523
O20 -0.00317 0.00178 0.00190
O21 -0.00174 -0.00356 -0.00052
O22 -0.00194 -0.00199 0.00219
O23 -0.00897 -0.00236 -0.00096
O24 -0.00206 -0.00219 0.00146
O25 0.00255 0.00243 -0.00311
O26 0.00116 -0.00084 0.00197
O27 0.00607 -0.00021 0.00411
O28 -0.00039 -0.00012 0.00252
O29 -0.00045 -0.00137 0.00133
O30 -0.00113 -0.00065 -0.00094
O31 0.00031 -0.00100 0.00174
O32 -0.00432 -0.00370 0.00032
O33 -0.00132 0.00340 0.00912
O34 0.00251 0.00011 -0.00104
O35 -0.00394 0.00229 0.00548
O36 0.00262 0.00202 0.00146
As1 -0.00925 0.00666 0.04871
As2 0.01154 -0.00867 0.01343
As3 0.00754 0.00747 0.00715
As4 0.00419 0.00286 -0.00407
As5 0.01341 0.01072 -0.00165
As6 0.00183 -0.00511 -0.00433
Eu1 -0.00280 -0.00135 -0.00969
Eu2 0.00132 -0.00227 -0.00888
W1 0.00412 0.02306 0.04913
W2 -0.00316 0.00042 0.01581
W3 -0.00139 -0.00161 -0.00364
W4 -0.00069 -0.00427 -0.00871
W5 -0.00001 -0.00206 -0.00021
W6 -0.00139 0.00103 -0.00883

O3 moved by 0.00000 -0.01500 0.00000
O1 -0.00019 -0.00397 -0.00077
O2 -0.00273 0.00106 0.00002
O3 -0.12339 0.46707 -0.12427
O4 -0.00198 -0.00002 0.00257
O5 -0.01207 -0.14016 -0.01976
O6 -0.00309 -0.00413 0.00151
O7 -0.02996 -0.02456 0.01214
O8 0.00245 0.00106 -0.00271
O9 0.00300 -0.00193 -0.00171
O10 0.02208 -0.00338 0.00677
O11 -0.00928 -0.00483 -0.00749
O12 0.02123 -0.02131 0.01222
O13 -0.01424 -0.00512 0.01987
O14 0.00791 -0.00341 0.00845
O15 -0.00115 -0.00314 0.00755
O16 0.02829 -0.01221 -0.02045
O17 -0.00547 -0.00366 0.00476
O18 -0.01047 -0.02008 -0.03811
O19 -0.00324 0.00305 0.00521
O20 -0.00319 0.00196 0.00151
O21 -0.00186 -0.00288 -0.00099
O22 -0.00204 -0.00020 0.00169
O23 -0.00897 -0.00293 -0.00141
O24 -0.00218 -0.00219 0.00115
O25 0.00360 0.00262 -0.00426
O26 0.00387 -0.00239 0.00403
O27 0.00466 0.00113 0.00387
O28 -0.00005 -0.00045 0.00153
O29 -0.00079 -0.00074 -0.00023
O30 -0.00237 -0.00083 -0.00210
O31 -0.00068 -0.00091 -0.00029
O32 -0.00385 -0.00376 -0.00092
O33 -0.00070 0.00286 0.00868
O34 0.00290 0.00008 -0.00163
O35 -0.00577 0.00308 0.00731
O36 0.00239 0.00204 -0.00014
As1 0.01817 -0.00088 0.00419
As2 0.15535 -0.15720 0.07121
As3 -0.00177 0.00626 0.01809
As4 0.00496 0.00253 -0.00226
As5 0.01335 0.01067 -0.00033
As6 0.00172 -0.00529 -0.00466
Eu1 -0.00113 0.00163 0.00475
Eu2 0.00112 -0.00224 -0.00201
W1 -0.02545 0.00676 -0.00528
W2 -0.01583 -0.07510 0.05585
W3 -0.00255 -0.00024 -0.01630
W4 -0.00116 -0.00419 -0.00746
W5 0.00017 -0.00201 0.00240
W6 0.00033 0.00247 -0.00181

O3 moved by 0.00000 0.01500 0.00000
O1 -0.00381 0.00667 0.00318
O2 -0.00139 0.00236 0.00116
O3 0.12155 -0.45797 0.12593
O4 -0.00517 -0.01021 0.00586
O5 0.00779 0.14648 0.01655
O6 -0.00309 0.00095 0.00055
O7 0.03649 0.01904 -0.02100
O8 0.00264 0.00149 0.00607
O9 0.00644 0.00048 0.00503
O10 -0.02264 0.00428 -0.00591
O11 0.00766 0.00552 0.00447
O12 -0.02631 0.02271 -0.01727
O13 0.01287 0.00674 -0.02087
O14 -0.01572 0.01074 -0.01141
O15 -0.00108 -0.00174 0.00438
O16 -0.02034 0.01179 0.01533
O17 -0.00408 -0.00142 0.00589
O18 0.01416 0.01581 0.03319
O19 -0.00392 0.00721 0.00328
O20 -0.00298 0.00118 0.00058
O21 -0.00200 -0.00266 -0.00200
O22 -0.00198 -0.00255 0.00075
O23 -0.00907 -0.00293 -0.00238
O24 -0.00194 -0.00130 0.00006
O25 0.00436 0.00303 -0.00526
O26 0.00124 -0.00020 -0.00053
O27 0.00480 0.00029 -0.00043
O28 -0.00075 -0.00076 -0.00068
O29 -0.00078 -0.00014 -0.00254
O30 -0.00394 -0.00131 -0.00379
O31 -0.00063 -0.00101 -0.00080
O32 -0.00399 -0.00377 -0.00198
O33 -0.00150 0.00203 0.00333
O34 0.00447 0.00014 -0.00300
O35 -0.00379 0.00194 0.00339
O36 0.00163 0.00225 -0.00386
As1 -0.00894 -0.00379 -0.00559
As2 -0.14256 0.14873 -0.07685
As3 0.00670 0.00462 -0.01870
As4 0.00395 0.00234 0.00069
As5 0.01384 0.01052 0.00262
As6 0.00328 -0.00561 0.00372
Eu1 0.00335 0.00496 -0.00389
Eu2 0.00122 -0.00435 0.00266
W1 0.02336 0.00097 -0.00378
W2 0.01549 0.06401 -0.04322
W3 -0.00116 -0.00220 0.00760
W4 -0.00056 -0.00354 -0.00162
W5 0.00077 -0.00193 0.00764
W6 -0.00399 0.00008 -0.00656

O3 moved by -0.01352 0.00649 0.00001
O1 -0.00138 0.00206 0.00114
O2 -0.00400 0.00528 0.00072
O3 0.27707 -0.31888 0.12372
O4 -0.00352 -0.00676 0.00468
O5 0.01122 0.07942 0.01010
O6 -0.00593 -0.00183 0.00070
O7 0.01898 -0.01422 -0.00369
O8 0.00373 0.00178 0.00663
O9 0.00528 -0.00007 0.00236
O10 -0.03165 0.01362 -0.01161
O11 -0.00519 -0.00459 0.00037
O12 -0.01411 0.02125 -0.01061
O13 0.00199 -0.00336 0.00631
O14 -0.00982 0.00921 -0.01035
O15 -0.00056 -0.00128 0.00346
O16 -0.01911 0.01448 0.01386
O17 -0.00329 -0.00251 0.00361
O18 0.00771 -0.00197 0.00435
O19 -0.00352 0.00599 0.00383
O20 -0.00304 0.00139 0.00075
O21 -0.00197 -0.00266 -0.00179
O22 -0.00181 -0.00188 0.00086
O23 -0.00904 -0.00297 -0.00218
O24 -0.00201 -0.00152 0.00030
O25 0.00427 0.00295 -0.00511
O26 0.00342 -0.00145 0.00098
O27 0.00489 0.00059 0.00068
O28 -0.00053 -0.00071 -0.00021
O29 -0.00084 -0.00021 -0.00216
O30 -0.00366 -0.00122 -0.00349
O31 -0.00065 -0.00099 -0.00083
O32 -0.00387 -0.00378 -0.00182
O33 -0.00151 0.00235 0.00475
O34 0.00413 0.00013 -0.00270
O35 -0.00350 0.00210 0.00482
O36 0.00182 0.00222 -0.00311
As1 0.00806 -0.00006 -0.00751
As2 -0.22922 0.21104 -0.10969
As3 0.00302 0.00362 -0.00450
As4 0.00424 0.00235 0.00023
As5 0.01371 0.01056 0.00202
As6 0.00262 -0.00576 0.00163
Eu1 0.00678 0.00759 -0.00439
Eu2 0.00133 -0.00379 0.00208
W1 0.02401 -0.00091 0.00410
W2 -0.02926 -0.01227 -0.02066
W3 -0.00883 0.00048 -0.00161
W4 -0.00073 -0.00375 -0.00302
W5 0.00065 -0.00195 0.00662
W6 -0.00642 0.00087 -0.00460

O3 moved by 0.01352 -0.00649 -0.00001
O1 -0.00267 0.00076 0.00131
O2 -0.00013 -0.00169 0.00049
O3 -0.27708 0.30226 -0.11514
O4 -0.00367 -0.00360 0.00379
O5 -0.01480 -0.07241 -0.01288
O6 -0.00028 -0.00143 0.00136
O7 -0.01092 0.00922 -0.00591
O8 0.00132 0.00077 -0.00314
O9 0.00419 -0.00132 0.00110
O10 0.02927 -0.01185 0.01222
O11 0.00357 0.00547 -0.00312
O12 0.00781 -0.01945 0.00484
O13 -0.00346 0.00518 -0.00726
O14 0.00175 -0.00145 0.00692
O15 -0.00168 -0.00355 0.00832
O16 0.02656 -0.01500 -0.01869
O17 -0.00620 -0.00248 0.00700
O18 -0.00352 -0.00200 -0.00791
O19 -0.00365 0.00431 0.00460
O20 -0.00314 0.00172 0.00132
O21 -0.00189 -0.00286 -0.00123
O22 -0.00221 -0.00088 0.00154
O23 -0.00901 -0.00290 -0.00163
O24 -0.00210 -0.00195 0.00089
O25 0.00366 0.00270 -0.00442
O26 0.00162 -0.00109 0.00242
O27 0.00455 0.00079 0.00273
O28 -0.00027 -0.00050 0.00102
O29 -0.00075 -0.00065 -0.00068
O30 -0.00274 -0.00096 -0.00247
O31 -0.00069 -0.00093 -0.00031
O32 -0.00397 -0.00375 -0.00111
O33 -0.00072 0.00253 0.00717
O34 0.00328 0.00009 -0.00195
O35 -0.00599 0.00287 0.00583
O36 0.00218 0.00207 -0.00099
As1 0.00099 -0.00477 0.00596
As2 0.23927 -0.21046 0.09971
As3 0.00199 0.00724 0.00338
As4 0.00467 0.00250 -0.00170
As5 0.01351 0.01062 0.00035
As6 0.00234 -0.00512 -0.00241
Eu1 -0.00419 -0.00090 0.00492
Eu2 0.00121 -0.00282 -0.00135
W1 -0.02548 0.00854 -0.01277
W2 0.03033 0.01437 0.03069
W3 0.00501 -0.00292 -0.00671
W4 -0.00099 -0.00397 -0.00595
W5 0.00035 -0.00198 0.00359
W6 0.00271 0.00161 -0.00374

O3 moved by 0.00088 0.00000 -0.01497
O1 -0.00169 0.00210 0.00000
O2 -0.00213 0.00233 0.00344
O3 0.04911 -0.11556 0.13083
O4 -0.00376 -0.00579 0.00330
O5 0.00365 0.02019 0.01119
O6 -0.00199 -0.00068 0.00327
O7 0.01929 0.02106 -0.00778
O8 0.00267 -0.00012 -0.00225
O9 0.00307 -0.00089 -0.00092
O10 0.00330 -0.00207 0.01216
O11 -0.00032 0.00199 0.00640
O12 -0.00709 0.01208 -0.00445
O13 0.01601 0.01516 -0.02159
O14 -0.01389 0.01186 -0.00061
O15 -0.00230 -0.00309 0.00724
O16 0.00357 -0.00550 0.00119
O17 -0.00451 -0.00337 0.00350
O18 -0.00532 -0.02209 -0.01009
O19 -0.00328 0.00399 0.00267
O20 -0.00309 0.00139 0.00006
O21 -0.00211 -0.00205 -0.00284
O22 -0.00171 -0.00044 -0.00036
O23 -0.00909 -0.00341 -0.00320
O24 -0.00212 -0.00131 -0.00036
O25 0.00541 0.00330 -0.00656
O26 0.00024 -0.00006 -0.00124
O27 0.00508 0.00069 0.00018
O28 -0.00050 -0.00106 -0.00209
O29 -0.00119 0.00057 -0.00460
O30 -0.00475 -0.00162 -0.00480
O31 -0.00211 -0.00092 -0.00370
O32 -0.00334 -0.00384 -0.00373
O33 -0.00114 0.00179 0.00324
O34 0.00493 0.00013 -0.00376
O35 -0.00328 0.00177 0.00302
O36 0.00152 0.00228 -0.00605
As1 -0.00305 -0.00530 -0.01547
As2 -0.06842 0.06433 -0.07636
As3 0.00272 0.00408 0.00523
As4 0.00516 0.00183 0.00336
As5 0.01384 0.01045 0.00523
As6 0.00130 -0.00587 0.00489
Eu1 -0.00158 0.00391 -0.00165
Eu2 0.00237 -0.00323 0.00678
W1 0.00718 0.00552 -0.01528
W2 0.00418 0.00001 -0.03877
W3 -0.00008 -0.00207 0.00625
W4 -0.00112 -0.00346 0.00000
W5 0.00072 -0.00185 0.01125
W6 -0.00041 0.00281 0.00382

O3 moved by -0.00088 0.00000 0.01497
O1 -0.00236 0.00075 0.00244
O2 -0.00198 0.00113 -0.00223
O3 -0.06626 0.11963 -0.13513
O4 -0.00344 -0.00459 0.00516
O5 -0.00744 -0.01433 -0.01411
O6 -0.00416 -0.00242 -0.00121
O7 -0.01144 -0.02703 -0.00188
O8 0.00239 0.00272 0.00581
O9 0.00641 -0.00057 0.00418
O10 -0.00419 0.00330 -0.01129
O11 -0.00128 -0.00115 -0.00922
O12 0.00073 -0.01000 -0.00150
O13 -0.01681 -0.01278 0.01980
O14 0.00565 -0.00400 -0.00260
O15 0.00005 -0.00179 0.00471
O16 0.00370 0.00529 -0.00569
O17 -0.00502 -0.00162 0.00719
O18 0.00917 0.01745 0.00608
O19 -0.00391 0.00636 0.00577
O20 -0.00307 0.00174 0.00199
O21 -0.00174 -0.00349 -0.00017
O22 -0.00233 -0.00238 0.00278
O23 -0.00895 -0.00244 -0.00061
O24 -0.00198 -0.00216 0.00153
O25 0.00265 0.00238 -0.00303
O26 0.00483 -0.00250 0.00469
O27 0.00439 0.00077 0.00306
O28 -0.00029 -0.00017 0.00289
O29 -0.00040 -0.00142 0.00173
O30 -0.00153 -0.00051 -0.00114
O31 0.00078 -0.00100 0.00258
O32 -0.00450 -0.00368 0.00081
O33 -0.00110 0.00307 0.00865
O34 0.00248 0.00009 -0.00089
O35 -0.00625 0.00324 0.00763
O36 0.00248 0.00201 0.00194
As1 0.01189 0.00046 0.01389
As2 0.09479 -0.08487 0.08035
As3 0.00242 0.00681 -0.00608
As4 0.00370 0.00301 -0.00481
As5 0.01336 0.01074 -0.00285
As6 0.00383 -0.00504 -0.00562
Eu1 0.00386 0.00269 0.00256
Eu2 -0.00014 -0.00340 -0.00590
W1 -0.00862 0.00219 0.00612
W2 -0.00308 0.00459 0.04847
W3 -0.00362 -0.00041 -0.01456
W4 -0.00059 -0.00424 -0.00894
W5 0.00018 -0.00209 -0.00110
W6 -0.00330 -0.00035 -0.01226

O4 moved by 0.00000 -0.01500 0.00000
O1 0.01509 -0.13229 -0.01950
O2 -0.00540 0.00147 0.00069
O3 -0.00833 0.00802 -0.00247
O4 0.17322 0.52724 -0.13344
O5 -0.00193 -0.00430 -0.00230
O6 -0.00676 -0.00440 0.00148
O7 0.00297 -0.00186 -0.00174
O8 0.00306 0.00159 0.00265
O9 -0.03020 -0.03449 -0.01248
O10 0.00084 0.00157 -0.00223
O11 -0.00304 -0.00056 -0.00473
O12 0.00301 -0.00101 0.00008
O13 -0.02054 -0.01190 -0.02840
O14 0.00742 -0.00572 -0.01949
O15 0.00113 -0.00381 0.00475
O16 0.00951 -0.00065 -0.00401
O17 -0.00524 -0.00270 0.00598
O18 -0.00111 -0.01458 0.04206
O19 -0.00363 0.00511 0.00495
O20 -0.00315 0.00189 0.00191
O21 -0.00221 -0.00068 -0.00034
O22 -0.00203 -0.00143 0.00185
O23 -0.00895 -0.00501 -0.00073
O24 -0.00205 -0.00203 0.00122
O25 0.00563 0.00065 -0.00968
O26 0.03310 -0.03587 0.02499
O27 0.00477 0.00061 0.00284
O28 0.00075 -0.00078 0.00355
O29 -0.00162 -0.00008 0.00015
O30 -0.00187 -0.00083 -0.00441
O31 -0.00001 -0.00100 0.00094
O32 -0.00417 -0.00365 0.00001
O33 -0.00109 0.00298 0.00816
O34 0.00376 0.00000 -0.00228
O35 -0.04383 -0.01164 0.02367
O36 0.00198 0.00211 -0.00118
As1 0.02398 -0.00245 0.00476
As2 0.01595 -0.01222 0.01192
As3 -0.11415 -0.17966 0.08151
As4 0.00423 0.00289 -0.00291
As5 0.01421 0.01055 -0.00437
As6 0.00256 -0.00542 -0.00262
Eu1 0.00106 0.00375 -0.00146
Eu2 0.00368 0.00558 0.00990
W1 -0.01177 0.00564 -0.00184
W2 -0.01686 0.00481 -0.01592
W3 -0.02601 -0.09988 0.04624
W4 -0.00158 -0.00446 -0.00782
W5 -0.00245 -0.00228 0.00737
W6 -0.00199 0.00118 -0.00726

O4 moved by 0.00000 0.01500 0.00000
O1 -0.01887 0.13485 0.02262
O2 0.00135 0.00198 0.00050
O3 -0.00973 -0.00221 -0.00135
O4 -0.17107 -0.53541 0.13332
O5 -0.00195 0.00991 -0.00075
O6 0.00064 0.00130 0.00059
O7 0.00503 -0.00381 -0.00786
O8 0.00198 0.00097 0.00074
O9 0.03912 0.03326 0.01614
O10 -0.00164 -0.00033 0.00304
O11 0.00151 0.00143 0.00191
O12 -0.00946 0.00322 -0.00606
O13 0.01950 0.01365 0.02784
O14 -0.01540 0.01317 0.01675
O15 -0.00341 -0.00104 0.00727
O16 -0.00218 0.00046 -0.00062
O17 -0.00425 -0.00229 0.00464
O18 0.00492 0.01065 -0.04623
O19 -0.00355 0.00519 0.00347
O20 -0.00303 0.00121 0.00012
O21 -0.00164 -0.00490 -0.00268
O22 -0.00200 -0.00134 0.00055
O23 -0.00910 -0.00081 -0.00311
O24 -0.00206 -0.00142 -0.00005
O25 0.00234 0.00511 0.00017
O26 -0.02945 0.03390 -0.02252
O27 0.00465 0.00081 0.00050
O28 -0.00157 -0.00045 -0.00286
O29 0.00007 -0.00077 -0.00307
O30 -0.00456 -0.00132 -0.00147
O31 -0.00134 -0.00093 -0.00212
O32 -0.00365 -0.00388 -0.00298
O33 -0.00111 0.00185 0.00362
O34 0.00365 0.00022 -0.00238
O35 0.03588 0.01658 -0.01382
O36 0.00202 0.00219 -0.00296
As1 -0.01527 -0.00244 -0.00634
As2 0.01121 -0.00892 -0.00951
As3 0.10613 0.16808 -0.07183
As4 0.00467 0.00195 0.00150
As5 0.01296 0.01067 0.00687
As6 0.00244 -0.00546 0.00191
Eu1 0.00134 0.00283 0.00237
Eu2 -0.00120 -0.01224 -0.00921
W1 0.01009 0.00206 -0.00718
W2 0.01804 -0.00089 0.02645
W3 0.02625 0.11700 -0.05666
W4 -0.00010 -0.00322 -0.00100
W5 0.00346 -0.00175 0.00274
W6 -0.00169 0.00128 -0.00103

O4 moved by -0.01352 0.00649 0.00001
O1 0.00212 0.04607 0.00333
O2 -0.00312 0.00233 0.00073
O3 -0.00857 0.00215 -0.00176
O4 0.05109 -0.08106 0.00434
O5 -0.00103 0.00417 -0.00050
O6 -0.00435 -0.00164 0.00157
O7 0.00410 -0.00301 -0.00545
O8 0.00233 0.00116 0.00156
O9 0.00349 -0.01175 0.00185
O10 -0.00179 0.00001 0.00161
O11 -0.00126 0.00019 -0.00233
O12 -0.00319 0.00122 -0.00345
O13 -0.00222 -0.00397 -0.00459
O14 -0.01044 0.01423 0.01232
O15 -0.00690 -0.00166 0.00509
O16 0.00106 0.00049 -0.00245
O17 -0.00461 -0.00246 0.00515
O18 0.00850 -0.00324 -0.00511
O19 -0.00362 0.00523 0.00409
O20 -0.00304 0.00143 0.00073
O21 -0.00169 -0.00348 -0.00165
O22 -0.00206 -0.00145 0.00109
O23 -0.00885 -0.00233 -0.00212
O24 -0.00200 -0.00154 0.00033
O25 0.00538 0.00346 -0.00542
O26 0.00212 0.02147 -0.00702
O27 0.00471 0.00081 0.00131
O28 -0.00028 -0.00074 -0.00062
O29 -0.00103 0.00005 -0.00271
O30 -0.00338 -0.00080 0.00045
O31 -0.00097 -0.00094 -0.00110
O32 -0.00375 -0.00380 -0.00183
O33 -0.00115 0.00233 0.00552
O34 0.00355 0.00014 -0.00212
O35 0.00258 -0.00907 0.00389
O36 0.00213 0.00216 -0.00191
As1 0.00760 -0.00217 0.00059
As2 0.01035 -0.00917 -0.00422
As3 -0.03759 -0.01356 0.00847
As4 0.00440 0.00222 0.00051
As5 0.01292 0.01072 0.00253
As6 0.00270 -0.00546 -0.00003
Eu1 0.00143 0.00370 0.00120
Eu2 0.00606 -0.00268 0.00275
W1 0.00965 0.00215 -0.00350
W2 0.00073 0.00085 0.00852
W3 -0.02747 0.04207 -0.01536
W4 -0.00051 -0.00374 -0.00370
W5 -0.00243 -0.00239 0.00283
W6 -0.00174 0.00129 -0.00343

O4 moved by 0.01352 -0.00649 -0.00001
O1 -0.00613 -0.04383 -0.00080
O2 -0.00099 0.00119 0.00045
O3 -0.00948 0.00370 -0.00205
O4 -0.06061 0.06827 0.00524
O5 -0.00281 0.00140 -0.00251
O6 -0.00184 -0.00155 0.00049
O7 0.00391 -0.00266 -0.00414
O8 0.00273 0.00139 0.00192
O9 0.00589 0.01006 0.00139
O10 0.00101 0.00122 -0.00076
O11 -0.00038 0.00062 -0.00056
O12 -0.00310 0.00092 -0.00249
O13 0.00076 0.00583 0.00332
O14 0.00254 -0.00651 -0.01500
O15 0.00481 -0.00327 0.00693
O16 0.00635 -0.00071 -0.00216
O17 -0.00494 -0.00255 0.00552
O18 -0.00454 -0.00104 0.00098
O19 -0.00356 0.00510 0.00435
O20 -0.00312 0.00170 0.00131
O21 -0.00216 -0.00206 -0.00136
O22 -0.00199 -0.00136 0.00133
O23 -0.00920 -0.00353 -0.00169
O24 -0.00210 -0.00193 0.00085
O25 0.00263 0.00222 -0.00414
O26 0.00300 -0.02363 0.01033
O27 0.00475 0.00067 0.00193
O28 -0.00051 -0.00048 0.00146
O29 -0.00060 -0.00087 -0.00017
O30 -0.00289 -0.00135 -0.00645
O31 -0.00037 -0.00099 -0.00004
O32 -0.00409 -0.00373 -0.00109
O33 -0.00110 0.00256 0.00644
O34 0.00386 0.00008 -0.00253
O35 -0.01221 0.01379 0.00687
O36 0.00186 0.00213 -0.00219
As1 0.00135 -0.00267 -0.00196
As2 0.01680 -0.01200 0.00656
As3 0.04441 0.02682 -0.01030
As4 0.00447 0.00262 -0.00192
As5 0.01429 0.01047 -0.00017
As6 0.00243 -0.00545 -0.00071
Eu1 0.00092 0.00292 -0.00040
Eu2 -0.00371 -0.00399 -0.00196
W1 -0.01136 0.00556 -0.00558
W2 0.00027 0.00308 0.00165
W3 0.02444 -0.04387 0.00677
W4 -0.00122 -0.00398 -0.00531
W5 0.00338 -0.00155 0.00731
W6 -0.00191 0.00119 -0.00498

O4 moved by 0.00088 0.00000 -0.01497
O1 -0.00800 0.02291 0.01493
O2 -0.00049 0.00223 0.00175
O3 -0.00937 0.00122 -0.00285
O4 -0.07534 -0.14614 0.14076
O5 -0.00268 0.00567 -0.00334
O6 -0.00341 -0.00288 0.00238
O7 0.00552 -0.00377 -0.00797
O8 0.00086 0.00054 -0.00058
O9 0.00452 -0.00054 0.01289
O10 0.00114 0.00087 -0.00002
O11 -0.00120 0.00002 -0.00280
O12 -0.00848 0.00292 -0.00630
O13 -0.00767 -0.00964 -0.00213
O14 0.00187 -0.00597 -0.00560
O15 -0.00074 -0.00459 0.01443
O16 -0.00068 0.00076 -0.00147
O17 -0.00335 -0.00207 0.00369
O18 0.00897 0.01911 -0.03296
O19 -0.00337 0.00442 0.00251
O20 -0.00310 0.00143 0.00008
O21 -0.00219 -0.00148 -0.00335
O22 -0.00191 -0.00061 -0.00037
O23 -0.00900 -0.00388 -0.00346
O24 -0.00218 -0.00138 -0.00042
O25 0.00504 0.00137 -0.00947
O26 -0.00501 0.01853 -0.00127
O27 0.00383 0.00135 -0.00126
O28 -0.00132 -0.00079 -0.00193
O29 -0.00090 -0.00005 -0.00331
O30 -0.00216 -0.00197 -0.00563
O31 -0.00174 -0.00096 -0.00349
O32 -0.00360 -0.00378 -0.00389
O33 -0.00114 0.00134 0.00178
O34 0.00562 0.00013 -0.00431
O35 0.00397 0.01738 0.00497
O36 0.00108 0.00227 -0.00726
As1 0.00458 -0.00334 -0.00202
As2 0.01199 -0.01043 0.00427
As3 0.06138 0.09897 -0.08642
As4 0.00503 0.00204 0.00283
As5 0.01470 0.00983 0.00615
As6 0.00249 -0.00585 0.00586
Eu1 0.00199 0.00355 0.00741
Eu2 0.00313 -0.00370 -0.00226
W1 -0.00179 0.00482 -0.01362
W2 0.01332 0.00039 0.02276
W3 0.00371 -0.00763 -0.04831
W4 -0.00123 -0.00332 0.00117
W5 -0.00128 -0.00085 0.01509
W6 -0.00144 0.00153 0.00237

O4 moved by -0.00088 0.00000 0.01497
O1 0.00404 -0.02028 -0.01253
O2 -0.00365 0.00126 -0.00059
O3 -0.00867 0.00468 -0.00097
O4 0.07005 0.13992 -0.13217
O5 -0.00116 -0.00021 0.00033
O6 -0.00278 -0.00027 -0.00034
O7 0.00253 -0.00189 -0.00160
O8 0.00425 0.00204 0.00408
O9 0.00482 -0.00101 -0.00970
O10 -0.00194 0.00037 0.00079
O11 -0.00040 0.00080 -0.00009
O12 0.00230 -0.00083 0.00041
O13 0.00636 0.01169 0.00085
O14 -0.00980 0.01365 0.00264
O15 -0.00149 -0.00024 -0.00259
O16 0.00819 -0.00099 -0.00319
O17 -0.00622 -0.00295 0.00700
O18 -0.00543 -0.02419 0.03008
O19 -0.00381 0.00592 0.00594
O20 -0.00307 0.00170 0.00198
O21 -0.00166 -0.00404 0.00035
O22 -0.00214 -0.00221 0.00281
O23 -0.00904 -0.00199 -0.00033
O24 -0.00193 -0.00210 0.00161
O25 0.00301 0.00424 -0.00020
O26 0.01020 -0.02098 0.00487
O27 0.00564 0.00011 0.00452
O28 0.00052 -0.00044 0.00275
O29 -0.00068 -0.00081 0.00049
O30 -0.00405 -0.00016 -0.00036
O31 0.00043 -0.00096 0.00238
O32 -0.00425 -0.00375 0.00098
O33 -0.00109 0.00353 0.01016
O34 0.00179 0.00009 -0.00034
O35 -0.01362 -0.01222 0.00578
O36 0.00291 0.00203 0.00318
As1 0.00445 -0.00146 0.00066
As2 0.01522 -0.01078 -0.00183
As3 -0.05753 -0.09056 0.08441
As4 0.00383 0.00280 -0.00433
As5 0.01250 0.01135 -0.00382
As6 0.00265 -0.00507 -0.00664
Eu1 0.00022 0.00307 -0.00652
Eu2 -0.00094 -0.00293 0.00312
W1 0.00003 0.00285 0.00478
W2 -0.01264 0.00360 -0.01289
W3 -0.00744 0.00411 0.04005
W4 -0.00049 -0.00439 -0.01017
W5 0.00215 -0.00309 -0.00497
W6 -0.00223 0.00094 -0.01086

O5 moved by 0.00000 -0.01500 0.00000
O1 -0.00344 0.00673 0.00257
O2 -0.00207 0.00410 0.00185
O3 0.00666 -0.14075 0.01620
O4 -0.00545 -0.01220 0.00705
O5 0.16641 0.60988 0.15799
O6 -0.00461 -0.00362 0.00014
O7 0.03025 -0.03159 -0.02232
O8 0.00303 -0.00097 0.00592
O9 0.00654 0.00072 0.00458
O10 -0.03116 -0.01900 -0.00246
O11 0.00624 0.00080 0.00539
O12 -0.03921 -0.01592 -0.02356
O13 0.00579 -0.00288 -0.00757
O14 -0.01972 -0.00812 -0.02463
O15 -0.00139 -0.00121 0.00295
O16 -0.01814 -0.00754 0.01162
O17 -0.00406 -0.00211 0.00620
O18 0.01153 -0.02714 0.03957
O19 -0.00381 0.00723 0.00294
O20 -0.00297 0.00106 0.00038
O21 -0.00204 -0.00250 -0.00225
O22 -0.00183 -0.00280 0.00050
O23 -0.00908 -0.00303 -0.00262
O24 -0.00192 -0.00113 -0.00017
O25 0.00470 0.00313 -0.00561
O26 0.00218 -0.00046 -0.00077
O27 0.00508 0.00020 -0.00085
O28 -0.00080 -0.00087 -0.00121
O29 -0.00083 0.00006 -0.00319
O30 -0.00432 -0.00140 -0.00428
O31 -0.00080 -0.00101 -0.00122
O32 -0.00393 -0.00377 -0.00237
O33 -0.00165 0.00202 0.00239
O34 0.00481 0.00015 -0.00333
O35 -0.00275 0.00171 0.00348
O36 0.00153 0.00226 -0.00465
As1 -0.00466 -0.00222 -0.00617
As2 -0.12740 -0.27493 -0.10552
As3 0.00688 0.00099 -0.02236
As4 0.00392 0.00225 0.00146
As5 0.01391 0.01050 0.00335
As6 0.00300 -0.00564 0.00507
Eu1 0.00416 0.00529 -0.00649
Eu2 0.00102 -0.00469 0.00440
W1 0.02959 -0.00060 -0.00022
W2 -0.00762 -0.07563 -0.04342
W3 -0.00801 -0.00008 0.00891
W4 -0.00053 -0.00344 -0.00040
W5 0.00084 -0.00192 0.00890
W6 -0.00392 0.00006 -0.00616

O5 moved by 0.00000 0.01500 0.00000
O1 -0.00055 -0.00403 -0.00011
O2 -0.00196 -0.00065 -0.00061
O3 -0.02422 0.14590 -0.02020
O4 -0.00169 0.00201 0.00138
O5 -0.15778 -0.59426 -0.15187
O6 -0.00155 0.00053 0.00194
O7 -0.02373 0.02632 0.01355
O8 0.00206 0.00366 -0.00254
O9 0.00289 -0.00214 -0.00115
O10 0.03000 0.02038 0.00308
O11 -0.00804 0.00012 -0.00839
O12 0.03428 0.01821 0.01859
O13 -0.00708 0.00489 0.00649
O14 0.01189 0.01595 0.02165
O15 -0.00080 -0.00364 0.00892
O16 0.02582 0.00726 -0.01657
O17 -0.00548 -0.00288 0.00440
O18 -0.00785 0.02302 -0.04470
O19 -0.00334 0.00300 0.00553
O20 -0.00322 0.00208 0.00172
O21 -0.00182 -0.00303 -0.00074
O22 -0.00219 0.00008 0.00196
O23 -0.00896 -0.00283 -0.00116
O24 -0.00219 -0.00236 0.00139
O25 0.00324 0.00251 -0.00389
O26 0.00292 -0.00213 0.00425
O27 0.00438 0.00117 0.00442
O28 -0.00002 -0.00034 0.00206
O29 -0.00070 -0.00097 0.00048
O30 -0.00204 -0.00078 -0.00161
O31 -0.00051 -0.00092 0.00015
O32 -0.00391 -0.00375 -0.00051
O33 -0.00052 0.00286 0.00961
O34 0.00255 0.00007 -0.00129
O35 -0.00680 0.00330 0.00721
O36 0.00250 0.00202 0.00067
As1 0.01373 -0.00270 0.00467
As2 0.13946 0.22498 0.09550
As3 -0.00208 0.01004 0.02169
As4 0.00501 0.00263 -0.00312
As5 0.01329 0.01069 -0.00108
As6 0.00190 -0.00518 -0.00607
Eu1 -0.00176 0.00135 0.00730
Eu2 0.00138 -0.00187 -0.00382
W1 -0.03168 0.00826 -0.00868
W2 0.01156 0.09755 0.05686
W3 0.00438 -0.00246 -0.01762
W4 -0.00118 -0.00428 -0.00869
W5 0.00013 -0.00201 0.00115
W6 0.00025 0.00233 -0.00218

O5 moved by -0.01352 0.00649 0.00001
O1 -0.00091 -0.00077 0.00091
O2 -0.00622 0.00339 -0.00075
O3 -0.00695 0.05572 -0.00425
O4 -0.00188 -0.00208 0.00236
O5 0.04816 -0.11339 -0.00879
O6 -0.00511 -0.00304 0.00105
O7 0.00134 0.02017 0.00433
O8 0.00360 0.00165 0.00275
O9 0.00416 -0.00127 0.00027
O10 -0.00223 -0.00791 -0.00339
O11 -0.01531 0.00194 -0.00433
O12 0.00467 -0.00592 -0.00075
O13 -0.00635 0.00566 0.00838
O14 0.00180 0.00367 -0.00108
O15 -0.00077 -0.00263 0.00569
O16 0.00150 -0.00317 -0.00157
O17 -0.00405 -0.00236 0.00318
O18 0.00099 0.01366 -0.02224
O19 -0.00338 0.00452 0.00455
O20 -0.00312 0.00170 0.00116
O21 -0.00191 -0.00279 -0.00135
O22 -0.00189 -0.00097 0.00142
O23 -0.00901 -0.00294 -0.00176
O24 -0.00209 -0.00188 0.00075
O25 0.00392 0.00277 -0.00466
O26 0.00350 -0.00156 0.00258
O27 0.00467 0.00089 0.00230
O28 -0.00027 -0.00057 0.00076
O29 -0.00084 -0.00049 -0.00112
O30 -0.00291 -0.00100 -0.00272
O31 -0.00063 -0.00094 -0.00054
O32 -0.00385 -0.00376 -0.00133
O33 -0.00113 0.00263 0.00683
O34 0.00348 0.00010 -0.00211
O35 -0.00466 0.00262 0.00614
O36 0.00211 0.00212 -0.00150
As1 0.01633 -0.00515 -0.00333
As2 -0.01086 -0.01678 0.00007
As3 -0.00003 0.00837 0.00964
As4 0.00461 0.00243 -0.00107
As5 0.01352 0.01061 0.00073
As6 0.00227 -0.00543 -0.00191
Eu1 0.00468 0.00531 0.00104
Eu2 0.00125 -0.00293 -0.00020
W1 0.00222 0.00518 0.00036
W2 -0.02181 0.04146 0.01809
W3 -0.00565 -0.00211 -0.01029
W4 -0.00096 -0.00398 -0.00546
W5 0.00035 -0.00197 0.00430
W6 -0.00442 0.00118 -0.00311

O5 moved by 0.01352 -0.00649 -0.00001
O1 -0.00312 0.00354 0.00152
O2 0.00205 0.00004 0.00190
O3 -0.01103 -0.05040 0.00049
O4 -0.00529 -0.00821 0.00607
O5 -0.05453 0.11553 0.00457
O6 -0.00107 -0.00005 0.00100
O7 0.00659 -0.02534 -0.01363
O8 0.00143 0.00091 0.00067
O9 0.00526 -0.00016 0.00312
O10 0.00134 0.00895 0.00420
O11 0.01417 -0.00117 0.00156
O12 -0.01108 0.00783 -0.00528
O13 0.00511 -0.00382 -0.00968
O14 -0.00963 0.00387 -0.00185
O15 -0.00144 -0.00225 0.00623
O16 0.00584 0.00294 -0.00305
O17 -0.00548 -0.00264 0.00750
O18 0.00306 -0.01779 0.01790
O19 -0.00379 0.00579 0.00390
O20 -0.00305 0.00142 0.00091
O21 -0.00195 -0.00274 -0.00166
O22 -0.00213 -0.00180 0.00100
O23 -0.00904 -0.00292 -0.00205
O24 -0.00201 -0.00159 0.00044
O25 0.00402 0.00288 -0.00487
O26 0.00151 -0.00098 0.00085
O27 0.00475 0.00052 0.00110
O28 -0.00054 -0.00065 0.00006
O29 -0.00075 -0.00038 -0.00169
O30 -0.00347 -0.00117 -0.00322
O31 -0.00070 -0.00099 -0.00057
O32 -0.00399 -0.00376 -0.00159
O33 -0.00109 0.00225 0.00509
O34 0.00392 0.00012 -0.00253
O35 -0.00487 0.00237 0.00451
O36 0.00189 0.00217 -0.00258
As1 -0.00746 0.00027 0.00188
As2 0.03944 -0.00140 0.00338
As3 0.00502 0.00253 -0.01044
As4 0.00429 0.00243 -0.00042
As5 0.01369 0.01057 0.00162
As6 0.00272 -0.00544 0.00110
Eu1 -0.00211 0.00120 -0.00036
Eu2 0.00126 -0.00365 0.00089
W1 -0.00394 0.00259 -0.00937
W2 0.02347 -0.03664 -0.00758
W3 0.00208 -0.00038 0.00191
W4 -0.00075 -0.00373 -0.00353
W5 0.00063 -0.00197 0.00588
W6 0.00078 0.00129 -0.00529

O5 moved by 0.00088 0.00000 -0.01497
O1 -0.00193 0.00192 -0.00041
O2 -0.00247 0.00329 0.00285
O3 -0.00549 -0.01469 0.01065
O4 -0.00292 -0.00597 0.00248
O5 0.05745 0.14860 0.11304
O6 -0.00402 -0.00304 0.00366
O7 0.01078 -0.02158 -0.00695
O8 0.00213 0.00228 -0.00234
O9 0.00351 -0.00117 -0.00002
O10 0.00036 0.00121 0.01279
O11 0.00010 0.00248 0.00679
O12 -0.01373 -0.01324 -0.00566
O13 0.00601 -0.00412 -0.00419
O14 -0.01912 -0.01309 -0.01140
O15 -0.00222 -0.00240 0.00676
O16 0.00175 0.00344 0.00279
O17 -0.00493 -0.00202 0.00360
O18 -0.00126 0.01721 -0.00470
O19 -0.00321 0.00399 0.00241
O20 -0.00309 0.00137 0.00004
O21 -0.00212 -0.00203 -0.00288
O22 -0.00188 -0.00035 -0.00032
O23 -0.00909 -0.00343 -0.00323
O24 -0.00212 -0.00129 -0.00039
O25 0.00542 0.00330 -0.00659
O26 0.00093 -0.00044 -0.00108
O27 0.00510 0.00064 0.00019
O28 -0.00052 -0.00107 -0.00215
O29 -0.00121 0.00060 -0.00469
O30 -0.00481 -0.00163 -0.00492
O31 -0.00214 -0.00091 -0.00379
O32 -0.00333 -0.00381 -0.00378
O33 -0.00118 0.00179 0.00313
O34 0.00498 0.00012 -0.00381
O35 -0.00240 0.00193 0.00332
O36 0.00151 0.00220 -0.00623
As1 -0.00090 -0.00349 -0.01228
As2 -0.03625 -0.10547 -0.07449
As3 0.00425 0.00539 0.00494
As4 0.00519 0.00182 0.00347
As5 0.01386 0.01044 0.00534
As6 0.00123 -0.00518 0.00503
Eu1 -0.00040 0.00278 -0.00234
Eu2 0.00219 -0.00350 0.00700
W1 0.01148 0.00472 -0.01591
W2 0.00061 -0.00229 -0.03798
W3 -0.00594 -0.00085 0.00610
W4 -0.00113 -0.00344 0.00017
W5 0.00079 -0.00184 0.01151
W6 0.00014 0.00077 0.00450

O5 moved by -0.00088 0.00000 0.01497
O1 -0.00213 0.00093 0.00282
O2 -0.00164 0.00019 -0.00165
O3 -0.01242 0.02039 -0.01440
O4 -0.00428 -0.00443 0.00599
O5 -0.06038 -0.14129 -0.11715
O6 -0.00214 -0.00011 -0.00159
O7 -0.00273 0.01613 -0.00269
O8 0.00294 0.00024 0.00590
O9 0.00598 -0.00030 0.00327
O10 -0.00125 -0.00003 -0.01193
O11 -0.00171 -0.00163 -0.00962
O12 0.00742 0.01549 -0.00030
O13 -0.00715 0.00591 0.00292
O14 0.01078 0.02007 0.00790
O15 -0.00003 -0.00247 0.00518
O16 0.00552 -0.00365 -0.00732
O17 -0.00459 -0.00301 0.00711
O18 0.00520 -0.02133 0.00083
O19 -0.00398 0.00636 0.00603
O20 -0.00307 0.00176 0.00200
O21 -0.00174 -0.00352 -0.00014
O22 -0.00216 -0.00247 0.00275
O23 -0.00895 -0.00242 -0.00058
O24 -0.00199 -0.00218 0.00156
O25 0.00263 0.00237 -0.00300
O26 0.00415 -0.00213 0.00455
O27 0.00437 0.00084 0.00302
O28 -0.00028 -0.00016 0.00295
O29 -0.00039 -0.00144 0.00181
O30 -0.00145 -0.00049 -0.00102
O31 0.00082 -0.00102 0.00266
O32 -0.00451 -0.00371 0.00085
O33 -0.00107 0.00308 0.00877
O34 0.00243 0.00010 -0.00084
O35 -0.00713 0.00309 0.00734
O36 0.00248 0.00210 0.00212
As1 0.00967 -0.00137 0.01072
As2 0.06293 0.08363 0.07878
As3 0.00095 0.00547 -0.00582
As4 0.00368 0.00302 -0.00490
As5 0.01335 0.01075 -0.00296
As6 0.00393 -0.00574 -0.00573
Eu1 0.00266 0.00383 0.00326
Eu2 0.00003 -0.00314 -0.00610
W1 -0.01294 0.00302 0.00678
W2 0.00026 0.00554 0.04769
W3 0.00222 -0.00158 -0.01440
W4 -0.00059 -0.00427 -0.00911
W5 0.00011 -0.00211 -0.00136
W6 -0.00384 0.00170 -0.01295

O6 moved by 0.00000 -0.01500 0.00000
O1 -0.00121 0.00393 0.00215
O2 -0.00556 -0.11737 -0.01940
O3 -0.01048 0.00042 -0.00111
O4 -0.00502 -0.00802 0.00284
O5 -0.00459 0.00068 -0.00311
O6 0.07869 0.46335 -0.09499
O7 0.00896 -0.00439 -0.00633
O8 0.00225 0.00155 0.00007
O9 0.01085 -0.01290 -0.01050
O10 -0.01023 -0.00599 -0.01598
O11 -0.00489 -0.00109 0.02832
O12 -0.00287 0.00206 -0.00557
O13 -0.04641 -0.02138 -0.00943
O14 -0.03509 -0.00865 -0.00592
O15 -0.00147 -0.03357 0.04084
O16 0.04175 -0.01537 -0.02895
O17 -0.00730 -0.00270 0.00797
O18 0.01674 -0.00733 0.00361
O19 -0.00360 0.00551 0.00435
O20 -0.00310 0.00148 0.00123
O21 -0.00183 -0.00328 -0.00131
O22 -0.00197 -0.00166 0.00138
O23 -0.00903 -0.00255 -0.00174
O24 -0.00203 -0.00172 0.00079
O25 0.00434 0.00288 -0.00557
O26 -0.00445 0.00038 -0.00016
O27 0.00555 0.00017 0.00268
O28 -0.00052 -0.00036 0.00118
O29 -0.00081 -0.00064 -0.00090
O30 -0.00072 -0.00090 -0.00060
O31 -0.00045 -0.00097 0.00001
O32 -0.00413 -0.00372 -0.00086
O33 -0.00119 0.00278 0.00675
O34 0.00334 0.00012 -0.00191
O35 -0.00582 0.00129 0.00349
O36 0.00226 0.00208 -0.00087
As1 -0.08517 -0.11625 0.08755
As2 0.03138 -0.01177 0.00239
As3 -0.00593 0.00713 -0.00171
As4 0.00429 0.00246 -0.00114
As5 0.01373 0.01062 0.00072
As6 0.00186 -0.00520 -0.00131
Eu1 -0.00478 -0.00633 -0.00614
Eu2 0.00677 0.00474 -0.00745
W1 0.03732 -0.11379 0.01329
W2 -0.01956 0.00566 0.01415
W3 0.02193 -0.00661 0.01495
W4 -0.00072 -0.00396 -0.00557
W5 -0.00174 -0.00212 0.00303
W6 0.00062 0.00130 -0.00524

O6 moved by 0.00000 0.01500 0.00000
O1 -0.00276 -0.00118 0.00028
O2 0.00165 0.12117 0.02140
O3 -0.00759 0.00551 -0.00267
O4 -0.00218 -0.00229 0.00563
O5 0.00071 0.00481 0.00014
O6 -0.07374 -0.47340 0.08425
O7 -0.00113 -0.00122 -0.00318
O8 0.00280 0.00101 0.00339
O9 -0.00117 0.01154 0.01368
O10 0.00945 0.00695 0.01696
O11 0.00321 0.00232 -0.03138
O12 -0.00345 0.00007 -0.00030
O13 0.04448 0.02344 0.00844
O14 0.02783 0.01626 0.00310
O15 -0.00088 0.02951 -0.03047
O16 -0.03588 0.01496 0.02525
O17 -0.00216 -0.00230 0.00262
O18 -0.01283 0.00316 -0.00773
O19 -0.00358 0.00480 0.00409
O20 -0.00307 0.00164 0.00082
O21 -0.00203 -0.00224 -0.00171
O22 -0.00207 -0.00111 0.00103
O23 -0.00902 -0.00332 -0.00208
O24 -0.00207 -0.00174 0.00038
O25 0.00366 0.00279 -0.00399
O26 0.00960 -0.00295 0.00365
O27 0.00387 0.00128 0.00062
O28 -0.00027 -0.00087 -0.00039
O29 -0.00080 -0.00019 -0.00202
O30 -0.00567 -0.00125 -0.00540
O31 -0.00089 -0.00096 -0.00118
O32 -0.00370 -0.00380 -0.00209
O33 -0.00102 0.00208 0.00511
O34 0.00408 0.00010 -0.00276
O35 -0.00372 0.00377 0.00720
O36 0.00173 0.00221 -0.00327
As1 0.08529 0.09665 -0.07812
As2 -0.00409 -0.00931 -0.00014
As3 0.01118 0.00361 0.00090
As4 0.00459 0.00239 -0.00025
As5 0.01348 0.01057 0.00167
As6 0.00321 -0.00569 0.00058
Eu1 0.00726 0.01311 0.00716
Eu2 -0.00451 -0.01156 0.00849
W1 -0.04044 0.14171 -0.02063
W2 0.02104 -0.00178 -0.00432
W3 -0.02583 0.00410 -0.02352
W4 -0.00100 -0.00375 -0.00335
W5 0.00274 -0.00182 0.00720
W6 -0.00433 0.00117 -0.00310

O6 moved by -0.01352 0.00649 0.00001
O1 -0.00645 0.00336 0.00134
O2 0.00110 0.05614 0.00615
O3 -0.01125 0.00407 -0.00143
O4 -0.00584 -0.00726 0.00437
O5 -0.00349 0.00224 -0.00182
O6 0.10376 -0.13824 -0.03662
O7 0.00198 -0.00211 -0.00459
O8 0.00242 0.00128 0.00177
O9 -0.00089 0.01138 0.01341
O10 0.00021 -0.00372 -0.00231
O11 0.00638 -0.00051 -0.00477
O12 -0.00535 0.00106 -0.00230
O13 -0.00514 -0.00750 -0.00074
O14 -0.00561 -0.00336 -0.00090
O15 0.00174 0.01146 -0.00824
O16 -0.02159 0.02851 0.01750
O17 -0.00446 -0.00240 0.00490
O18 -0.02128 0.00827 -0.00965
O19 -0.00358 0.00507 0.00416
O20 -0.00309 0.00163 0.00099
O21 -0.00196 -0.00266 -0.00160
O22 -0.00203 -0.00132 0.00114
O23 -0.00902 -0.00299 -0.00199
O24 -0.00208 -0.00181 0.00057
O25 0.00357 0.00275 -0.00419
O26 0.00230 -0.00114 0.00119
O27 0.00464 0.00086 0.00137
O28 -0.00046 -0.00066 0.00010
O29 -0.00063 -0.00053 -0.00128
O30 -0.00399 -0.00108 -0.00396
O31 -0.00069 -0.00097 -0.00067
O32 -0.00388 -0.00378 -0.00164
O33 -0.00112 0.00237 0.00581
O34 0.00380 0.00011 -0.00244
O35 -0.00483 0.00260 0.00509
O36 0.00193 0.00216 -0.00238
As1 -0.03911 -0.04297 0.02545
As2 0.01860 -0.00910 0.00271
As3 0.01579 0.00158 -0.00622
As4 0.00454 0.00244 -0.00093
As5 0.01357 0.01059 0.00146
As6 0.00267 -0.00551 -0.00005
Eu1 0.00132 0.00411 0.00202
Eu2 -0.00202 -0.00720 0.00233
W1 -0.03937 0.08658 -0.00451
W2 0.01845 0.00101 0.00442
W3 0.00181 -0.00034 -0.00066
W4 -0.00089 -0.00380 -0.00419
W5 0.00155 -0.00190 0.00575
W6 -0.00207 0.00122 -0.00391

O6 moved by 0.01352 -0.00649 -0.00001
O1 0.00237 -0.00059 0.00106
O2 -0.00510 -0.05272 -0.00477
O3 -0.00685 0.00189 -0.00238
O4 -0.00135 -0.00304 0.00406
O5 -0.00041 0.00319 -0.00120
O6 -0.11228 0.12950 0.03948
O7 0.00593 -0.00352 -0.00493
O8 0.00263 0.00127 0.00171
O9 0.01040 -0.01304 -0.01039
O10 -0.00114 0.00485 0.00303
O11 -0.00795 0.00137 0.00171
O12 -0.00089 0.00105 -0.00358
O13 0.00371 0.00926 -0.00038
O14 -0.00233 0.01081 -0.00207
O15 -0.00395 -0.01617 0.01992
O16 0.02831 -0.02784 -0.02151
O17 -0.00506 -0.00261 0.00574
O18 0.02599 -0.01296 0.00583
O19 -0.00360 0.00525 0.00429
O20 -0.00308 0.00150 0.00105
O21 -0.00190 -0.00287 -0.00141
O22 -0.00201 -0.00147 0.00128
O23 -0.00903 -0.00287 -0.00182
O24 -0.00202 -0.00166 0.00060
O25 0.00443 0.00291 -0.00537
O26 0.00278 -0.00142 0.00230
O27 0.00481 0.00061 0.00189
O28 -0.00032 -0.00056 0.00072
O29 -0.00100 -0.00030 -0.00162
O30 -0.00232 -0.00106 -0.00199
O31 -0.00065 -0.00096 -0.00048
O32 -0.00396 -0.00375 -0.00129
O33 -0.00112 0.00252 0.00613
O34 0.00361 0.00011 -0.00221
O35 -0.00471 0.00242 0.00559
O36 0.00207 0.00213 -0.00173
As1 0.04941 0.03922 -0.02826
As2 0.00873 -0.01211 -0.00026
As3 -0.01063 0.00934 0.00558
As4 0.00434 0.00240 -0.00047
As5 0.01364 0.01060 0.00091
As6 0.00245 -0.00540 -0.00070
Eu1 0.00110 0.00257 -0.00112
Eu2 0.00440 0.00055 -0.00151
W1 0.03838 -0.07452 -0.00412
W2 -0.01732 0.00295 0.00537
W3 -0.00551 -0.00217 -0.00782
W4 -0.00083 -0.00391 -0.00480
W5 -0.00061 -0.00204 0.00441
W6 -0.00160 0.00126 -0.00449

O6 moved by 0.00088 0.00000 -0.01497
O1 -0.00252 0.00102 0.00225
O2 -0.00270 0.01803 0.01068
O3 -0.00897 0.00343 0.00026
O4 -0.00258 -0.00449 0.00566
O5 -0.00213 0.00196 0.00116
O6 -0.09537 -0.09124 0.18480
O7 0.00107 -0.00204 -0.00356
O8 0.00107 0.00076 0.00064
O9 0.01274 -0.01165 -0.00622
O10 -0.01089 -0.01273 -0.00703
O11 0.00744 0.01188 -0.02582
O12 -0.00076 -0.00015 -0.00172
O13 -0.00005 0.00046 0.01204
O14 0.00131 0.00790 0.00700
O15 -0.00071 0.01532 0.01195
O16 0.00174 -0.01105 0.00643
O17 -0.00196 -0.00216 0.00235
O18 0.00097 -0.00035 0.00642
O19 -0.00347 0.00426 0.00328
O20 -0.00301 0.00135 0.00016
O21 -0.00210 -0.00209 -0.00249
O22 -0.00206 -0.00061 0.00024
O23 -0.00911 -0.00341 -0.00287
O24 -0.00203 -0.00126 -0.00028
O25 0.00537 0.00327 -0.00642
O26 0.00308 -0.00154 0.00126
O27 0.00345 0.00153 -0.00055
O28 -0.00041 -0.00101 -0.00150
O29 -0.00129 0.00053 -0.00431
O30 -0.00462 -0.00149 -0.00442
O31 -0.00172 -0.00092 -0.00301
O32 -0.00348 -0.00383 -0.00327
O33 -0.00100 0.00154 0.00311
O34 0.00480 0.00011 -0.00352
O35 -0.00682 0.00189 0.00527
O36 0.00143 0.00227 -0.00538
As1 0.08090 0.10889 -0.13146
As2 0.01880 -0.00969 -0.01161
As3 -0.00407 0.00486 -0.00792
As4 0.00476 0.00196 0.00294
As5 0.01388 0.01047 0.00408
As6 0.00300 -0.00581 0.00323
Eu1 0.00549 0.00980 0.01194
Eu2 0.00268 -0.00233 0.00680
W1 0.00377 -0.04344 -0.05914
W2 0.00060 0.00233 -0.00336
W3 -0.00129 0.00138 -0.00819
W4 -0.00108 -0.00349 -0.00061
W5 0.00059 -0.00193 0.01010
W6 -0.00278 0.00151 0.00060

O6 moved by -0.00088 0.00000 0.01497
O1 -0.00153 0.00178 0.00016
O2 -0.00130 -0.01521 -0.00966
O3 -0.00910 0.00242 -0.00410
O4 -0.00461 -0.00584 0.00278
O5 -0.00173 0.00359 -0.00419
O6 0.09282 0.09648 -0.18495
O7 0.00692 -0.00362 -0.00602
O8 0.00390 0.00175 0.00282
O9 -0.00316 0.00987 0.00931
O10 0.01028 0.01422 0.00806
O11 -0.00967 -0.01163 0.02414
O12 -0.00557 0.00232 -0.00425
O13 -0.00140 0.00146 -0.01334
O14 -0.00923 -0.00044 -0.00991
O15 -0.00165 -0.02020 0.00032
O16 0.00568 0.01082 -0.01125
O17 -0.00760 -0.00284 0.00835
O18 0.00299 -0.00394 -0.01060
O19 -0.00372 0.00607 0.00517
O20 -0.00315 0.00179 0.00188
O21 -0.00176 -0.00346 -0.00051
O22 -0.00199 -0.00219 0.00218
O23 -0.00895 -0.00243 -0.00093
O24 -0.00207 -0.00221 0.00147
O25 0.00257 0.00239 -0.00312
O26 0.00186 -0.00096 0.00222
O27 0.00601 -0.00004 0.00382
O28 -0.00036 -0.00019 0.00242
O29 -0.00044 -0.00132 0.00137
O30 -0.00167 -0.00064 -0.00150
O31 0.00036 -0.00101 0.00185
O32 -0.00436 -0.00370 0.00036
O33 -0.00132 0.00341 0.00897
O34 0.00258 0.00011 -0.00110
O35 -0.00274 0.00308 0.00540
O36 0.00257 0.00203 0.00131
As1 -0.07552 -0.12015 0.13201
As2 0.00848 -0.01145 0.01409
As3 0.00917 0.00606 0.00719
As4 0.00410 0.00287 -0.00422
As5 0.01335 0.01071 -0.00175
As6 0.00212 -0.00509 -0.00398
Eu1 -0.00294 -0.00332 -0.01142
Eu2 -0.00001 -0.00424 -0.00628
W1 -0.00527 0.05044 0.04951
W2 0.00030 0.00160 0.01361
W3 -0.00225 -0.00388 -0.00017
W4 -0.00067 -0.00426 -0.00852
W5 0.00037 -0.00201 -0.00003
W6 -0.00079 0.00099 -0.00896

O7 moved by 0.00000 -0.01500 0.00000
O1 -0.00210 0.00084 0.00071
O2 -0.00264 0.00243 0.00071
O3 -0.03219 -0.01870 0.02061
O4 -0.00331 -0.00418 0.00330
O5 0.00961 -0.02644 -0.01994
O6 -0.00306 -0.00312 0.00181
O7 -0.06652 0.08307 0.04247
O8 -0.00073 -0.00604 -0.00296
O9 0.00421 -0.00106 0.00048
O10 0.00099 -0.00824 0.00667
O11 0.00093 0.00286 0.00228
O12 0.01276 -0.00243 0.00539
O13 -0.00068 -0.00039 0.00080
O14 -0.00329 0.00179 -0.00080
O15 -0.00131 -0.00219 0.00455
O16 0.01705 -0.00225 -0.01296
O17 -0.00500 -0.00298 0.00621
O18 0.00037 -0.00002 -0.00654
O19 -0.00319 0.00294 0.00570
O20 -0.00301 0.00159 0.00060
O21 -0.00200 -0.00245 -0.00197
O22 -0.00227 -0.00143 0.00033
O23 -0.00906 -0.00315 -0.00236
O24 -0.00206 -0.00159 0.00019
O25 0.00447 0.00298 -0.00540
O26 0.00213 -0.00115 0.00102
O27 0.00525 0.00431 -0.00129
O28 -0.00052 -0.00080 -0.00056
O29 -0.00094 -0.00004 -0.00260
O30 -0.00398 -0.00133 -0.00377
O31 -0.00114 -0.00123 -0.00169
O32 -0.00383 -0.00390 -0.00218
O33 -0.00062 0.00121 0.00384
O34 0.00416 0.00013 -0.00286
O35 -0.00430 0.00245 0.00488
O36 0.00158 0.00236 -0.00357
As1 0.00604 -0.00319 -0.00398
As2 0.01748 0.01766 -0.00296
As3 0.00220 0.00608 0.00351
As4 0.00454 0.00217 0.00084
As5 0.01375 0.01053 0.00248
As6 0.00366 -0.00830 0.00189
Eu1 -0.00729 0.00167 -0.00139
Eu2 0.00163 -0.00344 0.00307
W1 -0.00775 0.00535 -0.00468
W2 0.06051 -0.04278 -0.04029
W3 -0.00224 -0.00131 -0.00286
W4 -0.00086 -0.00353 -0.00278
W5 0.00071 -0.00191 0.00747
W6 0.00183 0.00716 -0.00147

O7 moved by 0.00000 0.01500 0.00000
O1 -0.00195 0.00199 0.00172
O2 -0.00148 0.00102 0.00044
O3 0.01469 0.02487 -0.02481
O4 -0.00389 -0.00616 0.00516
O5 -0.01309 0.03150 0.01651
O6 -0.00311 0.00002 0.00021
O7 0.07723 -0.09162 -0.05365
O8 0.00579 0.00876 0.00660
O9 0.00526 -0.00042 0.00283
O10 -0.00187 0.00966 -0.00601
O11 -0.00257 -0.00207 -0.00524
O12 -0.01940 0.00471 -0.01170
O13 -0.00066 0.00232 -0.00200
O14 -0.00462 0.00573 -0.00219
O15 -0.00098 -0.00276 0.00753
O16 -0.01012 0.00192 0.00865
O17 -0.00451 -0.00201 0.00444
O18 0.00368 -0.00430 0.00265
O19 -0.00398 0.00743 0.00278
O20 -0.00316 0.00154 0.00146
O21 -0.00186 -0.00310 -0.00103
O22 -0.00177 -0.00139 0.00210
O23 -0.00900 -0.00270 -0.00143
O24 -0.00204 -0.00188 0.00099
O25 0.00346 0.00267 -0.00413
O26 0.00285 -0.00136 0.00246
O27 0.00424 -0.00286 0.00446
O28 -0.00026 -0.00040 0.00146
O29 -0.00075 -0.00077 -0.00031
O30 -0.00233 -0.00081 -0.00216
O31 -0.00019 -0.00070 0.00057
O32 -0.00402 -0.00363 -0.00072
O33 -0.00168 0.00373 0.00818
O34 0.00322 0.00010 -0.00177
O35 -0.00524 0.00254 0.00579
O36 0.00242 0.00194 -0.00049
As1 0.00279 -0.00167 0.00271
As2 0.00978 -0.03879 0.00545
As3 0.00290 0.00480 -0.00439
As4 0.00431 0.00267 -0.00217
As5 0.01348 0.01065 -0.00016
As6 0.00147 -0.00261 -0.00269
Eu1 0.00967 0.00518 0.00220
Eu2 0.00100 -0.00316 -0.00253
W1 0.00628 0.00241 -0.00440
W2 -0.06252 0.04911 0.05279
W3 -0.00135 -0.00120 -0.00548
W4 -0.00088 -0.00421 -0.00632
W5 0.00026 -0.00202 0.00260
W6 -0.00555 -0.00469 -0.00699

O7 moved by -0.01352 0.00649 0.00001
O1 -0.00192 0.00258 0.00298
O2 -0.00257 -0.00459 -0.00352
O3 0.00145 -0.01774 0.00239
O4 -0.00406 -0.00650 0.00598
O5 0.00205 0.03948 0.01302
O6 -0.00293 0.00364 -0.00194
O7 0.46058 -0.10451 -0.28034
O8 0.00733 0.00765 0.00533
O9 0.00638 0.00033 0.00546
O10 0.00386 0.01214 -0.00956
O11 -0.01946 -0.00080 -0.01951
O12 -0.05701 0.01579 -0.02700
O13 -0.00461 0.00019 -0.00122
O14 -0.00417 0.00477 -0.00093
O15 -0.00080 -0.00385 0.01059
O16 -0.03244 -0.00048 0.02598
O17 -0.00453 -0.00207 0.00333
O18 0.01121 -0.00430 0.00989
O19 -0.00166 0.00465 0.00460
O20 -0.00346 0.00128 0.00249
O21 -0.00169 -0.00354 -0.00002
O22 -0.00007 -0.00042 0.00229
O23 -0.00889 -0.00245 -0.00043
O24 -0.00238 -0.00188 0.00205
O25 0.00225 0.00226 -0.00263
O26 0.00383 -0.00185 0.00417
O27 0.00468 0.00025 0.01789
O28 -0.00012 0.00001 0.00341
O29 -0.00044 -0.00164 0.00233
O30 -0.00064 -0.00033 -0.00041
O31 0.00052 -0.00080 0.00229
O32 -0.00421 -0.00357 0.00071
O33 -0.00312 0.00543 0.01035
O34 0.00246 0.00016 -0.00070
O35 -0.00628 0.00285 0.00704
O36 0.00385 0.00159 0.00410
As1 0.00872 0.00135 0.01974
As2 -0.00956 -0.02636 -0.00048
As3 0.00353 0.00430 -0.01106
As4 0.00480 0.00320 -0.00573
As5 0.01322 0.01083 -0.00302
As6 -0.00704 -0.00238 -0.01215
Eu1 0.02761 -0.01622 0.00347
Eu2 0.00043 -0.00276 -0.00845
W1 0.01692 0.00454 -0.00770
W2 -0.39181 0.09022 0.25474
W3 -0.00090 -0.00125 -0.01032
W4 -0.00058 -0.00478 -0.00936
W5 -0.00064 -0.00223 -0.00293
W6 -0.00777 -0.00218 -0.00721

O7 moved by 0.01352 -0.00649 -0.00001
O1 -0.00215 0.00026 -0.00054
O2 -0.00149 0.00808 0.00471
O3 -0.01995 0.02339 -0.00581
O4 -0.00314 -0.00387 0.00248
O5 -0.00612 -0.03420 -0.01604
O6 -0.00321 -0.00679 0.00395
O7 -0.47662 0.10067 0.29242
O8 -0.00215 -0.00503 -0.00182
O9 0.00311 -0.00181 -0.00225
O10 -0.00454 -0.01076 0.01029
O11 0.01743 0.00146 0.01626
O12 0.05164 -0.01375 0.02120
O13 0.00319 0.00171 0.00006
O14 -0.00358 0.00275 -0.00198
O15 -0.00149 -0.00103 0.00137
O16 0.04035 0.00023 -0.03105
O17 -0.00514 -0.00299 0.00738
O18 -0.00742 0.00002 -0.01385
O19 -0.00553 0.00578 0.00375
O20 -0.00271 0.00187 -0.00045
O21 -0.00217 -0.00201 -0.00299
O22 -0.00397 -0.00243 0.00008
O23 -0.00916 -0.00340 -0.00338
O24 -0.00172 -0.00161 -0.00087
O25 0.00577 0.00341 -0.00694
O26 0.00122 -0.00069 -0.00068
O27 0.00500 0.00112 -0.01455
O28 -0.00063 -0.00123 -0.00255
O29 -0.00122 0.00083 -0.00526
O30 -0.00561 -0.00179 -0.00552
O31 -0.00189 -0.00112 -0.00346
O32 -0.00361 -0.00395 -0.00363
O33 0.00080 -0.00044 0.00184
O34 0.00491 0.00006 -0.00392
O35 -0.00328 0.00216 0.00365
O36 0.00015 0.00271 -0.00821
As1 0.00011 -0.00606 -0.02097
As2 0.03653 0.00530 0.00269
As3 0.00161 0.00662 0.01024
As4 0.00408 0.00161 0.00439
As5 0.01397 0.01036 0.00539
As6 0.01208 -0.00852 0.01166
Eu1 -0.02657 0.02385 -0.00227
Eu2 0.00194 -0.00389 0.00927
W1 -0.01879 0.00312 -0.00126
W2 0.41805 -0.08873 -0.26689
W3 -0.00273 -0.00124 0.00191
W4 -0.00117 -0.00297 0.00023
W5 0.00157 -0.00170 0.01302
W6 0.00420 0.00462 -0.00114

O7 moved by 0.00088 0.00000 -0.01497
O1 -0.00127 -0.00197 -0.00202
O2 -0.00259 0.00387 0.00193
O3 0.00015 0.02146 -0.00511
O4 -0.00282 -0.00204 0.00098
O5 -0.00114 -0.01672 -0.00391
O6 -0.00363 -0.00341 0.00239
O7 -0.32649 0.05092 0.29463
O8 0.00101 -0.00340 0.00056
O9 0.00257 -0.00203 -0.00294
O10 -0.00419 -0.00097 0.00562
O11 0.00124 0.00274 0.00828
O12 0.01478 -0.00394 0.04611
O13 0.00056 0.00146 -0.00153
O14 -0.00376 0.00359 -0.00175
O15 -0.00132 -0.00134 0.00186
O16 0.02097 0.00027 -0.01408
O17 -0.00696 -0.00325 0.00813
O18 0.00027 -0.00313 -0.02832
O19 -0.00676 0.01011 -0.00062
O20 -0.00276 0.00234 -0.00069
O21 -0.00220 -0.00188 -0.00340
O22 -0.00380 -0.00387 -0.00107
O23 -0.00916 -0.00348 -0.00376
O24 -0.00167 -0.00198 -0.00113
O25 0.00611 0.00352 -0.00747
O26 0.00023 -0.00039 -0.00135
O27 0.01365 -0.00257 -0.02063
O28 -0.00040 -0.00129 -0.00296
O29 -0.00133 0.00108 -0.00605
O30 -0.00621 -0.00199 -0.00601
O31 -0.00254 -0.00109 -0.00439
O32 -0.00321 -0.00388 -0.00428
O33 0.00008 0.00106 0.00500
O34 0.00478 0.00010 -0.00416
O35 -0.00277 0.00198 0.00320
O36 0.00011 0.00268 -0.00986
As1 0.00523 -0.00392 -0.00788
As2 0.02445 -0.00767 0.00138
As3 0.00362 0.00699 0.01556
As4 0.00452 0.00142 0.00567
As5 0.01379 0.01034 0.00668
As6 0.01008 -0.00766 0.01913
Eu1 -0.02275 0.01887 -0.01670
Eu2 0.00252 -0.00363 0.01072
W1 -0.00822 0.00356 -0.00129
W2 0.29416 -0.05618 -0.29019
W3 -0.00162 -0.00145 0.00247
W4 -0.00142 -0.00322 -0.00033
W5 0.00202 -0.00162 0.01512
W6 0.00403 0.00162 -0.00153

O7 moved by -0.00088 0.00000 0.01497
O1 -0.00277 0.00473 0.00443
O2 -0.00150 -0.00039 -0.00072
O3 -0.01816 -0.01559 0.00153
O4 -0.00436 -0.00826 0.00746
O5 -0.00275 0.02222 0.00105
O6 -0.00253 0.00027 -0.00033
O7 0.31786 -0.05348 -0.29822
O8 0.00397 0.00597 0.00283
O9 0.00688 0.00058 0.00630
O10 0.00344 0.00216 -0.00476
O11 -0.00287 -0.00197 -0.01123
O12 -0.02114 0.00613 -0.05119
O13 -0.00190 0.00046 0.00044
O14 -0.00406 0.00394 -0.00113
O15 -0.00095 -0.00359 0.01020
O16 -0.01355 -0.00047 0.00936
O17 -0.00256 -0.00174 0.00251
O18 0.00380 -0.00120 0.02378
O19 -0.00036 0.00007 0.00916
O20 -0.00341 0.00078 0.00276
O21 -0.00166 -0.00367 0.00041
O22 -0.00022 0.00114 0.00353
O23 -0.00889 -0.00237 -0.00003
O24 -0.00244 -0.00149 0.00233
O25 0.00182 0.00213 -0.00204
O26 0.00478 -0.00214 0.00483
O27 -0.00460 0.00408 0.02458
O28 -0.00039 0.00009 0.00384
O29 -0.00033 -0.00191 0.00320
O30 -0.00011 -0.00016 0.00009
O31 0.00121 -0.00083 0.00327
O32 -0.00463 -0.00364 0.00138
O33 -0.00233 0.00385 0.00700
O34 0.00259 0.00012 -0.00046
O35 -0.00677 0.00301 0.00749
O36 0.00391 0.00161 0.00584
As1 0.00359 -0.00090 0.00645
As2 0.00269 -0.01342 0.00087
As3 0.00149 0.00391 -0.01634
As4 0.00436 0.00343 -0.00711
As5 0.01343 0.01084 -0.00437
As6 -0.00507 -0.00318 -0.02010
Eu1 0.02522 -0.01221 0.01762
Eu2 0.00006 -0.00296 -0.01016
W1 0.00645 0.00416 -0.00784
W2 -0.27627 0.05686 0.29297
W3 -0.00200 -0.00103 -0.01092
W4 -0.00032 -0.00451 -0.00875
W5 -0.00106 -0.00231 -0.00507
W6 -0.00763 0.00087 -0.00676

O8 moved by 0.00000 -0.01500 0.00000
O1 -0.00204 0.00108 0.00052
O2 -0.00187 0.00120 -0.00006
O3 -0.00856 0.00271 -0.00330
O4 -0.00356 -0.00485 0.00347
O5 -0.00262 0.00043 -0.00054
O6 -0.00296 -0.00130 0.00052
O7 0.00757 -0.01035 -0.00939
O8 0.09289 0.10675 0.06313
O9 0.00425 -0.00111 0.00020
O10 -0.00093 0.00325 -0.00150
O11 -0.00215 -0.00221 -0.00586
O12 -0.00412 0.00154 -0.00232
O13 -0.00158 0.00099 -0.00252
O14 -0.00348 0.00390 -0.00247
O15 -0.00107 -0.00181 0.00383
O16 0.00459 -0.00031 -0.00322
O17 -0.02177 -0.00523 0.01446
O18 0.00170 -0.00241 -0.00411
O19 -0.01167 -0.02945 -0.01581
O20 -0.00406 0.00325 0.00125
O21 -0.00201 -0.00191 -0.00236
O22 0.01645 -0.01521 0.02572
O23 -0.00829 -0.00403 -0.00309
O24 -0.00350 -0.00352 0.00092
O25 0.00463 0.00295 -0.00566
O26 0.00157 -0.00087 0.00059
O27 0.00462 -0.01323 0.00923
O28 0.00024 -0.00085 -0.00041
O29 -0.00218 0.00097 -0.00454
O30 -0.00395 -0.00133 -0.00390
O31 -0.01111 -0.00306 -0.01770
O32 -0.00250 -0.00215 -0.00393
O33 -0.00236 0.00491 0.01052
O34 0.00385 -0.00065 -0.00218
O35 -0.00401 0.00230 0.00447
O36 0.00310 -0.00024 -0.00322
As1 0.00430 -0.00201 0.00250
As2 0.01342 -0.01377 0.00286
As3 0.00270 0.00569 0.00225
As4 0.01306 -0.00047 0.00225
As5 0.01194 0.01051 0.00413
As6 -0.00741 0.02314 -0.00326
Eu1 0.00037 -0.00528 -0.00348
Eu2 0.00166 -0.00393 0.00456
W1 -0.00115 0.00353 -0.00167
W2 -0.00304 0.00788 0.00813
W3 -0.00143 -0.00151 -0.00089
W4 -0.00258 -0.00427 -0.00686
W5 0.00081 -0.00129 0.00722
W6 -0.06580 -0.04837 -0.05847

O8 moved by 0.00000 0.01500 0.00000
O1 -0.00200 0.00170 0.00188
O2 -0.00224 0.00226 0.00123
O3 -0.00949 0.00317 -0.00051
O4 -0.00363 -0.00546 0.00496
O5 -0.00122 0.00506 -0.00250
O6 -0.00322 -0.00183 0.00153
O7 0.00047 0.00450 -0.00031
O8 -0.08587 -0.10147 -0.05869
O9 0.00518 -0.00035 0.00310
O10 0.00016 -0.00203 0.00239
O11 0.00051 0.00301 0.00295
O12 -0.00223 0.00064 -0.00361
O13 0.00024 0.00094 0.00135
O14 -0.00436 0.00363 -0.00046
O15 -0.00117 -0.00308 0.00809
O16 0.00283 0.00009 -0.00144
O17 0.01197 0.00015 -0.00352
O18 0.00229 -0.00189 -0.00003
O19 0.00485 0.04033 0.02473
O20 -0.00214 -0.00007 0.00082
O21 -0.00185 -0.00359 -0.00067
O22 -0.02011 0.01237 -0.02293
O23 -0.00975 -0.00186 -0.00073
O24 -0.00064 0.00001 0.00028
O25 0.00334 0.00271 -0.00390
O26 0.00345 -0.00167 0.00284
O27 0.00469 0.01437 -0.00567
O28 -0.00102 -0.00037 0.00123
O29 0.00052 -0.00177 0.00158
O30 -0.00240 -0.00082 -0.00205
O31 0.00942 0.00129 0.01613
O32 -0.00531 -0.00539 0.00095
O33 0.00011 0.00000 0.00152
O34 0.00355 0.00087 -0.00247
O35 -0.00550 0.00268 0.00617
O36 0.00089 0.00454 -0.00080
As1 0.00458 -0.00285 -0.00387
As2 0.01380 -0.00739 -0.00047
As3 0.00235 0.00520 -0.00296
As4 -0.00389 0.00530 -0.00362
As5 0.01523 0.01068 -0.00171
As6 0.01243 -0.03412 0.00238
Eu1 0.00175 0.01169 0.00394
Eu2 0.00083 -0.00269 -0.00376
W1 -0.00058 0.00421 -0.00730
W2 0.00390 -0.00393 0.00212
W3 -0.00221 -0.00097 -0.00744
W4 0.00082 -0.00345 -0.00222
W5 0.00013 -0.00265 0.00294
W6 0.06048 0.04834 0.04854

O8 moved by -0.01352 0.00649 0.00001
O1 -0.00208 0.00100 0.00008
O2 -0.00214 0.00167 -0.00057
O3 -0.00806 0.00294 -0.00108
O4 -0.00355 -0.00480 0.00303
O5 -0.00035 0.00417 -0.00219
O6 -0.00338 -0.00194 -0.00007
O7 0.00587 -0.00258 -0.00400
O8 0.31166 0.03434 0.20771
O9 0.00401 -0.00131 -0.00071
O10 -0.00048 -0.00041 -0.01141
O11 -0.00288 -0.00254 -0.00655
O12 -0.00578 0.00176 -0.00228
O13 -0.00230 0.00084 -0.00334
O14 -0.00226 0.00404 -0.00438
O15 -0.00083 -0.00127 0.00156
O16 0.00383 -0.00008 -0.00296
O17 -0.04244 -0.01391 0.01228
O18 0.00179 -0.00219 -0.00435
O19 0.01303 -0.00806 0.00676
O20 -0.00596 0.00720 0.00127
O21 -0.00108 -0.00278 -0.00254
O22 -0.00592 0.03231 -0.02623
O23 -0.00787 -0.00363 -0.00338
O24 -0.00481 -0.00657 0.00146
O25 0.00491 0.00311 -0.00642
O26 0.00101 -0.00059 -0.00014
O27 0.01434 -0.00552 0.00964
O28 0.00019 -0.00060 0.00076
O29 -0.00411 0.00232 -0.00774
O30 -0.00495 -0.00151 -0.00468
O31 -0.02534 0.00184 -0.03506
O32 0.00184 -0.00390 0.00091
O33 -0.01127 0.00335 0.02442
O34 -0.00057 0.00081 -0.00161
O35 -0.00330 0.00211 0.00378
O36 0.00347 0.00291 -0.00665
As1 0.00505 -0.00203 0.00284
As2 0.00594 -0.00961 0.00653
As3 0.00285 0.00566 0.00346
As4 0.02346 -0.00086 0.00549
As5 0.00871 0.01082 0.00483
As6 -0.02237 -0.01303 0.00308
Eu1 0.00845 0.01854 -0.00532
Eu2 0.00233 -0.00495 0.00776
W1 0.00049 0.00270 0.00328
W2 -0.00040 -0.00044 0.00532
W3 -0.00178 -0.00148 0.00155
W4 0.00300 -0.00656 -0.02041
W5 0.00266 -0.00144 0.01112
W6 -0.25267 -0.03986 -0.16486

O8 moved by 0.01352 -0.00649 -0.00001
O1 -0.00195 0.00178 0.00235
O2 -0.00197 0.00177 0.00174
O3 -0.00998 0.00295 -0.00269
O4 -0.00363 -0.00552 0.00542
O5 -0.00351 0.00131 -0.00078
O6 -0.00280 -0.00117 0.00213
O7 0.00213 -0.00308 -0.00554
O8 -0.31558 -0.03676 -0.21544
O9 0.00545 -0.00008 0.00415
O10 -0.00025 0.00164 0.01219
O11 0.00128 0.00335 0.00363
O12 -0.00066 0.00042 -0.00368
O13 0.00098 0.00109 0.00223
O14 -0.00557 0.00349 0.00147
O15 -0.00135 -0.00357 0.01027
O16 0.00356 -0.00014 -0.00169
O17 0.03343 0.00916 -0.00135
O18 0.00223 -0.00211 0.00028
O19 -0.02035 0.01814 0.00140
O20 -0.00021 -0.00403 0.00080
O21 -0.00278 -0.00274 -0.00048
O22 0.00193 -0.03554 0.02904
O23 -0.01017 -0.00225 -0.00044
O24 0.00070 0.00307 -0.00025
O25 0.00307 0.00254 -0.00312
O26 0.00408 -0.00199 0.00356
O27 -0.00480 0.00695 -0.00619
O28 -0.00097 -0.00062 0.00003
O29 0.00259 -0.00322 0.00498
O30 -0.00145 -0.00067 -0.00125
O31 0.02418 -0.00385 0.03417
O32 -0.00967 -0.00365 -0.00398
O33 0.00887 0.00151 -0.01224
O34 0.00791 -0.00058 -0.00301
O35 -0.00622 0.00288 0.00686
O36 0.00054 0.00136 0.00253
As1 0.00383 -0.00283 -0.00430
As2 0.02121 -0.01157 -0.00434
As3 0.00210 0.00520 -0.00431
As4 -0.01449 0.00571 -0.00704
As5 0.01849 0.01036 -0.00240
As6 0.02727 0.00220 -0.00378
Eu1 -0.00626 -0.01219 0.00594
Eu2 0.00002 -0.00164 -0.00698
W1 -0.00219 0.00501 -0.01220
W2 0.00141 0.00437 0.00482
W3 -0.00191 -0.00098 -0.00998
W4 -0.00477 -0.00118 0.01128
W5 -0.00164 -0.00248 -0.00091
W6 0.25786 0.04817 0.16711

O8 moved by 0.00088 0.00000 -0.01497
O1 -0.00196 0.00043 -0.00092
O2 -0.00274 0.00332 -0.00028
O3 -0.00575 -0.00154 -0.00579
O4 -0.00335 -0.00424 0.00201
O5 0.00116 0.00701 -0.00546
O6 -0.00387 -0.00324 0.00001
O7 0.00550 -0.00739 -0.00570
O8 0.23686 0.05534 0.27476
O9 0.00345 -0.00161 -0.00235
O10 -0.00881 0.00053 -0.02301
O11 -0.00120 0.00023 0.00003
O12 -0.00169 0.00051 0.00088
O13 -0.00186 0.00115 -0.00405
O14 -0.00202 0.00423 -0.00664
O15 -0.00046 -0.00022 -0.00208
O16 0.00499 -0.00039 -0.00400
O17 -0.02637 -0.00539 0.05188
O18 0.00115 -0.00233 -0.00714
O19 -0.00269 -0.01673 0.00159
O20 -0.00443 0.00307 0.00047
O21 -0.00226 -0.00027 -0.00425
O22 -0.01065 0.01862 -0.00797
O23 -0.00882 -0.00511 -0.00473
O24 -0.00332 -0.00275 0.00022
O25 0.00634 0.00349 -0.00761
O26 0.00007 -0.00022 -0.00190
O27 0.01211 -0.00207 0.01116
O28 0.00147 -0.00156 -0.00407
O29 -0.00258 0.00183 -0.00757
O30 -0.00594 -0.00193 -0.00621
O31 -0.01251 -0.00073 -0.02111
O32 -0.00199 -0.00501 -0.01555
O33 0.00013 0.00360 0.01108
O34 0.00381 0.00019 -0.00420
O35 -0.00240 0.00187 0.00281
O36 0.00290 0.00196 -0.00559
As1 0.00604 -0.00274 -0.00030
As2 0.00563 -0.01160 0.02090
As3 0.00280 0.00583 0.00731
As4 0.01414 0.00003 0.00636
As5 0.01285 0.01029 0.01080
As6 -0.01456 -0.00362 -0.00077
Eu1 0.01913 0.01761 -0.01869
Eu2 0.00208 -0.00448 0.01295
W1 0.00099 0.00139 0.00946
W2 -0.00412 0.00377 0.00649
W3 -0.00210 -0.00153 0.00559
W4 -0.00388 -0.00410 -0.00482
W5 0.00070 -0.00169 0.01385
W6 -0.20198 -0.05384 -0.26786

O8 moved by -0.00088 0.00000 0.01497
O1 -0.00207 0.00235 0.00333
O2 -0.00138 0.00018 0.00147
O3 -0.01220 0.00727 0.00189
O4 -0.00382 -0.00607 0.00642
O5 -0.00495 -0.00136 0.00237
O6 -0.00232 0.00009 0.00205
O7 0.00244 0.00172 -0.00378
O8 -0.24469 -0.05588 -0.27728
O9 0.00600 0.00021 0.00572
O10 0.00768 0.00070 0.02319
O11 -0.00027 0.00071 -0.00271
O12 -0.00468 0.00166 -0.00675
O13 0.00056 0.00078 0.00294
O14 -0.00580 0.00330 0.00367
O15 -0.00170 -0.00459 0.01380
O16 0.00243 0.00017 -0.00067
O17 0.01704 0.00034 -0.04217
O18 0.00285 -0.00198 0.00303
O19 -0.00449 0.02702 0.00670
O20 -0.00175 0.00004 0.00159
O21 -0.00159 -0.00526 0.00123
O22 0.00681 -0.02154 0.01028
O23 -0.00920 -0.00076 0.00091
O24 -0.00081 -0.00073 0.00096
O25 0.00169 0.00217 -0.00197
O26 0.00502 -0.00236 0.00530
O27 -0.00262 0.00345 -0.00765
O28 -0.00232 0.00033 0.00483
O29 0.00105 -0.00270 0.00474
O30 -0.00045 -0.00025 0.00025
O31 0.01101 -0.00118 0.01995
O32 -0.00584 -0.00247 0.01300
O33 -0.00229 0.00122 0.00070
O34 0.00362 0.00003 -0.00049
O35 -0.00710 0.00313 0.00783
O36 0.00111 0.00233 0.00145
As1 0.00288 -0.00214 -0.00135
As2 0.02148 -0.00961 -0.01825
As3 0.00219 0.00505 -0.00807
As4 -0.00516 0.00481 -0.00791
As5 0.01431 0.01090 -0.00839
As6 0.01943 -0.00730 0.00001
Eu1 -0.01677 -0.01096 0.01929
Eu2 0.00019 -0.00214 -0.01200
W1 -0.00268 0.00627 -0.01821
W2 0.00515 0.00019 0.00361
W3 -0.00161 -0.00092 -0.01397
W4 0.00221 -0.00357 -0.00398
W5 0.00026 -0.00225 -0.00357
W6 0.21110 0.05958 0.26664

O9 moved by 0.00000 -0.01500 0.00000
O1 0.00784 0.00124 0.00306
O2 -0.00385 0.00194 0.00378
O3 -0.00891 0.00173 -0.00207
O4 -0.03164 -0.03896 0.00279
O5 -0.00180 0.00423 -0.00193
O6 0.00455 -0.01374 -0.00927
O7 0.00504 -0.00322 -0.00610
O8 0.00171 0.00091 0.00081
O9 0.10819 0.10335 0.08824
O10 0.00022 -0.00007 0.00092
O11 -0.00091 0.00085 -0.00276
O12 -0.00656 0.00187 -0.00455
O13 -0.00078 -0.00047 -0.00043
O14 -0.00299 0.00129 -0.00031
O15 -0.00798 -0.01439 0.01803
O16 0.00132 -0.00069 -0.00130
O17 -0.00415 -0.00232 0.00459
O18 -0.00712 0.00061 -0.01908
O19 -0.00360 0.00509 0.00358
O20 -0.00292 0.00099 0.00019
O21 -0.00185 -0.00328 -0.00140
O22 -0.00208 -0.00131 0.00065
O23 -0.00911 -0.00252 -0.00187
O24 -0.00163 -0.00062 -0.00036
O25 0.00271 0.00648 -0.00150
O26 0.01619 -0.01520 0.00530
O27 0.00445 0.00100 0.00041
O28 0.00160 -0.00185 -0.00128
O29 -0.00262 0.00412 -0.00799
O30 -0.00762 -0.00325 -0.00440
O31 -0.00193 -0.00087 -0.00269
O32 -0.00336 -0.00380 -0.00253
O33 -0.00116 0.00196 0.00416
O34 0.00380 0.00016 -0.00261
O35 -0.00829 0.00220 0.00760
O36 0.00191 0.00219 -0.00324
As1 0.00290 -0.00747 0.00157
As2 0.01207 -0.01037 0.00059
As3 -0.06238 -0.04515 -0.03723
As4 0.00391 0.00165 0.00476
As5 0.01245 0.01092 0.00154
As6 0.00269 -0.00559 0.00155
Eu1 0.00170 0.00359 0.00345
Eu2 -0.00909 -0.03038 -0.03102
W1 -0.00056 0.01661 -0.01425
W2 0.00646 0.00122 0.01223
W3 -0.00828 0.03365 -0.01172
W4 -0.00064 -0.00358 -0.00203
W5 0.00340 -0.00222 0.00530
W6 -0.00136 0.00145 -0.00117

O9 moved by 0.00000 0.01500 0.00000
O1 -0.01193 0.00184 -0.00062
O2 -0.00024 0.00162 -0.00261
O3 -0.00914 0.00410 -0.00176
O4 0.02504 0.02885 0.00568
O5 -0.00204 0.00133 -0.00108
O6 -0.01086 0.01067 0.01151
O7 0.00304 -0.00246 -0.00352
O8 0.00340 0.00168 0.00266
O9 -0.09665 -0.10253 -0.08318
O10 -0.00101 0.00132 -0.00014
O11 -0.00063 0.00001 -0.00005
O12 0.00025 0.00028 -0.00139
O13 -0.00052 0.00241 -0.00066
O14 -0.00483 0.00622 -0.00257
O15 0.00554 0.00929 -0.00596
O16 0.00603 0.00049 -0.00333
O17 -0.00541 -0.00270 0.00607
O18 0.01107 -0.00504 0.01491
O19 -0.00359 0.00525 0.00486
O20 -0.00325 0.00213 0.00186
O21 -0.00200 -0.00227 -0.00161
O22 -0.00196 -0.00150 0.00178
O23 -0.00893 -0.00333 -0.00193
O24 -0.00247 -0.00284 0.00153
O25 0.00526 -0.00081 -0.00794
O26 -0.01090 0.01239 -0.00188
O27 0.00502 0.00044 0.00286
O28 -0.00239 0.00061 0.00206
O29 0.00102 -0.00491 0.00501
O30 0.00129 0.00110 -0.00156
O31 0.00060 -0.00105 0.00154
O32 -0.00448 -0.00373 -0.00040
O33 -0.00103 0.00287 0.00768
O34 0.00361 0.00006 -0.00205
O35 -0.00128 0.00287 0.00309
O36 0.00208 0.00211 -0.00085
As1 0.00593 0.00266 -0.00305
As2 0.01508 -0.01082 0.00176
As3 0.06597 0.05440 0.03574
As4 0.00493 0.00319 -0.00617
As5 0.01473 0.01027 0.00083
As6 0.00242 -0.00533 -0.00231
Eu1 0.00044 0.00303 -0.00248
Eu2 0.01068 0.02335 0.03064
W1 -0.00113 -0.00898 0.00516
W2 -0.00548 0.00269 -0.00196
W3 0.00445 -0.03643 0.00311
W4 -0.00107 -0.00412 -0.00686
W5 -0.00242 -0.00170 0.00483
W6 -0.00232 0.00101 -0.00727

O9 moved by -0.01352 0.00649 0.00001
O1 -0.02952 0.02635 -0.00330
O2 -0.00289 -0.00058 0.00480
O3 -0.00928 0.00187 -0.00335
O4 -0.00751 -0.02162 0.00378
O5 -0.00176 0.00378 -0.00242
O6 -0.00949 0.00922 0.01266
O7 0.00503 -0.00311 -0.00610
O8 0.00201 0.00103 0.00093
O9 0.37458 0.04314 0.15401
O10 0.00205 0.00035 0.00092
O11 -0.00167 0.00008 -0.00075
O12 -0.00613 0.00173 -0.00434
O13 -0.00659 0.00378 -0.00611
O14 -0.00152 0.00495 -0.00334
O15 -0.00214 -0.00708 0.01018
O16 -0.00135 0.00014 -0.00146
O17 -0.00432 -0.00236 0.00477
O18 0.00041 -0.00584 -0.01635
O19 -0.00358 0.00515 0.00371
O20 -0.00290 0.00106 0.00028
O21 -0.00187 -0.00287 -0.00121
O22 -0.00205 -0.00135 0.00077
O23 -0.00886 -0.00301 -0.00159
O24 -0.00182 -0.00100 -0.00018
O25 0.00456 0.00078 0.00215
O26 0.00615 0.00471 0.00731
O27 0.00459 0.00086 0.00077
O28 0.00207 -0.00186 -0.00214
O29 -0.00157 0.00140 -0.00577
O30 -0.00778 -0.00264 -0.00378
O31 -0.00169 -0.00083 -0.00214
O32 -0.00322 -0.00383 -0.00252
O33 -0.00109 0.00199 0.00431
O34 0.00370 0.00001 -0.00255
O35 -0.02207 0.00547 0.01011
O36 0.00200 0.00223 -0.00271
As1 0.01473 -0.00115 -0.00713
As2 0.01070 -0.01032 0.00372
As3 -0.32080 -0.03595 -0.14818
As4 0.00428 0.00172 0.00277
As5 0.01177 0.01071 0.00051
As6 0.00250 -0.00552 0.00099
Eu1 0.00124 0.00321 0.00243
Eu2 -0.00152 -0.00034 0.00173
W1 -0.00042 0.00184 -0.00866
W2 0.00706 0.00029 0.01354
W3 0.00459 -0.02362 -0.01219
W4 -0.00046 -0.00352 -0.00206
W5 0.00342 -0.00085 0.00488
W6 -0.00157 0.00137 -0.00171

O9 moved by 0.01352 -0.00649 -0.00001
O1 0.02689 -0.02444 0.00597
O2 -0.00113 0.00405 -0.00367
O3 -0.00877 0.00398 -0.00045
O4 0.00036 0.01149 0.00469
O5 -0.00209 0.00176 -0.00058
O6 0.00331 -0.01214 -0.01039
O7 0.00296 -0.00254 -0.00345
O8 0.00307 0.00153 0.00253
O9 -0.38541 -0.05257 -0.16403
O10 -0.00285 0.00088 -0.00009
O11 0.00009 0.00076 -0.00210
O12 -0.00018 0.00042 -0.00157
O13 0.00531 -0.00191 0.00507
O14 -0.00635 0.00256 0.00044
O15 0.00001 0.00229 0.00163
O16 0.00876 -0.00035 -0.00318
O17 -0.00522 -0.00264 0.00590
O18 0.00355 0.00164 0.01247
O19 -0.00360 0.00519 0.00475
O20 -0.00327 0.00207 0.00179
O21 -0.00198 -0.00268 -0.00180
O22 -0.00199 -0.00145 0.00166
O23 -0.00919 -0.00283 -0.00221
O24 -0.00229 -0.00248 0.00137
O25 0.00329 0.00489 -0.01156
O26 -0.00119 -0.00735 -0.00398
O27 0.00487 0.00058 0.00258
O28 -0.00286 0.00064 0.00291
O29 0.00001 -0.00229 0.00295
O30 0.00141 0.00052 -0.00218
O31 0.00037 -0.00109 0.00104
O32 -0.00462 -0.00369 -0.00040
O33 -0.00114 0.00288 0.00762
O34 0.00369 0.00021 -0.00209
O35 0.01258 -0.00055 0.00044
O36 0.00200 0.00207 -0.00135
As1 -0.00595 -0.00370 0.00560
As2 0.01652 -0.01087 -0.00140
As3 0.34473 0.05472 0.15985
As4 0.00461 0.00314 -0.00430
As5 0.01541 0.01048 0.00185
As6 0.00256 -0.00537 -0.00179
Eu1 0.00115 0.00338 -0.00169
Eu2 0.00381 -0.00617 -0.00077
W1 -0.00134 0.00578 -0.00023
W2 -0.00613 0.00365 -0.00342
W3 -0.00812 0.02173 0.00396
W4 -0.00125 -0.00420 -0.00693
W5 -0.00236 -0.00309 0.00526
W6 -0.00210 0.00110 -0.00673

O9 moved by 0.00088 0.00000 -0.01497
O1 -0.01160 0.01188 0.01100
O2 0.00553 0.00909 -0.00856
O3 -0.00989 -0.00023 -0.00444
O4 -0.00919 -0.01763 0.01512
O5 -0.00202 0.00553 -0.00311
O6 0.00451 -0.01385 -0.00687
O7 0.00749 -0.00411 -0.00915
O8 -0.00074 -0.00012 -0.00239
O9 0.19227 0.07912 0.21798
O10 0.00062 0.00087 -0.00069
O11 -0.00059 -0.00116 -0.00513
O12 -0.01225 0.00317 -0.00821
O13 0.00297 0.00085 0.00506
O14 -0.00531 0.00465 -0.00002
O15 -0.00263 -0.00808 0.02423
O16 0.00096 0.00004 -0.00136
O17 -0.00222 -0.00176 0.00238
O18 -0.02561 -0.00817 -0.04148
O19 -0.00333 0.00404 0.00135
O20 -0.00280 0.00051 -0.00120
O21 -0.00241 -0.00014 -0.00297
O22 -0.00196 -0.00021 -0.00141
O23 -0.00910 -0.00517 -0.00338
O24 -0.00170 0.00017 -0.00186
O25 0.02057 0.00591 -0.02727
O26 0.01422 -0.00869 0.01148
O27 0.00316 0.00187 -0.00332
O28 0.00203 -0.00244 -0.00338
O29 -0.00425 0.00505 -0.01239
O30 -0.00670 -0.00383 -0.00194
O31 -0.00379 -0.00076 -0.00699
O32 -0.00269 -0.00385 -0.00535
O33 -0.00121 0.00058 -0.00115
O34 0.00688 -0.00003 -0.00552
O35 -0.01696 0.00537 0.01204
O36 0.00084 0.00241 -0.01016
As1 -0.00651 -0.00025 0.00353
As2 0.01200 -0.00953 0.00303
As3 -0.14055 -0.02536 -0.12407
As4 0.00438 0.00050 0.01166
As5 0.01366 0.01051 0.00490
As6 0.00256 -0.00613 0.00960
Eu1 0.00307 0.00380 0.01317
Eu2 -0.01082 -0.03252 -0.05281
W1 -0.00215 0.00419 -0.01834
W2 0.01465 -0.00143 0.02846
W3 -0.00393 -0.00135 -0.02705
W4 -0.00151 -0.00297 0.00494
W5 -0.00752 -0.00229 0.01443
W6 -0.00049 0.00196 0.00761

O9 moved by -0.00088 0.00000 0.01497
O1 0.00732 -0.00883 -0.00872
O2 -0.00983 -0.00575 0.01001
O3 -0.00815 0.00615 0.00061
O4 0.00180 0.00694 -0.00676
O5 -0.00184 -0.00006 0.00006
O6 -0.01082 0.01086 0.00897
O7 0.00052 -0.00154 -0.00042
O8 0.00581 0.00269 0.00579
O9 -0.18695 -0.08016 -0.21280
O10 -0.00143 0.00038 0.00140
O11 -0.00094 0.00203 0.00225
O12 0.00593 -0.00099 0.00228
O13 -0.00435 0.00111 -0.00630
O14 -0.00249 0.00287 -0.00297
O15 0.00036 0.00322 -0.01224
O16 0.00644 -0.00027 -0.00333
O17 -0.00729 -0.00324 0.00825
O18 0.03028 0.00414 0.03829
O19 -0.00384 0.00628 0.00708
O20 -0.00337 0.00259 0.00325
O21 -0.00146 -0.00536 -0.00003
O22 -0.00207 -0.00257 0.00382
O23 -0.00895 -0.00072 -0.00041
O24 -0.00239 -0.00360 0.00301
O25 -0.01228 -0.00016 0.01720
O26 -0.00919 0.00619 -0.00793
O27 0.00627 -0.00046 0.00669
O28 -0.00280 0.00121 0.00419
O29 0.00259 -0.00578 0.00924
O30 0.00022 0.00162 -0.00396
O31 0.00242 -0.00116 0.00579
O32 -0.00515 -0.00368 0.00242
O33 -0.00097 0.00424 0.01293
O34 0.00055 0.00024 0.00083
O35 0.00716 -0.00033 -0.00124
O36 0.00315 0.00188 0.00604
As1 0.01547 -0.00462 -0.00487
As2 0.01519 -0.01166 -0.00052
As3 0.15125 0.03762 0.12311
As4 0.00443 0.00434 -0.01294
As5 0.01355 0.01067 -0.00257
As6 0.00243 -0.00475 -0.01038
Eu1 -0.00075 0.00280 -0.01219
Eu2 0.01202 0.02370 0.05134
W1 0.00044 0.00358 0.00946
W2 -0.01381 0.00538 -0.01825
W3 0.00035 -0.00120 0.01854
W4 -0.00021 -0.00473 -0.01379
W5 0.00853 -0.00162 -0.00426
W6 -0.00317 0.00051 -0.01597

O10 moved by 0.00000 -0.01500 0.00000
O1 -0.00174 0.00083 0.00095
O2 0.00862 -0.02415 0.01058
O3 0.00335 -0.00088 -0.00387
O4 -0.00380 -0.00420 0.00446
O5 -0.02049 -0.01682 -0.00200
O6 -0.01099 -0.00801 -0.01304
O7 0.01251 -0.01186 -0.00585
O8 0.00264 0.00391 0.00163
O9 0.00411 -0.00143 0.00183
O10 0.06057 0.10030 -0.04424
O11 -0.00761 -0.00912 -0.00563
O12 -0.00445 0.00006 -0.00422
O13 0.00044 -0.00038 -0.00159
O14 -0.01320 0.01365 0.01144
O15 -0.00202 -0.00584 0.01070
O16 0.00738 0.00060 -0.00446
O17 -0.00637 -0.00317 0.00581
O18 0.00241 -0.00468 -0.00466
O19 -0.00336 0.00499 0.00442
O20 -0.00315 0.00182 0.00144
O21 -0.00185 -0.00303 -0.00104
O22 -0.00188 -0.00130 0.00143
O23 -0.00899 -0.00276 -0.00145
O24 -0.00211 -0.00207 0.00107
O25 0.00342 0.00263 -0.00414
O26 0.00261 -0.00150 0.00270
O27 0.00673 -0.00051 0.00359
O28 -0.00024 -0.00037 0.00148
O29 -0.00070 -0.00085 -0.00016
O30 -0.00241 -0.00079 -0.00220
O31 -0.00041 -0.00095 0.00027
O32 -0.00402 -0.00373 -0.00070
O33 -0.00143 0.00394 0.00853
O34 0.00305 0.00012 -0.00170
O35 -0.00632 0.00281 0.00608
O36 0.00241 0.00206 -0.00043
As1 0.00246 0.01458 0.00935
As2 -0.03081 -0.06053 0.02587
As3 0.00232 0.00585 0.00157
As4 0.00458 0.00267 -0.00224
As5 0.01343 0.01067 -0.00017
As6 0.00143 -0.00506 -0.00191
Eu1 0.00060 -0.00399 0.00315
Eu2 0.00121 -0.00285 -0.00285
W1 -0.00265 -0.01476 -0.00549
W2 -0.00578 0.03061 0.01269
W3 0.00215 -0.00078 -0.00758
W4 -0.00093 -0.00436 -0.00696
W5 0.00032 -0.00203 0.00264
W6 -0.00109 0.00066 -0.00512

O10 moved by 0.00000 0.01500 0.00000
O1 -0.00230 0.00193 0.00147
O2 -0.01297 0.02814 -0.00975
O3 -0.02122 0.00679 0.00007
O4 -0.00337 -0.00609 0.00398
O5 0.01712 0.02256 -0.00104
O6 0.00475 0.00494 0.01490
O7 -0.00436 0.00605 -0.00367
O8 0.00239 -0.00135 0.00177
O9 0.00536 -0.00002 0.00148
O10 -0.05924 -0.09793 0.04413
O11 0.00585 0.00983 0.00277
O12 -0.00185 0.00212 -0.00171
O13 -0.00185 0.00232 0.00043
O14 0.00514 -0.00634 -0.01417
O15 -0.00023 0.00095 0.00138
O16 0.00011 -0.00080 -0.00024
O17 -0.00320 -0.00184 0.00487
O18 0.00160 0.00035 0.00049
O19 -0.00381 0.00532 0.00403
O20 -0.00302 0.00131 0.00063
O21 -0.00200 -0.00251 -0.00196
O22 -0.00215 -0.00148 0.00100
O23 -0.00906 -0.00309 -0.00235
O24 -0.00200 -0.00141 0.00013
O25 0.00457 0.00303 -0.00542
O26 0.00242 -0.00105 0.00078
O27 0.00275 0.00194 -0.00025
O28 -0.00055 -0.00084 -0.00065
O29 -0.00088 -0.00002 -0.00265
O30 -0.00390 -0.00135 -0.00372
O31 -0.00091 -0.00097 -0.00138
O32 -0.00382 -0.00380 -0.00221
O33 -0.00081 0.00096 0.00344
O34 0.00435 0.00010 -0.00294
O35 -0.00325 0.00220 0.00459
O36 0.00159 0.00223 -0.00363
As1 0.00646 -0.01949 -0.01079
As2 0.05609 0.03827 -0.02261
As3 0.00272 0.00506 -0.00227
As4 0.00430 0.00218 0.00074
As5 0.01377 0.01052 0.00250
As6 0.00363 -0.00584 0.00110
Eu1 0.00159 0.01051 -0.00201
Eu2 0.00115 -0.00373 0.00358
W1 0.00082 0.02234 -0.00356
W2 0.00658 -0.02684 -0.00245
W3 -0.00567 -0.00172 -0.00089
W4 -0.00079 -0.00335 -0.00206
W5 0.00061 -0.00191 0.00747
W6 -0.00255 0.00182 -0.00333

O10 moved by -0.01352 0.00649 0.00001
O1 -0.00354 0.00058 0.00256
O2 -0.00786 0.02734 -0.00798
O3 -0.03445 0.02436 0.00109
O4 -0.00437 -0.00445 0.00546
O5 -0.00876 -0.01614 -0.00149
O6 -0.00319 -0.00760 -0.00259
O7 0.00517 0.00232 -0.00744
O8 0.00213 -0.00031 -0.00569
O9 0.00773 0.00012 0.00261
O10 0.35142 0.00878 -0.07676
O11 -0.00431 -0.00336 0.00144
O12 -0.01445 0.00318 -0.00675
O13 -0.00881 0.00108 0.00055
O14 -0.00930 -0.00596 0.02476
O15 0.00486 0.00801 -0.02424
O16 -0.01406 0.00196 -0.00454
O17 -0.00631 -0.00298 0.00536
O18 0.00299 -0.00062 0.00519
O19 -0.00309 0.00420 0.00336
O20 -0.00319 0.00158 0.00085
O21 -0.00201 -0.00230 -0.00182
O22 -0.00156 -0.00066 0.00046
O23 -0.00902 -0.00331 -0.00219
O24 -0.00213 -0.00167 0.00040
O25 0.00449 0.00302 -0.00505
O26 0.00336 -0.00177 0.00309
O27 0.00721 -0.00054 0.00318
O28 -0.00015 -0.00085 -0.00033
O29 -0.00103 0.00005 -0.00257
O30 -0.00445 -0.00128 -0.00417
O31 -0.00131 -0.00096 -0.00183
O32 -0.00358 -0.00378 -0.00227
O33 -0.00117 0.00247 0.00565
O34 0.00399 0.00011 -0.00277
O35 -0.00810 0.00349 0.00635
O36 0.00216 0.00213 -0.00299
As1 0.01848 -0.00628 -0.00627
As2 -0.24831 -0.02036 0.07402
As3 0.00108 0.00522 -0.00650
As4 0.00505 0.00223 0.00034
As5 0.01347 0.01058 0.00208
As6 0.00020 -0.00533 0.00145
Eu1 -0.00712 0.00657 -0.00312
Eu2 -0.00073 -0.00622 0.00520
W1 -0.03462 -0.00089 0.02933
W2 0.00861 -0.01550 0.00180
W3 0.00790 -0.00262 -0.01012
W4 -0.00103 -0.00384 -0.00352
W5 0.00111 -0.00192 0.00687
W6 0.00058 0.00212 -0.00045

O10 moved by 0.01352 -0.00649 -0.00001
O1 -0.00048 0.00218 -0.00015
O2 0.00379 -0.02352 0.00900
O3 0.01773 -0.01926 -0.00492
O4 -0.00280 -0.00584 0.00298
O5 0.00502 0.02195 -0.00157
O6 -0.00283 0.00456 0.00482
O7 0.00267 -0.00802 -0.00202
O8 0.00285 0.00291 0.00910
O9 0.00171 -0.00153 0.00077
O10 -0.37317 -0.01373 0.08694
O11 0.00284 0.00427 -0.00421
O12 0.00811 -0.00108 0.00091
O13 0.00751 0.00087 -0.00169
O14 0.00110 0.01371 -0.02795
O15 -0.00713 -0.01274 0.03591
O16 0.02121 -0.00218 -0.00036
O17 -0.00319 -0.00200 0.00530
O18 0.00099 -0.00371 -0.00938
O19 -0.00408 0.00610 0.00510
O20 -0.00299 0.00154 0.00122
O21 -0.00185 -0.00322 -0.00119
O22 -0.00247 -0.00210 0.00197
O23 -0.00903 -0.00256 -0.00161
O24 -0.00198 -0.00179 0.00080
O25 0.00348 0.00263 -0.00449
O26 0.00169 -0.00079 0.00035
O27 0.00221 0.00193 0.00027
O28 -0.00066 -0.00037 0.00113
O29 -0.00053 -0.00093 -0.00024
O30 -0.00192 -0.00089 -0.00177
O31 0.00000 -0.00097 0.00073
O32 -0.00426 -0.00375 -0.00065
O33 -0.00101 0.00237 0.00620
O34 0.00341 0.00011 -0.00188
O35 -0.00144 0.00152 0.00430
O36 0.00185 0.00216 -0.00108
As1 -0.00963 0.00127 0.00469
As2 0.29621 0.00467 -0.07900
As3 0.00390 0.00565 0.00576
As4 0.00385 0.00264 -0.00188
As5 0.01374 0.01061 0.00027
As6 0.00477 -0.00554 -0.00230
Eu1 0.00950 -0.00001 0.00385
Eu2 0.00314 -0.00035 -0.00448
W1 0.03212 0.00867 -0.03947
W2 -0.00744 0.01995 0.00833
W3 -0.01151 0.00014 0.00168
W4 -0.00067 -0.00386 -0.00543
W5 -0.00014 -0.00202 0.00331
W6 -0.00424 0.00034 -0.00798

O10 moved by 0.00088 0.00000 -0.01497
O1 -0.00167 0.00365 0.00065
O2 -0.00778 0.02157 0.00461
O3 -0.01802 0.00811 0.00909
O4 -0.00352 -0.00789 0.00375
O5 -0.00666 0.00154 0.01054
O6 -0.01379 -0.01761 -0.00658
O7 -0.00431 0.00345 0.00018
O8 -0.01138 -0.00063 -0.02149
O9 0.00537 -0.00022 0.00069
O10 -0.13772 -0.04734 0.22485
O11 0.00298 0.00907 0.01559
O12 0.00454 -0.00062 0.00199
O13 0.00015 0.00102 0.00505
O14 0.04239 0.01438 -0.05750
O15 0.00334 0.00579 -0.01944
O16 -0.01387 0.00023 0.01028
O17 -0.00480 -0.00135 0.00676
O18 0.00420 -0.00239 0.00942
O19 -0.00328 0.00204 0.00195
O20 -0.00304 0.00080 -0.00089
O21 -0.00233 -0.00116 -0.00407
O22 -0.00236 0.00126 -0.00136
O23 -0.00918 -0.00402 -0.00439
O24 -0.00210 -0.00054 -0.00146
O25 0.00673 0.00379 -0.00794
O26 0.00247 -0.00044 -0.00285
O27 0.00092 0.00253 -0.00247
O28 -0.00071 -0.00165 -0.00483
O29 -0.00159 0.00172 -0.00809
O30 -0.00723 -0.00227 -0.00724
O31 -0.00335 -0.00077 -0.00677
O32 -0.00297 -0.00393 -0.00588
O33 0.00001 -0.00072 -0.00209
O34 0.00644 0.00008 -0.00539
O35 0.00120 0.00079 0.00213
O36 0.00073 0.00240 -0.00994
As1 0.01241 -0.00386 -0.02703
As2 0.14320 0.01263 -0.11366
As3 0.00394 0.00419 -0.00528
As4 0.00553 0.00122 0.00726
As5 0.01417 0.01027 0.00881
As6 0.00205 -0.00613 0.00717
Eu1 -0.00332 0.00093 -0.01000
Eu2 0.00151 -0.00622 0.01561
W1 0.00529 -0.00344 -0.02963
W2 0.00542 -0.00136 -0.02025
W3 -0.01863 0.00170 0.00820
W4 -0.00121 -0.00242 0.00614
W5 0.00155 -0.00171 0.01753
W6 0.00823 0.00349 0.00832

O10 moved by -0.00088 0.00000 0.01497
O1 -0.00237 -0.00082 0.00180
O2 0.00372 -0.01806 -0.00331
O3 -0.00043 -0.00194 -0.01288
O4 -0.00368 -0.00248 0.00473
O5 0.00244 0.00349 -0.01354
O6 0.00744 0.01412 0.00844
O7 0.01231 -0.00912 -0.00981
O8 0.01657 0.00314 0.02539
O9 0.00408 -0.00122 0.00273
O10 0.13577 0.04794 -0.22084
O11 -0.00473 -0.00840 -0.01869
O12 -0.01108 0.00282 -0.00805
O13 -0.00150 0.00088 -0.00611
O14 -0.04875 -0.00646 0.05271
O15 -0.00547 -0.01059 0.03095
O16 0.02090 -0.00041 -0.01478
O17 -0.00473 -0.00366 0.00387
O18 -0.00021 -0.00190 -0.01331
O19 -0.00390 0.00830 0.00649
O20 -0.00313 0.00237 0.00294
O21 -0.00153 -0.00438 0.00107
O22 -0.00169 -0.00407 0.00377
O23 -0.00888 -0.00183 0.00059
O24 -0.00201 -0.00294 0.00266
O25 0.00119 0.00185 -0.00156
O26 0.00257 -0.00210 0.00630
O27 0.00860 -0.00106 0.00577
O28 -0.00007 0.00045 0.00571
O29 -0.00004 -0.00256 0.00521
O30 0.00087 0.00011 0.00132
O31 0.00200 -0.00117 0.00562
O32 -0.00486 -0.00359 0.00297
O33 -0.00236 0.00572 0.01422
O34 0.00092 0.00014 0.00078
O35 -0.01064 0.00418 0.00851
O36 0.00327 0.00189 0.00586
As1 -0.00357 -0.00091 0.02566
As2 -0.11243 -0.03311 0.11684
As3 0.00113 0.00667 0.00430
As4 0.00338 0.00365 -0.00867
As5 0.01304 0.01092 -0.00646
As6 0.00304 -0.00476 -0.00786
Eu1 0.00537 0.00488 0.01184
Eu2 0.00107 -0.00038 -0.01501
W1 -0.00916 0.01183 0.01740
W2 -0.00436 0.00526 0.03038
W3 0.01481 -0.00413 -0.01661
W4 -0.00054 -0.00535 -0.01531
W5 -0.00055 -0.00223 -0.00741
W6 -0.01188 -0.00099 -0.01659

O11 moved by 0.00000 -0.01500 0.00000
O1 -0.00268 0.00276 0.00089
O2 0.01040 -0.03822 -0.03020
O3 -0.01712 -0.00223 -0.00081
O4 -0.00427 -0.00615 0.00379
O5 0.00002 0.00309 0.00067
O6 -0.00492 -0.00343 0.01269
O7 0.00383 -0.00043 -0.00248
O8 -0.00202 -0.00135 0.00122
O9 0.00451 -0.00026 0.00012
O10 -0.00906 -0.00877 0.00861
O11 0.00284 0.11803 0.17731
O12 0.00778 -0.00772 0.00014
O13 -0.01153 0.00393 -0.01693
O14 -0.00390 0.00154 0.00157
O15 -0.00197 -0.00465 0.00448
O16 -0.00229 -0.00614 0.00380
O17 -0.00363 -0.00023 0.00500
O18 0.00347 -0.00229 0.00140
O19 -0.00423 0.00550 0.00380
O20 -0.00284 0.00133 0.00007
O21 -0.00209 -0.00225 -0.00252
O22 -0.00267 -0.00151 0.00063
O23 -0.00911 -0.00324 -0.00290
O24 -0.00194 -0.00121 -0.00039
O25 0.00514 0.00324 -0.00622
O26 -0.00117 0.00010 -0.00075
O27 0.00054 0.00518 -0.00394
O28 -0.00073 -0.00103 -0.00176
O29 -0.00108 0.00043 -0.00408
O30 -0.00467 -0.00155 -0.00460
O31 -0.00145 -0.00097 -0.00249
O32 -0.00380 -0.00384 -0.00301
O33 -0.00033 -0.00006 0.00101
O34 0.00500 0.00011 -0.00355
O35 -0.00392 0.00228 0.00380
O36 0.00098 0.00229 -0.00571
As1 0.01524 -0.06610 -0.11421
As2 0.02115 -0.01403 -0.00653
As3 0.00291 0.00442 -0.00083
As4 0.00418 0.00192 0.00263
As5 0.01398 0.01043 0.00414
As6 0.00669 -0.00625 0.00333
Eu1 -0.01167 -0.02364 -0.03092
Eu2 0.00208 -0.00367 0.00612
W1 0.00572 0.04078 -0.00861
W2 -0.00593 0.01024 -0.00698
W3 0.00501 -0.00311 0.00436
W4 -0.00095 -0.00301 -0.00003
W5 0.00080 -0.00184 0.01027
W6 -0.00033 0.00159 -0.00137

O11 moved by 0.00000 0.01500 0.00000
O1 -0.00134 0.00002 0.00153
O2 -0.01404 0.04121 0.03076
O3 -0.00102 0.00808 -0.00302
O4 -0.00290 -0.00416 0.00467
O5 -0.00381 0.00242 -0.00369
O6 -0.00124 -0.00004 -0.01055
O7 0.00404 -0.00526 -0.00712
O8 0.00709 0.00392 0.00226
O9 0.00493 -0.00115 0.00327
O10 0.00847 0.01017 -0.00787
O11 -0.00518 -0.11968 -0.18102
O12 -0.01429 0.01002 -0.00608
O13 0.01023 -0.00190 0.01582
O14 -0.00392 0.00596 -0.00454
O15 -0.00023 -0.00024 0.00738
O16 0.00969 0.00598 -0.00853
O17 -0.00591 -0.00481 0.00566
O18 0.00051 -0.00202 -0.00552
O19 -0.00294 0.00482 0.00465
O20 -0.00333 0.00182 0.00200
O21 -0.00176 -0.00328 -0.00048
O22 -0.00137 -0.00128 0.00180
O23 -0.00893 -0.00262 -0.00090
O24 -0.00218 -0.00228 0.00159
O25 0.00284 0.00242 -0.00331
O26 0.00628 -0.00268 0.00422
O27 0.00898 -0.00378 0.00730
O28 -0.00007 -0.00018 0.00258
O29 -0.00047 -0.00132 0.00131
O30 -0.00167 -0.00060 -0.00131
O31 0.00013 -0.00096 0.00139
O32 -0.00403 -0.00369 0.00011
O33 -0.00194 0.00498 0.01102
O34 0.00238 0.00011 -0.00108
O35 -0.00562 0.00273 0.00688
O36 0.00303 0.00200 0.00166
As1 -0.00656 0.06335 0.11261
As2 0.00597 -0.00716 0.00897
As3 0.00212 0.00646 0.00004
As4 0.00473 0.00296 -0.00420
As5 0.01321 0.01076 -0.00180
As6 -0.00163 -0.00466 -0.00411
Eu1 0.01465 0.03068 0.03313
Eu2 0.00024 -0.00293 -0.00540
W1 -0.00746 -0.03268 -0.00012
W2 0.00702 -0.00625 0.01723
W3 -0.00878 0.00068 -0.01290
W4 -0.00077 -0.00472 -0.00905
W5 0.00016 -0.00210 -0.00016
W6 -0.00334 0.00090 -0.00706

O11 moved by -0.01352 0.00649 0.00001
O1 -0.00252 0.00275 0.00138
O2 -0.00275 0.02915 0.02294
O3 -0.01359 -0.00248 -0.00242
O4 -0.00467 -0.00677 0.00396
O5 -0.01459 0.00912 -0.00232
O6 0.00311 -0.00453 0.00402
O7 -0.01350 -0.00235 -0.00497
O8 0.00179 0.00117 0.00136
O9 0.00382 -0.00099 0.00251
O10 -0.00312 -0.00136 -0.00004
O11 0.06754 -0.04791 -0.10915
O12 -0.00856 0.00686 -0.00404
O13 -0.00263 -0.00461 -0.01754
O14 -0.00725 0.00482 -0.00187
O15 -0.00076 -0.00281 0.00881
O16 0.00862 0.00356 -0.00598
O17 -0.00676 -0.00349 0.01021
O18 0.00070 -0.00190 -0.00301
O19 -0.00384 0.00576 0.00427
O20 -0.00300 0.00167 0.00101
O21 -0.00190 -0.00293 -0.00142
O22 -0.00228 -0.00195 0.00129
O23 -0.00902 -0.00279 -0.00183
O24 -0.00200 -0.00181 0.00063
O25 0.00382 0.00279 -0.00463
O26 0.00025 -0.00066 0.00093
O27 0.00499 0.00040 0.00094
O28 -0.00047 -0.00053 0.00062
O29 -0.00072 -0.00055 -0.00114
O30 -0.00282 -0.00104 -0.00263
O31 -0.00049 -0.00100 -0.00011
O32 -0.00404 -0.00376 -0.00121
O33 -0.00158 0.00256 0.00600
O34 0.00358 0.00013 -0.00212
O35 -0.00443 0.00246 0.00486
O36 0.00194 0.00217 -0.00182
As1 -0.04219 0.03941 0.10128
As2 0.02482 -0.00715 0.00333
As3 0.00496 0.00605 -0.00195
As4 0.00419 0.00254 -0.00101
As5 0.01360 0.01060 0.00098
As6 0.00372 -0.00568 0.00010
Eu1 -0.00318 0.00103 -0.00437
Eu2 0.00155 -0.00302 -0.00136
W1 -0.00721 -0.01030 -0.00387
W2 0.01338 -0.00517 0.00453
W3 0.00358 -0.00318 0.00058
W4 -0.00089 -0.00404 -0.00517
W5 0.00038 -0.00197 0.00456
W6 0.00038 0.00172 -0.00512

O11 moved by 0.01352 -0.00649 -0.00001
O1 -0.00150 0.00000 0.00103
O2 -0.00126 -0.02629 -0.02228
O3 -0.00449 0.00831 -0.00139
O4 -0.00250 -0.00352 0.00447
O5 0.01031 -0.00346 -0.00071
O6 -0.00934 0.00132 -0.00191
O7 0.02172 -0.00328 -0.00445
O8 0.00321 0.00136 0.00208
O9 0.00560 -0.00040 0.00093
O10 0.00226 0.00255 0.00090
O11 -0.06667 0.04795 0.10508
O12 0.00222 -0.00464 -0.00182
O13 0.00128 0.00643 0.01633
O14 -0.00059 0.00269 -0.00105
O15 -0.00143 -0.00206 0.00303
O16 -0.00119 -0.00374 0.00130
O17 -0.00272 -0.00150 0.00044
O18 0.00331 -0.00240 -0.00111
O19 -0.00334 0.00453 0.00418
O20 -0.00317 0.00147 0.00106
O21 -0.00196 -0.00259 -0.00159
O22 -0.00175 -0.00082 0.00113
O23 -0.00902 -0.00308 -0.00198
O24 -0.00211 -0.00166 0.00056
O25 0.00412 0.00285 -0.00490
O26 0.00482 -0.00191 0.00249
O27 0.00446 0.00103 0.00244
O28 -0.00035 -0.00069 0.00019
O29 -0.00083 -0.00034 -0.00166
O30 -0.00358 -0.00114 -0.00330
O31 -0.00084 -0.00093 -0.00101
O32 -0.00379 -0.00376 -0.00171
O33 -0.00066 0.00232 0.00593
O34 0.00381 0.00009 -0.00252
O35 -0.00507 0.00253 0.00579
O36 0.00207 0.00212 -0.00227
As1 0.04919 -0.04290 -0.10072
As2 0.00243 -0.01398 -0.00097
As3 -0.00002 0.00481 0.00117
As4 0.00473 0.00234 -0.00053
As5 0.01361 0.01058 0.00137
As6 0.00128 -0.00520 -0.00089
Eu1 0.00545 0.00540 0.00469
Eu2 0.00091 -0.00356 0.00207
W1 0.00544 0.01826 -0.00504
W2 -0.01252 0.00904 0.00561
W3 -0.00730 0.00074 -0.00902
W4 -0.00083 -0.00369 -0.00384
W5 0.00062 -0.00197 0.00564
W6 -0.00406 0.00076 -0.00324

O11 moved by 0.00088 0.00000 -0.01497
O1 -0.00424 0.00425 0.00055
O2 0.00761 -0.03026 -0.01147
O3 -0.00934 -0.00245 0.00588
O4 -0.00604 -0.00839 0.00275
O5 -0.00099 0.00916 0.00672
O6 0.00754 0.02892 -0.02440
O7 -0.01299 0.00072 0.00374
O8 -0.00509 -0.00308 0.00268
O9 0.00484 -0.00203 -0.00194
O10 0.00112 -0.00327 0.01750
O11 -0.04109 0.18603 0.65731
O12 0.01201 -0.00744 0.00651
O13 -0.02591 -0.00476 -0.03388
O14 -0.00174 0.00327 0.00612
O15 -0.00213 0.00067 -0.00002
O16 -0.00927 0.00010 0.00814
O17 0.00760 -0.00018 -0.00836
O18 0.00581 -0.00255 0.01120
O19 -0.00413 0.00351 0.00227
O20 -0.00263 0.00100 -0.00184
O21 -0.00244 -0.00095 -0.00474
O22 -0.00305 0.00006 -0.00108
O23 -0.00927 -0.00410 -0.00506
O24 -0.00191 -0.00034 -0.00222
O25 0.00751 0.00403 -0.00918
O26 -0.00577 0.00174 -0.00480
O27 -0.00304 0.00703 -0.00932
O28 -0.00104 -0.00186 -0.00621
O29 -0.00183 0.00226 -0.00981
O30 -0.00792 -0.00248 -0.00821
O31 -0.00348 -0.00091 -0.00743
O32 -0.00290 -0.00403 -0.00695
O33 0.00050 -0.00196 -0.00585
O34 0.00741 0.00011 -0.00613
O35 -0.00298 0.00174 0.00123
O36 -0.00043 0.00261 -0.01294
As1 0.05485 -0.13530 -0.53593
As2 0.01427 -0.01066 -0.02101
As3 0.00371 0.00559 -0.00453
As4 0.00467 0.00097 0.01001
As5 0.01463 0.01013 0.01074
As6 0.00952 -0.00754 0.01064
Eu1 -0.01224 -0.02306 -0.04154
Eu2 0.00325 -0.00501 0.01853
W1 0.00407 -0.00612 -0.02029
W2 0.00337 0.00235 -0.03258
W3 0.01491 -0.00604 0.01817
W4 -0.00141 -0.00220 0.00849
W5 0.00162 -0.00160 0.02120
W6 -0.00557 0.00228 0.00732

O11 moved by -0.00088 0.00000 0.01497
O1 0.00019 -0.00141 0.00192
O2 -0.01138 0.03315 0.01254
O3 -0.00858 0.00844 -0.00962
O4 -0.00117 -0.00200 0.00572
O5 -0.00269 -0.00376 -0.00970
O6 -0.01320 -0.03121 0.02548
O7 0.02080 -0.00643 -0.01343
O8 0.01014 0.00562 0.00080
O9 0.00460 0.00060 0.00537
O10 -0.00202 0.00431 -0.01649
O11 0.03277 -0.17181 -0.61227
O12 -0.01846 0.00965 -0.01262
O13 0.02392 0.00642 0.03182
O14 -0.00614 0.00427 -0.00892
O15 -0.00011 -0.00553 0.01200
O16 0.01649 -0.00039 -0.01260
O17 -0.01737 -0.00489 0.01935
O18 -0.00179 -0.00175 -0.01512
O19 -0.00305 0.00682 0.00616
O20 -0.00354 0.00221 0.00389
O21 -0.00141 -0.00459 0.00174
O22 -0.00100 -0.00287 0.00348
O23 -0.00877 -0.00176 0.00126
O24 -0.00220 -0.00319 0.00343
O25 0.00041 0.00161 -0.00033
O26 0.01074 -0.00427 0.00823
O27 0.01264 -0.00560 0.01263
O28 0.00026 0.00065 0.00708
O29 0.00023 -0.00313 0.00700
O30 0.00157 0.00032 0.00230
O31 0.00214 -0.00102 0.00630
O32 -0.00492 -0.00350 0.00404
O33 -0.00293 0.00699 0.01813
O34 -0.00007 0.00011 0.00154
O35 -0.00656 0.00325 0.00944
O36 0.00443 0.00168 0.00886
As1 -0.04100 0.11497 0.48562
As2 0.01297 -0.01055 0.02312
As3 0.00133 0.00529 0.00353
As4 0.00426 0.00391 -0.01149
As5 0.01256 0.01106 -0.00839
As6 -0.00440 -0.00338 -0.01130
Eu1 0.01635 0.03216 0.04491
Eu2 -0.00074 -0.00157 -0.01794
W1 -0.00561 0.01361 0.01085
W2 -0.00233 0.00163 0.04262
W3 -0.01836 0.00351 -0.02649
W4 -0.00035 -0.00560 -0.01777
W5 -0.00061 -0.00233 -0.01109
W6 0.00194 0.00024 -0.01557

O12 moved by 0.00000 -0.01500 0.00000
O1 -0.00237 0.00253 0.00207
O2 -0.00117 -0.00049 -0.00049
O3 0.00289 -0.01892 0.00973
O4 -0.00444 -0.00731 0.00606
O5 -0.01786 -0.01439 -0.01696
O6 -0.00257 -0.00054 -0.00021
O7 0.01875 -0.00651 -0.00915
O8 0.00350 0.00175 0.00120
O9 0.00585 0.00013 0.00392
O10 0.00146 -0.00041 -0.00124
O11 0.00140 -0.00854 -0.00994
O12 -0.06127 0.07863 -0.03963
O13 -0.00212 0.00011 -0.00139
O14 -0.00325 0.00054 -0.00232
O15 -0.00103 -0.00280 0.00660
O16 0.00081 0.00498 0.00177
O17 -0.00804 -0.00862 0.00921
O18 0.00429 -0.00344 0.01241
O19 -0.00400 0.00543 0.00509
O20 -0.00314 0.00172 0.00144
O21 -0.00183 -0.00309 -0.00092
O22 -0.00135 -0.00293 0.00082
O23 -0.00898 -0.00271 -0.00134
O24 -0.00208 -0.00198 0.00101
O25 0.00323 0.00260 -0.00388
O26 0.00314 -0.00154 0.00261
O27 0.00753 -0.00152 0.00460
O28 -0.00030 -0.00033 0.00160
O29 -0.00060 -0.00092 0.00003
O30 -0.00239 -0.00081 -0.00204
O31 -0.00019 -0.00111 0.00070
O32 -0.00413 -0.00388 -0.00042
O33 -0.00106 0.00506 0.00861
O34 0.00285 0.00019 -0.00157
O35 -0.00542 0.00251 0.00593
O36 0.00249 0.00224 0.00013
As1 0.00328 0.00079 0.00606
As2 0.00934 0.00792 0.00248
As3 0.00339 0.00267 -0.00676
As4 0.00427 0.00284 -0.00253
As5 0.01342 0.01070 -0.00051
As6 0.00115 -0.00676 -0.00070
Eu1 0.00407 -0.00491 0.00337
Eu2 0.00080 -0.00339 -0.00290
W1 0.00129 0.00324 -0.00520
W2 0.04096 -0.02758 0.02964
W3 -0.00149 -0.00021 -0.00545
W4 -0.00067 -0.00466 -0.00691
W5 0.00040 -0.00207 0.00210
W6 0.00112 0.00579 -0.00673

O12 moved by 0.00000 0.01500 0.00000
O1 -0.00171 0.00032 0.00037
O2 -0.00291 0.00392 0.00163
O3 -0.02118 0.02505 -0.01380
O4 -0.00277 -0.00308 0.00242
O5 0.01372 0.01974 0.01368
O6 -0.00357 -0.00258 0.00223
O7 -0.01048 0.00068 -0.00078
O8 0.00152 0.00079 0.00225
O9 0.00365 -0.00158 -0.00058
O10 -0.00229 0.00162 0.00207
O11 -0.00296 0.00915 0.00684
O12 0.05161 -0.07436 0.03127
O13 0.00076 0.00182 0.00019
O14 -0.00464 0.00699 -0.00071
O15 -0.00127 -0.00212 0.00544
O16 0.00645 -0.00524 -0.00620
O17 -0.00159 0.00347 0.00160
O18 -0.00022 -0.00077 -0.01580
O19 -0.00319 0.00494 0.00335
O20 -0.00303 0.00141 0.00062
O21 -0.00202 -0.00247 -0.00207
O22 -0.00272 0.00009 0.00162
O23 -0.00907 -0.00313 -0.00245
O24 -0.00202 -0.00149 0.00017
O25 0.00471 0.00306 -0.00565
O26 0.00186 -0.00098 0.00088
O27 0.00194 0.00295 -0.00134
O28 -0.00048 -0.00087 -0.00070
O29 -0.00108 0.00011 -0.00292
O30 -0.00389 -0.00132 -0.00388
O31 -0.00115 -0.00081 -0.00183
O32 -0.00373 -0.00364 -0.00247
O33 -0.00125 -0.00013 0.00337
O34 0.00453 0.00003 -0.00305
O35 -0.00413 0.00248 0.00475
O36 0.00151 0.00206 -0.00418
As1 0.00554 -0.00561 -0.00726
As2 0.01780 -0.02907 -0.00016
As3 0.00181 0.00820 0.00578
As4 0.00458 0.00199 0.00117
As5 0.01381 0.01048 0.00281
As6 0.00400 -0.00414 -0.00004
Eu1 -0.00111 0.01135 -0.00245
Eu2 0.00174 -0.00324 0.00350
W1 -0.00291 0.00451 -0.00386
W2 -0.03694 0.02994 -0.01700
W3 -0.00213 -0.00228 -0.00287
W4 -0.00106 -0.00307 -0.00219
W5 0.00055 -0.00187 0.00795
W6 -0.00464 -0.00332 -0.00173

O12 moved by -0.01352 0.00649 0.00001
O1 0.00017 -0.00324 -0.00249
O2 -0.00535 0.00358 0.00310
O3 -0.01489 0.03387 -0.01055
O4 -0.00058 0.00142 -0.00126
O5 -0.00302 -0.02283 -0.00474
O6 -0.00546 -0.00174 0.00365
O7 -0.04991 0.01327 0.01027
O8 -0.00081 0.00024 0.00311
O9 -0.00026 -0.00421 -0.00781
O10 -0.01302 -0.00010 0.00743
O11 -0.00240 0.01409 0.01580
O12 0.39371 -0.08254 0.26879
O13 0.00350 0.00177 0.00118
O14 -0.00945 0.00429 -0.00136
O15 -0.00180 -0.00305 0.00718
O16 0.00802 -0.00304 0.00793
O17 0.00115 0.00262 0.00136
O18 -0.00756 -0.00308 -0.06489
O19 -0.00305 0.00384 0.00470
O20 -0.00288 -0.00069 -0.00039
O21 -0.00226 -0.00159 -0.00327
O22 -0.00174 0.00013 0.00103
O23 -0.00919 -0.00368 -0.00359
O24 -0.00195 0.00059 -0.00138
O25 0.00648 0.00360 -0.00774
O26 0.00010 -0.00042 -0.00127
O27 -0.00290 0.00562 -0.00296
O28 -0.00143 -0.00137 -0.00374
O29 -0.00122 0.00113 -0.00634
O30 -0.00530 -0.00191 -0.00575
O31 -0.00109 -0.00079 -0.00302
O32 -0.00421 -0.00383 -0.00394
O33 -0.00291 -0.00025 -0.00999
O34 0.00764 0.00015 -0.00525
O35 -0.00251 0.00215 0.00328
O36 0.00092 0.00230 -0.00702
As1 0.00689 -0.00621 -0.01580
As2 0.03527 -0.01288 0.00515
As3 -0.00412 0.01076 0.02545
As4 0.00326 0.00170 0.00503
As5 0.01480 0.01026 0.00608
As6 0.00345 -0.00555 -0.00159
Eu1 0.01368 -0.00795 -0.00476
Eu2 0.00353 -0.00196 0.01070
W1 0.00758 0.00477 -0.01303
W2 -0.33768 0.05792 -0.21912
W3 -0.00296 -0.00289 0.00053
W4 -0.00011 -0.00201 0.00862
W5 -0.00060 -0.00192 0.01427
W6 -0.00758 -0.00035 -0.00161

O12 moved by 0.01352 -0.00649 -0.00001
O1 -0.00421 0.00603 0.00491
O2 0.00126 -0.00022 -0.00196
O3 -0.00308 -0.02791 0.00675
O4 -0.00658 -0.01170 0.00967
O5 -0.00049 0.02869 0.00205
O6 -0.00070 -0.00130 -0.00165
O7 0.05724 -0.01897 -0.02024
O8 0.00588 0.00232 0.00040
O9 0.00967 0.00270 0.01102
O10 0.01245 0.00139 -0.00665
O11 0.00054 -0.01365 -0.01918
O12 -0.38323 0.08527 -0.25621
O13 -0.00491 0.00014 -0.00239
O14 0.00162 0.00327 -0.00152
O15 -0.00053 -0.00193 0.00500
O16 -0.00095 0.00283 -0.01197
O17 -0.01079 -0.00767 0.00932
O18 0.01132 -0.00112 0.05995
O19 -0.00406 0.00653 0.00364
O20 -0.00329 0.00386 0.00244
O21 -0.00160 -0.00396 0.00027
O22 -0.00226 -0.00296 0.00133
O23 -0.00887 -0.00217 -0.00021
O24 -0.00216 -0.00410 0.00258
O25 0.00143 0.00206 -0.00179
O26 0.00484 -0.00208 0.00475
O27 0.01262 -0.00431 0.00643
O28 0.00069 0.00018 0.00468
O29 -0.00052 -0.00192 0.00341
O30 -0.00098 -0.00023 -0.00017
O31 -0.00030 -0.00113 0.00182
O32 -0.00360 -0.00370 0.00101
O33 0.00051 0.00531 0.02235
O34 -0.00031 0.00007 0.00065
O35 -0.00704 0.00284 0.00741
O36 0.00311 0.00199 0.00295
As1 0.00194 0.00148 0.01479
As2 -0.00821 -0.00851 -0.00287
As3 0.00916 0.00021 -0.02619
As4 0.00565 0.00311 -0.00631
As5 0.01241 0.01093 -0.00374
As6 0.00143 -0.00533 0.00096
Eu1 -0.00911 0.01351 0.00602
Eu2 -0.00081 -0.00464 -0.01017
W1 -0.00901 0.00295 0.00376
W2 0.32048 -0.05359 0.21055
W3 -0.00058 0.00034 -0.00892
W4 -0.00166 -0.00576 -0.01790
W5 0.00159 -0.00201 -0.00422
W6 0.00397 0.00282 -0.00663

O12 moved by 0.00088 0.00000 -0.01497
O1 -0.00177 -0.00115 -0.00144
O2 -0.00293 0.00452 0.00176
O3 -0.01043 0.01625 -0.00320
O4 -0.00282 -0.00246 0.00124
O5 -0.00897 -0.01615 -0.00392
O6 -0.00350 -0.00422 0.00213
O7 -0.01561 0.00479 0.04214
O8 0.00379 0.00197 0.00549
O9 0.00272 -0.00208 -0.00310
O10 -0.00448 -0.00055 0.00472
O11 -0.00049 0.00290 0.00731
O12 0.25380 -0.03203 0.29865
O13 -0.00041 0.00121 -0.00123
O14 -0.00282 0.00338 -0.00188
O15 -0.00094 -0.00069 -0.00002
O16 0.01728 0.00156 -0.03398
O17 -0.00198 0.00092 0.00315
O18 -0.00314 -0.00198 -0.02504
O19 -0.00051 0.00666 0.00174
O20 -0.00304 -0.00069 -0.00034
O21 -0.00227 -0.00150 -0.00337
O22 0.00007 -0.00157 -0.00050
O23 -0.00917 -0.00373 -0.00364
O24 -0.00204 0.00063 -0.00132
O25 0.00627 0.00359 -0.00750
O26 0.00033 -0.00040 -0.00147
O27 0.00355 0.00187 0.00286
O28 -0.00131 -0.00133 -0.00368
O29 -0.00119 0.00111 -0.00638
O30 -0.00572 -0.00195 -0.00626
O31 -0.00127 -0.00086 -0.00300
O32 -0.00401 -0.00374 -0.00413
O33 -0.00734 0.00212 -0.01049
O34 0.00788 0.00029 -0.00529
O35 -0.00278 0.00206 0.00320
O36 0.00172 0.00214 -0.00684
As1 0.00673 -0.00337 -0.00636
As2 0.01963 -0.00794 0.00169
As3 0.00242 0.00719 0.01248
As4 0.00365 0.00184 0.00505
As5 0.01465 0.01033 0.00652
As6 -0.00316 -0.00490 0.00178
Eu1 0.02159 -0.01166 -0.01387
Eu2 0.00232 -0.00392 0.01185
W1 -0.01261 0.00331 0.00202
W2 -0.24153 0.03572 -0.28044
W3 -0.00192 -0.00170 0.00266
W4 -0.00021 -0.00265 0.00801
W5 -0.00022 -0.00196 0.01471
W6 -0.00786 -0.00120 -0.00247

O12 moved by -0.00088 0.00000 0.01497
O1 -0.00227 0.00394 0.00387
O2 -0.00119 -0.00102 -0.00054
O3 -0.00753 -0.01040 -0.00054
O4 -0.00437 -0.00788 0.00722
O5 0.00516 0.02164 0.00102
O6 -0.00267 0.00107 -0.00006
O7 0.02345 -0.01038 -0.05079
O8 0.00129 0.00060 -0.00207
O9 0.00677 0.00064 0.00646
O10 0.00367 0.00180 -0.00393
O11 -0.00109 -0.00202 -0.01010
O12 -0.24628 0.03217 -0.29746
O13 -0.00089 0.00071 0.00016
O14 -0.00496 0.00415 -0.00100
O15 -0.00127 -0.00417 0.01192
O16 -0.00966 -0.00171 0.02838
O17 -0.00754 -0.00594 0.00749
O18 0.00714 -0.00230 0.02113
O19 -0.00671 0.00359 0.00676
O20 -0.00313 0.00383 0.00241
O21 -0.00158 -0.00404 0.00038
O22 -0.00412 -0.00119 0.00295
O23 -0.00887 -0.00212 -0.00016
O24 -0.00207 -0.00412 0.00252
O25 0.00172 0.00207 -0.00204
O26 0.00478 -0.00218 0.00496
O27 0.00587 -0.00042 0.00045
O28 0.00051 0.00011 0.00450
O29 -0.00038 -0.00199 0.00359
O30 -0.00058 -0.00019 0.00035
O31 -0.00004 -0.00106 0.00190
O32 -0.00382 -0.00378 0.00122
O33 0.00531 0.00272 0.02264
O34 -0.00052 -0.00008 0.00066
O35 -0.00678 0.00295 0.00748
O36 0.00228 0.00216 0.00278
As1 0.00218 -0.00150 0.00474
As2 0.00749 -0.01328 0.00068
As3 0.00269 0.00369 -0.01334
As4 0.00525 0.00302 -0.00659
As5 0.01254 0.01086 -0.00419
As6 0.00826 -0.00599 -0.00262
Eu1 -0.01932 0.01828 0.01489
Eu2 -0.00005 -0.00270 -0.01111
W1 0.01081 0.00440 -0.01104
W2 0.22846 -0.02984 0.28277
W3 -0.00178 -0.00075 -0.01118
W4 -0.00149 -0.00505 -0.01702
W5 0.00117 -0.00198 -0.00462
W6 0.00414 0.00367 -0.00590

O13 moved by 0.00000 -0.01500 0.00000
O1 0.01407 -0.02472 0.01441
O2 0.01509 -0.00823 0.00546
O3 -0.01662 -0.00297 0.01171
O4 -0.01520 -0.01789 -0.00721
O5 0.00144 -0.00110 -0.00629
O6 -0.02287 -0.02386 -0.00069
O7 0.00252 -0.00418 -0.00437
O8 0.00244 0.00132 0.00192
O9 0.00720 -0.00217 0.00164
O10 -0.00093 -0.00073 0.00044
O11 -0.00548 0.00332 -0.00724
O12 -0.00264 0.00021 -0.00268
O13 0.06089 0.09153 0.01012
O14 -0.00378 0.00518 -0.00195
O15 -0.00045 -0.00520 0.00625
O16 0.00609 -0.00609 -0.00268
O17 -0.00443 -0.00243 0.00508
O18 0.00194 -0.00352 -0.00304
O19 -0.00360 0.00513 0.00423
O20 -0.00308 0.00156 0.00098
O21 -0.00193 -0.00282 -0.00156
O22 -0.00206 -0.00138 0.00123
O23 -0.00901 -0.00288 -0.00194
O24 -0.00205 -0.00173 0.00056
O25 0.00397 0.00257 -0.00466
O26 0.00053 -0.00351 0.00145
O27 0.00455 0.00081 0.00143
O28 -0.00041 -0.00060 0.00020
O29 -0.00073 -0.00044 -0.00147
O30 -0.00325 -0.00121 -0.00307
O31 -0.00068 -0.00096 -0.00061
O32 -0.00390 -0.00377 -0.00154
O33 -0.00108 0.00235 0.00576
O34 0.00373 0.00011 -0.00235
O35 -0.00487 0.00677 0.00435
O36 0.00196 0.00216 -0.00215
As1 -0.05347 -0.04465 -0.03610
As2 0.01379 -0.01891 0.00162
As3 -0.00020 0.02042 0.00300
As4 0.00444 0.00240 -0.00070
As5 0.01355 0.01055 0.00132
As6 0.00276 -0.00548 -0.00033
Eu1 0.00206 0.00538 0.00222
Eu2 -0.00016 -0.00395 0.00083
W1 -0.00442 0.03792 0.00105
W2 0.00194 0.01347 0.00442
W3 0.00461 -0.01334 0.00431
W4 -0.00084 -0.00380 -0.00430
W5 0.00063 -0.00176 0.00514
W6 -0.00211 0.00111 -0.00418

O13 moved by 0.00000 0.01500 0.00000
O1 -0.01840 0.02790 -0.01237
O2 -0.01887 0.01167 -0.00421
O3 -0.00148 0.00889 -0.01539
O4 0.00795 0.00766 0.01552
O5 -0.00534 0.00668 0.00336
O6 0.01723 0.02096 0.00267
O7 0.00551 -0.00148 -0.00521
O8 0.00269 0.00127 0.00158
O9 0.00228 0.00070 0.00158
O10 0.00014 0.00197 0.00036
O11 0.00397 -0.00251 0.00451
O12 -0.00361 0.00192 -0.00324
O13 -0.06092 -0.08825 -0.01078
O14 -0.00398 0.00236 -0.00099
O15 -0.00175 0.00034 0.00557
O16 0.00138 0.00574 -0.00192
O17 -0.00513 -0.00260 0.00561
O18 0.00205 -0.00079 -0.00111
O19 -0.00358 0.00521 0.00423
O20 -0.00309 0.00157 0.00107
O21 -0.00192 -0.00273 -0.00145
O22 -0.00198 -0.00143 0.00121
O23 -0.00903 -0.00297 -0.00186
O24 -0.00205 -0.00174 0.00063
O25 0.00409 0.00311 -0.00492
O26 0.00474 0.00084 0.00215
O27 0.00492 0.00065 0.00182
O28 -0.00038 -0.00062 0.00061
O29 -0.00084 -0.00042 -0.00137
O30 -0.00301 -0.00091 -0.00286
O31 -0.00064 -0.00097 -0.00049
O32 -0.00395 -0.00376 -0.00136
O33 -0.00115 0.00251 0.00615
O34 0.00368 0.00011 -0.00229
O35 -0.00466 -0.00176 0.00637
O36 0.00204 0.00214 -0.00192
As1 0.06039 0.03820 0.03375
As2 0.01336 -0.00227 0.00076
As3 0.00527 -0.00955 -0.00367
As4 0.00443 0.00244 -0.00080
As5 0.01364 0.01064 0.00102
As6 0.00238 -0.00544 -0.00044
Eu1 0.00010 0.00126 -0.00131
Eu2 0.00226 -0.00268 0.00011
W1 0.00259 -0.03030 -0.00998
W2 -0.00095 -0.00957 0.00566
W3 -0.00822 0.01073 -0.01236
W4 -0.00087 -0.00390 -0.00467
W5 0.00028 -0.00219 0.00496
W6 -0.00159 0.00136 -0.00431

O13 moved by -0.01352 0.00649 0.00001
O1 -0.01491 0.03389 -0.00814
O2 -0.03557 0.03899 -0.00633
O3 -0.00880 -0.00669 0.00680
O4 -0.00863 -0.01763 0.00224
O5 -0.00634 0.01032 0.00643
O6 -0.01842 -0.03268 0.00093
O7 0.00072 -0.00224 -0.00409
O8 0.00057 0.00045 0.00045
O9 -0.00233 -0.00021 0.00461
O10 -0.00783 0.00220 0.00072
O11 -0.00544 -0.01057 -0.02168
O12 0.00018 0.00013 -0.00266
O13 0.34687 0.01420 0.19664
O14 -0.06355 0.00616 0.00451
O15 -0.00289 -0.00334 0.01801
O16 0.00786 0.00337 -0.00275
O17 -0.00282 -0.00206 0.00362
O18 -0.00056 -0.00185 0.00551
O19 -0.00359 0.00458 0.00325
O20 -0.00301 0.00137 0.00010
O21 -0.00194 -0.00262 -0.00281
O22 -0.00215 -0.00085 0.00022
O23 -0.00902 -0.00293 -0.00319
O24 -0.00206 -0.00131 -0.00030
O25 0.00502 0.00339 -0.00648
O26 -0.02574 0.00892 -0.01038
O27 0.00323 0.00181 -0.00113
O28 -0.00094 -0.00084 -0.00195
O29 -0.00098 0.00029 -0.00396
O30 -0.00333 -0.00142 -0.00349
O31 -0.00162 -0.00095 -0.00292
O32 -0.00357 -0.00384 -0.00335
O33 -0.00096 0.00137 0.00256
O34 0.00484 0.00014 -0.00352
O35 0.00931 -0.00060 0.00706
O36 0.00134 0.00227 -0.00550
As1 -0.22805 -0.02339 -0.11471
As2 0.03924 -0.00777 -0.02313
As3 0.02005 0.00050 -0.01699
As4 0.00470 0.00196 0.00271
As5 0.01388 0.01045 0.00549
As6 0.00355 -0.00589 0.00364
Eu1 0.00423 0.00787 0.01150
Eu2 0.00622 -0.00333 -0.00064
W1 0.00595 -0.01425 -0.02200
W2 -0.00432 0.00067 0.00400
W3 -0.00520 -0.00431 -0.02940
W4 -0.00092 -0.00334 -0.00011
W5 -0.00034 -0.00199 0.01019
W6 -0.00197 0.00158 0.00040

O13 moved by 0.01352 -0.00649 -0.00001
O1 0.01084 -0.03066 0.01027
O2 0.03290 -0.03669 0.00797
O3 -0.00907 0.01264 -0.01076
O4 0.00161 0.00740 0.00626
O5 0.00246 -0.00466 -0.00929
O6 0.01238 0.02984 0.00114
O7 0.00721 -0.00336 -0.00544
O8 0.00449 0.00210 0.00300
O9 0.01179 -0.00121 -0.00123
O10 0.00704 -0.00105 0.00018
O11 0.00378 0.01157 0.01900
O12 -0.00655 0.00203 -0.00327
O13 -0.36404 -0.01800 -0.20738
O14 0.05432 0.00131 -0.00755
O15 0.00066 -0.00154 -0.00621
O16 -0.00067 -0.00364 -0.00177
O17 -0.00670 -0.00292 0.00703
O18 0.00458 -0.00244 -0.00958
O19 -0.00359 0.00573 0.00520
O20 -0.00316 0.00176 0.00197
O21 -0.00191 -0.00291 -0.00019
O22 -0.00188 -0.00193 0.00220
O23 -0.00903 -0.00293 -0.00062
O24 -0.00205 -0.00215 0.00149
O25 0.00294 0.00226 -0.00305
O26 0.03075 -0.01145 0.01393
O27 0.00621 -0.00039 0.00452
O28 0.00014 -0.00037 0.00278
O29 -0.00061 -0.00115 0.00111
O30 -0.00305 -0.00074 -0.00245
O31 0.00029 -0.00098 0.00180
O32 -0.00427 -0.00368 0.00043
O33 -0.00126 0.00351 0.00936
O34 0.00256 0.00008 -0.00113
O35 -0.01854 0.00557 0.00382
O36 0.00266 0.00202 0.00142
As1 0.25307 0.02401 0.12425
As2 -0.01214 -0.01329 0.02535
As3 -0.01504 0.01028 0.01618
As4 0.00419 0.00291 -0.00419
As5 0.01334 0.01074 -0.00314
As6 0.00146 -0.00498 -0.00444
Eu1 -0.00174 -0.00125 -0.01079
Eu2 -0.00375 -0.00327 0.00138
W1 -0.00738 0.02258 0.01307
W2 0.00535 0.00311 0.00612
W3 0.00056 0.00162 0.01897
W4 -0.00079 -0.00439 -0.00889
W5 0.00133 -0.00195 -0.00002
W6 -0.00170 0.00089 -0.00881

O13 moved by 0.00088 0.00000 -0.01497
O1 -0.01535 0.03337 0.00506
O2 -0.01754 0.02267 0.01098
O3 0.00826 0.02384 -0.02228
O4 -0.02097 -0.03248 0.00214
O5 0.00486 -0.00461 -0.00501
O6 -0.00622 -0.00818 0.01344
O7 0.00420 -0.00147 -0.00586
O8 -0.00138 -0.00062 -0.00197
O9 -0.00109 -0.00058 0.00691
O10 0.00082 -0.00044 0.00597
O11 -0.02666 -0.01513 -0.03399
O12 -0.00187 0.00036 -0.00363
O13 0.20297 0.00712 0.28330
O14 -0.01474 0.00558 0.01399
O15 -0.00062 -0.00729 0.02289
O16 0.00108 0.00122 0.00304
O17 -0.00084 -0.00161 0.00139
O18 0.00259 -0.00145 0.01982
O19 -0.00341 0.00365 0.00134
O20 -0.00291 0.00097 -0.00137
O21 -0.00223 -0.00209 -0.00468
O22 -0.00212 0.00003 -0.00158
O23 -0.00918 -0.00318 -0.00499
O24 -0.00205 -0.00058 -0.00171
O25 0.00656 0.00396 -0.00838
O26 -0.04265 0.01522 -0.02111
O27 0.00203 0.00274 -0.00468
O28 -0.00141 -0.00143 -0.00573
O29 -0.00120 0.00147 -0.00817
O30 -0.00528 -0.00230 -0.00550
O31 -0.00327 -0.00090 -0.00677
O32 -0.00293 -0.00395 -0.00635
O33 -0.00092 0.00001 -0.00232
O34 0.00656 0.00016 -0.00540
O35 -0.00306 0.00157 -0.01988
O36 0.00047 0.00246 -0.01097
As1 -0.10730 -0.02644 -0.11911
As2 -0.01136 -0.01095 -0.00567
As3 0.02034 0.00674 -0.03319
As4 0.00527 0.00117 0.00825
As5 0.01432 0.01022 0.01117
As6 0.00383 -0.00640 0.01047
Eu1 0.00610 0.01191 0.02020
Eu2 0.00642 -0.00286 0.00557
W1 -0.00059 -0.00275 -0.03101
W2 -0.00501 -0.00334 -0.00791
W3 0.02005 -0.01336 -0.09012
W4 -0.00105 -0.00259 0.00659
W5 0.00017 -0.00165 0.01795
W6 -0.00170 0.00214 0.00889

O13 moved by -0.00088 0.00000 0.01497
O1 0.01119 -0.03009 -0.00234
O2 0.01314 -0.01885 -0.01006
O3 -0.02669 -0.01844 0.01899
O4 0.01338 0.02134 0.00632
O5 -0.00881 0.01019 0.00206
O6 -0.00041 0.00433 -0.01146
O7 0.00377 -0.00421 -0.00371
O8 0.00638 0.00316 0.00534
O9 0.01042 -0.00085 -0.00338
O10 -0.00170 0.00171 -0.00522
O11 0.02570 0.01630 0.03186
O12 -0.00451 0.00182 -0.00236
O13 -0.20503 -0.00663 -0.27940
O14 0.00694 0.00193 -0.01671
O15 -0.00162 0.00233 -0.01064
O16 0.00642 -0.00138 -0.00777
O17 -0.00865 -0.00338 0.00922
O18 0.00138 -0.00284 -0.02364
O19 -0.00376 0.00664 0.00707
O20 -0.00326 0.00215 0.00340
O21 -0.00164 -0.00344 0.00163
O22 -0.00190 -0.00279 0.00396
O23 -0.00887 -0.00267 0.00114
O24 -0.00206 -0.00287 0.00287
O25 0.00142 0.00170 -0.00119
O26 0.04645 -0.01737 0.02380
O27 0.00740 -0.00130 0.00800
O28 0.00058 0.00020 0.00648
O29 -0.00038 -0.00231 0.00526
O30 -0.00109 0.00011 -0.00044
O31 0.00191 -0.00103 0.00557
O32 -0.00490 -0.00358 0.00337
O33 -0.00131 0.00484 0.01414
O34 0.00086 0.00006 0.00073
O35 -0.00619 0.00335 0.02942
O36 0.00352 0.00184 0.00680
As1 0.12248 0.02280 0.11911
As2 0.03828 -0.01016 0.00845
As3 -0.01507 0.00429 0.03182
As4 0.00364 0.00368 -0.00962
As5 0.01291 0.01096 -0.00867
As6 0.00118 -0.00449 -0.01113
Eu1 -0.00363 -0.00530 -0.01926
Eu2 -0.00392 -0.00369 -0.00496
W1 -0.00113 0.01053 0.02179
W2 0.00583 0.00732 0.01820
W3 -0.02689 0.01111 0.07536
W4 -0.00066 -0.00512 -0.01544
W5 0.00079 -0.00228 -0.00765
W6 -0.00195 0.00035 -0.01712

O14 moved by 0.00000 -0.01500 0.00000
O1 -0.01001 -0.00695 0.00931
O2 0.01242 -0.01470 -0.00460
O3 -0.00646 -0.00418 0.00630
O4 0.00344 -0.01468 -0.00531
O5 -0.00775 -0.00922 -0.01828
O6 -0.01707 -0.01411 0.00438
O7 0.00419 -0.00481 -0.00496
O8 0.00288 0.00140 0.00224
O9 0.00487 -0.00322 0.00245
O10 -0.00649 0.01068 0.01043
O11 -0.00072 -0.00181 -0.00196
O12 -0.00406 -0.00217 -0.00340
O13 0.00259 0.00238 0.00141
O14 -0.00121 0.09387 -0.01956
O15 0.00073 -0.00092 0.00541
O16 0.00533 -0.00266 -0.00460
O17 -0.00482 -0.00236 0.00533
O18 0.00306 -0.01190 -0.00095
O19 -0.00361 0.00529 0.00424
O20 -0.00308 0.00161 0.00108
O21 -0.00192 -0.00279 -0.00145
O22 -0.00205 -0.00150 0.00131
O23 -0.00901 -0.00292 -0.00182
O24 -0.00205 -0.00178 0.00065
O25 0.00388 0.00271 -0.00469
O26 0.00188 0.00035 0.00299
O27 0.00483 0.00073 0.00165
O28 -0.00038 -0.00057 0.00060
O29 -0.00081 -0.00047 -0.00122
O30 -0.00298 -0.00117 -0.00298
O31 -0.00059 -0.00097 -0.00040
O32 -0.00395 -0.00375 -0.00134
O33 -0.00118 0.00252 0.00624
O34 0.00364 0.00011 -0.00225
O35 -0.00485 0.00206 0.00528
O36 0.00202 0.00213 -0.00188
As1 0.00312 0.01151 -0.00534
As2 0.01569 -0.05143 0.01764
As3 0.00270 0.02440 -0.00058
As4 0.00440 0.00246 -0.00092
As5 0.01361 0.01055 0.00095
As6 0.00267 -0.00536 -0.00050
Eu1 0.00194 0.00457 -0.00054
Eu2 0.00054 -0.00361 -0.00068
W1 -0.00189 -0.01241 0.00302
W2 0.00106 0.02752 0.00437
W3 -0.00213 -0.01958 -0.00259
W4 -0.00087 -0.00391 -0.00484
W5 0.00047 -0.00181 0.00487
W6 -0.00202 0.00087 -0.00450

O14 moved by 0.00000 0.01500 0.00000
O1 0.00616 0.00984 -0.00706
O2 -0.01684 0.01838 0.00589
O3 -0.01149 0.00999 -0.00988
O4 -0.01048 0.00423 0.01354
O5 0.00406 0.01485 0.01563
O6 0.01060 0.01082 -0.00233
O7 0.00382 -0.00086 -0.00462
O8 0.00215 0.00114 0.00124
O9 0.00458 0.00174 0.00073
O10 0.00571 -0.00931 -0.00974
O11 -0.00092 0.00264 -0.00092
O12 -0.00214 0.00429 -0.00251
O13 -0.00413 -0.00044 -0.00262
O14 -0.00618 -0.08686 0.01906
O15 -0.00301 -0.00400 0.00664
O16 0.00225 0.00246 -0.00014
O17 -0.00473 -0.00265 0.00535
O18 0.00100 0.00743 -0.00304
O19 -0.00357 0.00505 0.00421
O20 -0.00308 0.00153 0.00096
O21 -0.00193 -0.00276 -0.00156
O22 -0.00200 -0.00131 0.00111
O23 -0.00904 -0.00293 -0.00199
O24 -0.00205 -0.00169 0.00053
O25 0.00415 0.00297 -0.00490
O26 0.00317 -0.00290 0.00049
O27 0.00463 0.00076 0.00155
O28 -0.00040 -0.00065 0.00024
O29 -0.00084 -0.00034 -0.00170
O30 -0.00329 -0.00095 -0.00296
O31 -0.00076 -0.00096 -0.00076
O32 -0.00389 -0.00378 -0.00158
O33 -0.00109 0.00238 0.00574
O34 0.00377 0.00011 -0.00240
O35 -0.00474 0.00296 0.00542
O36 0.00197 0.00217 -0.00223
As1 0.00575 -0.01634 0.00401
As2 0.01108 0.03073 -0.01788
As3 0.00247 -0.01352 -0.00003
As4 0.00446 0.00237 -0.00044
As5 0.01361 0.01064 0.00142
As6 0.00249 -0.00556 -0.00021
Eu1 0.00040 0.00200 0.00137
Eu2 0.00185 -0.00301 0.00147
W1 0.00038 0.02012 -0.01213
W2 -0.00033 -0.02355 0.00558
W3 -0.00160 0.01709 -0.00577
W4 -0.00086 -0.00382 -0.00418
W5 0.00045 -0.00213 0.00526
W6 -0.00161 0.00162 -0.00388

O14 moved by -0.01352 0.00649 0.00001
O1 -0.00321 -0.00608 0.00258
O2 -0.02297 0.03729 0.00782
O3 -0.01077 0.01662 -0.01413
O4 -0.00814 0.00913 0.01338
O5 -0.00060 -0.00643 -0.00785
O6 -0.01228 -0.02461 0.00347
O7 0.00391 -0.00137 -0.00457
O8 0.00423 0.00163 0.00332
O9 0.00750 0.00118 0.00016
O10 -0.00673 -0.01209 0.03668
O11 -0.00415 0.00146 0.00071
O12 -0.00798 0.00308 -0.00210
O13 -0.06040 0.00047 -0.01465
O14 0.19117 -0.03324 0.02833
O15 -0.00989 0.00176 -0.00862
O16 -0.03594 0.00005 0.02689
O17 -0.00522 -0.00283 0.00528
O18 0.00218 0.00281 -0.00488
O19 -0.00352 0.00534 0.00451
O20 -0.00313 0.00173 0.00140
O21 -0.00186 -0.00275 -0.00100
O22 -0.00186 -0.00160 0.00151
O23 -0.00894 -0.00300 -0.00141
O24 -0.00206 -0.00195 0.00093
O25 0.00382 0.00280 -0.00421
O26 0.00918 -0.00326 0.00331
O27 0.00564 0.00022 0.00279
O28 -0.00011 -0.00054 0.00118
O29 -0.00087 -0.00050 -0.00061
O30 -0.00360 -0.00084 -0.00309
O31 -0.00034 -0.00098 0.00027
O32 -0.00397 -0.00374 -0.00082
O33 -0.00127 0.00299 0.00739
O34 0.00330 0.00011 -0.00191
O35 -0.02018 0.00695 0.01072
O36 0.00226 0.00211 -0.00084
As1 0.02772 -0.00428 0.00841
As2 -0.04672 0.00994 -0.04217
As3 -0.00663 -0.00263 0.00432
As4 0.00439 0.00264 -0.00205
As5 0.01326 0.01069 -0.00032
As6 0.00199 -0.00531 -0.00166
Eu1 0.00249 0.00501 -0.00631
Eu2 0.00102 -0.00693 0.00379
W1 -0.00677 0.01060 -0.02665
W2 0.01380 -0.01052 -0.00118
W3 0.00517 0.00393 -0.01973
W4 -0.00086 -0.00412 -0.00614
W5 0.00080 -0.00209 0.00315
W6 -0.00287 0.00114 -0.00538

O14 moved by 0.01352 -0.00649 -0.00001
O1 -0.00096 0.00881 -0.00006
O2 0.01849 -0.03301 -0.00628
O3 -0.00724 -0.01082 0.01060
O4 0.00097 -0.01966 -0.00513
O5 -0.00345 0.01163 0.00461
O6 0.00625 0.02132 -0.00134
O7 0.00410 -0.00427 -0.00500
O8 0.00087 0.00095 0.00013
O9 0.00202 -0.00263 0.00311
O10 0.00632 0.01311 -0.03585
O11 0.00258 -0.00049 -0.00335
O12 0.00167 -0.00098 -0.00380
O13 0.06031 0.00150 0.01362
O14 -0.19466 0.04044 -0.03102
O15 0.00736 -0.00651 0.02009
O16 0.04217 -0.00022 -0.03062
O17 -0.00434 -0.00219 0.00539
O18 0.00181 -0.00716 0.00088
O19 -0.00366 0.00499 0.00393
O20 -0.00304 0.00139 0.00065
O21 -0.00199 -0.00278 -0.00203
O22 -0.00218 -0.00120 0.00091
O23 -0.00910 -0.00286 -0.00241
O24 -0.00204 -0.00152 0.00025
O25 0.00424 0.00287 -0.00539
O26 -0.00410 0.00069 0.00015
O27 0.00384 0.00123 0.00046
O28 -0.00069 -0.00069 -0.00041
O29 -0.00070 -0.00034 -0.00225
O30 -0.00269 -0.00129 -0.00287
O31 -0.00099 -0.00094 -0.00140
O32 -0.00386 -0.00378 -0.00212
O33 -0.00094 0.00186 0.00448
O34 0.00413 0.00011 -0.00276
O35 0.01061 -0.00192 -0.00001
O36 0.00173 0.00219 -0.00327
As1 -0.01868 -0.00074 -0.01004
As2 0.07332 -0.03069 0.04511
As3 0.01174 0.01363 -0.00519
As4 0.00449 0.00220 0.00057
As5 0.01393 0.01050 0.00271
As6 0.00312 -0.00560 0.00094
Eu1 -0.00037 0.00151 0.00724
Eu2 0.00114 0.00022 -0.00278
W1 0.00049 -0.00309 0.01701
W2 -0.01260 0.01473 0.01106
W3 -0.00793 -0.00642 0.01022
W4 -0.00084 -0.00357 -0.00276
W5 0.00012 -0.00185 0.00703
W6 -0.00081 0.00133 -0.00302

O14 moved by 0.00088 0.00000 -0.01497
O1 0.00444 0.01468 0.00070
O2 0.00289 -0.00430 0.00587
O3 -0.01366 0.01198 -0.00048
O4 0.00304 -0.02408 0.00012
O5 -0.01233 -0.01907 -0.01064
O6 -0.00349 -0.00405 0.00909
O7 0.00487 -0.00218 -0.00503
O8 -0.00133 0.00024 -0.00377
O9 0.00296 0.00038 0.00322
O10 0.03460 0.01366 -0.05412
O11 0.00042 0.00343 0.00597
O12 -0.00316 0.00026 -0.00348
O13 0.00959 0.00048 0.01603
O14 0.00295 -0.01451 0.42327
O15 -0.01092 -0.00571 0.02043
O16 -0.00551 -0.00108 0.00866
O17 -0.00311 -0.00181 0.00341
O18 0.00387 -0.00180 0.01831
O19 -0.00328 0.00364 0.00179
O20 -0.00298 0.00094 -0.00080
O21 -0.00223 -0.00183 -0.00387
O22 -0.00196 0.00003 -0.00113
O23 -0.00917 -0.00346 -0.00421
O24 -0.00207 -0.00073 -0.00121
O25 0.00601 0.00356 -0.00750
O26 0.00360 0.00129 -0.01287
O27 0.00295 0.00180 -0.00231
O28 -0.00097 -0.00136 -0.00409
O29 -0.00126 0.00113 -0.00698
O30 -0.00545 -0.00213 -0.00576
O31 -0.00283 -0.00087 -0.00560
O32 -0.00314 -0.00388 -0.00524
O33 -0.00092 0.00058 -0.00046
O34 0.00601 0.00013 -0.00486
O35 0.02235 -0.00498 -0.00442
O36 0.00092 0.00236 -0.00901
As1 -0.00057 -0.00153 -0.01675
As2 -0.01885 0.00608 -0.29747
As3 0.01122 0.00533 -0.02058
As4 0.00521 0.00138 0.00647
As5 0.01429 0.01030 0.00848
As6 0.00220 -0.00590 0.00782
Eu1 -0.00205 -0.00372 0.01377
Eu2 0.00258 -0.00150 0.00758
W1 0.01349 0.01263 -0.07211
W2 -0.00385 0.00995 -0.01379
W3 -0.04565 0.00682 -0.00937
W4 -0.00107 -0.00285 0.00433
W5 0.00096 -0.00171 0.01569
W6 0.00038 0.00199 0.00689

O14 moved by -0.00088 0.00000 0.01497
O1 -0.00833 -0.01170 0.00177
O2 -0.00682 0.00743 -0.00484
O3 -0.00415 -0.00648 -0.00306
O4 -0.01005 0.01342 0.00828
O5 0.00885 0.02529 0.00815
O6 -0.00245 0.00127 -0.00714
O7 0.00314 -0.00351 -0.00455
O8 0.00641 0.00233 0.00723
O9 0.00645 -0.00178 0.00022
O10 -0.03720 -0.01298 0.05719
O11 -0.00199 -0.00265 -0.00894
O12 -0.00318 0.00193 -0.00247
O13 -0.01095 0.00146 -0.01713
O14 -0.01991 0.02443 -0.45581
O15 0.00851 0.00086 -0.00847
O16 0.01365 0.00087 -0.01395
O17 -0.00640 -0.00319 0.00724
O18 0.00009 -0.00247 -0.02245
O19 -0.00389 0.00667 0.00666
O20 -0.00319 0.00218 0.00287
O21 -0.00162 -0.00370 0.00086
O22 -0.00206 -0.00280 0.00356
O23 -0.00887 -0.00240 0.00041
O24 -0.00204 -0.00274 0.00240
O25 0.00195 0.00210 -0.00203
O26 0.00144 -0.00378 0.01581
O27 0.00650 -0.00040 0.00573
O28 0.00015 0.00014 0.00490
O29 -0.00030 -0.00201 0.00420
O30 -0.00091 -0.00004 -0.00016
O31 0.00151 -0.00105 0.00450
O32 -0.00470 -0.00364 0.00233
O33 -0.00128 0.00429 0.01235
O34 0.00139 0.00009 0.00021
O35 -0.03125 0.00984 0.01478
O36 0.00309 0.00193 0.00497
As1 0.00934 -0.00329 0.01546
As2 0.05465 -0.02952 0.32852
As3 -0.00610 0.00558 0.01955
As4 0.00369 0.00349 -0.00802
As5 0.01292 0.01088 -0.00613
As6 0.00279 -0.00497 -0.00866
Eu1 0.00453 0.01042 -0.01309
Eu2 -0.00019 -0.00505 -0.00696
W1 -0.01582 -0.00496 0.06388
W2 0.00462 -0.00603 0.02429
W3 0.04265 -0.00912 -0.00030
W4 -0.00063 -0.00487 -0.01331
W5 0.00001 -0.00223 -0.00555
W6 -0.00408 0.00047 -0.01534

O15 moved by 0.00000 -0.01500 0.00000
O1 -0.00569 -0.00071 -0.00140
O2 -0.00676 -0.00259 -0.02345
O3 -0.00812 0.00225 -0.00249
O4 -0.00332 -0.00650 0.00208
O5 -0.00157 0.00395 -0.00143
O6 -0.00286 -0.03337 0.01907
O7 0.00249 -0.00255 -0.00372
O8 0.00407 0.00188 0.00392
O9 -0.00604 -0.01234 -0.00441
O10 0.00929 -0.00280 0.00906
O11 -0.00225 -0.00173 0.00171
O12 -0.00408 0.00076 -0.00129
O13 -0.00299 -0.00180 -0.00546
O14 0.00134 0.00531 -0.00439
O15 -0.00854 0.10007 -0.13859
O16 -0.01245 0.00117 0.00168
O17 -0.00578 -0.00276 0.00650
O18 -0.00001 -0.00258 -0.00756
O19 -0.00370 0.00569 0.00530
O20 -0.00318 0.00190 0.00195
O21 -0.00194 -0.00316 -0.00086
O22 -0.00200 -0.00189 0.00222
O23 -0.00912 -0.00253 -0.00127
O24 -0.00215 -0.00233 0.00151
O25 0.00129 0.00159 -0.00353
O26 0.00026 0.00122 0.00036
O27 0.00536 0.00019 0.00371
O28 -0.00119 0.00087 0.00356
O29 0.00032 -0.00297 0.00314
O30 -0.00151 0.00150 -0.00256
O31 0.00056 -0.00104 0.00192
O32 -0.00458 -0.00370 0.00036
O33 -0.00117 0.00330 0.00893
O34 0.00275 0.00013 -0.00120
O35 0.00195 -0.00281 0.00392
O36 0.00245 0.00205 0.00087
As1 0.01165 0.01818 0.00118
As2 0.00722 -0.01230 0.00468
As3 0.00956 0.00584 0.01131
As4 0.00424 0.00304 -0.00417
As5 0.01446 0.01056 -0.00090
As6 0.00239 -0.00514 -0.00409
Eu1 0.00152 0.00333 -0.00653
Eu2 -0.00066 -0.01094 0.00398
W1 0.02013 -0.05483 0.12346
W2 0.00754 0.00133 0.00300
W3 -0.00631 0.00325 0.00670
W4 -0.00094 -0.00444 -0.00873
W5 0.00050 -0.00240 0.00090
W6 -0.00248 0.00088 -0.00896

O15 moved by 0.00000 0.01500 0.00000
O1 0.00166 0.00349 0.00388
O2 0.00277 0.00609 0.02502
O3 -0.00996 0.00365 -0.00131
O4 -0.00383 -0.00378 0.00641
O5 -0.00232 0.00153 -0.00156
O6 -0.00324 0.02970 -0.01649
O7 0.00547 -0.00310 -0.00581
O8 0.00095 0.00067 -0.00058
O9 0.01577 0.01125 0.00797
O10 -0.01045 0.00398 -0.00851
O11 0.00071 0.00265 -0.00439
O12 -0.00233 0.00144 -0.00468
O13 0.00167 0.00374 0.00445
O14 -0.00931 0.00222 0.00155
O15 0.00614 -0.10795 0.15220
O16 0.02013 -0.00143 -0.00641
O17 -0.00371 -0.00222 0.00413
O18 0.00409 -0.00171 0.00361
O19 -0.00346 0.00459 0.00313
O20 -0.00300 0.00121 0.00012
O21 -0.00192 -0.00234 -0.00217
O22 -0.00201 -0.00085 0.00019
O23 -0.00892 -0.00335 -0.00255
O24 -0.00196 -0.00112 -0.00032
O25 0.00668 0.00408 -0.00601
O26 0.00477 -0.00378 0.00308
O27 0.00404 0.00118 -0.00024
O28 0.00038 -0.00211 -0.00282
O29 -0.00185 0.00209 -0.00597
O30 -0.00494 -0.00368 -0.00337
O31 -0.00189 -0.00088 -0.00306
O32 -0.00325 -0.00382 -0.00331
O33 -0.00100 0.00153 0.00287
O34 0.00467 0.00009 -0.00348
O35 -0.01164 0.00792 0.00673
O36 0.00156 0.00224 -0.00499
As1 -0.00268 -0.02305 -0.00285
As2 0.02021 -0.00883 -0.00247
As3 -0.00474 0.00501 -0.01238
As4 0.00467 0.00185 0.00264
As5 0.01274 0.01062 0.00329
As6 0.00250 -0.00572 0.00328
Eu1 0.00094 0.00318 0.00732
Eu2 0.00325 0.00442 -0.00363
W1 -0.02206 0.06563 -0.13435
W2 -0.00668 0.00262 0.00725
W3 0.00277 -0.00574 -0.01530
W4 -0.00075 -0.00326 -0.00013
W5 0.00050 -0.00154 0.00938
W6 -0.00118 0.00158 0.00061

O15 moved by -0.01352 0.00649 0.00001
O1 -0.00491 -0.00023 0.00273
O2 0.00418 0.00078 0.00788
O3 -0.00888 0.00321 -0.00266
O4 -0.00863 -0.00250 0.00521
O5 -0.00187 0.00199 -0.00248
O6 -0.00046 0.01181 -0.00610
O7 0.00488 -0.00314 -0.00542
O8 0.00212 0.00104 0.00133
O9 0.00544 -0.00173 0.00272
O10 0.00081 0.00130 0.00083
O11 -0.00023 0.00055 -0.00367
O12 -0.00339 0.00129 -0.00360
O13 -0.00113 0.00277 0.00196
O14 -0.01395 0.00477 -0.00920
O15 0.07688 -0.05458 0.14035
O16 0.03016 -0.00755 0.01471
O17 -0.00419 -0.00239 0.00467
O18 0.00334 -0.00218 0.00034
O19 -0.00353 0.00492 0.00372
O20 -0.00306 0.00149 0.00072
O21 -0.00216 -0.00209 -0.00185
O22 -0.00200 -0.00116 0.00075
O23 -0.00920 -0.00347 -0.00221
O24 -0.00207 -0.00162 0.00031
O25 0.00341 0.00294 -0.00437
O26 -0.00708 -0.00118 0.00274
O27 0.00441 0.00099 0.00068
O28 -0.00026 -0.00098 0.00012
O29 -0.00141 -0.00003 -0.00191
O30 -0.00563 -0.00225 -0.00898
O31 -0.00104 -0.00096 -0.00149
O32 -0.00383 -0.00376 -0.00209
O33 -0.00118 0.00215 0.00487
O34 0.00435 0.00011 -0.00300
O35 -0.01066 0.00685 0.00634
O36 0.00170 0.00219 -0.00367
As1 -0.00018 -0.00964 -0.00459
As2 0.01313 -0.01028 0.00566
As3 0.00814 0.00662 -0.00554
As4 0.00451 0.00206 0.00117
As5 0.01411 0.01049 0.00182
As6 0.00266 -0.00560 0.00148
Eu1 0.00190 0.00398 0.00288
Eu2 -0.00588 -0.00510 0.00651
W1 -0.08858 0.05597 -0.15354
W2 -0.00222 0.00211 0.00773
W3 0.01142 -0.00624 -0.00621
W4 -0.00118 -0.00372 -0.00306
W5 0.00308 -0.00141 0.00770
W6 -0.00188 0.00134 -0.00226

O15 moved by 0.01352 -0.00649 -0.00001
O1 0.00080 0.00304 -0.00028
O2 -0.00822 0.00250 -0.00684
O3 -0.00920 0.00264 -0.00112
O4 0.00126 -0.00781 0.00325
O5 -0.00201 0.00356 -0.00048
O6 -0.00575 -0.01494 0.00822
O7 0.00317 -0.00253 -0.00418
O8 0.00293 0.00152 0.00213
O9 0.00402 0.00019 0.00045
O10 -0.00192 -0.00003 -0.00022
O11 -0.00138 0.00025 0.00078
O12 -0.00284 0.00083 -0.00234
O13 -0.00014 -0.00080 -0.00302
O14 0.00628 0.00271 0.00669
O15 -0.07694 0.04856 -0.12701
O16 -0.02291 0.00716 -0.01914
O17 -0.00537 -0.00263 0.00601
O18 0.00064 -0.00213 -0.00438
O19 -0.00366 0.00542 0.00472
O20 -0.00310 0.00165 0.00131
O21 -0.00169 -0.00346 -0.00117
O22 -0.00206 -0.00165 0.00166
O23 -0.00885 -0.00238 -0.00161
O24 -0.00203 -0.00186 0.00085
O25 0.00463 0.00274 -0.00523
O26 0.01232 -0.00133 0.00067
O27 0.00506 0.00050 0.00250
O28 -0.00052 -0.00024 0.00072
O29 -0.00023 -0.00078 -0.00103
O30 -0.00061 0.00012 0.00299
O31 -0.00031 -0.00097 0.00032
O32 -0.00402 -0.00377 -0.00084
O33 -0.00108 0.00273 0.00707
O34 0.00307 0.00011 -0.00166
O35 0.00103 -0.00175 0.00434
O36 0.00228 0.00211 -0.00045
As1 0.00884 0.00480 0.00321
As2 0.01430 -0.01087 -0.00347
As3 -0.00282 0.00435 0.00475
As4 0.00434 0.00276 -0.00251
As5 0.01311 0.01069 0.00058
As6 0.00253 -0.00533 -0.00216
Eu1 0.00034 0.00262 -0.00195
Eu2 0.00797 -0.00175 -0.00526
W1 0.08513 -0.04670 0.14266
W2 0.00311 0.00183 0.00233
W3 -0.01509 0.00369 -0.00231
W4 -0.00055 -0.00400 -0.00592
W5 -0.00216 -0.00252 0.00245
W6 -0.00175 0.00115 -0.00611

O15 moved by 0.00088 0.00000 -0.01497
O1 -0.00211 0.00383 0.01107
O2 -0.00304 -0.03348 -0.01622
O3 -0.01097 0.00452 -0.00073
O4 -0.00492 -0.00663 0.01265
O5 -0.00369 -0.00021 -0.00081
O6 -0.00177 0.03391 0.00668
O7 0.00842 -0.00425 -0.00864
O8 -0.00333 -0.00081 -0.00660
O9 0.01553 0.01156 0.02065
O10 -0.03151 0.00527 -0.02654
O11 0.00175 -0.00100 -0.00733
O12 -0.00160 0.00172 -0.00885
O13 0.01303 0.00124 0.01695
O14 -0.01960 0.00305 0.01239
O15 0.06859 -0.14122 0.65456
O16 0.04995 0.00137 -0.02383
O17 -0.00125 -0.00150 0.00138
O18 0.00715 -0.00090 0.01532
O19 -0.00307 0.00290 0.00006
O20 -0.00288 0.00075 -0.00183
O21 -0.00271 0.00081 -0.00438
O22 -0.00191 0.00078 -0.00269
O23 -0.00908 -0.00558 -0.00461
O24 -0.00195 -0.00003 -0.00250
O25 0.00790 0.00501 -0.00556
O26 0.02579 -0.00593 0.00833
O27 0.00209 0.00251 -0.00559
O28 0.00055 -0.00317 -0.00777
O29 -0.00318 0.00467 -0.01381
O30 -0.01965 -0.00375 -0.02022
O31 -0.00456 -0.00077 -0.00907
O32 -0.00217 -0.00399 -0.00781
O33 -0.00089 -0.00062 -0.00494
O34 0.00792 0.00008 -0.00700
O35 -0.01434 0.00775 0.01061
O36 0.00011 0.00260 -0.01438
As1 -0.02138 -0.00284 -0.00142
As2 0.03405 -0.00694 -0.01133
As3 -0.00337 0.00304 -0.03530
As4 0.00546 0.00097 0.01025
As5 0.01305 0.01035 0.00932
As6 0.00246 -0.00645 0.01397
Eu1 0.00086 0.00243 0.02385
Eu2 -0.00080 -0.01082 -0.00015
W1 -0.06782 0.12634 -0.58347
W2 -0.02042 0.00437 0.01420
W3 -0.00878 0.00016 -0.04671
W4 -0.00147 -0.00229 0.01069
W5 0.00879 -0.00130 0.02390
W6 0.00079 0.00247 0.01326

O15 moved by -0.00088 0.00000 0.01497
O1 -0.00179 -0.00091 -0.00864
O2 -0.00102 0.03747 0.01733
O3 -0.00702 0.00136 -0.00315
O4 -0.00217 -0.00379 -0.00418
O5 -0.00013 0.00571 -0.00228
O6 -0.00441 -0.03723 -0.00521
O7 -0.00046 -0.00141 -0.00092
O8 0.00839 0.00337 0.01000
O9 -0.00602 -0.01305 -0.01702
O10 0.03139 -0.00411 0.02805
O11 -0.00327 0.00184 0.00439
O12 -0.00485 0.00048 0.00291
O13 -0.01434 0.00064 -0.01813
O14 0.01174 0.00455 -0.01578
O15 -0.07955 0.14867 -0.68970
O16 -0.04369 -0.00155 0.01945
O17 -0.00823 -0.00349 0.00923
O18 -0.00322 -0.00340 -0.01951
O19 -0.00410 0.00741 0.00837
O20 -0.00329 0.00236 0.00389
O21 -0.00115 -0.00631 0.00137
O22 -0.00211 -0.00356 0.00510
O23 -0.00897 -0.00031 0.00081
O24 -0.00213 -0.00339 0.00365
O25 0.00022 0.00075 -0.00397
O26 -0.02065 0.00333 -0.00472
O27 0.00731 -0.00112 0.00900
O28 -0.00132 0.00193 0.00858
O29 0.00158 -0.00544 0.01068
O30 0.01308 0.00155 0.01409
O31 0.00319 -0.00115 0.00787
O32 -0.00566 -0.00353 0.00487
O33 -0.00129 0.00544 0.01671
O34 -0.00049 0.00014 0.00232
O35 0.00468 -0.00270 0.00018
O36 0.00389 0.00170 0.01027
As1 0.03033 -0.00193 0.00005
As2 -0.00712 -0.01430 0.01414
As3 0.00831 0.00788 0.03466
As4 0.00336 0.00392 -0.01160
As5 0.01416 0.01084 -0.00698
As6 0.00251 -0.00442 -0.01475
Eu1 0.00158 0.00422 -0.02295
Eu2 0.00375 0.00507 -0.00109
W1 0.07481 -0.13237 0.62326
W2 0.02158 -0.00046 -0.00393
W3 0.00508 -0.00261 0.03811
W4 -0.00023 -0.00542 -0.01954
W5 -0.00785 -0.00265 -0.01372
W6 -0.00447 -0.00001 -0.02160

O16 moved by 0.00000 -0.01500 0.00000
O1 -0.00577 -0.00207 -0.00382
O2 -0.02618 -0.02119 0.00459
O3 0.00137 -0.00891 -0.00660
O4 -0.00320 -0.00573 0.00512
O5 -0.00899 -0.00470 0.00169
O6 0.02117 -0.01688 -0.00870
O7 0.00276 -0.00499 -0.00457
O8 0.00248 0.00107 0.00148
O9 0.00473 -0.00137 0.00171
O10 0.00220 0.00133 0.00083
O11 0.00035 -0.00571 -0.00111
O12 -0.00391 0.00617 -0.00144
O13 0.00034 -0.00491 0.00074
O14 -0.00520 0.00121 -0.00257
O15 -0.00859 -0.00123 0.00714
O16 0.01867 0.07935 -0.00519
O17 -0.00488 -0.00258 0.00541
O18 0.00398 0.00204 -0.00089
O19 -0.00358 0.00508 0.00421
O20 -0.00308 0.00158 0.00101
O21 -0.00194 -0.00274 -0.00152
O22 -0.00201 -0.00135 0.00118
O23 -0.00904 -0.00295 -0.00192
O24 -0.00206 -0.00174 0.00059
O25 0.00398 0.00286 -0.00480
O26 0.00210 -0.00203 0.00165
O27 0.00483 0.00081 0.00170
O28 -0.00040 -0.00060 0.00045
O29 -0.00084 -0.00041 -0.00146
O30 -0.00317 -0.00097 -0.00315
O31 -0.00070 -0.00096 -0.00063
O32 -0.00392 -0.00376 -0.00148
O33 -0.00115 0.00247 0.00603
O34 0.00372 0.00011 -0.00234
O35 -0.00468 0.00211 0.00542
O36 0.00200 0.00215 -0.00208
As1 0.00203 0.02674 -0.00133
As2 0.01217 -0.00266 0.00116
As3 0.00333 0.00325 -0.00174
As4 0.00445 0.00241 -0.00062
As5 0.01364 0.01060 0.00122
As6 0.00249 -0.00547 -0.00034
Eu1 0.00010 0.00274 -0.00104
Eu2 0.00144 -0.00301 -0.00002
W1 -0.00746 -0.03374 0.00863
W2 0.00075 -0.01078 0.00646
W3 -0.00237 0.00385 -0.00570
W4 -0.00089 -0.00387 -0.00451
W5 0.00050 -0.00203 0.00514
W6 -0.00161 0.00139 -0.00398

O16 moved by 0.00000 0.01500 0.00000
O1 0.00166 0.00486 0.00614
O2 0.02273 0.02500 -0.00349
O3 -0.01980 0.01510 0.00296
O4 -0.00400 -0.00461 0.00332
O5 0.00489 0.01010 -0.00461
O6 -0.02676 0.01347 0.01043
O7 0.00554 -0.00081 -0.00513
O8 0.00263 0.00150 0.00203
O9 0.00475 -0.00014 0.00148
O10 -0.00308 -0.00007 -0.00014
O11 -0.00187 0.00644 -0.00167
O12 -0.00234 -0.00402 -0.00461
O13 -0.00174 0.00692 -0.00196
O14 -0.00304 0.00633 -0.00049
O15 0.00652 -0.00380 0.00503
O16 -0.00783 -0.07950 -0.00120
O17 -0.00469 -0.00245 0.00529
O18 0.00029 -0.00638 -0.00315
O19 -0.00361 0.00528 0.00424
O20 -0.00308 0.00155 0.00104
O21 -0.00191 -0.00281 -0.00149
O22 -0.00204 -0.00148 0.00125
O23 -0.00901 -0.00290 -0.00189
O24 -0.00205 -0.00174 0.00059
O25 0.00409 0.00282 -0.00481
O26 0.00295 -0.00054 0.00183
O27 0.00466 0.00067 0.00150
O28 -0.00040 -0.00063 0.00036
O29 -0.00075 -0.00044 -0.00139
O30 -0.00305 -0.00114 -0.00276
O31 -0.00062 -0.00096 -0.00049
O32 -0.00393 -0.00376 -0.00143
O33 -0.00108 0.00240 0.00590
O34 0.00369 0.00011 -0.00231
O35 -0.00490 0.00291 0.00525
O36 0.00199 0.00215 -0.00200
As1 0.00682 -0.03151 -0.00009
As2 0.01518 -0.01851 0.00158
As3 0.00189 0.00767 0.00101
As4 0.00440 0.00242 -0.00083
As5 0.01356 0.01059 0.00115
As6 0.00269 -0.00546 -0.00040
Eu1 0.00201 0.00392 0.00190
Eu2 0.00076 -0.00359 0.00087
W1 0.00104 0.04118 -0.01539
W2 0.00051 0.01484 0.00329
W3 -0.00117 -0.00630 -0.00271
W4 -0.00082 -0.00383 -0.00446
W5 0.00037 -0.00192 0.00496
W6 -0.00207 0.00108 -0.00451

O16 moved by -0.01352 0.00649 0.00001
O1 -0.00332 -0.00703 -0.00645
O2 -0.00220 -0.02636 -0.00716
O3 -0.02609 0.03034 -0.00051
O4 -0.00388 0.00037 -0.00019
O5 -0.01064 -0.01393 -0.00527
O6 -0.02155 0.03972 0.00277
O7 -0.02623 0.01047 0.00902
O8 0.00310 0.00217 0.00306
O9 -0.00132 -0.00260 -0.00127
O10 -0.01764 0.00360 -0.01642
O11 0.00100 -0.00235 -0.01310
O12 0.00064 -0.00371 0.00868
O13 0.00421 0.00565 -0.00325
O14 -0.04169 0.00621 -0.01189
O15 0.02109 -0.01753 0.04848
O16 0.50638 -0.02429 -0.20112
O17 -0.00529 -0.00278 0.00607
O18 -0.04751 -0.00172 -0.02205
O19 -0.00372 0.00516 0.00596
O20 -0.00315 0.00189 0.00202
O21 -0.00165 -0.00381 -0.00033
O22 -0.00215 -0.00163 0.00265
O23 -0.00893 -0.00221 -0.00078
O24 -0.00208 -0.00232 0.00166
O25 0.00304 0.00241 -0.00387
O26 -0.00142 -0.00109 0.00164
O27 0.00474 0.00062 0.00443
O28 -0.00038 -0.00004 0.00289
O29 -0.00032 -0.00161 0.00199
O30 0.00050 -0.00033 0.00112
O31 0.00051 -0.00098 0.00211
O32 -0.00437 -0.00370 0.00062
O33 -0.00087 0.00328 0.00976
O34 0.00219 0.00009 -0.00070
O35 -0.00357 0.00210 0.00522
O36 0.00265 0.00200 0.00231
As1 -0.01681 -0.00973 0.01906
As2 0.03659 -0.01316 0.03172
As3 0.01523 0.00858 0.02802
As4 0.00417 0.00294 -0.00474
As5 0.01336 0.01074 -0.00216
As6 0.00277 -0.00514 -0.00652
Eu1 0.00286 0.00256 0.00182
Eu2 0.00470 0.00310 -0.01287
W1 -0.41608 0.01675 0.16195
W2 0.04535 -0.00638 -0.01785
W3 0.00266 -0.00084 -0.00574
W4 -0.00068 -0.00435 -0.00967
W5 -0.00175 -0.00222 -0.00151
W6 -0.00248 0.00108 -0.00962

O16 moved by 0.01352 -0.00649 -0.00001
O1 -0.00057 0.00984 0.00896
O2 -0.00242 0.02970 0.00850
O3 0.00772 -0.02389 -0.00308
O4 -0.00330 -0.01063 0.00860
O5 0.00673 0.01931 0.00223
O6 0.01551 -0.04341 -0.00095
O7 0.03353 -0.01582 -0.01829
O8 0.00197 0.00041 0.00040
O9 0.01078 0.00117 0.00464
O10 0.01677 -0.00235 0.01728
O11 -0.00261 0.00324 0.01022
O12 -0.00667 0.00584 -0.01469
O13 -0.00545 -0.00371 0.00215
O14 0.03418 0.00121 0.00903
O15 -0.02443 0.01296 -0.03751
O16 -0.52514 0.02035 0.21107
O17 -0.00422 -0.00222 0.00458
O18 0.05005 -0.00264 0.01762
O19 -0.00345 0.00515 0.00249
O20 -0.00302 0.00123 0.00005
O21 -0.00221 -0.00172 -0.00267
O22 -0.00187 -0.00115 -0.00022
O23 -0.00912 -0.00366 -0.00302
O24 -0.00203 -0.00115 -0.00047
O25 0.00493 0.00325 -0.00566
O26 0.00653 -0.00147 0.00183
O27 0.00469 0.00079 -0.00106
O28 -0.00043 -0.00118 -0.00207
O29 -0.00124 0.00074 -0.00479
O30 -0.00687 -0.00183 -0.00706
O31 -0.00183 -0.00094 -0.00321
O32 -0.00347 -0.00382 -0.00353
O33 -0.00133 0.00158 0.00214
O34 0.00521 0.00012 -0.00395
O35 -0.00598 0.00291 0.00546
O36 0.00135 0.00229 -0.00637
As1 0.02579 0.00490 -0.02060
As2 -0.00922 -0.00809 -0.02919
As3 -0.01034 0.00241 -0.02870
As4 0.00472 0.00193 0.00321
As5 0.01385 0.01045 0.00449
As6 0.00225 -0.00574 0.00569
Eu1 -0.00038 0.00401 -0.00093
Eu2 -0.00236 -0.00974 0.01364
W1 0.44421 -0.00507 -0.18593
W2 -0.04492 0.00988 0.02896
W3 -0.00641 -0.00174 -0.00282
W4 -0.00103 -0.00336 0.00069
W5 0.00272 -0.00171 0.01166
W6 -0.00122 0.00138 0.00117

O16 moved by 0.00088 0.00000 -0.01497
O1 -0.00701 -0.00087 -0.00170
O2 -0.00217 0.01624 0.01436
O3 0.00115 -0.01621 0.00212
O4 -0.00454 -0.00719 0.00528
O5 0.00634 0.01800 0.00413
O6 0.00597 -0.03088 0.01062
O7 0.03198 -0.01428 -0.01564
O8 0.00134 0.00034 -0.00011
O9 0.00653 0.00046 0.00303
O10 -0.00272 -0.00170 0.01375
O11 -0.00200 0.00690 0.00960
O12 0.00936 0.00518 -0.03352
O13 -0.00167 0.00043 0.00494
O14 0.02961 0.00142 0.01225
O15 0.01882 0.00256 -0.01743
O16 -0.26259 -0.00299 0.21897
O17 -0.00382 -0.00204 0.00428
O18 0.00813 -0.00247 0.01749
O19 -0.00334 0.00509 0.00215
O20 -0.00301 0.00112 -0.00021
O21 -0.00220 -0.00168 -0.00307
O22 -0.00183 -0.00102 -0.00052
O23 -0.00912 -0.00366 -0.00340
O24 -0.00203 -0.00099 -0.00073
O25 0.00550 0.00338 -0.00654
O26 0.00364 -0.00141 -0.00008
O27 0.00430 0.00098 -0.00160
O28 -0.00061 -0.00125 -0.00282
O29 -0.00119 0.00086 -0.00545
O30 -0.00635 -0.00190 -0.00635
O31 -0.00207 -0.00093 -0.00385
O32 -0.00338 -0.00384 -0.00409
O33 -0.00131 0.00125 0.00105
O34 0.00556 0.00013 -0.00430
O35 -0.00392 0.00231 0.00427
O36 0.00120 0.00232 -0.00732
As1 0.01555 -0.00035 -0.02589
As2 0.00184 -0.00946 -0.03295
As3 0.00308 0.00374 -0.01320
As4 0.00481 0.00183 0.00410
As5 0.01396 0.01040 0.00574
As6 0.00217 -0.00577 0.00672
Eu1 0.00124 0.00216 0.00375
Eu2 0.00008 -0.00746 0.01259
W1 0.19996 0.01921 -0.17398
W2 -0.04912 0.01492 -0.01335
W3 -0.00579 0.00076 -0.00082
W4 -0.00098 -0.00319 0.00211
W5 0.00182 -0.00177 0.01334
W6 -0.00118 0.00130 0.00227

O16 moved by -0.00088 0.00000 0.01497
O1 0.00296 0.00360 0.00404
O2 -0.00225 -0.01308 -0.01311
O3 -0.01934 0.02234 -0.00597
O4 -0.00261 -0.00315 0.00315
O5 -0.01033 -0.01271 -0.00718
O6 -0.01232 0.02776 -0.00840
O7 -0.02465 0.00885 0.00643
O8 0.00374 0.00224 0.00357
O9 0.00291 -0.00187 0.00038
O10 0.00183 0.00295 -0.01310
O11 0.00044 -0.00613 -0.01256
O12 -0.01595 -0.00317 0.02895
O13 0.00045 0.00147 -0.00606
O14 -0.03693 0.00607 -0.01537
O15 -0.01998 -0.00740 0.02906
O16 0.26291 0.00257 -0.22551
O17 -0.00571 -0.00297 0.00639
O18 -0.00406 -0.00185 -0.02166
O19 -0.00384 0.00522 0.00632
O20 -0.00316 0.00201 0.00229
O21 -0.00165 -0.00386 0.00008
O22 -0.00220 -0.00176 0.00297
O23 -0.00892 -0.00219 -0.00038
O24 -0.00207 -0.00249 0.00193
O25 0.00246 0.00227 -0.00298
O26 0.00147 -0.00116 0.00355
O27 0.00514 0.00044 0.00502
O28 -0.00020 0.00004 0.00366
O29 -0.00037 -0.00175 0.00267
O30 0.00003 -0.00026 0.00047
O31 0.00077 -0.00099 0.00278
O32 -0.00446 -0.00369 0.00120
O33 -0.00089 0.00363 0.01090
O34 0.00181 0.00009 -0.00033
O35 -0.00560 0.00269 0.00640
O36 0.00281 0.00197 0.00331
As1 -0.00680 -0.00444 0.02454
As2 0.02554 -0.01169 0.03544
As3 0.00182 0.00717 0.01243
As4 0.00408 0.00304 -0.00567
As5 0.01324 0.01079 -0.00344
As6 0.00286 -0.00511 -0.00761
Eu1 0.00114 0.00446 -0.00295
Eu2 0.00232 0.00087 -0.01194
W1 -0.19354 -0.01083 0.16438
W2 0.04917 -0.01123 0.02474
W3 0.00198 -0.00324 -0.00763
W4 -0.00072 -0.00453 -0.01115
W5 -0.00087 -0.00217 -0.00327
W6 -0.00251 0.00117 -0.01077

O17 moved by 0.00000 -0.01500 0.00000
O1 -0.00201 0.00157 0.00158
O2 -0.00214 0.00228 0.00102
O3 -0.00958 0.00184 -0.00282
O4 -0.00364 -0.00536 0.00465
O5 -0.00157 0.00314 -0.00099
O6 -0.00305 -0.00176 0.00137
O7 0.00421 -0.00332 -0.00549
O8 -0.01141 -0.00129 -0.00176
O9 0.00497 -0.00051 0.00245
O10 -0.00124 -0.00004 0.00152
O11 -0.00079 0.00271 0.00096
O12 -0.00042 -0.00487 0.00056
O13 -0.00013 0.00105 0.00035
O14 -0.00421 0.00391 -0.00081
O15 -0.00111 -0.00273 0.00695
O16 0.00338 -0.00017 -0.00190
O17 0.03279 0.06563 -0.01777
O18 0.00216 -0.00236 -0.00079
O19 0.01568 -0.00882 -0.00936
O20 -0.00258 0.00032 0.00166
O21 -0.00167 -0.00355 -0.00092
O22 -0.01766 -0.01960 0.01307
O23 -0.00887 -0.00239 -0.00117
O24 -0.00221 -0.00152 0.00039
O25 0.00360 0.00280 -0.00428
O26 0.00304 -0.00148 0.00237
O27 0.00152 0.00037 -0.00132
O28 -0.00160 -0.00032 0.00199
O29 -0.00063 -0.00065 -0.00066
O30 -0.00280 -0.00107 -0.00251
O31 0.00069 0.00331 0.00033
O32 -0.00850 -0.00423 0.00549
O33 -0.00328 -0.00285 0.00068
O34 0.00436 -0.00029 -0.00212
O35 -0.00513 0.00260 0.00574
O36 0.00106 -0.00084 -0.00244
As1 0.00414 -0.00284 -0.00255
As2 0.01401 -0.01231 0.00180
As3 0.00247 0.00531 -0.00183
As4 0.00341 0.00119 -0.00181
As5 0.01222 0.01037 -0.00224
As6 0.00938 0.01276 0.00251
Eu1 0.00725 0.00056 0.00314
Eu2 0.00115 -0.00326 -0.00176
W1 -0.00083 0.00402 -0.00578
W2 -0.00234 0.00633 0.00286
W3 -0.00204 -0.00111 -0.00593
W4 0.00178 -0.00052 -0.00130
W5 0.00032 -0.00196 0.00376
W6 -0.03217 -0.04010 0.01308

O17 moved by 0.00000 0.01500 0.00000
O1 -0.00201 0.00120 0.00083
O2 -0.00198 0.00118 0.00016
O3 -0.00848 0.00405 -0.00100
O4 -0.00353 -0.00494 0.00379
O5 -0.00229 0.00235 -0.00202
O6 -0.00313 -0.00137 0.00071
O7 0.00373 -0.00232 -0.00402
O8 0.01678 0.00408 0.00562
O9 0.00446 -0.00089 0.00097
O10 0.00043 0.00129 -0.00071
O11 -0.00076 -0.00183 -0.00372
O12 -0.00605 0.00721 -0.00662
O13 -0.00117 0.00088 -0.00147
O14 -0.00363 0.00362 -0.00212
O15 -0.00107 -0.00212 0.00489
O16 0.00404 -0.00004 -0.00277
O17 -0.04628 -0.07241 0.03109
O18 0.00184 -0.00195 -0.00333
O19 -0.02322 0.01941 0.01804
O20 -0.00360 0.00281 0.00043
O21 -0.00220 -0.00193 -0.00211
O22 0.01339 0.01660 -0.01039
O23 -0.00918 -0.00351 -0.00265
O24 -0.00191 -0.00196 0.00081
O25 0.00436 0.00284 -0.00526
O26 0.00203 -0.00109 0.00103
O27 0.00788 0.00105 0.00478
O28 0.00083 -0.00092 -0.00127
O29 -0.00091 -0.00023 -0.00216
O30 -0.00359 -0.00111 -0.00343
O31 -0.00206 -0.00522 -0.00160
O32 0.00089 -0.00333 -0.00876
O33 0.00117 0.00782 0.01133
O34 0.00305 0.00051 -0.00254
O35 -0.00437 0.00239 0.00490
O36 0.00295 0.00512 -0.00151
As1 0.00476 -0.00205 0.00101
As2 0.01324 -0.00888 0.00051
As3 0.00247 0.00556 0.00104
As4 0.00558 0.00365 0.00026
As5 0.01507 0.01082 0.00477
As6 -0.00452 -0.02367 -0.00335
Eu1 -0.00467 0.00615 -0.00257
Eu2 0.00126 -0.00331 0.00256
W1 -0.00088 0.00370 -0.00314
W2 0.00342 -0.00240 0.00742
W3 -0.00166 -0.00135 -0.00247
W4 -0.00364 -0.00720 -0.00776
W5 0.00064 -0.00199 0.00640
W6 0.03252 0.04372 -0.02460

O17 moved by -0.01352 0.00649 0.00001
O1 -0.00195 0.00176 0.00221
O2 -0.00255 0.00381 0.00211
O3 -0.00762 0.00280 -0.00119
O4 -0.00361 -0.00553 0.00532
O5 -0.00102 0.00324 -0.00180
O6 -0.00389 -0.00378 0.00336
O7 0.00406 -0.00286 -0.00644
O8 -0.03690 -0.01287 -0.01902
O9 0.00534 -0.00022 0.00370
O10 -0.00225 -0.00051 -0.00026
O11 -0.00233 0.00046 0.00872
O12 0.00016 0.00077 -0.00174
O13 0.00121 0.00124 0.00269
O14 -0.00425 0.00367 -0.00029
O15 -0.00097 -0.00327 0.00869
O16 0.00328 -0.00016 -0.00170
O17 0.44437 0.00609 -0.26966
O18 0.00224 -0.00189 0.00042
O19 -0.02194 0.04749 0.01762
O20 -0.00381 0.00304 -0.00111
O21 -0.00103 -0.00425 0.00044
O22 0.00188 -0.01873 0.00097
O23 -0.00826 -0.00230 -0.00084
O24 -0.00211 -0.00179 -0.00008
O25 0.00283 0.00243 -0.00326
O26 0.00410 -0.00188 0.00367
O27 -0.01269 0.00402 -0.00895
O28 -0.00386 0.00064 0.00484
O29 -0.00017 -0.00110 -0.00009
O30 -0.00135 -0.00050 -0.00125
O31 0.01272 -0.00270 0.00116
O32 -0.01743 -0.00350 0.01888
O33 -0.00309 -0.00137 -0.00048
O34 0.00468 0.00017 -0.00159
O35 -0.00571 0.00280 0.00651
O36 0.00046 0.00454 0.00252
As1 0.00434 -0.00455 -0.00864
As2 0.01127 -0.00987 0.00322
As3 0.00248 0.00521 -0.00389
As4 0.00175 0.00447 0.00373
As5 0.00864 0.01024 -0.00889
As6 0.02558 -0.01985 -0.00291
Eu1 0.02423 0.02260 0.00354
Eu2 0.00100 -0.00346 -0.00547
W1 -0.00058 0.00450 -0.00691
W2 -0.00428 0.00083 0.00338
W3 -0.00299 -0.00081 -0.00946
W4 0.00740 -0.00502 0.00130
W5 -0.00147 -0.00175 -0.00031
W6 -0.41595 -0.02233 0.25723

O17 moved by 0.01352 -0.00649 -0.00001
O1 -0.00210 0.00104 0.00021
O2 -0.00155 -0.00035 -0.00093
O3 -0.01041 0.00307 -0.00258
O4 -0.00357 -0.00481 0.00313
O5 -0.00281 0.00228 -0.00117
O6 -0.00227 0.00066 -0.00133
O7 0.00400 -0.00282 -0.00315
O8 0.04139 0.01521 0.02234
O9 0.00412 -0.00124 -0.00043
O10 0.00149 0.00176 0.00104
O11 0.00067 0.00036 -0.01165
O12 -0.00648 0.00136 -0.00418
O13 -0.00255 0.00069 -0.00383
O14 -0.00358 0.00386 -0.00262
O15 -0.00126 -0.00161 0.00324
O16 0.00411 -0.00006 -0.00294
O17 -0.43462 -0.00570 0.26284
O18 0.00176 -0.00242 -0.00449
O19 0.01457 -0.03660 -0.00895
O20 -0.00237 0.00011 0.00318
O21 -0.00282 -0.00129 -0.00344
O22 -0.00561 0.01588 0.00128
O23 -0.00977 -0.00356 -0.00297
O24 -0.00201 -0.00171 0.00127
O25 0.00519 0.00323 -0.00631
O26 0.00096 -0.00068 -0.00019
O27 0.02230 -0.00255 0.01231
O28 0.00305 -0.00186 -0.00397
O29 -0.00145 0.00026 -0.00277
O30 -0.00493 -0.00163 -0.00468
O31 -0.01387 0.00080 -0.00249
O32 0.00933 -0.00398 -0.02154
O33 0.00081 0.00623 0.01242
O34 0.00271 0.00004 -0.00304
O35 -0.00384 0.00222 0.00416
O36 0.00355 -0.00023 -0.00656
As1 0.00452 -0.00029 0.00721
As2 0.01585 -0.01134 -0.00092
As3 0.00263 0.00570 0.00311
As4 0.00724 0.00036 -0.00512
As5 0.01850 0.01095 0.01123
As6 -0.02051 0.00890 0.00215
Eu1 -0.02163 -0.01586 -0.00271
Eu2 0.00133 -0.00316 0.00627
W1 -0.00114 0.00321 -0.00207
W2 0.00517 0.00315 0.00670
W3 -0.00067 -0.00166 0.00103
W4 -0.00904 -0.00267 -0.01030
W5 0.00239 -0.00219 0.01043
W6 0.39319 0.01894 -0.24821

O17 moved by 0.00088 0.00000 -0.01497
O1 -0.00208 0.00072 -0.00040
O2 -0.00155 -0.00104 -0.00138
O3 -0.01127 0.00236 -0.00392
O4 -0.00349 -0.00447 0.00248
O5 -0.00399 0.00365 -0.00339
O6 -0.00221 0.00126 -0.00211
O7 0.00219 -0.00193 -0.00195
O8 0.01730 0.01115 0.05046
O9 0.00371 -0.00157 -0.00163
O10 0.00001 0.00117 0.00193
O11 0.00454 -0.00003 -0.01595
O12 -0.00599 0.00507 -0.00546
O13 -0.00286 0.00068 -0.00489
O14 -0.00395 0.00375 -0.00348
O15 -0.00137 -0.00123 0.00190
O16 0.00457 -0.00005 -0.00336
O17 -0.33193 -0.02838 0.30538
O18 0.00142 -0.00229 -0.00651
O19 0.00442 -0.01587 0.00371
O20 -0.00422 0.00336 0.00100
O21 -0.00202 -0.00079 -0.00367
O22 0.00212 0.01613 -0.00135
O23 -0.00872 -0.00492 -0.00427
O24 -0.00333 -0.00321 0.00042
O25 0.00577 0.00331 -0.00696
O26 0.00021 -0.00034 -0.00104
O27 0.01242 -0.00170 0.00938
O28 0.00136 -0.00143 -0.00298
O29 -0.00220 0.00123 -0.00583
O30 -0.00525 -0.00169 -0.00537
O31 -0.00036 0.00005 -0.02503
O32 0.00300 -0.00369 -0.01222
O33 -0.00056 0.00426 0.01184
O34 0.00352 0.00004 -0.00344
O35 -0.00319 0.00206 0.00342
O36 0.00264 0.00206 -0.00464
As1 0.00540 0.00029 0.00868
As2 0.01898 -0.00988 0.00231
As3 0.00271 0.00586 0.00558
As4 0.01392 -0.00011 0.00672
As5 0.01260 0.01069 0.01044
As6 -0.01063 -0.00385 0.00038
Eu1 -0.02179 -0.00972 -0.01374
Eu2 0.00212 -0.00399 0.00954
W1 -0.00124 0.00287 -0.00089
W2 0.00710 -0.00027 0.00864
W3 -0.00051 -0.00183 0.00371
W4 -0.00405 -0.00423 -0.00735
W5 0.00098 -0.00165 0.01156
W6 0.30569 0.02816 -0.30630

O17 moved by -0.00088 0.00000 0.01497
O1 -0.00198 0.00208 0.00280
O2 -0.00255 0.00447 0.00253
O3 -0.00680 0.00344 0.00006
O4 -0.00370 -0.00586 0.00595
O5 0.00012 0.00194 0.00033
O6 -0.00394 -0.00436 0.00410
O7 0.00581 -0.00374 -0.00761
O8 -0.01229 -0.00874 -0.04788
O9 0.00576 0.00006 0.00480
O10 -0.00080 0.00006 -0.00109
O11 -0.00603 0.00082 0.01270
O12 -0.00029 -0.00290 -0.00046
O13 0.00149 0.00125 0.00370
O14 -0.00389 0.00378 0.00053
O15 -0.00092 -0.00367 0.01007
O16 0.00283 -0.00017 -0.00128
O17 0.33996 0.02506 -0.30105
O18 0.00256 -0.00202 0.00236
O19 -0.01149 0.02621 0.00461
O20 -0.00193 -0.00025 0.00101
O21 -0.00185 -0.00475 0.00064
O22 -0.00607 -0.01896 0.00371
O23 -0.00935 -0.00092 0.00046
O24 -0.00076 -0.00023 0.00074
O25 0.00225 0.00238 -0.00265
O26 0.00478 -0.00218 0.00450
O27 -0.00292 0.00313 -0.00608
O28 -0.00214 0.00021 0.00380
O29 0.00053 -0.00202 0.00287
O30 -0.00103 -0.00044 -0.00060
O31 -0.00112 -0.00196 0.02446
O32 -0.01080 -0.00383 0.00930
O33 -0.00175 0.00063 0.00014
O34 0.00391 0.00018 -0.00123
O35 -0.00635 0.00295 0.00724
O36 0.00136 0.00223 0.00046
As1 0.00349 -0.00508 -0.00998
As2 0.00825 -0.01131 0.00010
As3 0.00246 0.00507 -0.00623
As4 -0.00516 0.00494 -0.00796
As5 0.01469 0.01050 -0.00802
As6 0.01567 -0.00703 -0.00112
Eu1 0.02428 0.01642 0.01433
Eu2 0.00031 -0.00265 -0.00869
W1 -0.00050 0.00483 -0.00812
W2 -0.00617 0.00420 0.00143
W3 -0.00310 -0.00067 -0.01201
W4 0.00230 -0.00349 -0.00161
W5 -0.00004 -0.00229 -0.00136
W6 -0.32714 -0.02733 0.30531

O18 moved by 0.00000 -0.01500 0.00000
O1 0.00567 -0.01509 -0.01685
O2 -0.01390 -0.00551 0.00050
O3 -0.01754 -0.01502 -0.02204
O4 -0.01078 -0.01779 0.02534
O5 0.00357 -0.02243 0.01836
O6 0.00613 -0.00681 0.00336
O7 0.00268 -0.00071 -0.00587
O8 0.00240 0.00103 0.00156
O9 0.00192 0.00211 -0.00477
O10 0.00011 -0.00188 0.00020
O11 -0.00057 0.00029 -0.00179
O12 -0.00492 -0.00023 -0.00294
O13 -0.00098 -0.00040 0.00013
O14 -0.00307 -0.00581 -0.00108
O15 -0.00134 -0.00287 0.00720
O16 0.00608 0.00412 -0.00246
O17 -0.00458 -0.00271 0.00522
O18 -0.00598 0.08952 0.04713
O19 -0.00358 0.00513 0.00410
O20 -0.00306 0.00150 0.00090
O21 -0.00195 -0.00265 -0.00157
O22 -0.00200 -0.00133 0.00107
O23 -0.00905 -0.00303 -0.00205
O24 -0.00204 -0.00164 0.00046
O25 0.00456 0.00305 -0.00531
O26 0.00284 -0.00368 0.00194
O27 0.00463 0.00077 0.00133
O28 -0.00034 -0.00070 0.00013
O29 -0.00087 -0.00028 -0.00191
O30 -0.00335 -0.00096 -0.00298
O31 -0.00080 -0.00095 -0.00088
O32 -0.00386 -0.00379 -0.00168
O33 -0.00112 0.00234 0.00549
O34 0.00388 0.00011 -0.00250
O35 -0.00597 -0.00047 0.00535
O36 0.00193 0.00218 -0.00248
As1 0.00378 -0.00707 -0.00095
As2 0.01400 0.01811 0.00650
As3 0.01004 -0.03586 -0.05791
As4 0.00443 0.00232 -0.00018
As5 0.01363 0.01071 0.00147
As6 0.00259 -0.00557 0.00016
Eu1 0.00068 0.00304 0.00146
Eu2 0.00226 -0.00132 0.00212
W1 -0.00353 0.01416 -0.00439
W2 0.00760 -0.01927 0.00827
W3 0.00228 0.02992 -0.00518
W4 -0.00087 -0.00378 -0.00389
W5 0.00024 -0.00232 0.00560
W6 -0.00190 0.00152 -0.00369

O18 moved by 0.00000 0.01500 0.00000
O1 -0.00945 0.01777 0.01887
O2 0.00954 0.00895 0.00072
O3 -0.00033 0.02086 0.01859
O4 0.00375 0.00745 -0.01718
O5 -0.00728 0.02774 -0.02089
O6 -0.01238 0.00367 -0.00132
O7 0.00540 -0.00498 -0.00377
O8 0.00267 0.00152 0.00192
O9 0.00750 -0.00354 0.00789
O10 -0.00091 0.00313 0.00066
O11 -0.00105 0.00055 -0.00104
O12 -0.00147 0.00245 -0.00306
O13 -0.00034 0.00233 -0.00124
O14 -0.00485 0.01353 -0.00185
O15 -0.00090 -0.00202 0.00476
O16 0.00100 -0.00431 -0.00212
O17 -0.00497 -0.00230 0.00546
O18 0.01056 -0.09518 -0.05302
O19 -0.00360 0.00521 0.00434
O20 -0.00310 0.00163 0.00114
O21 -0.00190 -0.00289 -0.00145
O22 -0.00205 -0.00148 0.00135
O23 -0.00899 -0.00282 -0.00177
O24 -0.00206 -0.00183 0.00071
O25 0.00349 0.00263 -0.00429
O26 0.00221 0.00113 0.00152
O27 0.00485 0.00070 0.00188
O28 -0.00045 -0.00052 0.00067
O29 -0.00074 -0.00055 -0.00099
O30 -0.00292 -0.00116 -0.00297
O31 -0.00053 -0.00097 -0.00027
O32 -0.00398 -0.00374 -0.00125
O33 -0.00114 0.00254 0.00643
O34 0.00354 0.00011 -0.00216
O35 -0.00354 0.00547 0.00531
O36 0.00206 0.00212 -0.00164
As1 0.00505 0.00223 -0.00052
As2 0.01310 -0.03933 -0.00439
As3 -0.00533 0.04812 0.05944
As4 0.00443 0.00250 -0.00122
As5 0.01357 0.01048 0.00092
As6 0.00255 -0.00536 -0.00086
Eu1 0.00162 0.00358 -0.00060
Eu2 -0.00001 -0.00533 -0.00124
W1 0.00202 -0.00644 -0.00470
W2 -0.00676 0.02322 0.00156
W3 -0.00601 -0.03229 -0.00313
W4 -0.00085 -0.00392 -0.00506
W5 0.00067 -0.00162 0.00456
W6 -0.00177 0.00096 -0.00471

O18 moved by -0.01352 0.00649 0.00001
O1 -0.00324 0.01689 0.01786
O2 -0.01492 -0.01116 0.00117
O3 -0.00503 -0.00044 0.00033
O4 0.00472 -0.00256 0.00191
O5 -0.00115 0.02222 -0.01261
O6 -0.02466 0.01422 -0.00203
O7 0.01312 -0.00525 -0.00547
O8 0.00226 0.00112 0.00104
O9 0.00042 -0.01020 -0.02121
O10 0.00057 0.00208 0.00258
O11 -0.00159 0.00179 0.00211
O12 -0.01083 0.00368 -0.00808
O13 -0.00315 0.00150 -0.00051
O14 -0.00364 0.00891 0.00008
O15 -0.00058 -0.00409 0.01009
O16 -0.04481 -0.00022 0.00054
O17 -0.00455 -0.00226 0.00490
O18 0.13114 -0.04993 -0.01011
O19 -0.00347 0.00521 0.00346
O20 -0.00304 0.00135 0.00056
O21 -0.00200 -0.00240 -0.00191
O22 -0.00194 -0.00132 0.00059
O23 -0.00903 -0.00323 -0.00227
O24 -0.00200 -0.00137 0.00009
O25 0.00540 0.00312 -0.00616
O26 0.00434 -0.00123 0.00258
O27 0.00474 0.00079 0.00073
O28 -0.00007 -0.00094 -0.00057
O29 -0.00130 0.00046 -0.00349
O30 -0.00396 -0.00154 -0.00327
O31 -0.00128 -0.00093 -0.00184
O32 -0.00367 -0.00377 -0.00232
O33 -0.00123 0.00210 0.00450
O34 0.00427 0.00010 -0.00293
O35 -0.00621 0.00463 0.00579
O36 0.00178 0.00219 -0.00372
As1 0.01937 -0.00105 -0.00625
As2 0.00496 -0.02474 -0.00982
As3 -0.04374 0.03310 0.07641
As4 0.00448 0.00208 0.00160
As5 0.01356 0.01051 0.00232
As6 0.00226 -0.00553 0.00201
Eu1 0.00193 0.00235 0.00028
Eu2 0.00407 0.00005 0.00524
W1 0.01444 -0.00023 -0.01529
W2 -0.03020 0.01486 -0.02832
W3 -0.00393 -0.01665 -0.00360
W4 -0.00090 -0.00366 -0.00242
W5 -0.00019 -0.00183 0.00730
W6 -0.00157 0.00117 -0.00183

O18 moved by 0.01352 -0.00649 -0.00001
O1 -0.00073 -0.01433 -0.01587
O2 0.01070 0.01447 0.00001
O3 -0.01306 0.00618 -0.00421
O4 -0.01199 -0.00800 0.00666
O5 -0.00280 -0.01692 0.00983
O6 0.01782 -0.01698 0.00386
O7 -0.00521 -0.00041 -0.00424
O8 0.00277 0.00141 0.00247
O9 0.00903 0.00859 0.02430
O10 -0.00133 -0.00084 -0.00168
O11 -0.00013 -0.00102 -0.00506
O12 0.00460 -0.00153 0.00222
O13 0.00174 0.00042 -0.00072
O14 -0.00415 -0.00132 -0.00305
O15 -0.00174 -0.00077 0.00178
O16 0.05331 0.00010 -0.00495
O17 -0.00501 -0.00274 0.00579
O18 -0.12604 0.04495 0.00301
O19 -0.00372 0.00514 0.00499
O20 -0.00312 0.00179 0.00148
O21 -0.00185 -0.00316 -0.00109
O22 -0.00212 -0.00151 0.00183
O23 -0.00903 -0.00261 -0.00153
O24 -0.00210 -0.00210 0.00109
O25 0.00258 0.00255 -0.00338
O26 0.00070 -0.00131 0.00092
O27 0.00473 0.00072 0.00247
O28 -0.00069 -0.00027 0.00146
O29 -0.00039 -0.00125 0.00053
O30 -0.00232 -0.00058 -0.00267
O31 -0.00007 -0.00100 0.00069
O32 -0.00417 -0.00375 -0.00059
O33 -0.00108 0.00284 0.00758
O34 0.00311 0.00012 -0.00169
O35 -0.00335 0.00036 0.00489
O36 0.00221 0.00210 -0.00037
As1 -0.01038 -0.00374 0.00497
As2 0.02220 0.00355 0.01220
As3 0.04748 -0.02125 -0.07544
As4 0.00437 0.00275 -0.00290
As5 0.01365 0.01067 0.00003
As6 0.00293 -0.00539 -0.00272
Eu1 0.00055 0.00427 0.00039
Eu2 -0.00162 -0.00674 -0.00454
W1 -0.01618 0.00776 0.00627
W2 0.03131 -0.01076 0.04009
W3 0.00032 0.01438 -0.00466
W4 -0.00084 -0.00408 -0.00669
W5 0.00114 -0.00211 0.00278
W6 -0.00205 0.00132 -0.00656

O18 moved by 0.00088 0.00000 -0.01497
O1 0.01059 -0.03113 -0.01395
O2 -0.00007 0.00459 0.01035
O3 -0.01919 -0.03161 -0.01019
O4 0.01418 0.03959 -0.02719
O5 -0.00411 0.04395 -0.00431
O6 -0.00767 0.00319 0.00934
O7 0.01419 -0.00727 -0.02968
O8 -0.00099 -0.00073 -0.00355
O9 -0.01945 -0.01734 -0.03846
O10 0.00631 -0.00196 0.01194
O11 -0.00007 0.00379 0.01152
O12 -0.06428 0.01492 -0.02897
O13 0.00747 -0.00001 0.02166
O14 -0.00667 0.00471 0.01861
O15 -0.00115 -0.00793 0.02317
O16 -0.01496 0.00095 0.01575
O17 -0.00144 -0.00123 0.00112
O18 0.00612 0.05224 0.61134
O19 -0.00301 0.00425 -0.00090
O20 -0.00287 0.00037 -0.00227
O21 -0.00258 -0.00013 -0.00568
O22 -0.00160 0.00003 -0.00329
O23 -0.00930 -0.00478 -0.00588
O24 -0.00199 0.00029 -0.00287
O25 0.00990 0.00435 -0.01214
O26 -0.00328 0.00000 -0.00222
O27 0.00335 0.00185 -0.00632
O28 -0.00072 -0.00219 -0.00745
O29 -0.00224 0.00317 -0.01222
O30 -0.00769 -0.00322 -0.00800
O31 -0.00450 -0.00085 -0.00956
O32 -0.00251 -0.00394 -0.00830
O33 -0.00146 -0.00048 -0.00632
O34 0.00844 0.00014 -0.00732
O35 0.00020 0.00291 0.00302
O36 -0.00004 0.00256 -0.01546
As1 -0.00059 -0.00384 -0.03117
As2 -0.00802 -0.01137 -0.03678
As3 0.04072 -0.05132 -0.37971
As4 0.00536 0.00055 0.01306
As5 0.01488 0.00996 0.01313
As6 0.00169 -0.00639 0.01744
Eu1 0.00426 0.00038 0.01060
Eu2 0.01045 0.00635 0.01990
W1 0.00412 0.00262 -0.03847
W2 0.03434 -0.00711 -0.08035
W3 -0.00126 -0.01104 -0.02527
W4 -0.00124 -0.00218 0.01213
W5 -0.00066 -0.00143 0.02631
W6 -0.00098 0.00176 0.01385

O18 moved by -0.00088 0.00000 0.01497
O1 -0.01421 0.03344 0.01611
O2 -0.00365 -0.00093 -0.00919
O3 0.00143 0.03810 0.00634
O4 -0.02071 -0.04894 0.03466
O5 0.00034 -0.03902 0.00110
O6 0.00177 -0.00642 -0.00721
O7 -0.00645 0.00173 0.02099
O8 0.00604 0.00330 0.00696
O9 0.02812 0.01548 0.04067
O10 -0.00722 0.00321 -0.01130
O11 -0.00143 -0.00298 -0.01450
O12 0.05946 -0.01300 0.02387
O13 -0.00868 0.00191 -0.02268
O14 -0.00124 0.00273 -0.02160
O15 -0.00101 0.00299 -0.01104
O16 0.02161 -0.00111 -0.02052
O17 -0.00807 -0.00378 0.00953
O18 -0.01173 -0.04898 -0.58399
O19 -0.00416 0.00604 0.00936
O20 -0.00331 0.00276 0.00435
O21 -0.00127 -0.00539 0.00268
O22 -0.00242 -0.00280 0.00572
O23 -0.00874 -0.00109 0.00208
O24 -0.00212 -0.00377 0.00407
O25 -0.00194 0.00131 0.00262
O26 0.00835 -0.00256 0.00565
O27 0.00606 -0.00045 0.00975
O28 -0.00010 0.00096 0.00824
O29 0.00071 -0.00406 0.00945
O30 0.00132 0.00104 0.00211
O31 0.00319 -0.00108 0.00847
O32 -0.00532 -0.00358 0.00538
O33 -0.00073 0.00532 0.01818
O34 -0.00105 0.00007 0.00267
O35 -0.00968 0.00211 0.00762
O36 0.00405 0.00173 0.01142
As1 0.00903 -0.00097 0.02981
As2 0.03554 -0.00962 0.03964
As3 -0.03131 0.05502 0.33887
As4 0.00354 0.00433 -0.01467
As5 0.01232 0.01123 -0.01079
As6 0.00330 -0.00448 -0.01834
Eu1 -0.00191 0.00624 -0.00966
Eu2 -0.00804 -0.01283 -0.01920
W1 -0.00570 0.00508 0.02932
W2 -0.03008 0.01064 0.09995
W3 -0.00243 0.00836 0.01658
W4 -0.00045 -0.00552 -0.02108
W5 0.00161 -0.00250 -0.01618
W6 -0.00269 0.00071 -0.02229

As1 moved by 0.00000 -0.01500 0.00000
O1 -0.00255 -0.00346 0.00141
O2 0.16125 -0.19846 -0.00160
O3 -0.00573 0.00433 -0.00457
O4 -0.00333 -0.00520 0.00331
O5 -0.00487 0.00302 -0.00272
O6 -0.09543 -0.10155 0.10496
O7 0.00777 -0.00356 -0.00606
O8 0.00317 0.00170 0.00146
O9 0.00370 -0.00578 0.00383
O10 0.00354 0.01757 -0.00075
O11 0.01379 -0.06555 -0.12589
O12 -0.00584 0.00430 -0.00405
O13 -0.04566 -0.03979 -0.02743
O14 0.00091 0.01764 -0.00026
O15 0.00071 0.01831 0.00541
O16 0.00909 0.02895 0.00040
O17 -0.00731 -0.00291 0.00786
O18 0.00120 -0.00681 -0.00352
O19 -0.00361 0.00563 0.00460
O20 -0.00314 0.00161 0.00151
O21 -0.00187 -0.00295 -0.00090
O22 -0.00187 -0.00177 0.00162
O23 -0.00900 -0.00282 -0.00131
O24 -0.00208 -0.00190 0.00106
O25 0.00326 0.00255 -0.00380
O26 0.00747 -0.00412 0.00439
O27 0.00589 -0.00004 0.00364
O28 -0.00030 -0.00035 0.00165
O29 -0.00069 -0.00094 0.00003
O30 -0.00255 -0.00067 -0.00234
O31 -0.00014 -0.00098 0.00071
O32 -0.00418 -0.00371 -0.00041
O33 -0.00102 0.00302 0.00743
O34 0.00313 0.00011 -0.00174
O35 -0.00643 0.00128 0.00773
O36 0.00243 0.00205 -0.00012
As1 -0.02271 0.64560 0.09596
As2 0.00777 -0.01168 0.00886
As3 0.00303 0.01188 0.00051
As4 0.00430 0.00274 -0.00253
As5 0.01350 0.01067 -0.00071
As6 0.00150 -0.00499 -0.00228
Eu1 -0.00486 -0.00929 -0.01840
Eu2 0.00042 -0.00398 -0.00383
W1 -0.01272 -0.29234 -0.03594
W2 0.00195 -0.00797 0.01066
W3 -0.01137 0.00569 -0.01757
W4 -0.00070 -0.00415 -0.00637
W5 0.00053 -0.00208 0.00248
W6 -0.00039 0.00118 -0.00637

As1 moved by 0.00000 0.01500 0.00000
O1 -0.00147 0.00631 0.00105
O2 -0.14953 0.17970 0.00045
O3 -0.01231 0.00146 0.00081
O4 -0.00385 -0.00519 0.00516
O5 0.00097 0.00254 -0.00025
O6 0.09800 0.11140 -0.11337
O7 0.00021 -0.00209 -0.00349
O8 0.00188 0.00086 0.00197
O9 0.00570 0.00440 -0.00030
O10 -0.00443 -0.01648 0.00171
O11 -0.01517 0.06390 0.12255
O12 -0.00050 -0.00213 -0.00189
O13 0.04650 0.04305 0.02730
O14 -0.00854 -0.01019 -0.00259
O15 -0.00303 -0.02292 0.00606
O16 -0.00260 -0.02929 -0.00442
O17 -0.00222 -0.00209 0.00280
O18 0.00265 0.00248 -0.00057
O19 -0.00357 0.00468 0.00384
O20 -0.00303 0.00151 0.00055
O21 -0.00199 -0.00258 -0.00211
O22 -0.00216 -0.00101 0.00079
O23 -0.00905 -0.00304 -0.00250
O24 -0.00203 -0.00156 0.00012
O25 0.00471 0.00311 -0.00574
O26 -0.00253 0.00162 -0.00099
O27 0.00356 0.00146 -0.00025
O28 -0.00051 -0.00087 -0.00084
O29 -0.00090 0.00008 -0.00288
O30 -0.00382 -0.00149 -0.00361
O31 -0.00119 -0.00094 -0.00184
O32 -0.00365 -0.00381 -0.00251
O33 -0.00120 0.00185 0.00446
O34 0.00427 0.00010 -0.00292
O35 -0.00306 0.00372 0.00289
O36 0.00158 0.00224 -0.00397
As1 0.00341 -0.64007 -0.08471
As2 0.01966 -0.00945 -0.00676
As3 0.00209 -0.00097 -0.00141
As4 0.00459 0.00211 0.00107
As5 0.01371 0.01052 0.00308
As6 0.00350 -0.00588 0.00149
Eu1 0.00733 0.01580 0.01928
Eu2 0.00198 -0.00268 0.00458
W1 0.01298 0.30028 0.02607
W2 -0.00100 0.01191 -0.00047
W3 0.00785 -0.00824 0.00922
W4 -0.00101 -0.00356 -0.00259
W5 0.00046 -0.00186 0.00770
W6 -0.00328 0.00129 -0.00201

As1 moved by -0.01352 0.00649 0.00001
O1 0.00825 -0.01791 0.00070
O2 -0.18230 0.19000 0.00610
O3 -0.00099 0.01457 -0.00695
O4 0.00786 0.01239 0.00538
O5 0.00735 -0.00563 -0.00531
O6 -0.04313 -0.03304 0.02025
O7 0.00733 -0.00110 -0.00323
O8 0.00279 0.00096 0.00329
O9 0.01480 0.00012 -0.00844
O10 0.01119 -0.00853 0.00903
O11 -0.04716 0.03756 0.09244
O12 -0.00014 -0.00134 -0.00037
O13 -0.25391 -0.03529 -0.11369
O14 0.01677 -0.00342 -0.00509
O15 -0.00338 -0.00482 -0.01748
O16 -0.02151 -0.01485 0.00562
O17 -0.00389 -0.00259 0.00508
O18 0.01669 -0.00075 -0.00482
O19 -0.00370 0.00515 0.00457
O20 -0.00301 0.00166 0.00108
O21 -0.00201 -0.00220 -0.00109
O22 -0.00219 -0.00150 0.00145
O23 -0.00903 -0.00344 -0.00151
O24 -0.00198 -0.00175 0.00060
O25 0.00466 0.00287 -0.00510
O26 0.02289 -0.00763 0.01057
O27 0.00386 0.00149 0.00080
O28 0.00024 -0.00085 0.00088
O29 -0.00126 0.00006 -0.00194
O30 -0.00473 -0.00111 -0.00407
O31 -0.00064 -0.00096 -0.00039
O32 -0.00387 -0.00377 -0.00125
O33 -0.00118 0.00240 0.00628
O34 0.00370 0.00008 -0.00228
O35 -0.00723 0.00399 0.01273
O36 0.00187 0.00219 -0.00208
As1 0.57463 -0.27549 0.00979
As2 -0.03961 -0.01079 0.01405
As3 -0.02975 0.00267 0.02502
As4 0.00421 0.00241 -0.00060
As5 0.01342 0.01064 -0.00040
As6 0.00377 -0.00579 -0.00099
Eu1 0.00620 0.01051 0.00302
Eu2 -0.00044 -0.00449 0.01057
W1 0.01398 0.14006 0.01692
W2 -0.01246 0.00275 -0.01046
W3 -0.06402 0.00904 -0.06379
W4 -0.00109 -0.00397 -0.00529
W5 0.00118 -0.00198 0.00494
W6 -0.00309 0.00143 -0.00457

As1 moved by 0.01352 -0.00649 -0.00001
O1 -0.01231 0.02084 0.00188
O2 0.18992 -0.21093 -0.00707
O3 -0.01696 -0.00866 0.00310
O4 -0.01516 -0.02300 0.00311
O5 -0.01106 0.01115 0.00222
O6 0.03542 0.02843 -0.01719
O7 0.00066 -0.00462 -0.00641
O8 0.00226 0.00158 0.00018
O9 -0.00538 -0.00159 0.01199
O10 -0.01177 0.00981 -0.00801
O11 0.04727 -0.03824 -0.09719
O12 -0.00631 0.00349 -0.00563
O13 0.23654 0.03168 0.10131
O14 -0.02439 0.01098 0.00221
O15 0.00110 0.00014 0.02907
O16 0.02821 0.01465 -0.00986
O17 -0.00566 -0.00241 0.00557
O18 -0.01313 -0.00363 0.00087
O19 -0.00348 0.00517 0.00385
O20 -0.00315 0.00148 0.00096
O21 -0.00185 -0.00334 -0.00192
O22 -0.00185 -0.00130 0.00095
O23 -0.00903 -0.00241 -0.00231
O24 -0.00213 -0.00172 0.00058
O25 0.00332 0.00280 -0.00445
O26 -0.01808 0.00516 -0.00718
O27 0.00564 -0.00003 0.00246
O28 -0.00102 -0.00036 -0.00005
O29 -0.00039 -0.00088 -0.00099
O30 -0.00159 -0.00103 -0.00190
O31 -0.00071 -0.00097 -0.00078
O32 -0.00396 -0.00376 -0.00169
O33 -0.00110 0.00251 0.00570
O34 0.00370 0.00014 -0.00237
O35 -0.00226 0.00099 -0.00204
O36 0.00213 0.00211 -0.00204
As1 -0.56150 0.30441 0.00300
As2 0.06613 -0.01067 -0.01172
As3 0.03515 0.00837 -0.02634
As4 0.00467 0.00243 -0.00074
As5 0.01379 0.01055 0.00279
As6 0.00132 -0.00511 0.00030
Eu1 -0.00377 -0.00390 -0.00234
Eu2 0.00283 -0.00223 -0.00981
W1 -0.01508 -0.13307 -0.02603
W2 0.01388 0.00140 0.02084
W3 0.06051 -0.01177 0.05536
W4 -0.00064 -0.00376 -0.00373
W5 -0.00021 -0.00195 0.00522
W6 -0.00055 0.00105 -0.00374

As1 moved by 0.00088 0.00000 -0.01497
O1 0.00232 -0.00556 0.00005
O2 0.01826 -0.04696 -0.04807
O3 -0.01469 0.00706 -0.01643
O4 -0.00039 -0.00081 0.00305
O5 -0.00795 -0.00215 -0.01302
O6 0.07333 0.08955 -0.13192
O7 0.02448 -0.00617 -0.01071
O8 0.00794 0.00449 0.00251
O9 -0.00193 0.00164 0.00612
O10 -0.00258 0.01068 -0.02642
O11 0.05651 -0.10610 -0.48713
O12 -0.01689 0.00789 -0.00949
O13 -0.13530 -0.03106 -0.12098
O14 0.00261 -0.00086 -0.01691
O15 -0.00441 -0.00081 0.00641
O16 0.02655 -0.00071 -0.02666
O17 -0.01441 -0.00433 0.01396
O18 -0.00522 -0.00229 -0.03264
O19 -0.00338 0.00735 0.00780
O20 -0.00357 0.00209 0.00470
O21 -0.00125 -0.00508 0.00266
O22 -0.00129 -0.00337 0.00489
O23 -0.00869 -0.00141 0.00216
O24 -0.00218 -0.00333 0.00408
O25 -0.00090 0.00120 0.00146
O26 0.00934 -0.00373 0.00867
O27 0.01140 -0.00469 0.01427
O28 0.00005 0.00093 0.00840
O29 0.00060 -0.00385 0.00937
O30 0.00240 0.00065 0.00325
O31 0.00315 -0.00103 0.00855
O32 -0.00547 -0.00348 0.00564
O33 -0.00082 0.00587 0.01697
O34 -0.00072 0.00006 0.00232
O35 -0.00001 0.00349 0.01226
O36 0.00479 0.00159 0.01199
As1 0.01960 0.07693 0.83623
As2 0.01758 -0.00918 0.04536
As3 0.00939 0.00868 0.01995
As4 0.00369 0.00428 -0.01478
As5 0.01242 0.01112 -0.01114
As6 -0.00329 -0.00337 -0.01631
Eu1 -0.02065 -0.03170 -0.05500
Eu2 -0.00130 -0.00521 -0.02392
W1 -0.00315 0.04890 0.04155
W2 -0.00452 0.00087 0.05397
W3 -0.04317 -0.00046 -0.04040
W4 0.00014 -0.00529 -0.01942
W5 -0.00056 -0.00238 -0.01534
W6 0.00209 0.00003 -0.02194

As1 moved by -0.00088 0.00000 0.01497
O1 -0.00638 0.00841 0.00233
O2 -0.02354 0.05238 0.05039
O3 -0.00315 -0.00105 0.01272
O4 -0.00684 -0.00960 0.00534
O5 0.00421 0.00759 0.01009
O6 -0.07578 -0.08556 0.13174
O7 -0.01677 0.00045 0.00109
O8 -0.00294 -0.00194 0.00092
O9 0.01108 -0.00295 -0.00256
O10 0.00163 -0.00961 0.02732
O11 -0.06319 0.12229 0.53316
O12 0.01042 -0.00569 0.00349
O13 0.12830 0.03201 0.11929
O14 -0.01041 0.00840 0.01401
O15 0.00224 -0.00396 0.00516
O16 -0.01953 0.00036 0.02232
O17 0.00478 -0.00074 -0.00330
O18 0.00921 -0.00200 0.02856
O19 -0.00377 0.00295 0.00065
O20 -0.00261 0.00108 -0.00262
O21 -0.00260 -0.00045 -0.00566
O22 -0.00273 0.00059 -0.00247
O23 -0.00935 -0.00446 -0.00595
O24 -0.00194 -0.00018 -0.00287
O25 0.00881 0.00443 -0.01094
O26 -0.00429 0.00116 -0.00527
O27 -0.00173 0.00601 -0.01076
O28 -0.00088 -0.00214 -0.00760
O29 -0.00211 0.00292 -0.01207
O30 -0.00880 -0.00283 -0.00916
O31 -0.00447 -0.00090 -0.00964
O32 -0.00236 -0.00405 -0.00854
O33 -0.00146 -0.00098 -0.00497
O34 0.00807 0.00016 -0.00693
O35 -0.00927 0.00150 -0.00165
O36 -0.00076 0.00269 -0.01598
As1 -0.00219 -0.10558 -0.88553
As2 0.00969 -0.01193 -0.04335
As3 -0.00413 0.00226 -0.02064
As4 0.00526 0.00060 0.01311
As5 0.01476 0.01007 0.01346
As6 0.00822 -0.00755 0.01550
Eu1 0.02332 0.03892 0.05614
Eu2 0.00368 -0.00150 0.02451
W1 0.00153 -0.04100 -0.05041
W2 0.00577 0.00299 -0.04406
W3 0.03907 -0.00205 0.03225
W4 -0.00185 -0.00245 0.01028
W5 0.00158 -0.00156 0.02544
W6 -0.00579 0.00249 0.01359

As2 moved by 0.00000 -0.01500 0.00000
O1 -0.00351 0.00268 0.00073
O2 -0.00598 -0.00148 -0.00152
O3 0.15796 -0.15554 0.08604
O4 -0.00284 -0.00689 0.00447
O5 -0.12331 -0.23353 -0.09796
O6 -0.00198 -0.00285 0.00196
O7 -0.00039 0.02544 -0.00204
O8 0.00209 -0.00191 0.00075
O9 0.00519 -0.00054 0.00270
O10 -0.03686 -0.04823 0.02090
O11 0.00125 -0.00306 -0.00145
O12 0.00354 0.01947 0.00023
O13 -0.00155 -0.00736 -0.00102
O14 -0.00073 -0.03742 0.01756
O15 -0.00167 -0.00418 0.00963
O16 0.00466 0.00779 -0.00118
O17 -0.00479 -0.00423 0.00605
O18 -0.00003 0.02667 -0.00306
O19 -0.00370 0.00511 0.00498
O20 -0.00308 0.00160 0.00114
O21 -0.00190 -0.00288 -0.00134
O22 -0.00184 -0.00154 0.00120
O23 -0.00903 -0.00285 -0.00175
O24 -0.00205 -0.00180 0.00072
O25 0.00378 0.00278 -0.00455
O26 0.00232 -0.00135 0.00205
O27 0.00446 0.00109 0.00164
O28 -0.00040 -0.00053 0.00077
O29 -0.00078 -0.00056 -0.00101
O30 -0.00279 -0.00094 -0.00268
O31 -0.00049 -0.00101 -0.00020
O32 -0.00401 -0.00381 -0.00117
O33 -0.00103 0.00244 0.00631
O34 0.00353 0.00012 -0.00213
O35 -0.00428 0.00228 0.00527
O36 0.00203 0.00226 -0.00140
As1 0.00370 -0.00349 0.00068
As2 0.01023 0.66891 -0.03220
As3 0.00410 -0.00126 -0.00357
As4 0.00434 0.00248 -0.00119
As5 0.01361 0.01063 0.00069
As6 0.00284 -0.00652 -0.00127
Eu1 -0.00665 -0.00034 0.00611
Eu2 0.00108 -0.00312 -0.00087
W1 0.00408 0.02664 -0.01547
W2 -0.00339 -0.27161 0.00527
W3 -0.00355 0.00333 -0.00182
W4 -0.00082 -0.00391 -0.00510
W5 0.00036 -0.00203 0.00415
W6 -0.00175 0.00498 -0.00606

As2 moved by 0.00000 0.01500 0.00000
O1 -0.00058 0.00024 0.00179
O2 0.00208 0.00500 0.00280
O3 -0.16250 0.15041 -0.08237
O4 -0.00438 -0.00355 0.00403
O5 0.13398 0.26636 0.10690
O6 -0.00414 -0.00037 0.00009
O7 0.00758 -0.03099 -0.00728
O8 0.00296 0.00447 0.00274
O9 0.00432 -0.00092 0.00068
O10 0.03802 0.05056 -0.02053
O11 -0.00298 0.00384 -0.00152
O12 -0.00947 -0.01747 -0.00588
O13 0.00032 0.00928 -0.00009
O14 -0.00639 0.04474 -0.01835
O15 -0.00062 -0.00068 0.00227
O16 0.00267 -0.00805 -0.00354
O17 -0.00474 -0.00077 0.00459
O18 0.00379 -0.03077 -0.00107
O19 -0.00348 0.00520 0.00347
O20 -0.00308 0.00154 0.00092
O21 -0.00195 -0.00267 -0.00166
O22 -0.00221 -0.00125 0.00123
O23 -0.00902 -0.00300 -0.00204
O24 -0.00205 -0.00168 0.00048
O25 0.00417 0.00288 -0.00498
O26 0.00272 -0.00117 0.00142
O27 0.00499 0.00038 0.00168
O28 -0.00038 -0.00067 0.00011
O29 -0.00087 -0.00027 -0.00187
O30 -0.00352 -0.00120 -0.00324
O31 -0.00085 -0.00092 -0.00093
O32 -0.00383 -0.00371 -0.00173
O33 -0.00124 0.00248 0.00574
O34 0.00385 0.00010 -0.00250
O35 -0.00523 0.00270 0.00538
O36 0.00197 0.00203 -0.00265
As1 0.00494 -0.00130 -0.00211
As2 -0.01528 -0.70738 0.01205
As3 0.00102 0.01220 0.00226
As4 0.00454 0.00237 -0.00021
As5 0.01361 0.01056 0.00163
As6 0.00227 -0.00437 0.00048
Eu1 0.00911 0.00705 -0.00536
Eu2 0.00140 -0.00350 0.00149
W1 -0.00538 -0.01915 0.00670
W2 0.00627 0.27551 0.00582
W3 -0.00020 -0.00586 -0.00641
W4 -0.00091 -0.00384 -0.00402
W5 0.00060 -0.00191 0.00591
W6 -0.00191 -0.00251 -0.00232

As2 moved by -0.01352 0.00649 0.00001
O1 -0.00340 0.00081 -0.00025
O2 0.01120 -0.01821 0.00416
O3 -0.23946 0.19197 -0.11583
O4 -0.00610 -0.00231 0.00254
O5 -0.02991 -0.01058 -0.00733
O6 0.00900 0.01482 0.00603
O7 -0.01583 -0.01146 0.00271
O8 -0.00499 0.00251 -0.00543
O9 0.00099 -0.00219 -0.00050
O10 -0.28592 -0.02013 0.09389
O11 0.01265 0.00862 -0.00015
O12 0.01418 -0.01079 0.00244
O13 0.02526 0.00462 -0.02090
O14 -0.06396 0.02336 -0.04572
O15 -0.00431 -0.00753 0.02275
O16 0.02549 -0.00484 -0.01223
O17 -0.00689 -0.00144 0.00973
O18 -0.00563 -0.01409 -0.02188
O19 -0.00397 0.00463 0.00488
O20 -0.00306 0.00145 0.00122
O21 -0.00188 -0.00301 -0.00134
O22 -0.00280 -0.00097 0.00183
O23 -0.00902 -0.00274 -0.00175
O24 -0.00203 -0.00173 0.00073
O25 0.00380 0.00274 -0.00474
O26 -0.00291 0.00021 0.00064
O27 0.00254 0.00162 0.00152
O28 -0.00059 -0.00049 0.00077
O29 -0.00065 -0.00070 -0.00068
O30 -0.00215 -0.00094 -0.00206
O31 -0.00048 -0.00090 -0.00006
O32 -0.00422 -0.00374 -0.00098
O33 -0.00031 0.00169 0.00544
O34 0.00354 0.00007 -0.00210
O35 -0.01048 0.00388 0.00411
O36 0.00195 0.00207 -0.00115
As1 -0.05037 -0.00705 -0.00088
As2 0.68391 -0.28051 0.13095
As3 0.00513 0.00976 0.01189
As4 0.00424 0.00249 -0.00160
As5 0.01372 0.01058 0.00065
As6 0.00394 -0.00501 -0.00297
Eu1 -0.01156 -0.01302 0.02116
Eu2 0.00256 -0.00115 -0.00300
W1 -0.08751 0.01170 -0.08881
W2 -0.00163 0.14004 0.01070
W3 0.03242 -0.00902 0.00980
W4 -0.00077 -0.00362 -0.00465
W5 -0.00029 -0.00200 0.00380
W6 0.00650 0.00051 -0.00736

As2 moved by 0.01352 -0.00649 -0.00001
O1 -0.00057 0.00195 0.00264
O2 -0.01520 0.02172 -0.00285
O3 0.23878 -0.20922 0.12458
O4 -0.00102 -0.00800 0.00591
O5 0.02451 0.01344 0.00338
O6 -0.01529 -0.01825 -0.00398
O7 0.02346 0.00601 -0.01219
O8 0.01000 0.00004 0.00894
O9 0.00847 0.00067 0.00365
O10 0.26378 0.01571 -0.08521
O11 -0.01455 -0.00809 -0.00305
O12 -0.02003 0.01281 -0.00822
O13 -0.02715 -0.00297 0.02047
O14 0.05655 -0.01632 0.04251
O15 0.00199 0.00266 -0.01080
O16 -0.01812 0.00473 0.00756
O17 -0.00265 -0.00361 0.00093
O18 0.00957 0.00995 0.01754
O19 -0.00323 0.00571 0.00359
O20 -0.00310 0.00171 0.00082
O21 -0.00197 -0.00254 -0.00166
O22 -0.00126 -0.00185 0.00061
O23 -0.00903 -0.00310 -0.00205
O24 -0.00207 -0.00177 0.00046
O25 0.00423 0.00294 -0.00484
O26 0.00808 -0.00279 0.00290
O27 0.00695 -0.00010 0.00164
O28 -0.00018 -0.00073 0.00011
O29 -0.00101 -0.00011 -0.00220
O30 -0.00406 -0.00116 -0.00385
O31 -0.00085 -0.00103 -0.00107
O32 -0.00362 -0.00378 -0.00191
O33 -0.00200 0.00325 0.00665
O34 0.00384 0.00015 -0.00252
O35 0.00103 0.00112 0.00662
O36 0.00204 0.00223 -0.00291
As1 0.06000 0.00273 -0.00014
As2 -0.65079 0.29220 -0.14786
As3 0.00004 0.00115 -0.01242
As4 0.00462 0.00233 0.00021
As5 0.01348 0.01061 0.00168
As6 0.00131 -0.00594 0.00222
Eu1 0.01388 0.01976 -0.02027
Eu2 -0.00027 -0.00549 0.00374
W1 0.08502 -0.00450 0.07881
W2 0.00315 -0.13692 -0.00028
W3 -0.03683 0.00674 -0.01855
W4 -0.00097 -0.00412 -0.00447
W5 0.00118 -0.00194 0.00622
W6 -0.01019 0.00199 -0.00110

As2 moved by 0.00088 0.00000 -0.01497
O1 -0.00342 -0.00840 0.00411
O2 -0.00168 -0.00048 -0.01177
O3 -0.07769 0.06741 -0.08019
O4 -0.00427 0.00543 0.00735
O5 -0.04618 -0.08887 -0.07868
O6 -0.00170 -0.00148 -0.01206
O7 0.00148 -0.00719 -0.00518
O8 0.00980 0.00295 0.02191
O9 0.00752 -0.00121 0.00368
O10 0.11322 0.02715 -0.11621
O11 -0.00308 -0.00776 -0.02363
O12 0.00073 0.00261 -0.00247
O13 -0.02934 0.00136 -0.00795
O14 -0.04465 0.02251 -0.32900
O15 0.00587 0.00156 -0.00774
O16 0.03579 -0.00023 -0.03391
O17 -0.00209 -0.00190 0.00632
O18 -0.00708 0.00329 -0.03960
O19 -0.00475 0.01074 0.00906
O20 -0.00302 0.00206 0.00394
O21 -0.00137 -0.00495 0.00265
O22 -0.00237 -0.00580 0.00612
O23 -0.00881 -0.00147 0.00213
O24 -0.00179 -0.00296 0.00342
O25 0.00002 0.00151 0.00050
O26 0.00835 -0.00429 0.01167
O27 0.00434 0.00030 0.00541
O28 -0.00002 0.00071 0.00801
O29 0.00040 -0.00337 0.00814
O30 0.00140 0.00057 0.00259
O31 0.00415 -0.00111 0.00956
O32 -0.00567 -0.00353 0.00568
O33 -0.00147 0.00457 0.01412
O34 0.00005 0.00008 0.00204
O35 -0.01720 0.00591 0.01389
O36 0.00341 0.00188 0.00992
As1 0.02625 0.00574 0.04482
As2 0.11921 -0.03461 0.60135
As3 -0.00566 0.00826 0.01222
As4 0.00180 0.00431 -0.01311
As5 0.01279 0.01107 -0.01147
As6 0.00649 -0.00508 -0.01443
Eu1 0.01628 0.01158 -0.00473
Eu2 -0.00225 -0.00349 -0.01772
W1 -0.10861 -0.00620 0.07520
W2 -0.00890 0.00316 0.04262
W3 0.03105 -0.00181 -0.06393
W4 0.00016 -0.00514 -0.01801
W5 -0.00034 -0.00237 -0.01365
W6 -0.01718 -0.00305 -0.03299

As2 moved by -0.00088 0.00000 0.01497
O1 -0.00060 0.01108 -0.00165
O2 -0.00247 0.00413 0.01295
O3 0.06096 -0.06276 0.07507
O4 -0.00290 -0.01567 0.00114
O5 0.04298 0.09580 0.07399
O6 -0.00454 -0.00191 0.01407
O7 0.00613 0.00165 -0.00408
O8 -0.00488 -0.00040 -0.01907
O9 0.00193 -0.00018 -0.00024
O10 -0.11685 -0.02634 0.11578
O11 0.00150 0.00862 0.02091
O12 -0.00690 -0.00048 -0.00322
O13 0.02731 0.00053 0.00660
O14 0.02802 -0.01276 0.29695
O15 -0.00808 -0.00634 0.01932
O16 -0.02853 0.00002 0.02930
O17 -0.00756 -0.00313 0.00440
O18 0.01106 -0.00752 0.03533
O19 -0.00240 -0.00057 -0.00064
O20 -0.00316 0.00107 -0.00187
O21 -0.00249 -0.00055 -0.00568
O22 -0.00165 0.00313 -0.00373
O23 -0.00923 -0.00441 -0.00595
O24 -0.00233 -0.00051 -0.00223
O25 0.00792 0.00414 -0.01002
O26 -0.00323 0.00174 -0.00832
O27 0.00512 0.00108 -0.00187
O28 -0.00079 -0.00193 -0.00724
O29 -0.00197 0.00250 -0.01098
O30 -0.00786 -0.00276 -0.00855
O31 -0.00552 -0.00081 -0.01076
O32 -0.00215 -0.00400 -0.00866
O33 -0.00072 0.00030 -0.00220
O34 0.00735 0.00014 -0.00670
O35 0.00772 -0.00094 -0.00325
O36 0.00061 0.00241 -0.01402
As1 -0.01701 -0.01056 -0.04602
As2 -0.08166 0.01136 -0.56489
As3 0.01050 0.00256 -0.01300
As4 0.00716 0.00056 0.01162
As5 0.01442 0.01012 0.01389
As6 -0.00166 -0.00577 0.01358
Eu1 -0.01396 -0.00511 0.00506
Eu2 0.00477 -0.00313 0.01852
W1 0.10681 0.01393 -0.08365
W2 0.01010 0.00071 -0.03270
W3 -0.03479 -0.00056 0.05480
W4 -0.00189 -0.00258 0.00906
W5 0.00136 -0.00157 0.02390
W6 0.01398 0.00564 0.02498

As3 moved by 0.00000 -0.01500 0.00000
O1 0.15259 -0.13506 -0.02254
O2 -0.00104 0.00181 -0.00135
O3 -0.01067 0.00377 -0.00339
O4 -0.10324 -0.16863 0.08803
O5 -0.00091 -0.00183 -0.00153
O6 -0.00653 0.00023 0.00023
O7 0.00303 -0.00214 -0.00325
O8 0.00288 0.00151 0.00211
O9 -0.06827 -0.04947 -0.03373
O10 -0.00044 0.00101 -0.00087
O11 -0.00061 -0.00061 -0.00131
O12 0.00143 -0.00168 -0.00091
O13 0.00113 0.01589 0.00092
O14 -0.00381 0.02274 -0.00170
O15 0.00034 -0.00201 0.00363
O16 0.00608 -0.00233 -0.00392
O17 -0.00508 -0.00263 0.00569
O18 0.01220 -0.04472 -0.05565
O19 -0.00361 0.00517 0.00462
O20 -0.00317 0.00182 0.00140
O21 -0.00187 -0.00299 -0.00178
O22 -0.00203 -0.00146 0.00155
O23 -0.00877 -0.00274 -0.00147
O24 -0.00215 -0.00208 0.00094
O25 0.00200 -0.00004 -0.00263
O26 -0.00312 0.02744 -0.00058
O27 0.00485 0.00061 0.00234
O28 -0.00073 -0.00021 0.00108
O29 -0.00017 -0.00121 0.00066
O30 -0.00238 -0.00241 -0.00343
O31 -0.00017 -0.00099 0.00041
O32 -0.00412 -0.00365 -0.00100
O33 -0.00109 0.00270 0.00695
O34 0.00334 0.00011 -0.00199
O35 0.00270 0.02065 0.00400
O36 0.00214 0.00205 -0.00107
As1 0.00437 0.00395 0.00248
As2 0.01521 -0.01734 0.00436
As3 0.03235 0.61614 0.05722
As4 0.00461 0.00287 -0.00279
As5 0.01360 0.00954 0.00084
As6 0.00253 -0.00534 -0.00175
Eu1 0.00086 0.00314 -0.00066
Eu2 -0.01120 -0.01369 -0.01445
W1 -0.00096 -0.00688 -0.00108
W2 -0.00868 0.00719 -0.00366
W3 -0.01188 -0.27673 -0.01480
W4 -0.00081 -0.00405 -0.00574
W5 0.00122 0.00139 0.00518
W6 -0.00201 0.00114 -0.00563

As3 moved by 0.00000 0.01500 0.00000
O1 -0.14282 0.12567 0.02162
O2 -0.00304 0.00154 0.00252
O3 -0.00741 0.00218 -0.00047
O4 0.10856 0.17910 -0.08973
O5 -0.00298 0.00723 -0.00157
O6 0.00044 -0.00325 0.00178
O7 0.00492 -0.00349 -0.00626
O8 0.00217 0.00105 0.00130
O9 0.07981 0.05012 0.03810
O10 -0.00030 0.00024 0.00158
O11 -0.00096 0.00144 -0.00159
O12 -0.00766 0.00382 -0.00498
O13 -0.00238 -0.01408 -0.00173
O14 -0.00398 -0.01516 -0.00149
O15 -0.00257 -0.00287 0.00831
O16 0.00142 0.00210 -0.00081
O17 -0.00443 -0.00237 0.00495
O18 -0.00773 0.03926 0.04940
O19 -0.00357 0.00514 0.00382
O20 -0.00300 0.00130 0.00064
O21 -0.00199 -0.00255 -0.00124
O22 -0.00200 -0.00132 0.00086
O23 -0.00929 -0.00311 -0.00235
O24 -0.00195 -0.00138 0.00024
O25 0.00598 0.00572 -0.00690
O26 0.00749 -0.02984 0.00374
O27 0.00457 0.00082 0.00101
O28 -0.00007 -0.00102 -0.00030
O29 -0.00140 0.00037 -0.00356
O30 -0.00398 0.00024 -0.00247
O31 -0.00117 -0.00094 -0.00156
O32 -0.00371 -0.00388 -0.00194
O33 -0.00113 0.00216 0.00492
O34 0.00406 0.00010 -0.00267
O35 -0.01173 -0.01578 0.00636
O36 0.00186 0.00225 -0.00304
As1 0.00450 -0.00889 -0.00399
As2 0.01212 -0.00383 -0.00149
As3 -0.05737 -0.61501 -0.04243
As4 0.00428 0.00198 0.00136
As5 0.01360 0.01165 0.00156
As6 0.00249 -0.00554 0.00099
Eu1 0.00157 0.00344 0.00151
Eu2 0.01359 0.00718 0.01506
W1 -0.00115 0.01464 -0.00774
W2 0.00942 -0.00321 0.01368
W3 0.00972 0.27442 0.00592
W4 -0.00090 -0.00366 -0.00319
W5 -0.00027 -0.00534 0.00498
W6 -0.00166 0.00133 -0.00272

As3 moved by -0.01352 0.00649 0.00001
O1 -0.22695 0.16112 0.03551
O2 0.00560 0.00687 -0.00261
O3 -0.00965 -0.00124 -0.00119
O4 -0.04729 -0.03024 0.01484
O5 -0.00306 0.00867 -0.00008
O6 0.00800 -0.01019 -0.00410
O7 0.00533 -0.00332 -0.00436
O8 0.00279 0.00133 0.00176
O9 -0.33327 -0.04116 -0.14201
O10 -0.00201 0.00025 0.00207
O11 0.00187 0.00128 -0.00027
O12 -0.01135 0.00307 -0.00428
O13 0.01507 -0.00794 0.01599
O14 -0.01312 -0.00433 0.00589
O15 0.00683 0.00385 0.00220
O16 0.01565 0.00140 -0.00035
O17 -0.00463 -0.00246 0.00520
O18 -0.04400 0.02253 0.05013
O19 -0.00345 0.00506 0.00401
O20 -0.00331 0.00209 0.00135
O21 -0.00205 -0.00313 -0.00261
O22 -0.00188 -0.00124 0.00101
O23 -0.00936 -0.00225 -0.00323
O24 -0.00246 -0.00267 0.00109
O25 -0.00412 0.00300 0.00069
O26 -0.02448 -0.00458 -0.01450
O27 0.00465 0.00065 0.00146
O28 -0.00311 0.00022 -0.00054
O29 0.00197 -0.00385 0.00411
O30 -0.00309 0.00068 -0.00780
O31 0.00022 -0.00113 0.00026
O32 -0.00433 -0.00386 -0.00195
O33 -0.00100 0.00225 0.00532
O34 0.00401 0.00023 -0.00273
O35 0.01837 -0.01164 -0.00461
O36 0.00166 0.00217 -0.00318
As1 -0.02799 -0.00497 0.00209
As2 0.01620 -0.00637 -0.00719
As3 0.67859 -0.20279 0.05984
As4 0.00519 0.00316 -0.00510
As5 0.01504 0.01085 0.00507
As6 0.00227 -0.00548 0.00064
Eu1 0.00136 0.00291 0.00023
Eu2 -0.01875 -0.02550 -0.02684
W1 -0.02479 0.00622 -0.00090
W2 0.01615 -0.00289 0.00676
W3 -0.00212 0.13904 0.00903
W4 -0.00085 -0.00357 -0.00351
W5 0.00809 -0.00318 0.01158
W6 -0.00252 0.00106 -0.00420

As3 moved by 0.01352 -0.00649 -0.00001
O1 0.24187 -0.18218 -0.03858
O2 -0.00967 -0.00340 0.00367
O3 -0.00837 0.00722 -0.00258
O4 0.03844 0.01775 -0.00552
O5 -0.00078 -0.00329 -0.00295
O6 -0.01390 0.00686 0.00586
O7 0.00264 -0.00233 -0.00518
O8 0.00226 0.00124 0.00160
O9 0.32368 0.03181 0.13289
O10 0.00108 0.00100 -0.00141
O11 -0.00331 -0.00037 -0.00263
O12 0.00514 -0.00089 -0.00161
O13 -0.01613 0.00994 -0.01681
O14 0.00520 0.01193 -0.00886
O15 -0.00914 -0.00883 0.00986
O16 -0.00837 -0.00174 -0.00449
O17 -0.00485 -0.00254 0.00541
O18 0.04914 -0.02771 -0.05574
O19 -0.00371 0.00523 0.00442
O20 -0.00287 0.00100 0.00071
O21 -0.00180 -0.00240 -0.00040
O22 -0.00214 -0.00151 0.00140
O23 -0.00868 -0.00362 -0.00057
O24 -0.00164 -0.00076 0.00007
O25 0.01204 0.00268 -0.01015
O26 0.02917 0.00232 0.01779
O27 0.00474 0.00070 0.00199
O28 0.00230 -0.00147 0.00125
O29 -0.00352 0.00304 -0.00711
O30 -0.00338 -0.00293 0.00195
O31 -0.00157 -0.00079 -0.00143
O32 -0.00349 -0.00367 -0.00100
O33 -0.00115 0.00255 0.00641
O34 0.00340 -0.00001 -0.00194
O35 -0.02754 0.01663 0.01515
O36 0.00234 0.00212 -0.00093
As1 0.03641 -0.00015 -0.00335
As2 0.01113 -0.01486 0.00968
As3 -0.67342 0.24934 -0.04143
As4 0.00367 0.00169 0.00363
As5 0.01214 0.01032 -0.00269
As6 0.00264 -0.00540 -0.00146
Eu1 0.00100 0.00370 0.00081
Eu2 0.02129 0.01873 0.02739
W1 0.02352 0.00194 -0.00796
W2 -0.01572 0.00697 0.00326
W3 -0.00102 -0.14244 -0.01762
W4 -0.00083 -0.00411 -0.00530
W5 -0.00712 -0.00073 -0.00135
W6 -0.00116 0.00140 -0.00415

As3 moved by 0.00088 0.00000 -0.01497
O1 0.04130 -0.04192 -0.05214
O2 -0.01171 -0.00061 -0.00720
O3 -0.00447 0.02157 0.00399
O4 0.04983 0.07922 -0.08111
O5 -0.00138 -0.01952 0.00375
O6 -0.01083 -0.00245 -0.00653
O7 -0.00594 0.00120 0.01060
O8 0.00807 0.00388 0.00971
O9 -0.16262 -0.03399 -0.12270
O10 -0.00622 0.00254 -0.00480
O11 -0.00287 -0.00002 -0.00563
O12 0.02305 -0.00523 0.01159
O13 -0.01852 0.00444 -0.03511
O14 0.00179 0.00345 -0.02167
O15 -0.00171 0.00900 -0.02872
O16 0.03333 -0.00153 -0.01338
O17 -0.00932 -0.00396 0.01093
O18 0.05841 -0.05778 -0.34006
O19 -0.00433 0.00743 0.01046
O20 -0.00320 0.00248 0.00466
O21 -0.00097 -0.00833 0.00402
O22 -0.00243 -0.00396 0.00688
O23 -0.00879 0.00128 0.00346
O24 -0.00188 -0.00370 0.00454
O25 -0.00752 0.00056 0.01397
O26 0.00673 0.00100 0.00245
O27 0.00721 -0.00119 0.01180
O28 0.00112 0.00084 0.00804
O29 0.00133 -0.00388 0.00922
O30 -0.00477 -0.00088 -0.00054
O31 0.00376 -0.00101 0.01042
O32 -0.00538 -0.00360 0.00672
O33 -0.00083 0.00606 0.02029
O34 -0.00312 0.00009 0.00452
O35 -0.00775 -0.00002 0.00656
O36 0.00493 0.00164 0.01616
As1 0.03537 -0.00148 0.02090
As2 0.02548 -0.01365 0.01498
As3 0.04248 0.04774 0.68904
As4 0.00277 0.00426 -0.01644
As5 0.01020 0.01152 -0.01329
As6 0.00304 -0.00407 -0.02285
Eu1 -0.00071 0.00329 -0.02045
Eu2 -0.02102 -0.01974 -0.01792
W1 -0.00950 0.00031 0.04375
W2 -0.06353 0.00956 -0.10523
W3 0.00932 0.01482 0.03215
W4 0.00055 -0.00553 -0.02388
W5 0.01492 -0.00032 -0.02836
W6 -0.00369 0.00018 -0.02755

As3 moved by -0.00088 0.00000 0.01497
O1 -0.04602 0.04551 0.05589
O2 0.00780 0.00419 0.00840
O3 -0.01354 -0.01560 -0.00783
O4 -0.05563 -0.08645 0.09047
O5 -0.00250 0.02501 -0.00687
O6 0.00480 -0.00079 0.00860
O7 0.01381 -0.00683 -0.02006
O8 -0.00299 -0.00131 -0.00626
O9 0.16651 0.03144 0.12670
O10 0.00540 -0.00130 0.00562
O11 0.00131 0.00087 0.00280
O12 -0.02905 0.00732 -0.01733
O13 0.01719 -0.00254 0.03406
O14 -0.00965 0.00404 0.01878
O15 -0.00055 -0.01389 0.04071
O16 -0.02639 0.00134 0.00878
O17 -0.00022 -0.00105 -0.00027
O18 -0.05880 0.06056 0.37583
O19 -0.00285 0.00291 -0.00200
O20 -0.00297 0.00064 -0.00260
O21 -0.00288 0.00270 -0.00700
O22 -0.00161 0.00115 -0.00443
O23 -0.00926 -0.00705 -0.00724
O24 -0.00221 0.00024 -0.00336
O25 0.01534 0.00512 -0.02309
O26 -0.00200 -0.00346 0.00074
O27 0.00224 0.00260 -0.00840
O28 -0.00189 -0.00206 -0.00723
O29 -0.00296 0.00309 -0.01222
O30 -0.00171 -0.00131 -0.00547
O31 -0.00511 -0.00091 -0.01156
O32 -0.00245 -0.00393 -0.00963
O33 -0.00138 -0.00120 -0.00838
O34 0.01046 0.00013 -0.00912
O35 -0.00161 0.00500 0.00395
O36 -0.00091 0.00265 -0.02011
As1 -0.02666 -0.00331 -0.02241
As2 0.00173 -0.00759 -0.01254
As3 -0.02782 -0.04696 -0.73355
As4 0.00607 0.00058 0.01506
As5 0.01696 0.00967 0.01564
As6 0.00200 -0.00681 0.02193
Eu1 0.00303 0.00332 0.02123
Eu2 0.02337 0.01294 0.01892
W1 0.00792 0.00735 -0.05299
W2 0.06423 -0.00538 0.11609
W3 -0.01289 -0.01721 -0.04036
W4 -0.00223 -0.00217 0.01489
W5 -0.01352 -0.00354 0.03814
W6 0.00003 0.00228 0.01910

Eu1 moved by 0.00000 -0.01500 0.00000
O1 -0.00143 0.00100 0.00140
O2 -0.00495 0.01311 0.00510
O3 -0.00514 0.00122 -0.00104
O4 -0.00294 -0.00470 0.00452
O5 0.00127 0.00476 -0.00182
O6 -0.00692 -0.01129 0.00741
O7 -0.01892 -0.00479 0.00943
O8 0.01580 -0.00698 0.01689
O9 0.00474 -0.00043 0.00222
O10 -0.00013 -0.00651 -0.00173
O11 -0.01670 -0.02717 -0.03095
O12 -0.01927 -0.00677 -0.01896
O13 0.00535 0.00302 0.00835
O14 -0.00135 0.00504 -0.00838
O15 -0.00029 -0.00232 0.00508
O16 0.00257 -0.00070 -0.00349
O17 0.01508 -0.00549 -0.00655
O18 0.00082 -0.00242 -0.00500
O19 -0.00858 0.01402 0.00431
O20 -0.00272 0.00975 0.00012
O21 -0.00169 -0.00416 -0.00131
O22 -0.00905 -0.00802 0.00229
O23 -0.00901 -0.00185 -0.00198
O24 -0.00098 -0.00787 0.00173
O25 0.00344 0.00264 -0.00445
O26 0.00465 -0.00188 0.00299
O27 0.01484 -0.02649 0.03114
O28 0.00263 -0.00015 0.00354
O29 -0.00091 -0.00082 0.00030
O30 -0.00463 -0.00118 -0.00242
O31 -0.00034 -0.00160 -0.00096
O32 0.00020 -0.00405 -0.00299
O33 0.00429 -0.00505 0.01462
O34 -0.00360 0.00040 0.00147
O35 -0.00458 0.00252 0.00599
O36 -0.00270 0.00415 -0.01189
As1 0.00633 -0.01500 -0.03599
As2 -0.00635 -0.01432 0.00828
As3 0.00199 0.00528 -0.00049
As4 0.00604 0.00182 0.00121
As5 0.01109 0.01081 0.00121
As6 0.03208 -0.01588 0.01782
Eu1 0.00133 0.12734 0.01046
Eu2 0.00097 -0.00323 -0.00288
W1 0.00228 0.00334 0.00959
W2 0.05154 -0.00284 0.01271
W3 -0.00768 -0.00002 -0.00847
W4 -0.00348 -0.01001 -0.03339
W5 0.00706 -0.00100 0.00618
W6 -0.05209 -0.00522 -0.01122

Eu1 moved by 0.00000 0.01500 0.00000
O1 -0.00259 0.00178 0.00103
O2 0.00088 -0.00969 -0.00389
O3 -0.01290 0.00462 -0.00273
O4 -0.00424 -0.00562 0.00394
O5 -0.00510 0.00082 -0.00115
O6 0.00074 0.00816 -0.00532
O7 0.02716 -0.00134 -0.01901
O8 -0.01004 0.01008 -0.01324
O9 0.00467 -0.00096 0.00128
O10 -0.00043 0.00803 0.00210
O11 0.01445 0.02722 0.02631
O12 0.01224 0.00949 0.01285
O13 -0.00672 -0.00110 -0.00954
O14 -0.00645 0.00248 0.00543
O15 -0.00190 -0.00254 0.00683
O16 0.00480 0.00049 -0.00112
O17 -0.02491 0.00010 0.01729
O18 0.00319 -0.00188 0.00095
O19 0.00144 -0.00378 0.00411
O20 -0.00345 -0.00661 0.00194
O21 -0.00217 -0.00135 -0.00170
O22 0.00504 0.00527 0.00009
O23 -0.00904 -0.00402 -0.00182
O24 -0.00314 0.00440 -0.00054
O25 0.00445 0.00299 -0.00505
O26 0.00038 -0.00066 0.00041
O27 -0.00453 0.02716 -0.02615
O28 -0.00343 -0.00105 -0.00270
O29 -0.00065 -0.00006 -0.00314
O30 -0.00179 -0.00101 -0.00350
O31 -0.00097 -0.00033 -0.00014
O32 -0.00803 -0.00347 0.00006
O33 -0.00672 0.01030 -0.00208
O34 0.01098 -0.00018 -0.00611
O35 -0.00491 0.00245 0.00465
O36 0.00676 0.00013 0.00788
As1 0.00248 0.01007 0.03430
As2 0.03351 -0.00689 -0.00604
As3 0.00294 0.00557 -0.00040
As4 0.00287 0.00310 -0.00271
As5 0.01611 0.01038 0.00116
As6 -0.02713 0.00500 -0.01848
Eu1 0.00079 -0.11990 -0.00975
Eu2 0.00163 -0.00332 0.00350
W1 -0.00394 0.00436 -0.01860
W2 -0.05052 0.00674 -0.00270
W3 0.00402 -0.00244 0.00007
W4 0.00176 0.00221 0.02445
W5 -0.00605 -0.00294 0.00401
W6 0.04844 0.00772 0.00295

Eu1 moved by -0.01352 0.00649 0.00001
O1 -0.00196 0.00157 0.00167
O2 -0.00378 0.00537 0.00215
O3 -0.00614 0.00159 -0.00441
O4 -0.00376 -0.00558 0.00486
O5 0.00156 0.00488 -0.00239
O6 -0.00379 -0.00264 0.00187
O7 0.03772 -0.01029 -0.03120
O8 0.00435 0.00472 0.01209
O9 0.00518 -0.00020 0.00330
O10 -0.00862 0.00340 -0.00333
O11 -0.00405 0.00025 -0.00274
O12 0.01546 0.00777 0.02286
O13 0.00010 0.00093 0.00006
O14 -0.00321 0.00392 -0.00149
O15 -0.00063 -0.00233 0.00610
O16 0.00536 -0.00073 -0.00172
O17 0.01183 0.00394 -0.00882
O18 0.00308 -0.00239 0.00217
O19 0.00446 -0.00078 0.00626
O20 -0.00390 -0.00707 0.00260
O21 -0.00199 -0.00203 -0.00065
O22 0.00778 0.00497 0.00402
O23 -0.00896 -0.00348 -0.00077
O24 -0.00320 0.00443 0.00007
O25 0.00343 0.00265 -0.00374
O26 0.00300 -0.00150 0.00213
O27 -0.00596 0.02067 -0.02063
O28 -0.00350 -0.00083 -0.00092
O29 0.00008 -0.00107 -0.00040
O30 -0.00058 -0.00066 -0.00208
O31 0.00372 0.00040 0.00456
O32 -0.00605 -0.00305 0.00032
O33 -0.01152 0.00789 0.00035
O34 0.01061 -0.00030 -0.00489
O35 -0.00508 0.00254 0.00576
O36 0.00741 0.00018 0.01071
As1 0.00583 -0.00238 -0.00490
As2 0.00591 -0.01605 0.01075
As3 0.00274 0.00516 -0.00214
As4 0.00175 0.00342 -0.00403
As5 0.01609 0.01058 -0.00181
As6 -0.03555 0.01016 -0.02941
Eu1 0.10720 -0.05010 0.03800
Eu2 0.00084 -0.00307 -0.00154
W1 0.00376 0.00273 -0.00414
W2 -0.09179 0.02142 -0.00511
W3 -0.00221 -0.00100 -0.00592
W4 0.00390 0.00232 0.01962
W5 -0.00636 -0.00306 -0.00029
W6 -0.05053 -0.01728 -0.01284

Eu1 moved by 0.01352 -0.00649 -0.00001
O1 -0.00209 0.00126 0.00079
O2 -0.00025 -0.00208 -0.00105
O3 -0.01189 0.00395 0.00076
O4 -0.00344 -0.00480 0.00361
O5 -0.00529 0.00113 -0.00043
O6 -0.00235 -0.00035 0.00008
O7 -0.02861 0.00348 0.02145
O8 0.00110 -0.00172 -0.00834
O9 0.00428 -0.00118 0.00019
O10 0.00823 -0.00206 0.00401
O11 0.00244 0.00055 -0.00043
O12 -0.02356 -0.00403 -0.02916
O13 -0.00161 0.00096 -0.00138
O14 -0.00451 0.00362 -0.00148
O15 -0.00156 -0.00252 0.00577
O16 0.00183 0.00051 -0.00273
O17 -0.02174 -0.00912 0.01958
O18 0.00100 -0.00191 -0.00592
O19 -0.01158 0.01112 0.00208
O20 -0.00227 0.01027 -0.00055
O21 -0.00187 -0.00348 -0.00236
O22 -0.01178 -0.00782 -0.00167
O23 -0.00909 -0.00240 -0.00304
O24 -0.00092 -0.00795 0.00112
O25 0.00450 0.00299 -0.00578
O26 0.00203 -0.00104 0.00129
O27 0.01633 -0.02032 0.02570
O28 0.00271 -0.00037 0.00175
O29 -0.00164 0.00018 -0.00241
O30 -0.00581 -0.00151 -0.00385
O31 -0.00508 -0.00234 -0.00571
O32 -0.00178 -0.00447 -0.00324
O33 0.00906 -0.00260 0.01233
O34 -0.00325 0.00052 0.00026
O35 -0.00444 0.00244 0.00489
O36 -0.00335 0.00409 -0.01472
As1 0.00289 -0.00231 0.00416
As2 0.02082 -0.00515 -0.00866
As3 0.00224 0.00569 0.00107
As4 0.00721 0.00146 0.00254
As5 0.01110 0.01061 0.00419
As6 0.04060 -0.02118 0.02923
Eu1 -0.10484 0.05667 -0.03922
Eu2 0.00164 -0.00352 0.00223
W1 -0.00527 0.00493 -0.00478
W2 0.09243 -0.01754 0.01384
W3 -0.00139 -0.00148 -0.00244
W4 -0.00560 -0.01011 -0.02874
W5 0.00736 -0.00088 0.01046
W6 0.04702 0.01982 0.00473

Eu1 moved by 0.00088 0.00000 -0.01497
O1 -0.00140 0.00354 0.00775
O2 -0.00421 0.01022 0.01025
O3 -0.01252 0.00735 -0.00405
O4 -0.00359 -0.00701 0.01116
O5 -0.00492 -0.00444 -0.00441
O6 -0.00445 -0.00793 0.01244
O7 0.00507 -0.00425 -0.02061
O8 -0.00600 -0.00248 -0.01881
O9 0.00827 0.00217 0.01444
O10 -0.00222 0.00359 -0.01093
O11 -0.02155 -0.03214 -0.04658
O12 -0.00877 0.00389 -0.01887
O13 0.01222 0.00268 0.01953
O14 -0.01200 0.00273 0.01176
O15 -0.00175 -0.00929 0.02930
O16 0.00442 -0.00154 0.00115
O17 -0.00175 -0.00009 -0.00704
O18 0.00236 -0.00115 0.00788
O19 0.00322 -0.00419 0.00188
O20 -0.00481 0.00989 0.00738
O21 -0.00068 -0.00684 0.00508
O22 0.00609 0.00582 -0.00001
O23 -0.00831 -0.00050 0.00444
O24 -0.00363 -0.00975 0.00968
O25 -0.00435 -0.00001 0.00509
O26 0.01249 -0.00528 0.01465
O27 -0.00745 0.02989 -0.04929
O28 0.00345 0.00263 0.01603
O29 -0.00008 -0.00613 0.01677
O30 0.00672 0.00208 0.00909
O31 -0.00192 -0.00139 0.00435
O32 -0.00079 -0.00272 0.00602
O33 0.00732 -0.00087 0.00811
O34 -0.01149 0.00057 0.00924
O35 -0.01219 0.00463 0.01398
O36 0.00801 0.00059 0.01741
As1 -0.00193 -0.02109 -0.05533
As2 0.04057 -0.00437 -0.00313
As3 0.00165 0.00439 -0.02118
As4 0.01380 0.00656 -0.02409
As5 0.00917 0.01183 -0.01705
As6 -0.03253 0.00839 -0.01946
Eu1 0.04213 0.01513 0.24862
Eu2 -0.00228 -0.00008 -0.04206
W1 -0.00359 0.01402 -0.04366
W2 -0.00263 0.00288 0.01045
W3 -0.00642 0.00079 -0.03952
W4 -0.00109 -0.01959 -0.06175
W5 0.00192 -0.00220 -0.03046
W6 0.00241 -0.00093 0.00440

Eu1 moved by -0.00088 0.00000 0.01497
O1 -0.00263 -0.00075 -0.00534
O2 0.00014 -0.00679 -0.00907
O3 -0.00561 -0.00133 0.00017
O4 -0.00359 -0.00331 -0.00274
O5 0.00100 0.00975 0.00131
O6 -0.00170 0.00477 -0.01031
O7 0.00322 -0.00172 0.01090
O8 0.01125 0.00512 0.02241
O9 0.00111 -0.00358 -0.01110
O10 0.00214 -0.00154 0.01041
O11 0.01816 0.03026 0.04056
O12 0.00208 -0.00158 0.01276
O13 -0.01358 -0.00074 -0.02078
O14 0.00412 0.00477 -0.01473
O15 -0.00048 0.00442 -0.01742
O16 0.00311 0.00128 -0.00586
O17 -0.00819 -0.00517 0.01787
O18 0.00158 -0.00316 -0.01216
O19 -0.01046 0.01474 0.00664
O20 -0.00133 -0.00679 -0.00537
O21 -0.00318 0.00131 -0.00809
O22 -0.01024 -0.00884 0.00250
O23 -0.00973 -0.00536 -0.00824
O24 -0.00045 0.00628 -0.00856
O25 0.01232 0.00566 -0.01462
O26 -0.00746 0.00273 -0.01126
O27 0.01850 -0.03063 0.05513
O28 -0.00426 -0.00384 -0.01520
O29 -0.00148 0.00527 -0.01962
O30 -0.01303 -0.00425 -0.01499
O31 0.00069 -0.00052 -0.00534
O32 -0.00712 -0.00482 -0.00890
O33 -0.01048 0.00714 0.00589
O34 0.01896 -0.00035 -0.01389
O35 0.00270 0.00037 -0.00336
O36 -0.00403 0.00372 -0.02142
As1 0.01054 0.01585 0.05360
As2 -0.01285 -0.01664 0.00547
As3 0.00338 0.00653 0.02045
As4 -0.00507 -0.00175 0.02267
As5 0.01804 0.00936 0.01945
As6 0.03839 -0.01964 0.01892
Eu1 -0.03977 -0.00516 -0.24804
Eu2 0.00470 -0.00654 0.04292
W1 0.00186 -0.00609 0.03448
W2 0.00366 0.00102 0.00026
W3 0.00277 -0.00327 0.03116
W4 -0.00066 0.01210 0.05319
W5 -0.00099 -0.00174 0.04062
W6 -0.00610 0.00343 -0.01330

W1 moved by 0.00000 -0.01500 0.00000
O1 0.00062 0.00228 0.00285
O2 -0.04065 -0.05147 -0.01877
O3 -0.01294 0.00592 -0.00045
O4 -0.00465 -0.00337 0.00517
O5 -0.00267 -0.00172 -0.00069
O6 0.02618 -0.14054 -0.04613
O7 0.00542 -0.00135 -0.00497
O8 0.00107 0.00095 -0.00083
O9 0.00873 0.01215 0.00231
O10 -0.01506 -0.01794 -0.00862
O11 0.00096 0.03720 -0.01116
O12 -0.00248 0.00044 -0.00344
O13 -0.00473 0.03502 -0.00742
O14 -0.00492 -0.01253 0.00738
O15 0.02732 -0.06422 0.13763
O16 0.00014 -0.03769 0.01158
O17 -0.00397 -0.00235 0.00437
O18 0.00244 0.00814 -0.00324
O19 -0.00344 0.00453 0.00369
O20 -0.00309 0.00146 0.00065
O21 -0.00199 -0.00234 -0.00194
O22 -0.00201 -0.00086 0.00066
O23 -0.00898 -0.00327 -0.00230
O24 -0.00206 -0.00154 0.00018
O25 0.00483 0.00317 -0.00536
O26 0.00582 -0.00172 0.00221
O27 0.00422 0.00100 0.00073
O28 -0.00016 -0.00112 -0.00108
O29 -0.00100 0.00043 -0.00316
O30 -0.00488 -0.00188 -0.00432
O31 -0.00127 -0.00091 -0.00188
O32 -0.00359 -0.00381 -0.00248
O33 -0.00099 0.00184 0.00437
O34 0.00428 0.00009 -0.00299
O35 -0.00509 0.00587 0.00570
O36 0.00173 0.00221 -0.00377
As1 0.01317 -0.29886 0.04543
As2 0.03364 0.01234 -0.00773
As3 -0.00005 -0.00531 -0.00417
As4 0.00471 0.00213 0.00067
As5 0.01334 0.01056 0.00247
As6 0.00234 -0.00565 0.00133
Eu1 -0.00031 0.00283 0.01048
Eu2 -0.00288 -0.00957 0.01618
W1 -0.01910 0.52852 -0.12155
W2 -0.00386 0.00250 0.00589
W3 -0.00349 -0.00791 -0.00729
W4 -0.00092 -0.00350 -0.00230
W5 0.00130 -0.00174 0.00767
W6 -0.00109 0.00156 -0.00157

W1 moved by 0.00000 0.01500 0.00000
O1 -0.00470 0.00042 -0.00042
O2 0.03971 0.07155 0.02503
O3 -0.00526 0.00011 -0.00333
O4 -0.00257 -0.00696 0.00331
O5 -0.00130 0.00715 -0.00230
O6 -0.03013 0.11503 0.04470
O7 0.00249 -0.00431 -0.00460
O8 0.00395 0.00160 0.00425
O9 0.00084 -0.01348 0.00111
O10 0.01336 0.01918 0.00836
O11 -0.00266 -0.03628 0.00836
O12 -0.00384 0.00165 -0.00242
O13 0.00335 -0.03320 0.00633
O14 -0.00453 0.02003 -0.01020
O15 -0.02893 0.05626 -0.12430
O16 0.01168 0.03727 -0.01780
O17 -0.00556 -0.00267 0.00629
O18 0.00139 -0.01248 -0.00085
O19 -0.00375 0.00579 0.00474
O20 -0.00307 0.00168 0.00138
O21 -0.00187 -0.00319 -0.00109
O22 -0.00205 -0.00194 0.00175
O23 -0.00907 -0.00259 -0.00152
O24 -0.00204 -0.00193 0.00098
O25 0.00321 0.00251 -0.00423
O26 -0.00058 -0.00085 0.00133
O27 0.00524 0.00050 0.00244
O28 -0.00062 -0.00011 0.00186
O29 -0.00063 -0.00124 0.00021
O30 -0.00144 -0.00022 -0.00169
O31 -0.00008 -0.00101 0.00069
O32 -0.00425 -0.00372 -0.00048
O33 -0.00126 0.00302 0.00752
O34 0.00315 0.00013 -0.00168
O35 -0.00451 -0.00081 0.00504
O36 0.00225 0.00209 -0.00040
As1 -0.00539 0.29378 -0.04558
As2 -0.00632 -0.03345 0.01008
As3 0.00566 0.01625 0.00327
As4 0.00416 0.00269 -0.00202
As5 0.01386 0.01063 -0.00006
As6 0.00284 -0.00529 -0.00198
Eu1 0.00252 0.00388 -0.00938
Eu2 0.00498 0.00260 -0.01500
W1 0.01012 -0.51148 0.11084
W2 0.00568 0.00141 0.00390
W3 -0.00039 0.00546 -0.00161
W4 -0.00081 -0.00420 -0.00661
W5 -0.00033 -0.00220 0.00255
W6 -0.00254 0.00093 -0.00677

W1 moved by -0.01352 0.00649 0.00001
O1 0.00745 0.01380 0.00424
O2 -0.01093 -0.00860 0.00405
O3 0.00677 -0.02021 0.00540
O4 0.00264 -0.01580 0.00341
O5 0.01462 0.03214 0.01008
O6 -0.03757 0.08729 0.02305
O7 0.01805 -0.00976 -0.01045
O8 0.00433 0.00114 0.00455
O9 0.00371 -0.00593 0.00027
O10 -0.02836 0.00703 0.00900
O11 -0.00513 -0.00949 0.00696
O12 0.00576 0.00320 -0.01276
O13 0.00608 -0.01710 0.00286
O14 -0.00571 0.00974 0.00742
O15 -0.09086 0.04221 -0.11984
O16 -0.44209 0.01008 0.15228
O17 -0.00483 -0.00255 0.00545
O18 0.01585 -0.00904 0.00367
O19 -0.00362 0.00610 0.00410
O20 -0.00304 0.00148 0.00096
O21 -0.00187 -0.00324 -0.00156
O22 -0.00192 -0.00205 0.00127
O23 -0.00905 -0.00252 -0.00197
O24 -0.00201 -0.00167 0.00058
O25 0.00394 0.00271 -0.00503
O26 0.00434 0.00045 -0.00093
O27 0.00542 0.00046 0.00138
O28 -0.00068 -0.00033 0.00076
O29 -0.00087 -0.00064 -0.00130
O30 -0.00162 -0.00086 -0.00186
O31 -0.00050 -0.00100 -0.00025
O32 -0.00408 -0.00374 -0.00124
O33 -0.00157 0.00280 0.00611
O34 0.00363 0.00014 -0.00215
O35 0.00465 -0.00136 0.00295
O36 0.00206 0.00214 -0.00172
As1 0.00933 0.11371 -0.02150
As2 -0.07838 -0.01603 -0.09620
As3 -0.02041 0.01014 -0.00816
As4 0.00414 0.00238 -0.00024
As5 0.01383 0.01056 0.00157
As6 0.00272 -0.00543 0.00022
Eu1 0.00765 0.00630 -0.00594
Eu2 0.00644 0.00146 -0.00614
W1 0.73388 -0.22987 -0.02383
W2 -0.08204 0.00565 0.04607
W3 -0.04544 -0.00077 0.02064
W4 -0.00077 -0.00397 -0.00477
W5 -0.00074 -0.00199 0.00403
W6 -0.00324 0.00082 -0.00550

W1 moved by 0.01352 -0.00649 -0.00001
O1 -0.01141 -0.01089 -0.00165
O2 0.00650 0.01263 -0.00274
O3 -0.02494 0.02632 -0.00929
O4 -0.00984 0.00547 0.00518
O5 -0.01868 -0.02694 -0.01321
O6 0.03088 -0.09309 -0.02180
O7 -0.01038 0.00423 0.00099
O8 0.00066 0.00139 -0.00112
O9 0.00593 0.00468 0.00318
O10 0.02758 -0.00590 -0.00748
O11 0.00342 0.01044 -0.00981
O12 -0.01207 -0.00105 0.00688
O13 -0.00773 0.01875 -0.00418
O14 0.00233 -0.00229 -0.01106
O15 0.08894 -0.04777 0.13053
O16 0.41694 -0.01448 -0.14023
O17 -0.00470 -0.00245 0.00521
O18 -0.01190 0.00489 -0.00790
O19 -0.00357 0.00421 0.00433
O20 -0.00312 0.00165 0.00107
O21 -0.00200 -0.00228 -0.00145
O22 -0.00212 -0.00073 0.00113
O23 -0.00901 -0.00336 -0.00183
O24 -0.00209 -0.00179 0.00059
O25 0.00401 0.00295 -0.00448
O26 0.00083 -0.00302 0.00455
O27 0.00401 0.00104 0.00186
O28 -0.00008 -0.00089 0.00009
O29 -0.00083 -0.00013 -0.00170
O30 -0.00483 -0.00128 -0.00423
O31 -0.00087 -0.00093 -0.00095
O32 -0.00376 -0.00378 -0.00170
O33 -0.00072 0.00211 0.00588
O34 0.00377 0.00008 -0.00250
O35 -0.01436 0.00642 0.00782
O36 0.00193 0.00216 -0.00242
As1 -0.00057 -0.11961 0.02099
As2 0.10741 -0.00477 0.10058
As3 0.02526 0.00060 0.00717
As4 0.00473 0.00246 -0.00103
As5 0.01338 0.01062 0.00078
As6 0.00239 -0.00547 -0.00091
Eu1 -0.00518 0.00022 0.00674
Eu2 -0.00418 -0.00843 0.00719
W1 -0.70868 0.24573 -0.00248
W2 0.08393 -0.00201 -0.03613
W3 0.04229 -0.00167 -0.02960
W4 -0.00097 -0.00377 -0.00425
W5 0.00181 -0.00193 0.00616
W6 -0.00037 0.00167 -0.00278

W1 moved by 0.00088 0.00000 -0.01497
O1 0.00028 -0.00323 -0.01215
O2 -0.01096 -0.03527 -0.05348
O3 -0.00094 0.00354 -0.01249
O4 -0.00148 -0.00184 -0.00488
O5 0.00441 0.00522 -0.01310
O6 0.00616 0.01361 -0.05349
O7 -0.00064 -0.00260 -0.00136
O8 0.01235 0.00407 0.01603
O9 -0.00468 -0.01053 -0.01277
O10 0.04000 -0.00056 -0.01941
O11 -0.00200 -0.00417 -0.01709
O12 -0.01334 0.00024 0.00369
O13 -0.01800 0.00661 -0.02810
O14 -0.02430 0.01146 -0.07197
O15 -0.10337 0.13191 -0.62373
O16 0.22487 0.01213 -0.16978
O17 -0.00809 -0.00380 0.00883
O18 -0.01091 -0.00187 -0.03696
O19 -0.00429 0.00852 0.00989
O20 -0.00329 0.00268 0.00494
O21 -0.00101 -0.00689 0.00322
O22 -0.00212 -0.00458 0.00661
O23 -0.00880 -0.00002 0.00261
O24 -0.00201 -0.00387 0.00475
O25 -0.00048 0.00112 -0.00086
O26 -0.01661 0.00103 0.00032
O27 0.00851 -0.00171 0.01135
O28 -0.00051 0.00184 0.01120
O29 0.00062 -0.00493 0.01179
O30 0.01030 0.00133 0.01039
O31 0.00428 -0.00115 0.01074
O32 -0.00595 -0.00345 0.00730
O33 -0.00154 0.00672 0.02110
O34 -0.00206 0.00010 0.00401
O35 0.00266 -0.00062 0.00309
O36 0.00463 0.00158 0.01477
As1 0.01303 -0.03220 0.04540
As2 -0.07859 -0.02191 0.08119
As3 0.00966 0.00883 0.04918
As4 0.00265 0.00432 -0.01562
As5 0.01322 0.01112 -0.01245
As6 0.00286 -0.00417 -0.01990
Eu1 0.00795 0.01711 -0.03807
Eu2 0.01406 0.02550 -0.05656
W1 -0.10527 -0.11898 0.97760
W2 0.05101 -0.00026 0.00317
W3 0.01283 -0.00250 0.02618
W4 -0.00012 -0.00601 -0.02540
W5 -0.00690 -0.00267 -0.02143
W6 -0.00817 -0.00080 -0.02830

W1 moved by -0.00088 0.00000 0.01497
O1 -0.00422 0.00602 0.01438
O2 0.00684 0.03891 0.05413
O3 -0.01705 0.00219 0.00888
O4 -0.00569 -0.00848 0.01317
O5 -0.00830 0.00037 0.01025
O6 -0.01247 -0.01575 0.05471
O7 0.00851 -0.00304 -0.00810
O8 -0.00735 -0.00151 -0.01260
O9 0.01402 0.00884 0.01598
O10 -0.03963 0.00112 0.02381
O11 0.00038 0.00508 0.01472
O12 0.00713 0.00195 -0.00955
O13 0.01626 -0.00481 0.02677
O14 0.01631 -0.00383 0.06808
O15 0.09195 -0.12345 0.58607
O16 -0.22743 -0.01240 0.16507
O17 -0.00142 -0.00118 0.00183
O18 0.01473 -0.00247 0.03292
O19 -0.00290 0.00180 -0.00142
O20 -0.00289 0.00044 -0.00286
O21 -0.00285 0.00134 -0.00622
O22 -0.00190 0.00180 -0.00418
O23 -0.00925 -0.00583 -0.00640
O24 -0.00209 0.00042 -0.00356
O25 0.00842 0.00456 -0.00867
O26 0.02120 -0.00351 0.00303
O27 0.00090 0.00311 -0.00787
O28 -0.00030 -0.00303 -0.01029
O29 -0.00224 0.00409 -0.01470
O30 -0.01656 -0.00351 -0.01615
O31 -0.00563 -0.00078 -0.01187
O32 -0.00190 -0.00407 -0.01019
O33 -0.00068 -0.00183 -0.00917
O34 0.00942 0.00012 -0.00863
O35 -0.01205 0.00554 0.00750
O36 -0.00061 0.00271 -0.01877
As1 -0.00372 0.02813 -0.04797
As2 0.10666 0.00074 -0.07942
As3 -0.00455 0.00214 -0.04940
As4 0.00621 0.00056 0.01421
As5 0.01403 0.01006 0.01477
As6 0.00210 -0.00668 0.01900
Eu1 -0.00538 -0.01071 0.03881
Eu2 -0.01124 -0.03180 0.05669
W1 0.12092 0.11207 -0.93717
W2 -0.05022 0.00434 0.00643
W3 -0.01624 -0.00005 -0.03377
W4 -0.00159 -0.00173 0.01635
W5 0.00777 -0.00127 0.03145
W6 0.00454 0.00327 0.01988

W2 moved by 0.00000 -0.01500 0.00000
O1 0.00008 -0.00097 0.00088
O2 -0.00029 0.00097 0.00222
O3 -0.05594 -0.05838 -0.00761
O4 -0.00346 -0.00228 0.00261
O5 -0.00122 -0.09414 -0.00656
O6 -0.00237 0.00214 0.00143
O7 0.08248 -0.05014 -0.05822
O8 0.00274 0.00722 0.00352
O9 0.00253 -0.00145 -0.00186
O10 -0.00624 0.02931 -0.00332
O11 -0.00483 0.00860 -0.00146
O12 0.04344 -0.02704 0.03117
O13 0.00348 0.01243 -0.00559
O14 -0.00568 0.02931 0.00636
O15 -0.00126 -0.00308 0.00837
O16 -0.01184 -0.01312 0.01010
O17 -0.00398 0.00182 0.00313
O18 0.00634 -0.02336 -0.00960
O19 -0.00299 0.00487 0.00317
O20 -0.00309 0.00142 0.00100
O21 -0.00195 -0.00273 -0.00163
O22 -0.00238 -0.00073 0.00207
O23 -0.00902 -0.00296 -0.00201
O24 -0.00205 -0.00161 0.00051
O25 0.00426 0.00288 -0.00510
O26 0.00167 -0.00061 0.00143
O27 0.00361 0.00048 0.00193
O28 -0.00042 -0.00067 0.00018
O29 -0.00085 -0.00031 -0.00176
O30 -0.00313 -0.00116 -0.00295
O31 -0.00073 -0.00075 -0.00086
O32 -0.00387 -0.00360 -0.00169
O33 -0.00152 0.00201 0.00530
O34 0.00399 0.00006 -0.00249
O35 -0.00504 0.00253 0.00503
O36 0.00202 0.00180 -0.00253
As1 0.00063 -0.01233 -0.00197
As2 0.03503 -0.28405 0.00322
As3 -0.00036 0.01063 0.00700
As4 0.00451 0.00232 -0.00037
As5 0.01365 0.01054 0.00154
As6 0.00231 -0.00209 -0.00212
Eu1 0.02029 -0.00142 0.00250
Eu2 0.00186 -0.00234 0.00062
W1 0.00346 0.00441 -0.00648
W2 -0.10140 0.47540 0.02644
W3 0.00200 -0.00610 -0.00533
W4 -0.00094 -0.00363 -0.00387
W5 0.00022 -0.00190 0.00566
W6 -0.00381 -0.00817 -0.00202

W2 moved by 0.00000 0.01500 0.00000
O1 -0.00408 0.00366 0.00152
O2 -0.00380 0.00245 -0.00107
O3 0.04027 0.08084 0.00256
O4 -0.00371 -0.00797 0.00581
O5 -0.00491 0.07913 0.00116
O6 -0.00379 -0.00529 0.00062
O7 -0.07187 0.04180 0.04590
O8 0.00237 -0.00459 -0.00010
O9 0.00696 0.00003 0.00525
O10 0.00551 -0.02814 0.00401
O11 0.00300 -0.00790 -0.00171
O12 -0.05275 0.03056 -0.04012
O13 -0.00488 -0.01060 0.00460
O14 -0.00221 -0.02176 -0.00945
O15 -0.00097 -0.00181 0.00357
O16 0.01844 0.01250 -0.01429
O17 -0.00559 -0.00691 0.00751
O18 -0.00167 0.01915 0.00773
O19 -0.00418 0.00538 0.00533
O20 -0.00308 0.00172 0.00109
O21 -0.00190 -0.00282 -0.00135
O22 -0.00167 -0.00203 0.00039
O23 -0.00903 -0.00289 -0.00177
O24 -0.00206 -0.00187 0.00070
O25 0.00369 0.00277 -0.00442
O26 0.00344 -0.00196 0.00209
O27 0.00585 0.00098 0.00141
O28 -0.00037 -0.00054 0.00071
O29 -0.00074 -0.00056 -0.00101
O30 -0.00315 -0.00097 -0.00294
O31 -0.00058 -0.00118 -0.00022
O32 -0.00398 -0.00392 -0.00118
O33 -0.00071 0.00289 0.00672
O34 0.00337 0.00016 -0.00212
O35 -0.00453 0.00249 0.00568
O36 0.00200 0.00249 -0.00146
As1 0.00868 0.00755 0.00065
As2 -0.00956 0.26306 -0.00186
As3 0.00556 0.00022 -0.00762
As4 0.00438 0.00254 -0.00118
As5 0.01355 0.01066 0.00073
As6 0.00280 -0.00881 0.00113
Eu1 -0.01819 0.00814 -0.00171
Eu2 0.00048 -0.00426 -0.00003
W1 -0.00556 0.00333 -0.00242
W2 0.10471 -0.46594 -0.00819
W3 -0.00565 0.00365 -0.00339
W4 -0.00079 -0.00410 -0.00528
W5 0.00073 -0.00204 0.00433
W6 0.00014 0.01068 -0.00629

W2 moved by -0.01352 0.00649 0.00001
O1 -0.01099 0.01468 0.00863
O2 0.00920 0.02043 0.00393
O3 -0.02467 0.01938 0.00161
O4 -0.01089 -0.02203 0.01611
O5 -0.02959 0.03117 -0.00109
O6 0.00566 -0.02138 0.00154
O7 -0.42066 0.07393 0.26462
O8 0.00007 -0.00439 -0.00336
O9 0.01479 0.00493 0.01643
O10 0.00727 -0.01748 0.00670
O11 0.01112 -0.00894 0.00173
O12 -0.32750 0.04827 -0.23896
O13 -0.00654 -0.00271 -0.00345
O14 0.01018 -0.00667 -0.00805
O15 -0.00068 0.00419 -0.01392
O16 0.05543 0.00549 -0.04926
O17 -0.01107 -0.00697 0.01189
O18 -0.02812 0.01368 0.02825
O19 -0.00803 0.00796 0.00286
O20 -0.00294 0.00363 0.00112
O21 -0.00186 -0.00312 -0.00115
O22 -0.00485 -0.00353 0.00052
O23 -0.00899 -0.00268 -0.00163
O24 -0.00186 -0.00352 0.00107
O25 0.00285 0.00265 -0.00333
O26 0.00524 -0.00191 0.00221
O27 0.00935 -0.00182 -0.00551
O28 0.00021 -0.00047 0.00144
O29 -0.00072 -0.00076 -0.00028
O30 -0.00429 -0.00095 -0.00368
O31 -0.00138 -0.00121 -0.00076
O32 -0.00360 -0.00385 -0.00095
O33 0.00167 0.00266 0.01392
O34 0.00141 0.00006 -0.00121
O35 -0.00665 0.00264 0.00581
O36 0.00122 0.00249 -0.00295
As1 -0.00649 0.00315 -0.00583
As2 -0.00020 0.10367 -0.00868
As3 0.01560 -0.00489 -0.06020
As4 0.00511 0.00243 -0.00183
As5 0.01280 0.01070 0.00025
As6 0.01062 -0.00758 0.01368
Eu1 -0.07717 0.05143 -0.00718
Eu2 -0.00319 -0.00959 0.00139
W1 -0.08697 -0.00069 0.03669
W2 0.89835 -0.29594 -0.01040
W3 -0.00199 0.00356 0.00418
W4 -0.00172 -0.00466 -0.01139
W5 0.00342 -0.00178 0.00370
W6 0.01199 0.00636 -0.00524

W2 moved by 0.01352 -0.00649 -0.00001
O1 0.00709 -0.01199 -0.00629
O2 -0.01343 -0.01701 -0.00261
O3 0.00682 -0.01247 -0.00512
O4 0.00383 0.01190 -0.00782
O5 0.02546 -0.02642 -0.00161
O6 -0.01200 0.01839 0.00058
O7 0.40288 -0.07677 -0.25183
O8 0.00495 0.00690 0.00682
O9 -0.00554 -0.00654 -0.01352
O10 -0.00860 0.01851 -0.00588
O11 -0.01268 0.00986 -0.00454
O12 0.33862 -0.04678 0.25290
O13 0.00545 0.00466 0.00237
O14 -0.01831 0.01416 0.00488
O15 -0.00163 -0.00916 0.02611
O16 -0.04809 -0.00582 0.04484
O17 0.00160 0.00202 -0.00129
O18 0.03060 -0.01767 -0.03431
O19 0.00086 0.00236 0.00556
O20 -0.00323 -0.00050 0.00091
O21 -0.00200 -0.00242 -0.00187
O22 0.00081 0.00074 0.00189
O23 -0.00906 -0.00318 -0.00220
O24 -0.00224 0.00006 0.00009
O25 0.00518 0.00303 -0.00627
O26 -0.00025 -0.00061 0.00124
O27 0.00007 0.00326 0.00869
O28 -0.00099 -0.00076 -0.00063
O29 -0.00094 -0.00004 -0.00267
O30 -0.00200 -0.00119 -0.00227
O31 0.00003 -0.00071 -0.00042
O32 -0.00424 -0.00367 -0.00200
O33 -0.00392 0.00224 -0.00201
O34 0.00600 0.00015 -0.00345
O35 -0.00285 0.00236 0.00485
O36 0.00276 0.00181 -0.00121
As1 0.01512 -0.00810 0.00396
As2 0.02808 -0.12439 0.01120
As3 -0.01085 0.01593 0.06001
As4 0.00375 0.00239 0.00054
As5 0.01442 0.01048 0.00216
As6 -0.00545 -0.00334 -0.01437
Eu1 0.07969 -0.04472 0.00848
Eu2 0.00570 0.00304 -0.00059
W1 0.08695 0.00843 -0.04664
W2 -0.88851 0.29675 -0.01998
W3 -0.00174 -0.00610 -0.01256
W4 0.00000 -0.00304 0.00246
W5 -0.00249 -0.00216 0.00649
W6 -0.01570 -0.00389 -0.00306

W2 moved by 0.00088 0.00000 -0.01497
O1 -0.00793 0.02194 0.01751
O2 0.00161 -0.01056 -0.01018
O3 -0.01131 0.05248 -0.04547
O4 -0.00944 -0.02541 0.02101
O5 -0.00986 -0.04595 -0.04441
O6 0.00024 0.00891 -0.00735
O7 0.28520 -0.05107 -0.29128
O8 0.00446 0.00451 0.00360
O9 0.01693 0.00609 0.02506
O10 -0.00097 0.00854 -0.02537
O11 -0.00785 -0.01133 -0.03972
O12 -0.20148 0.02093 -0.27742
O13 -0.00186 0.00024 -0.01347
O14 -0.01195 0.00313 -0.02098
O15 0.00086 -0.00497 0.01634
O16 -0.02425 0.00150 -0.02061
O17 -0.00737 -0.00460 0.00844
O18 -0.03508 0.00124 -0.10063
O19 -0.00463 0.00274 0.01422
O20 -0.00335 0.00351 0.00606
O21 -0.00091 -0.00662 0.00499
O22 -0.00362 -0.00089 0.00929
O23 -0.00859 -0.00035 0.00429
O24 -0.00213 -0.00488 0.00585
O25 -0.00371 0.00044 0.00483
O26 0.01011 -0.00340 0.01086
O27 0.00444 0.00054 0.01171
O28 0.00040 0.00179 0.01287
O29 0.00115 -0.00566 0.01488
O30 0.00570 0.00185 0.00729
O31 0.00511 -0.00104 0.01264
O32 -0.00618 -0.00357 0.00901
O33 -0.00039 0.00672 0.02444
O34 -0.00343 0.00001 0.00550
O35 -0.01121 0.00379 0.01140
O36 0.00484 0.00160 0.01949
As1 -0.00947 0.00305 0.04802
As2 0.01989 -0.01045 0.04022
As3 -0.00083 -0.00279 -0.10865
As4 0.00302 0.00505 -0.02126
As5 0.01187 0.01145 -0.01767
As6 0.00895 -0.00544 -0.03412
Eu1 -0.00093 0.00813 0.00532
Eu2 -0.00394 -0.00399 -0.03572
W1 0.05129 0.00512 -0.00605
W2 -0.03710 0.02410 0.84588
W3 -0.00269 -0.00090 -0.01427
W4 -0.00073 -0.00636 -0.03058
W5 -0.00092 -0.00265 -0.02791
W6 -0.00198 0.00349 -0.02788

W2 moved by -0.00088 0.00000 0.01497
O1 0.00390 -0.01890 -0.01491
O2 -0.00569 0.01391 0.01125
O3 -0.00660 -0.04822 0.04247
O4 0.00225 0.01485 -0.01240
O5 0.00623 0.05293 0.04222
O6 -0.00640 -0.01195 0.00930
O7 -0.29622 0.04921 0.29129
O8 0.00077 -0.00188 -0.00002
O9 -0.00747 -0.00748 -0.02157
O10 -0.00029 -0.00730 0.02588
O11 0.00627 0.01208 0.03667
O12 0.21177 -0.02113 0.28253
O13 0.00052 0.00166 0.01212
O14 0.00397 0.00439 0.01754
O15 -0.00306 0.00012 -0.00447
O16 0.03191 -0.00168 0.01505
O17 -0.00228 -0.00042 0.00229
O18 0.03413 -0.00465 0.08754
O19 -0.00249 0.00771 -0.00589
O20 -0.00284 -0.00036 -0.00396
O21 -0.00294 0.00108 -0.00796
O22 -0.00034 -0.00196 -0.00690
O23 -0.00945 -0.00550 -0.00806
O24 -0.00198 0.00138 -0.00461
O25 0.01157 0.00519 -0.01426
O26 -0.00502 0.00085 -0.00741
O27 0.00517 0.00074 -0.00802
O28 -0.00120 -0.00299 -0.01198
O29 -0.00273 0.00476 -0.01758
O30 -0.01205 -0.00401 -0.01315
O31 -0.00643 -0.00089 -0.01369
O32 -0.00165 -0.00394 -0.01189
O33 -0.00184 -0.00179 -0.01232
O34 0.01073 0.00021 -0.01008
O35 0.00167 0.00120 -0.00074
O36 -0.00078 0.00267 -0.02344
As1 0.01819 -0.00789 -0.04903
As2 0.00737 -0.01051 -0.03696
As3 0.00543 0.01348 0.10562
As4 0.00593 -0.00015 0.01963
As5 0.01533 0.00975 0.01994
As6 -0.00429 -0.00532 0.03332
Eu1 0.00334 -0.00132 -0.00493
Eu2 0.00642 -0.00261 0.03617
W1 -0.05177 0.00260 -0.00294
W2 0.04469 -0.02253 -0.84622
W3 -0.00104 -0.00156 0.00597
W4 -0.00096 -0.00139 0.02140
W5 0.00194 -0.00129 0.03788
W6 -0.00172 -0.00116 0.01932

W3 moved by 0.00000 -0.01500 0.00000
O1 -0.04427 -0.05102 -0.00537
O2 -0.00351 0.00521 0.00088
O3 -0.00667 0.00390 -0.00259
O4 -0.00951 -0.12474 -0.00149
O5 -0.00232 0.00396 -0.00117
O6 -0.00460 -0.00684 0.00356
O7 0.00397 -0.00291 -0.00503
O8 0.00211 0.00100 0.00135
O9 -0.00356 0.03437 0.00132
O10 -0.00169 0.00110 0.00318
O11 -0.00387 -0.00146 -0.00637
O12 -0.00453 0.00212 -0.00355
O13 -0.01047 -0.01130 -0.01411
O14 -0.00664 -0.01452 0.00592
O15 -0.00449 0.00206 0.00721
O16 0.00659 0.00494 -0.00017
O17 -0.00422 -0.00237 0.00477
O18 -0.00036 0.02898 -0.01182
O19 -0.00360 0.00509 0.00391
O20 -0.00309 0.00162 0.00075
O21 -0.00131 -0.00393 -0.00103
O22 -0.00203 -0.00131 0.00090
O23 -0.00918 -0.00172 -0.00352
O24 -0.00206 -0.00184 0.00035
O25 0.00493 0.00880 -0.00509
O26 0.07533 -0.05115 0.06381
O27 0.00444 0.00091 0.00095
O28 -0.00113 -0.00119 -0.00195
O29 -0.00145 -0.00011 -0.00246
O30 -0.00368 0.00345 -0.00055
O31 -0.00099 -0.00109 -0.00150
O32 -0.00363 -0.00414 -0.00224
O33 -0.00103 0.00205 0.00463
O34 0.00382 0.00025 -0.00240
O35 0.03647 -0.03900 -0.01846
O36 0.00193 0.00244 -0.00262
As1 0.01931 0.00451 0.00072
As2 0.00716 -0.00599 0.00026
As3 0.02537 -0.27006 0.01741
As4 0.00427 0.00237 0.00049
As5 0.01262 0.01432 0.00559
As6 0.00270 -0.00554 0.00070
Eu1 0.00203 0.00451 0.00261
Eu2 0.02480 -0.00983 0.00398
W1 -0.00349 -0.00282 -0.00590
W2 0.00352 -0.00290 0.00576
W3 -0.09091 0.49335 -0.03945
W4 -0.00052 -0.00352 -0.00232
W5 -0.00067 -0.01138 0.00266
W6 -0.00193 0.00137 -0.00252

W3 moved by 0.00000 0.01500 0.00000
O1 0.04213 0.07008 0.01134
O2 -0.00054 -0.00181 0.00034
O3 -0.01140 0.00193 -0.00121
O4 -0.00093 0.09222 0.01072
O5 -0.00155 0.00159 -0.00187
O6 -0.00151 0.00385 -0.00149
O7 0.00402 -0.00276 -0.00456
O8 0.00290 0.00154 0.00201
O9 0.01309 -0.03574 0.00242
O10 0.00092 0.00014 -0.00247
O11 0.00228 0.00231 0.00351
O12 -0.00192 0.00008 -0.00244
O13 0.00765 0.01280 0.01145
O14 -0.00054 0.02215 -0.00969
O15 0.00216 -0.00696 0.00488
O16 0.00070 -0.00522 -0.00452
O17 -0.00526 -0.00261 0.00583
O18 0.00424 -0.03321 0.00787
O19 -0.00357 0.00519 0.00450
O20 -0.00308 0.00149 0.00129
O21 -0.00254 -0.00166 -0.00204
O22 -0.00199 -0.00144 0.00149
O23 -0.00887 -0.00410 -0.00033
O24 -0.00206 -0.00160 0.00081
O25 0.00304 -0.00309 -0.00439
O26 -0.06865 0.04559 -0.05815
O27 0.00497 0.00049 0.00242
O28 0.00030 -0.00001 0.00266
O29 -0.00010 -0.00077 -0.00039
O30 -0.00277 -0.00570 -0.00537
O31 -0.00036 -0.00084 0.00031
O32 -0.00420 -0.00339 -0.00075
O33 -0.00116 0.00277 0.00713
O34 0.00361 -0.00003 -0.00228
O35 -0.04927 0.04486 0.03204
O36 0.00206 0.00186 -0.00155
As1 -0.01045 -0.00943 -0.00260
As2 0.02026 -0.01519 0.00227
As3 -0.02230 0.28108 -0.01744
As4 0.00463 0.00248 -0.00191
As5 0.01460 0.00684 -0.00301
As6 0.00225 -0.00534 -0.00141
Eu1 0.00041 0.00208 -0.00166
Eu2 -0.02245 0.00315 -0.00329
W1 0.00190 0.01058 -0.00319
W2 -0.00245 0.00686 0.00475
W3 0.09297 -0.48753 0.02269
W4 -0.00118 -0.00417 -0.00647
W5 0.00169 0.00747 0.00745
W6 -0.00173 0.00111 -0.00574

W3 moved by -0.01352 0.00649 0.00001
O1 -0.02463 0.02720 0.00353
O2 0.01193 -0.01705 0.00084
O3 -0.01727 0.00190 -0.00044
O4 -0.03906 0.01772 0.00952
O5 -0.00834 -0.00338 -0.00574
O6 0.01161 0.02232 0.00116
O7 0.00469 -0.00316 -0.00442
O8 0.00291 0.00175 0.00165
O9 0.01167 -0.02180 0.00011
O10 0.01156 0.00391 -0.01525
O11 0.00901 0.00748 0.01629
O12 -0.00365 0.00097 -0.00286
O13 0.00404 0.01186 0.02706
O14 0.00338 0.01156 -0.04455
O15 0.01159 -0.00845 -0.00021
O16 0.00674 -0.00286 -0.00654
O17 -0.00622 -0.00272 0.00662
O18 0.00262 -0.01188 0.00293
O19 -0.00359 0.00531 0.00471
O20 -0.00225 -0.00070 0.00034
O21 -0.00569 -0.00042 -0.00015
O22 -0.00198 -0.00158 0.00174
O23 -0.01259 -0.00538 -0.00013
O24 -0.00138 0.00050 0.00040
O25 -0.00087 -0.00312 0.00043
O26 -0.32040 0.07820 -0.23786
O27 0.00533 0.00020 0.00325
O28 0.00264 -0.00101 0.01065
O29 0.00231 -0.00190 -0.00419
O30 -0.00742 -0.00565 -0.00967
O31 -0.00077 -0.00068 -0.00008
O32 -0.00517 -0.00340 0.00079
O33 -0.00151 0.00320 0.00887
O34 0.00312 -0.00014 -0.00174
O35 -0.42939 0.04972 0.26660
O36 0.00226 0.00206 -0.00103
As1 -0.06850 -0.01417 -0.04222
As2 0.05053 -0.01410 0.03360
As3 -0.01262 0.11536 0.00168
As4 0.00388 0.00116 0.00226
As5 0.02244 0.00891 -0.01421
As6 0.00165 -0.00523 -0.00256
Eu1 -0.00199 -0.00253 -0.00495
Eu2 -0.07926 0.04485 -0.00179
W1 -0.04438 0.00538 0.00682
W2 0.00073 0.00756 0.00418
W3 0.90069 -0.29827 -0.00437
W4 -0.00214 -0.00467 -0.01121
W5 0.01400 0.00387 0.00672
W6 -0.00032 0.00127 -0.00655

W3 moved by 0.01352 -0.00649 -0.00001
O1 0.02097 -0.02301 -0.00086
O2 -0.01588 0.02030 0.00027
O3 -0.00078 0.00397 -0.00336
O4 0.03181 -0.02882 -0.00152
O5 0.00444 0.00885 0.00272
O6 -0.01769 -0.02534 0.00077
O7 0.00328 -0.00249 -0.00512
O8 0.00214 0.00080 0.00180
O9 -0.00273 0.02001 0.00305
O10 -0.01237 -0.00270 0.01605
O11 -0.01049 -0.00656 -0.01897
O12 -0.00269 0.00119 -0.00307
O13 -0.00365 -0.01011 -0.02652
O14 -0.01206 -0.00380 0.04123
O15 -0.01383 0.00369 0.01190
O16 0.00075 0.00265 0.00189
O17 -0.00331 -0.00227 0.00405
O18 0.00126 0.00752 -0.00664
O19 -0.00359 0.00500 0.00375
O20 -0.00393 0.00383 0.00173
O21 0.00185 -0.00515 -0.00287
O22 -0.00205 -0.00120 0.00069
O23 -0.00545 -0.00044 -0.00368
O24 -0.00273 -0.00397 0.00080
O25 0.00880 0.00874 -0.00997
O26 0.30733 -0.07744 0.22111
O27 0.00412 0.00123 0.00012
O28 -0.00348 -0.00021 -0.00982
O29 -0.00399 0.00109 0.00138
O30 0.00118 0.00357 0.00381
O31 -0.00056 -0.00125 -0.00105
O32 -0.00268 -0.00412 -0.00370
O33 -0.00072 0.00169 0.00306
O34 0.00427 0.00036 -0.00290
O35 0.44500 -0.04484 -0.27817
O36 0.00174 0.00223 -0.00305
As1 0.07718 0.00921 0.04125
As2 -0.02299 -0.00709 -0.03077
As3 0.01846 -0.10364 -0.00266
As4 0.00499 0.00370 -0.00370
As5 0.00479 0.01228 0.01662
As6 0.00337 -0.00565 0.00176
Eu1 0.00441 0.00908 0.00567
Eu2 0.08209 -0.05147 0.00208
W1 0.04240 0.00233 -0.01532
W2 0.00015 -0.00358 0.00589
W3 -0.91315 0.29148 0.03657
W4 0.00041 -0.00305 0.00220
W5 -0.01310 -0.00783 0.00333
W6 -0.00334 0.00121 -0.00186

W3 moved by 0.00088 0.00000 -0.01497
O1 0.00024 -0.05183 -0.05104
O2 0.01031 -0.01166 0.00077
O3 -0.01139 -0.00883 0.00818
O4 0.01133 0.04834 -0.03973
O5 -0.00186 0.01629 0.00892
O6 0.00909 0.01606 -0.00225
O7 -0.00220 -0.00147 0.00156
O8 0.01043 0.00453 0.01196
O9 -0.00818 -0.00784 -0.02176
O10 -0.00920 -0.00296 0.01331
O11 0.00804 0.00858 0.02035
O12 0.00157 -0.00021 0.00421
O13 -0.02172 0.00853 -0.08276
O14 -0.02051 0.00535 -0.00383
O15 0.00116 0.00870 -0.03564
O16 0.00107 -0.00157 0.00117
O17 -0.01131 -0.00422 0.01266
O18 0.00211 -0.00341 -0.02269
O19 -0.00426 0.00827 0.01075
O20 -0.00331 0.00276 0.00584
O21 -0.00143 -0.00086 0.00717
O22 -0.00213 -0.00445 0.00739
O23 -0.00810 -0.00523 0.00613
O24 -0.00189 -0.00393 0.00528
O25 0.00227 0.00029 -0.00263
O26 -0.19651 0.05058 -0.26976
O27 0.00896 -0.00226 0.01354
O28 0.00324 0.00031 0.01241
O29 -0.00076 -0.00307 0.01003
O30 -0.00129 0.00155 -0.00085
O31 0.00445 -0.00104 0.01265
O32 -0.00527 -0.00346 0.00938
O33 -0.00130 0.00720 0.02320
O34 -0.00210 -0.00012 0.00379
O35 0.32122 -0.01921 -0.30535
O36 0.00488 0.00162 0.01609
As1 -0.06274 -0.01512 -0.03812
As2 0.02788 -0.00822 -0.05866
As3 0.01286 -0.00402 0.03522
As4 0.00296 0.00466 -0.01863
As5 0.00861 0.01248 -0.02719
As6 0.00190 -0.00401 -0.02354
Eu1 -0.00253 -0.00058 -0.03486
Eu2 -0.00698 0.00081 0.00853
W1 0.02832 0.00116 0.02603
W2 0.00915 0.00079 -0.00456
W3 -0.09975 -0.02829 0.82670
W4 -0.00108 -0.00641 -0.02815
W5 -0.00056 -0.00425 -0.01850
W6 -0.00375 -0.00037 -0.03273

W3 moved by -0.00088 0.00000 0.01497
O1 -0.00393 0.05411 0.05302
O2 -0.01455 0.01528 0.00041
O3 -0.00654 0.01492 -0.01213
O4 -0.01815 -0.05732 0.04755
O5 -0.00194 -0.01095 -0.01203
O6 -0.01547 -0.01954 0.00433
O7 0.01021 -0.00418 -0.01115
O8 -0.00549 -0.00203 -0.00859
O9 0.01735 0.00627 0.02513
O10 0.00849 0.00418 -0.01242
O11 -0.00981 -0.00783 -0.02336
O12 -0.00789 0.00236 -0.01017
O13 0.02400 -0.00739 0.08816
O14 0.01196 0.00216 0.00201
O15 -0.00347 -0.01373 0.04802
O16 0.00628 0.00137 -0.00575
O17 0.00183 -0.00076 -0.00207
O18 0.00188 -0.00091 0.01924
O19 -0.00293 0.00204 -0.00235
O20 -0.00285 0.00035 -0.00385
O21 -0.00241 -0.00456 -0.01010
O22 -0.00192 0.00166 -0.00501
O23 -0.00991 -0.00072 -0.00987
O24 -0.00219 0.00050 -0.00415
O25 0.00587 0.00544 -0.00708
O26 0.18603 -0.04889 0.26294
O27 0.00045 0.00375 -0.01034
O28 -0.00396 -0.00156 -0.01173
O29 -0.00102 0.00240 -0.01327
O30 -0.00515 -0.00373 -0.00517
O31 -0.00589 -0.00087 -0.01395
O32 -0.00251 -0.00407 -0.01238
O33 -0.00097 -0.00233 -0.01137
O34 0.00951 0.00034 -0.00846
O35 -0.31047 0.02221 0.30644
O36 -0.00089 0.00268 -0.02028
As1 0.07348 0.01052 0.03777
As2 -0.00129 -0.01300 0.06220
As3 -0.00753 0.01540 -0.03721
As4 0.00592 0.00012 0.01758
As5 0.01840 0.00874 0.02950
As6 0.00322 -0.00691 0.02292
Eu1 0.00506 0.00725 0.03584
Eu2 0.00997 -0.00757 -0.00752
W1 -0.03038 0.00663 -0.03558
W2 -0.00834 0.00314 0.01454
W3 0.08699 0.02314 -0.82300
W4 -0.00066 -0.00129 0.01932
W5 0.00145 0.00027 0.02882
W6 0.00016 0.00288 0.02460
```

### The modes' shifts

Each relaxed mode's eigenvector was applied to the two cells' dynamical matrices, which gives its frequency in each to first order and keeps the modes paired. The bulk modulus from the two cells is 1.8790/0.02400 = 78.3 GPa. For the highest mode the slope is (1038.90 − 1029.64)/1.8790 = 4.93 cm⁻¹ per GPa, and its Grüneisen parameter, the modulus times the slope over the frequency, is 78.3 × 4.93/1034.7 = 0.37. An error bar is half the difference between the slopes from squeezing and from stretching, so it holds both the noise and the curvature.

| cm⁻¹ | Symmetry | Squeezed | Stretched | Slope (cm⁻¹ per GPa) | Grüneisen parameter | Kinetic energy and motion |
| --- | --- | --- | --- | --- | --- | --- |
| 39.04 | A′ | 39.44 | 38.61 | 0.44 ± 0.02 | 0.89 | W 54%, O 24%, As 22% |
| 44.62 | A″ | 46.33 | 43.11 | 1.71 ± 0.10 | 3.00 | W 47%, O 29%, As 24% |
| 60.03 | A″ | 60.90 | 59.07 | 0.97 ± 0.06 | 1.27 | W 38%, Eu 33%, O 16% |
| 64.19 | A′ | 64.83 | 64.29 | 0.29 ± 0.39 | 0.35 | W 30%, O 27%, Eu 22% |
| 68.28 | A″ | 68.59 | 69.40 | -0.43 ± 0.77 | -0.49 | O 43%, As 27%, W 26% |
| 76.38 | A″ | 77.91 | 74.59 | 1.77 ± 0.16 | 1.81 | W 52%, O 24%, As 22% |
| 76.71 | A′ | 76.79 | 77.02 | -0.12 ± 0.21 | -0.12 | W 41%, O 21%, As 20% |
| 78.66 | A″ | 79.30 | 78.16 | 0.60 ± 0.08 | 0.60 | W 61%, O 20%, As 15% |
| 79.70 | A′ | 80.38 | 79.74 | 0.34 ± 0.38 | 0.33 | W 32%, O 31%, Eu 22% |
| 85.32 | A′ | 86.86 | 84.41 | 1.31 ± 0.33 | 1.20 | W 47%, O 28% |
| 86.16 | A″ | 89.59 | 84.27 | 2.83 ± 0.81 | 2.57 | O 50%, W 40% |
| 87.84 | A′ | 91.34 | 85.83 | 2.93 ± 0.78 | 2.61 | O 49%, W 30% |
| 93.59 | A″ | 95.99 | 91.11 | 2.60 ± 0.05 | 2.17 | W 49%, O 24%, Eu 21% |
| 95.40 | A′ | 95.74 | 95.19 | 0.29 ± 0.07 | 0.24 | W 41%, As 30%, O 25% |
| 99.24 | A″ | 100.54 | 98.31 | 1.19 ± 0.19 | 0.94 | Eu 34%, W 28%, O 23% |
| 107.68 | A′ | 109.99 | 105.66 | 2.30 ± 0.15 | 1.67 | W 42%, Eu 25%, O 24% |
| 111.62 | A″ | 112.91 | 110.52 | 1.27 ± 0.10 | 0.89 | O 34%, As 23%, Eu 23% |
| 118.35 | A′ | 120.30 | 116.69 | 1.92 ± 0.15 | 1.27 | W 41%, O 29%, As 21% |
| 119.54 | A″ | 120.76 | 117.83 | 1.56 ± 0.27 | 1.02 | O 40%, As 29%, W 25% |
| 123.75 | A″ | 126.85 | 121.16 | 3.03 ± 0.27 | 1.92 | Eu 45%, O 20%, As 19% |
| 126.53 | A′ | 131.60 | 121.57 | 5.34 ± 0.05 | 3.30 | Eu 41%, O 30%, As 21% |
| 126.66 | A″ | 129.27 | 124.27 | 2.66 ± 0.11 | 1.64 | W 58%, O 25%, As 15% |
| 135.65 | A′ | 138.52 | 133.07 | 2.90 ± 0.15 | 1.67 | O 34%, Eu 32%, W 24% |
| 137.14 | A″ | 137.75 | 136.76 | 0.53 ± 0.12 | 0.30 | O 55%, W 38% |
| 139.41 | A′ | 142.35 | 136.88 | 2.91 ± 0.21 | 1.64 | W 37%, O 37%, As 19% |
| 149.20 | A″ | 151.54 | 146.86 | 2.49 ± 0.02 | 1.31 | Eu 53%, O 26% |
| 150.45 | A′ | 151.50 | 148.60 | 1.55 ± 0.43 | 0.80 | O 42%, W 34% |
| 152.26 | A″ | 153.11 | 151.95 | 0.62 ± 0.29 | 0.32 | O 51%, W 23%, As 22% |
| 152.75 | A′ | 154.68 | 151.19 | 1.86 ± 0.19 | 0.95 | O 54%, W 20%, As 19% |
| 161.56 | A′ | 162.91 | 160.59 | 1.24 ± 0.20 | 0.60 | O 70% |
| 162.47 | A′ | 163.96 | 160.84 | 1.66 ± 0.09 | 0.80 | O 48%, W 19%, Eu 18% |
| 163.56 | A″ | 164.61 | 163.12 | 0.79 ± 0.33 | 0.38 | O 78% |
| 165.81 | A″ | 168.58 | 161.92 | 3.55 ± 0.61 | 1.67 | O 43%, As 25%, W 19% |
| 175.50 | A″ | 176.69 | 174.43 | 1.20 ± 0.06 | 0.54 | O 64%, W 19%, As 16% |
| 177.78 | A′ | 179.34 | 176.36 | 1.59 ± 0.07 | 0.70 | O 72%, As 16% |
| 179.27 | A″ | 180.46 | 178.52 | 1.03 ± 0.24 | 0.45 | O 76% |
| 185.22 | A′ | 186.26 | 184.64 | 0.86 ± 0.24 | 0.36 | O 73% |
| 189.11 | A″ | 190.16 | 188.13 | 1.08 ± 0.05 | 0.45 | O 63%, As 17%, W 17% |
| 190.85 | A′ | 192.28 | 189.15 | 1.67 ± 0.16 | 0.68 | O 62%, As 19%, W 18% |
| 206.09 | A′ | 208.73 | 203.63 | 2.71 ± 0.08 | 1.03 | O 81% |
| 206.31 | A″ | 208.26 | 204.74 | 1.87 ± 0.20 | 0.71 | O 79%, As 17% |
| 211.15 | A′ | 212.84 | 209.80 | 1.62 ± 0.18 | 0.60 | O 76%, As 20% |
| 218.26 | A″ | 219.79 | 216.72 | 1.63 ± 0.01 | 0.59 | O 69%, As 16% |
| 220.31 | A′ | 220.61 | 219.99 | 0.33 ± 0.02 | 0.12 | O 70%, W 18% |
| 224.17 | A″ | 224.97 | 223.82 | 0.61 ± 0.24 | 0.21 | O 84% |
| 226.73 | A″ | 228.16 | 225.67 | 1.33 ± 0.20 | 0.46 | O 79% |
| 227.31 | A′ | 228.08 | 226.51 | 0.83 ± 0.03 | 0.29 | O 78% |
| 231.76 | A′ | 232.97 | 230.69 | 1.21 ± 0.08 | 0.41 | O 72%, As 15% |
| 233.44 | A″ | 234.15 | 232.88 | 0.68 ± 0.09 | 0.23 | O 80% |
| 237.32 | A′ | 239.35 | 235.44 | 2.08 ± 0.07 | 0.69 | O 62%, As 23%, W 15% |
| 238.95 | A″ | 240.32 | 237.96 | 1.26 ± 0.20 | 0.41 | O 74% |
| 244.42 | A′ | 244.76 | 244.43 | 0.17 ± 0.19 | 0.06 | O 80% |
| 244.73 | A″ | 246.62 | 243.06 | 1.89 ± 0.12 | 0.61 | O 60%, As 23% |
| 255.28 | A′ | 256.39 | 254.41 | 1.05 ± 0.14 | 0.32 | O 86% |
| 256.02 | A″ | 256.70 | 255.60 | 0.58 ± 0.14 | 0.18 | O 88% |
| 258.27 | A′ | 257.70 | 259.03 | -0.71 ± 0.11 | -0.21 | O 87% |
| 259.86 | A″ | 260.66 | 259.26 | 0.75 ± 0.10 | 0.23 | O 85% |
| 266.08 | A′ | 266.93 | 265.43 | 0.80 ± 0.11 | 0.23 | O 87% |
| 272.51 | A″ | 274.36 | 270.90 | 1.84 ± 0.12 | 0.53 | O 90% |
| 274.08 | A′ | 275.53 | 271.43 | 2.18 ± 0.66 | 0.62 | O 94% |
| 280.25 | A″ | 281.01 | 279.62 | 0.74 ± 0.07 | 0.21 | O 89% |
| 284.35 | A′ | 284.61 | 284.25 | 0.19 ± 0.09 | 0.05 | O 88% |
| 285.85 | A″ | 287.77 | 284.12 | 1.94 ± 0.09 | 0.53 | O 83% |
| 289.74 | A″ | 290.17 | 289.42 | 0.39 ± 0.07 | 0.11 | O 87% |
| 290.81 | A′ | 292.87 | 288.64 | 2.25 ± 0.07 | 0.61 | O 87% |
| 299.51 | A′ | 301.55 | 297.42 | 2.20 ± 0.04 | 0.58 | O 86% |
| 302.23 | A″ | 304.38 | 299.96 | 2.36 ± 0.08 | 0.61 | O 85% |
| 310.68 | A′ | 312.91 | 308.51 | 2.34 ± 0.03 | 0.59 | O 78%, As 17% |
| 318.13 | A″ | 320.88 | 314.97 | 3.15 ± 0.24 | 0.77 | O 70%, As 20% |
| 320.69 | A′ | 321.88 | 318.63 | 1.73 ± 0.48 | 0.42 | O 80%, As 15% |
| 332.31 | A″ | 334.57 | 330.44 | 2.20 ± 0.20 | 0.52 | O 93% |
| 333.39 | A′ | 335.08 | 331.61 | 1.85 ± 0.06 | 0.43 | O 83% |
| 338.09 | A″ | 338.60 | 336.30 | 1.22 ± 0.69 | 0.28 | O 82% |
| 340.87 | A′ | 342.20 | 339.75 | 1.31 ± 0.11 | 0.30 | O 77%, As 17% |
| 342.81 | A″ | 343.40 | 342.37 | 0.55 ± 0.09 | 0.12 | O 74%, As 20% |
| 351.01 | A′ | 351.22 | 350.73 | 0.26 ± 0.04 | 0.06 | O 84% |
| 351.04 | A″ | 351.38 | 350.22 | 0.62 ± 0.26 | 0.14 | O 80% |
| 355.75 | A′ | 355.94 | 355.18 | 0.40 ± 0.21 | 0.09 | O 85% |
| 358.26 | A″ | 358.81 | 357.84 | 0.52 ± 0.07 | 0.11 | O 86% |
| 359.96 | A′ | 361.10 | 359.07 | 1.08 ± 0.14 | 0.24 | O 89% |
| 367.28 | A″ | 367.81 | 366.87 | 0.50 ± 0.07 | 0.11 | O 76% |
| 369.16 | A″ | 370.48 | 367.90 | 1.37 ± 0.03 | 0.29 | O 87% |
| 372.43 | A′ | 373.53 | 371.45 | 1.11 ± 0.06 | 0.23 | O 80% |
| 380.82 | A′ | 382.22 | 379.44 | 1.48 ± 0.02 | 0.30 | O 76% |
| 382.52 | A″ | 384.00 | 381.18 | 1.50 ± 0.07 | 0.31 | O 82% |
| 384.62 | A″ | 385.08 | 383.79 | 0.69 ± 0.20 | 0.14 | O 90% |
| 389.54 | A′ | 389.88 | 389.09 | 0.42 ± 0.07 | 0.08 | O 86% |
| 391.72 | A′ | 395.12 | 388.45 | 3.55 ± 0.07 | 0.71 | O 89% |
| 391.87 | A″ | 393.83 | 389.79 | 2.15 ± 0.07 | 0.43 | O 83% |
| 397.92 | A″ | 399.11 | 396.70 | 1.28 ± 0.02 | 0.25 | O 76%, As 15% |
| 400.97 | A′ | 403.10 | 398.86 | 2.26 ± 0.01 | 0.44 | O 82% |
| 401.86 | A′ | 403.29 | 400.38 | 1.55 ± 0.04 | 0.30 | O 70%, As 22% |
| 405.11 | A″ | 406.87 | 403.30 | 1.90 ± 0.04 | 0.37 | O 70%, As 22% |
| 409.18 | A′ | 411.95 | 406.38 | 2.96 ± 0.03 | 0.57 | O 70%, As 21% |
| 419.11 | A″ | 423.86 | 414.59 | 4.93 ± 0.11 | 0.92 | O 75%, As 17% |
| 425.89 | A′ | 429.38 | 422.57 | 3.63 ± 0.08 | 0.67 | O 78%, As 17% |
| 427.80 | A″ | 431.33 | 424.48 | 3.65 ± 0.10 | 0.67 | O 81%, As 15% |
| 439.29 | A′ | 443.78 | 434.78 | 4.79 ± 0.03 | 0.85 | O 86% |
| 442.35 | A″ | 447.04 | 437.36 | 5.15 ± 0.18 | 0.91 | O 89% |
| 456.00 | A′ | 462.27 | 449.76 | 6.66 ± 0.01 | 1.14 | O 88% |
| 456.88 | A″ | 463.28 | 450.65 | 6.72 ± 0.07 | 1.15 | O 89% |
| 492.28 | A′ | 496.53 | 488.03 | 4.52 ± 0.03 | 0.72 | O 87% |
| 494.13 | A″ | 498.35 | 489.90 | 4.50 ± 0.03 | 0.71 | O 88% |
| 504.34 | A″ | 508.85 | 499.79 | 4.82 ± 0.05 | 0.75 | O 80% |
| 504.63 | A′ | 509.31 | 499.92 | 4.99 ± 0.04 | 0.77 | O 81% |
| 508.00 | A′ | 513.91 | 501.84 | 6.42 ± 0.17 | 0.99 | O 95% |
| 509.99 | A″ | 516.07 | 503.75 | 6.55 ± 0.12 | 1.01 | O 94% |
| 540.89 | A′ | 546.26 | 535.45 | 5.76 ± 0.07 | 0.83 | O 84% |
| 541.19 | A″ | 546.62 | 535.77 | 5.78 ± 0.02 | 0.84 | O 85% |
| 560.14 | A′ | 565.28 | 554.94 | 5.50 ± 0.05 | 0.77 | O 83% |
| 561.17 | A″ | 566.48 | 555.81 | 5.68 ± 0.06 | 0.79 | O 83%, As 15% |
| 732.87 | A′ | 732.37 | 733.24 | -0.46 ± 0.06 | -0.05 | O 86%; stretches As–O |
| 735.15 | A″ | 734.92 | 735.23 | -0.16 ± 0.08 | -0.02 | O 86%; stretches As–O |
| 753.80 | A′ | 758.76 | 748.28 | 5.58 ± 0.33 | 0.58 | O 88%; stretches As–O |
| 753.92 | A″ | 758.85 | 748.42 | 5.56 ± 0.33 | 0.58 | O 88%; stretches As–O |
| 760.86 | A′ | 762.37 | 758.54 | 2.04 ± 0.45 | 0.21 | O 89%; stretches As–O |
| 760.97 | A″ | 762.45 | 758.67 | 2.01 ± 0.45 | 0.21 | O 89%; stretches As–O |
| 798.16 | A″ | 800.10 | 794.96 | 2.74 ± 0.69 | 0.27 | O 89%; stretches As–O |
| 798.32 | A′ | 800.25 | 795.08 | 2.75 ± 0.71 | 0.27 | O 89%; stretches As–O |
| 804.63 | A′ | 808.31 | 800.03 | 4.41 ± 0.51 | 0.43 | O 89%; stretches As–O and W–O |
| 812.19 | A″ | 815.73 | 807.63 | 4.31 ± 0.56 | 0.42 | O 89%; stretches As–O and W–O |
| 813.97 | A′ | 817.98 | 809.21 | 4.67 ± 0.42 | 0.45 | O 87%; stretches As–O and W–O |
| 817.52 | A″ | 821.02 | 813.09 | 4.22 ± 0.52 | 0.40 | O 86%; stretches As–O |
| 820.77 | A′ | 824.38 | 816.28 | 4.31 ± 0.49 | 0.41 | O 88%; stretches As–O |
| 823.59 | A″ | 827.65 | 818.46 | 4.89 ± 0.60 | 0.46 | O 89%; stretches W–O and As–O |
| 854.75 | A″ | 858.66 | 850.09 | 4.56 ± 0.42 | 0.42 | O 90%; stretches W–O |
| 857.50 | A′ | 861.88 | 852.40 | 5.05 ± 0.41 | 0.46 | O 90%; stretches W–O |
| 865.96 | A″ | 869.36 | 861.84 | 4.00 ± 0.40 | 0.36 | O 89%; stretches W–O and As–O |
| 871.82 | A′ | 875.03 | 867.83 | 3.83 ± 0.44 | 0.34 | O 89%; stretches W–O and As–O |
| 885.27 | A′ | 888.85 | 880.88 | 4.24 ± 0.45 | 0.38 | O 89%; stretches W–O |
| 892.57 | A′ | 895.67 | 888.97 | 3.56 ± 0.29 | 0.31 | O 88%; stretches W–O |
| 898.98 | A″ | 902.97 | 894.40 | 4.57 ± 0.33 | 0.40 | O 89%; stretches W–O |
| 905.09 | A′ | 907.09 | 902.61 | 2.39 ± 0.27 | 0.21 | O 88%; stretches W–O |
| 906.45 | A″ | 909.03 | 903.15 | 3.13 ± 0.40 | 0.27 | O 88%; stretches W–O |
| 921.85 | A″ | 925.66 | 917.29 | 4.46 ± 0.42 | 0.38 | O 94%; stretches W–O and As–O |
| 927.51 | A′ | 931.28 | 922.98 | 4.42 ± 0.43 | 0.37 | O 94%; stretches W–O |
| 932.40 | A″ | 935.10 | 929.19 | 3.15 ± 0.29 | 0.26 | O 96%; stretches W–O and As–O |
| 936.78 | A′ | 940.92 | 931.89 | 4.80 ± 0.42 | 0.40 | O 95%; stretches As–O |
| 953.21 | A″ | 956.46 | 949.41 | 3.75 ± 0.31 | 0.31 | O 96%; stretches W–O and As–O |
| 963.16 | A′ | 967.98 | 957.79 | 5.42 ± 0.32 | 0.44 | O 96%; stretches As–O and W–O |
| 978.33 | A″ | 983.06 | 973.34 | 5.17 ± 0.16 | 0.41 | O 92%; stretches W–O |
| 983.36 | A′ | 987.75 | 978.65 | 4.84 ± 0.20 | 0.39 | O 94%; stretches W–O |
| 999.20 | A″ | 1002.53 | 995.39 | 3.80 ± 0.28 | 0.30 | O 91%; stretches W–O and As–O |
| 1009.39 | A″ | 1013.39 | 1004.92 | 4.51 ± 0.27 | 0.35 | O 92%; stretches W–O |
| 1010.10 | A′ | 1013.05 | 1006.64 | 3.41 ± 0.30 | 0.26 | O 94%; stretches W–O |
| 1032.04 | A′ | 1036.15 | 1027.11 | 4.81 ± 0.46 | 0.37 | O 95%; stretches W–O |
| 1034.72 | A″ | 1038.90 | 1029.64 | 4.93 ± 0.50 | 0.37 | O 94%; stretches W–O and As–O |

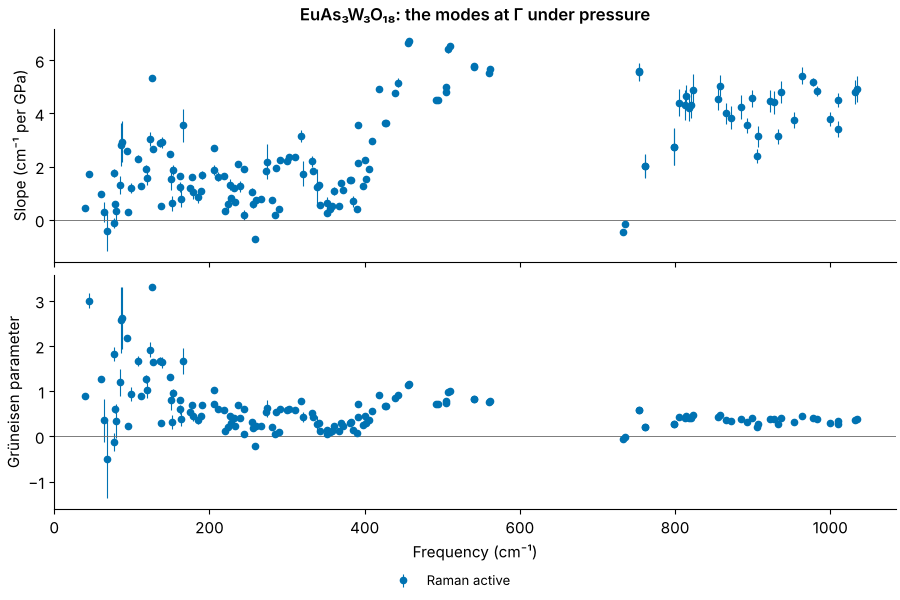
The slope with pressure (top) and the Grüneisen parameter (bottom) of each mode at Γ of polymorph S1 of EuAs3W3O18. An error bar is half the difference between the slopes from squeezing and from stretching.

The error bars are numerical, and rounded up. They leave out the functional's own error, which is usually the larger, and all effects of temperature.


```
Our DFT code, r²SCAN+rVV10+U with spin, the forces in the squeezed cell: 50 atoms (Cc at rest), 5×5×2 k-points, 500 eV, 53 s (median of 151 runs) on one NVIDIA GB200 GPU
Our DFT code, r²SCAN+rVV10+U with spin, the forces in the stretched cell: 50 atoms (Cc at rest), 5×5×2 k-points, 500 eV, 46 s (median of 151 runs) on one NVIDIA GB200 GPU
```

## The linear electro-optic effect: polymorph S1 of EuAs3W3O18

The modes are from r²SCAN+rVV10 with a Hubbard U of 3.07 eV on Eu, and the response to a field from HSE06, in our DFT code. The log of the vibrations tells of the spins and the U.

A field changes the inverse of ε∞ by r times the field, which is the linear electro-optic effect. In a field too fast for the crystal to change its shape, r has two parts. The electrons' is −4d/n⁴ along a principal axis, from the second-harmonic tensor d that was calculated for the second harmonics, in HSE06. In pm/V, with the light's pairs xx, yy, zz, yz, xz and xy as rows and the field along x, y and z as columns, it is:

```
-0.545   0.000  -0.097
-0.031   0.000  -0.257
-0.077   0.000  -0.239
 0.000  -0.280   0.000
-0.089   0.000  -0.070
 0.000  -0.025   0.000
```

The ions' part comes from modes that both carry a dipole p and have a Raman tensor R. A field E moves the mode by p·E/ω², which changes ε∞ by 4πR/V times that. The dipoles and tensors are those calculated for the infrared and Raman spectra. The tensors are from frozen modes in HSE06, in version 0.2.0. Each mode gives the following to r₁₁, the largest entry of the whole, and to its own largest entry, in pm/V:

| cm⁻¹ | Symmetry | Size of p (e/√amu) | Size of R (Å²/√amu) | To r₁₁ | Its largest |
| --- | --- | --- | --- | --- | --- |
| 39.0 | A′ | 0.0811 | 0.109 | 0.0466 | 0.1584 |
| 44.6 | A″ | 0.0572 | 0.053 | 0.0000 | 0.0392 |
| 60.0 | A″ | 0.0282 | 0.120 | 0.0000 | 0.0245 |
| 64.2 | A′ | 0.0976 | 0.373 | -0.2074 | 0.2074 |
| 68.3 | A″ | 0.1297 | 0.220 | 0.0000 | 0.1628 |
| 76.4 | A″ | 0.0023 | 0.162 | 0.0000 | 0.0016 |
| 76.7 | A′ | 0.1677 | 0.065 | 0.0023 | 0.0473 |
| 78.7 | A″ | 0.0395 | 0.146 | 0.0000 | 0.0255 |
| 79.7 | A′ | 0.2211 | 0.204 | -0.2677 | 0.2677 |
| 85.3 | A′ | 0.1976 | 0.259 | -0.0170 | 0.2099 |
| 86.2 | A″ | 0.1881 | 0.154 | 0.0000 | 0.1059 |
| 87.8 | A′ | 0.1575 | 0.151 | 0.0352 | 0.0813 |
| 93.6 | A″ | 0.1618 | 0.095 | 0.0000 | 0.0378 |
| 95.4 | A′ | 0.1199 | 0.376 | -0.1155 | 0.1224 |
| 99.2 | A″ | 0.0060 | 0.131 | 0.0000 | 0.0018 |
| 107.7 | A′ | 0.3379 | 0.573 | 0.1727 | 0.3618 |
| 111.6 | A″ | 0.0546 | 0.339 | 0.0000 | 0.0320 |
| 118.4 | A′ | 0.1986 | 0.761 | -0.2966 | 0.2966 |
| 119.5 | A″ | 0.0539 | 0.083 | 0.0000 | 0.0069 |
| 123.8 | A″ | 0.0645 | 0.146 | 0.0000 | 0.0171 |
| 126.5 | A′ | 0.6094 | 0.396 | -0.2301 | 0.2694 |
| 126.7 | A″ | 0.0002 | 0.208 | 0.0000 | 0.0001 |
| 135.7 | A′ | 0.3852 | 0.967 | 0.0180 | 0.6082 |
| 137.1 | A″ | 0.1515 | 0.195 | 0.0000 | 0.0427 |
| 139.4 | A′ | 0.1054 | 0.692 | 0.0399 | 0.1181 |
| 149.2 | A″ | 0.1250 | 0.355 | 0.0000 | 0.0432 |
| 150.4 | A′ | 0.2817 | 0.897 | -0.0990 | 0.3433 |
| 152.3 | A″ | 0.1353 | 0.121 | 0.0000 | 0.0181 |
| 152.7 | A′ | 0.5121 | 0.118 | -0.0611 | 0.0611 |
| 161.6 | A′ | 0.2421 | 0.247 | -0.0008 | 0.0501 |
| 162.5 | A′ | 0.3043 | 0.681 | 0.0750 | 0.2074 |
| 163.6 | A″ | 0.2634 | 0.400 | 0.0000 | 0.1127 |
| 165.8 | A″ | 0.1826 | 0.101 | 0.0000 | 0.0176 |
| 175.5 | A″ | 0.0847 | 0.255 | 0.0000 | 0.0178 |
| 177.8 | A′ | 0.2878 | 0.718 | -0.0061 | 0.1542 |
| 179.3 | A″ | 0.0531 | 0.381 | 0.0000 | 0.0169 |
| 185.2 | A′ | 0.4206 | 0.483 | -0.1637 | 0.1637 |
| 189.1 | A″ | 0.0849 | 0.260 | 0.0000 | 0.0132 |
| 190.8 | A′ | 0.0803 | 0.500 | -0.0107 | 0.0246 |
| 206.1 | A′ | 0.2700 | 0.524 | -0.0096 | 0.1059 |
| 206.3 | A″ | 0.4135 | 0.904 | 0.0000 | 0.1867 |
| 211.2 | A′ | 0.3101 | 0.378 | -0.0055 | 0.0861 |
| 218.3 | A″ | 0.2404 | 0.341 | 0.0000 | 0.0449 |
| 220.3 | A′ | 0.4336 | 0.531 | -0.0408 | 0.1283 |
| 224.2 | A″ | 0.1261 | 0.467 | 0.0000 | 0.0290 |
| 226.7 | A″ | 0.6983 | 1.116 | 0.0000 | 0.3712 |
| 227.3 | A′ | 0.1669 | 0.498 | -0.0298 | 0.0305 |
| 231.8 | A′ | 0.2961 | 0.529 | 0.0016 | 0.0556 |
| 233.4 | A″ | 1.1587 | 1.431 | 0.0000 | 0.7726 |
| 237.3 | A′ | 0.1388 | 0.657 | 0.0103 | 0.0460 |
| 239.0 | A″ | 0.5650 | 0.995 | 0.0000 | 0.2812 |
| 244.4 | A′ | 0.3097 | 0.345 | 0.0006 | 0.0466 |
| 244.7 | A″ | 1.5703 | 1.185 | 0.0000 | 0.7072 |
| 255.3 | A′ | 0.3144 | 0.728 | 0.0170 | 0.0911 |
| 256.0 | A″ | 1.1849 | 0.974 | 0.0000 | 0.4381 |
| 258.3 | A′ | 0.3242 | 0.405 | -0.0005 | 0.0619 |
| 259.9 | A″ | 0.1549 | 1.494 | 0.0000 | 0.0841 |
| 266.1 | A′ | 0.3997 | 0.729 | -0.1257 | 0.1257 |
| 272.5 | A″ | 0.3584 | 0.703 | 0.0000 | 0.0924 |
| 274.1 | A′ | 0.2623 | 0.674 | 0.0311 | 0.0546 |
| 280.2 | A″ | 0.1954 | 1.264 | 0.0000 | 0.0882 |
| 284.3 | A′ | 0.3377 | 0.391 | 0.0065 | 0.0483 |
| 285.9 | A″ | 0.2065 | 1.177 | 0.0000 | 0.0812 |
| 289.7 | A″ | 0.4118 | 0.264 | 0.0000 | 0.0346 |
| 290.8 | A′ | 0.2955 | 0.578 | 0.0081 | 0.0494 |
| 299.5 | A′ | 0.3802 | 1.511 | -0.0873 | 0.1701 |
| 302.2 | A″ | 0.2211 | 0.988 | 0.0000 | 0.0625 |
| 310.7 | A′ | 0.3627 | 0.640 | -0.0445 | 0.0809 |
| 318.1 | A″ | 0.1820 | 1.425 | 0.0000 | 0.0683 |
| 320.7 | A′ | 0.7066 | 0.738 | 0.0224 | 0.1121 |
| 332.3 | A″ | 0.1631 | 0.600 | 0.0000 | 0.0242 |
| 333.4 | A′ | 0.1507 | 2.069 | -0.0037 | 0.1098 |
| 338.1 | A″ | 0.0296 | 0.364 | 0.0000 | 0.0024 |
| 340.9 | A′ | 0.1569 | 0.553 | -0.0003 | 0.0286 |
| 342.8 | A″ | 0.1507 | 0.532 | 0.0000 | 0.0172 |
| 351.0 | A′ | 0.4671 | 0.439 | 0.0136 | 0.0411 |
| 351.0 | A″ | 0.0652 | 0.884 | 0.0000 | 0.0132 |
| 355.8 | A′ | 0.6332 | 1.731 | -0.3252 | 0.3252 |
| 358.3 | A″ | 0.1735 | 1.513 | 0.0000 | 0.0420 |
| 360.0 | A′ | 0.4801 | 0.809 | 0.0005 | 0.0890 |
| 367.3 | A″ | 0.0950 | 0.578 | 0.0000 | 0.0085 |
| 369.2 | A″ | 0.1643 | 0.754 | 0.0000 | 0.0249 |
| 372.4 | A′ | 0.1985 | 1.732 | 0.0411 | 0.0554 |
| 380.8 | A′ | 0.4169 | 1.573 | 0.0768 | 0.1071 |
| 382.5 | A″ | 0.1299 | 0.419 | 0.0000 | 0.0096 |
| 384.6 | A″ | 0.2314 | 0.227 | 0.0000 | 0.0075 |
| 389.5 | A′ | 0.0241 | 1.245 | 0.0021 | 0.0050 |
| 391.7 | A′ | 0.1768 | 1.542 | -0.0206 | 0.0494 |
| 391.9 | A″ | 0.1696 | 0.630 | 0.0000 | 0.0183 |
| 397.9 | A″ | 0.1417 | 0.480 | 0.0000 | 0.0101 |
| 401.0 | A′ | 0.8197 | 0.506 | -0.0063 | 0.0866 |
| 401.9 | A′ | 0.4892 | 1.761 | -0.1003 | 0.1087 |
| 405.1 | A″ | 0.1360 | 0.961 | 0.0000 | 0.0186 |
| 409.2 | A′ | 0.4116 | 1.604 | -0.0497 | 0.0911 |
| 419.1 | A″ | 0.1192 | 1.118 | 0.0000 | 0.0216 |
| 425.9 | A′ | 0.3229 | 1.169 | -0.0066 | 0.0451 |
| 427.8 | A″ | 0.5206 | 0.451 | 0.0000 | 0.0312 |
| 439.3 | A′ | 0.5489 | 1.667 | -0.0522 | 0.1043 |
| 442.3 | A″ | 0.0719 | 0.761 | 0.0000 | 0.0080 |
| 456.0 | A′ | 0.3210 | 1.358 | 0.0287 | 0.0443 |
| 456.9 | A″ | 0.1604 | 0.080 | 0.0000 | 0.0013 |
| 492.3 | A′ | 0.8403 | 1.540 | 0.0722 | 0.1271 |
| 494.1 | A″ | 0.6000 | 0.812 | 0.0000 | 0.0539 |
| 504.3 | A″ | 0.3449 | 0.870 | 0.0000 | 0.0261 |
| 504.6 | A′ | 0.1536 | 1.221 | 0.0068 | 0.0182 |
| 508.0 | A′ | 0.8709 | 3.503 | -0.3849 | 0.3849 |
| 510.0 | A″ | 0.1656 | 0.571 | 0.0000 | 0.0099 |
| 540.9 | A′ | 1.0053 | 2.576 | -0.0296 | 0.2896 |
| 541.2 | A″ | 0.1570 | 0.554 | 0.0000 | 0.0085 |
| 560.1 | A′ | 0.4976 | 1.512 | -0.0707 | 0.0707 |
| 561.2 | A″ | 0.2666 | 0.785 | 0.0000 | 0.0169 |
| 732.9 | A′ | 0.5234 | 3.635 | 0.0388 | 0.1113 |
| 735.1 | A″ | 0.9014 | 1.209 | 0.0000 | 0.0416 |
| 753.8 | A′ | 0.2285 | 1.739 | 0.0060 | 0.0144 |
| 753.9 | A″ | 1.1786 | 0.837 | 0.0000 | 0.0396 |
| 760.9 | A′ | 0.1719 | 1.180 | 0.0031 | 0.0120 |
| 761.0 | A″ | 2.3108 | 3.024 | 0.0000 | 0.2963 |
| 798.2 | A″ | 1.5917 | 3.209 | 0.0000 | 0.2037 |
| 798.3 | A′ | 0.3265 | 2.553 | -0.0148 | 0.0409 |
| 804.6 | A′ | 1.0785 | 7.040 | 0.0021 | 0.2684 |
| 812.2 | A″ | 0.4977 | 0.346 | 0.0000 | 0.0071 |
| 814.0 | A′ | 1.1208 | 3.727 | 0.0230 | 0.1537 |
| 817.5 | A″ | 0.5575 | 1.273 | 0.0000 | 0.0291 |
| 820.8 | A′ | 1.6151 | 2.211 | -0.1071 | 0.1071 |
| 823.6 | A″ | 0.7774 | 1.789 | 0.0000 | 0.0524 |
| 854.8 | A″ | 0.0221 | 3.217 | 0.0000 | 0.0020 |
| 857.5 | A′ | 0.6054 | 8.805 | -0.1862 | 0.1862 |
| 866.0 | A″ | 0.6389 | 2.792 | 0.0000 | 0.0617 |
| 871.8 | A′ | 1.9647 | 4.666 | -0.4377 | 0.4377 |
| 885.3 | A′ | 0.8121 | 4.144 | -0.0088 | 0.1383 |
| 892.6 | A′ | 1.5388 | 5.180 | 0.0046 | 0.2698 |
| 899.0 | A″ | 0.4117 | 0.319 | 0.0000 | 0.0032 |
| 905.1 | A′ | 1.7257 | 3.877 | 0.1685 | 0.1685 |
| 906.4 | A″ | 0.1601 | 1.505 | 0.0000 | 0.0074 |
| 921.8 | A″ | 0.7615 | 0.660 | 0.0000 | 0.0118 |
| 927.5 | A′ | 0.2091 | 3.182 | -0.0023 | 0.0238 |
| 932.4 | A″ | 0.1780 | 0.944 | 0.0000 | 0.0050 |
| 936.8 | A′ | 0.7231 | 2.165 | 0.0084 | 0.0522 |
| 953.2 | A″ | 0.4159 | 1.226 | 0.0000 | 0.0160 |
| 963.2 | A′ | 0.7494 | 2.514 | -0.0109 | 0.0452 |
| 978.3 | A″ | 0.4369 | 0.493 | 0.0000 | 0.0054 |
| 983.4 | A′ | 0.4832 | 8.418 | -0.0955 | 0.1203 |
| 999.2 | A″ | 0.1257 | 2.435 | 0.0000 | 0.0067 |
| 1009.4 | A″ | 0.3132 | 1.314 | 0.0000 | 0.0080 |
| 1010.1 | A′ | 0.0284 | 7.575 | -0.0028 | 0.0056 |
| 1032.0 | A′ | 0.3185 | 1.970 | 0.0017 | 0.0174 |
| 1034.7 | A″ | 0.4872 | 1.052 | 0.0000 | 0.0098 |

Together with the electrons' part, the tensor at zero strain is:

```
-3.295   0.000   0.045
-0.303   0.000  -0.710
 0.139   0.000  -0.887
 0.000  -0.970   0.000
 0.288   0.000  -0.445
 0.000  -1.488   0.000
```

So r₁₁ is -0.545 from the electrons plus -2.750 from the ions, or -3.295 pm/V. The estimate for d gives an error of 0.006, an error of 0.404 Å² in each atom's Raman slopes 0.230, the tests of the frequencies 0.001 and the error of ε∞ 0.045, which is 0.234 in quadrature. A slow field also strains the crystal, which adds a part that isn't included. The light's frequency is taken as zero.

The entries depend on the axes, which are the Cartesian ones of the relaxed cell. Over all directions the largest coefficient is 3.32, with the light polarised along (1.00, 0.00, -0.09) and the field along (-1.00, 0.00, 0.03).

### A check with other Raman tensors

The tensors above were kept so that r agrees with the Raman spectrum. Averaged over the symmetry, they are these slopes of the cell's polarisability in Å², for a shift of one atom of each site along each axis, as xx, yy, zz, yz, xz and xy:

```
O1 x 2.734 5.383 0.960 1.043 -0.557 -0.324
O1 y -0.484 -4.927 1.382 -2.935 1.005 3.132
O1 z 0.306 -0.872 0.207 -0.732 0.738 0.512
O2 x 3.403 5.371 0.729 0.583 0.718 -0.774
O2 y -0.314 -7.347 0.092 -1.207 1.715 0.622
O2 z 1.225 -0.021 -0.215 0.117 0.782 -0.821
O3 x 3.518 6.653 1.417 -1.076 1.160 -0.820
O3 y -0.416 -6.108 1.437 3.649 -0.194 3.280
O3 z 1.279 3.513 1.366 -0.688 0.770 -1.234
O4 x 0.856 3.401 0.044 -0.721 -1.017 0.417
O4 y 0.410 4.765 -2.260 -4.147 -1.084 1.540
O4 z -0.521 -2.802 -1.190 0.027 0.501 -0.388
O5 x 1.179 3.338 0.299 1.159 0.992 0.577
O5 y 0.140 6.739 -1.752 3.992 0.454 2.012
O5 z 0.430 2.811 0.597 0.593 0.671 0.629
O6 x 1.569 3.235 0.479 -0.128 -0.147 -0.772
O6 y -1.577 3.662 -0.610 -2.906 -2.069 -0.774
O6 z -1.176 -4.914 -2.142 -0.209 0.620 -0.090
O7 x -10.418 -8.013 -5.286 -1.618 5.085 2.247
O7 y 2.037 1.962 1.355 2.212 -1.524 -2.907
O7 z 3.615 4.078 7.753 1.388 -4.315 -1.095
O8 x -7.202 -6.202 -4.392 -1.779 -4.997 -2.887
O8 y -1.408 -2.556 -1.292 -2.485 -1.441 -3.077
O8 z -2.862 -4.236 -8.777 -2.094 -4.338 -1.163
O9 x -6.073 -3.105 -4.497 -1.908 -2.152 -1.451
O9 y 0.351 0.677 -0.355 -1.003 -1.071 -1.994
O9 z -0.500 1.205 -1.514 -2.038 -2.821 -1.408
O10 x -4.913 -1.234 -4.311 1.547 0.011 -0.258
O10 y 0.122 -1.000 -0.303 0.738 0.998 -1.624
O10 z -0.259 1.369 1.607 -1.544 -2.321 0.897
O11 x -1.746 -2.228 -1.075 0.383 1.402 0.477
O11 y -0.508 -0.266 1.603 2.067 0.807 -0.504
O11 z 1.395 1.405 8.650 3.300 1.227 1.361
O12 x 10.697 5.531 5.822 -2.430 5.817 -2.897
O12 y -1.910 -1.746 -0.662 2.513 -1.220 2.797
O12 z 5.052 4.274 9.146 -2.022 4.619 -1.580
O13 x -8.766 -0.298 -4.079 0.546 -3.013 -0.205
O13 y -1.032 -1.169 -0.622 0.100 -0.179 -1.369
O13 z -3.580 2.845 -3.844 -0.107 -4.821 0.435
O14 x -3.502 1.482 0.430 0.424 -1.596 0.356
O14 y 0.539 0.180 0.127 -0.754 0.002 -0.563
O14 z -6.333 -1.798 -6.221 0.116 1.973 0.351
O15 x -0.840 -0.418 -0.401 -0.115 -2.517 0.808
O15 y 1.175 3.369 2.983 -3.875 -0.553 0.092
O15 z -4.119 -7.600 -13.490 4.167 0.335 -0.546
O16 x -19.214 -7.867 -3.584 -0.868 4.213 0.356
O16 y 0.124 -1.314 -0.011 0.709 -0.046 -3.170
O16 z 9.490 3.783 3.206 0.163 -4.072 -0.542
O17 x 11.831 7.129 4.702 -1.802 -5.964 2.561
O17 y 1.376 1.583 0.397 -2.106 -1.420 2.852
O17 z -4.018 -4.005 -6.586 1.395 4.536 -1.518
O18 x -3.227 -3.660 0.088 -0.260 0.584 0.361
O18 y 0.950 1.634 0.701 0.494 -0.017 -1.094
O18 z 1.335 -1.838 9.345 -0.646 2.604 -0.836
As1 x 6.049 -5.214 3.241 -0.470 2.672 -0.269
As1 y 0.982 0.502 -0.434 0.779 0.735 0.402
As1 z 2.036 2.161 -2.547 -2.592 0.061 -0.547
As2 x 3.618 -8.356 4.255 -1.562 -2.022 0.411
As2 y 0.253 -2.822 0.909 -3.499 0.227 -2.002
As2 z 4.883 -5.026 4.752 0.542 -0.478 -0.191
As3 x 1.606 -4.851 4.145 0.934 2.950 1.773
As3 y 0.925 -0.855 -0.118 3.817 0.127 -2.199
As3 z -0.010 3.273 -7.311 0.988 -1.473 1.676
Eu1 x -2.667 -0.465 -1.056 0.999 -0.129 0.905
Eu1 y 1.984 3.565 1.403 0.224 1.000 -0.261
Eu1 z 1.534 1.725 1.076 0.216 0.343 -0.588
W1 x 16.803 4.989 2.403 0.010 -2.233 -0.285
W1 y -0.472 0.490 -1.916 3.574 -0.796 5.522
W1 z -4.079 1.505 7.893 -2.508 3.587 0.868
W2 x 7.133 6.893 -1.051 3.073 -10.436 -0.095
W2 y -1.433 1.628 0.205 -5.581 1.181 -0.547
W2 z -11.446 -2.971 -11.714 1.372 -0.349 3.209
W3 x -2.425 -1.494 0.719 -2.643 11.175 -0.575
W3 y -0.459 1.656 -0.507 5.631 -1.695 -0.167
W3 z 6.323 2.136 9.954 -0.300 1.620 -3.148
```

With them the tensor at zero strain, in pm/V, is:

```
-2.813   0.000  -0.064
-0.365   0.000  -0.692
-0.033   0.000  -0.871
 0.000  -0.939   0.000
 0.428   0.000  -0.448
 0.000  -1.528   0.000
```

So they differ from the spectrum's by 5.2% in root mean square, have an estimated error of 10.9% of their largest entry, and give r₁₁ = -2.81, which is 14.6% from the first value.

The error bars are numerical, and rounded up. They leave out the functional's own error, which is usually the larger, and all effects of temperature.

For polymorph S1 of EuAs3W3O18, the program warns that its third-order run isn't converged in its k-points, as a finer mesh didn't fit in the GPU's memory, and that the Raman and second-harmonic tensors of that run may each be off by about 11%; the program warns that it left out part of an open shell's relaxation, as too slow or unstable, so its third-order tensors aren't the fully static ones, and may be far off; the program warns that a resonance of an open shell makes its tensors uncertain; the program warns that its k-mesh lacks the crystal's full symmetry, which costs accuracy, though the tensors were averaged over the symmetry afterwards.

## Optical properties of EuAs3W3O18 in polymorph S1

It is one ordered structure, in space group Cc.

#### Set-up

The cell has 50 atoms, and these vectors in Å, which fix the axes x, y and z and all fractional coordinates: a₁ = (0.0000, -6.4349, 0.0000); a₂ = (-6.6877, 3.2174, -0.0217); a₃ = (0.8769, 0.0000, -15.2799). The ground state is that of r²SCAN+rVV10 in VASP, at 600 eV on a 3×3×1 mesh, with 424 valence electrons. A Hubbard U − J of 7.5 eV on the f shell of Eu is added, as calculated in VASP for this composition, chosen within the range tried to match HSE06's gap, and the structure is kept as it was relaxed, without a U and with the relaxation's own spins. The spins are in the lowest collinear order that was found for a cell of 50 atoms, with opposed sublattices.

```
       N       E                     dE             d eps       ncg     rms          rms(c)
DAV:   1     0.132259959180E+05    0.13226E+05   -0.14045E+05  7408   0.578E+03
DAV:   2     0.357803524170E+04   -0.96480E+04   -0.87851E+04  4456   0.169E+03
DAV:   3    -0.229516263624E+03   -0.38076E+04   -0.35078E+04  5664   0.629E+02
DAV:   4    -0.936351548866E+03   -0.70684E+03   -0.68176E+03  6008   0.280E+02
DAV:   5    -0.983740514295E+03   -0.47389E+02   -0.46583E+02  6192   0.778E+01
DAV:   6    -0.986307545185E+03   -0.25670E+01   -0.25425E+01  6864   0.165E+01    0.131E+02
DAV:   7    -0.797032978015E+03    0.18927E+03   -0.71863E+01  7536   0.419E+01    0.113E+02
DAV:   8    -0.784655060281E+03    0.12378E+02   -0.10688E+02  7456   0.614E+01    0.979E+01
DAV:   9    -0.786903711102E+03   -0.22487E+01   -0.10850E+01  6288   0.138E+01    0.631E+01
DAV:  10    -0.787789491982E+03   -0.88578E+00   -0.31693E+00  7448   0.786E+00    0.347E+01
DAV:  11    -0.788629571112E+03   -0.84008E+00   -0.14303E+00  7088   0.523E+00    0.184E+01
DAV:  12    -0.788173723698E+03    0.45585E+00   -0.18132E+00  7752   0.692E+00    0.679E+00
DAV:  13    -0.788222500178E+03   -0.48776E-01   -0.18126E-01  7144   0.154E+00    0.388E+00
DAV:  14    -0.788222193726E+03    0.30645E-03   -0.47672E-02  8208   0.110E+00    0.263E+00
DAV:  15    -0.788226535667E+03   -0.43419E-02   -0.18270E-02  7984   0.578E-01    0.135E+00
DAV:  16    -0.788229986997E+03   -0.34513E-02   -0.10144E-02  7952   0.688E-01    0.979E-01
DAV:  17    -0.788233728671E+03   -0.37417E-02   -0.46380E-03  7904   0.405E-01    0.251E-01
DAV:  18    -0.788235044211E+03   -0.13155E-02   -0.18985E-03  7800   0.193E-01    0.292E-01
DAV:  19    -0.788234785091E+03    0.25912E-03   -0.58311E-04  7536   0.896E-02    0.298E-01
DAV:  20    -0.788237280319E+03   -0.24952E-02   -0.40690E-04  6888   0.245E-01    0.262E-01
DAV:  21    -0.788241292061E+03   -0.40117E-02   -0.76292E-04  6664   0.384E-01    0.230E-01
DAV:  22    -0.788240985865E+03    0.30620E-03   -0.41252E-04  5984   0.896E-02    0.283E-01
DAV:  23    -0.788241046636E+03   -0.60771E-04   -0.44149E-05  3840   0.276E-02    0.290E-01
DAV:  24    -0.788246280520E+03   -0.52339E-02   -0.12944E-03  6352   0.560E-01    0.273E-01
DAV:  25    -0.788251160320E+03   -0.48798E-02   -0.23374E-03  6280   0.630E-01    0.351E-01
DAV:  26    -0.788253340614E+03   -0.21803E-02   -0.16875E-03  6744   0.356E-01    0.474E-01
DAV:  27    -0.788256997837E+03   -0.36572E-02   -0.29544E-03  5768   0.790E-01    0.386E-01
DAV:  28    -0.788258317201E+03   -0.13194E-02   -0.25197E-03  6736   0.439E-01    0.433E-01
DAV:  29    -0.788258653827E+03   -0.33663E-03   -0.96892E-04  6320   0.197E-01    0.493E-01
DAV:  30    -0.788258774427E+03   -0.12060E-03   -0.12989E-04  5248   0.761E-02    0.514E-01
DAV:  31    -0.788259150387E+03   -0.37596E-03   -0.20995E-04  4728   0.216E-01    0.386E-01
DAV:  32    -0.788259261206E+03   -0.11082E-03   -0.17640E-04  5096   0.117E-01    0.348E-01
DAV:  33    -0.788259310791E+03   -0.49585E-04   -0.90332E-05  4368   0.582E-02    0.310E-01
DAV:  34    -0.788259315626E+03   -0.48344E-05   -0.17500E-05  3296   0.191E-02
   1 F= -.78825932E+03 E0= -.78825932E+03  d E =-.120343E-43  mag=    -0.0000
```

Its density was then held while many empty bands were found on other meshes. ε₂ is the sum of the squared dipoles of all the vertical transitions at each energy, broadened by Gaussians of 0.1 eV, since tetrahedra need too much memory in so large a cell. This treats electrons and holes as independent, so it has no excitons, no local fields and no transitions that need a phonon. These are the optical run's main settings.

```
ENCUT = 600
NBANDS = 403
ISMEAR = 0
SIGMA = 0.1
ISPIN = 2
LDAU = True
LDAUL = -1 -1 3 -1
LDAUU = 0.0 0.0 7.5 0.0
METAGGA = R2SCAN
LUSE_VDW = True
BPARAM = 11.95
CPARAM = 0.0093
ICHARG = 11
LOPTICS = True
OMEGAMAX = 120
NEDOS = 12001
CSHIFT = 1e-06
```

#### Convergence

On the 2×2×1 mesh VASP's real part begins with the static tensor:

```
  frequency dependent      REAL DIELECTRIC FUNCTION (independent particle, no local field effects) density-density
     E(ev)        X           Y           Z
    0.000000    4.397445    4.063352    4.117961
```

On the 3×3×1 mesh VASP's real part begins with the static tensor:

```
  frequency dependent      REAL DIELECTRIC FUNCTION (independent particle, no local field effects) density-density
     E(ev)        X           Y           Z
    0.000000    4.383534    3.990220    4.113394
```

| Mesh | Distinct points | Bands | Complete to (eV) | Least direct gap (eV) | ε₁(0) along x | Along y | Along z | Mean |
| --- | --- | --- | --- | --- | --- | --- | --- | --- |
| 2×2×1 | 3 | 416 | 25.25 | 3.368 | 4.397 | 4.063 | 4.118 | 4.193 |
| 3×3×1 | 4 | 416 | 25.14 | 3.419 | 4.383 | 3.990 | 4.113 | 4.162 |

A run is complete up to its top band's lowest level, measured from the valence top. VASP rounds the number of bands up to suit its processors, so two meshes can have unlike numbers. The finer mesh is the one used from here on. As a check, the static limit was also summed directly from the dipoles at the mesh's points, as ε = 1 + (8π e²/V) Σ w r²/ΔE, where r² is the squared dipole as a mean over x, y and z, with e² = 14.400 eV Å, V = 657.69 Å³ and w each point's weight with its spins. That gives 4.162, against 4.162 from VASP. Up to 23 eV, where both runs are complete, this sum is 4.044 on the coarser mesh and 4.014 on the finer. The table shows how this sum and the oscillator strengths build up with the transitions' energy.

| Up to (eV) | ε₁(0) so far | Electrons' worth of strength |
| --- | --- | --- |
| 4 | 1.022 | 0.15 |
| 5 | 1.343 | 3.47 |
| 6 | 1.945 | 12.15 |
| 7 | 2.305 | 19.31 |
| 8 | 2.530 | 25.30 |
| 9 | 2.766 | 33.48 |
| 10 | 2.998 | 43.47 |
| 11 | 3.205 | 54.31 |
| 12 | 3.364 | 64.29 |
| 14 | 3.564 | 80.24 |
| 16 | 3.699 | 94.63 |
| 18 | 3.815 | 110.60 |
| 20 | 3.911 | 127.06 |
| 22 | 3.983 | 142.26 |
| 24 | 4.039 | 156.25 |
| 26 | 4.080 | 168.53 |
| 28 | 4.108 | 177.95 |
| 30 | 4.123 | 184.01 |
| all | 4.162 | 219.32 |

A complete set of bands would give about the cell's 424 electrons, so 205 are missing, all in transitions above 25.14 eV. One electron's strength at the energy ΔE adds (4π e² ħ²/mV)/ΔE² = 2.10 eV²/ΔE² to the static permittivity. So the permittivity here is too low, by at most 205 × 2.10/25.14² = 0.68, and by less as far as those transitions lie higher.

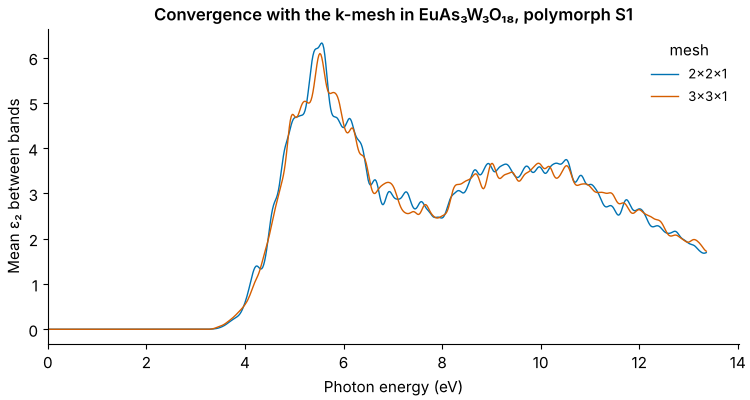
The mean ε₂ of transitions between bands on each k-mesh, as calculated, with no shift and no further smoothing.

#### The gap

The band edges were sought on the finer mesh and in a further run at the held density, at Γ and at the points where the band edges lay without a U. These are VASP's levels in eV round the gap, where the edges and the least direct gap lie.

```
 spin component 1
 k-point     2 :       0.0000    0.0000    0.0000
  band No.  band energies     occupation
    211       1.7122      1.00000
    212       1.8395      1.00000
    213       5.2907      0.00000
    214       5.4958      0.00000
 spin component 2
 k-point     3 :       0.5000    0.0000    0.0000
  band No.  band energies     occupation
    211       1.6846      1.00000
    212       1.8042      1.00000
    213       5.1718      0.00000
    214       5.2783      0.00000
```

So r²SCAN+rVV10+U has the valence top at Γ, spin 1 and the conduction bottom at (0.5, 0, 0), spin 2, and its gap is 5.1718 − 1.8395 = 3.332 eV. The least direct gap is 3.368 eV, at (0.5, 0, 0), spin 2.

A semilocal functional tends to make gaps too narrow, so the levels were calculated again in the hybrid HSE06, with no U. A gap needs fewer k-points than a spectrum does. It was run at 500 eV on a 3×2×1 mesh, with the points where the band edges lay without a U added at no weight where the mesh lacks them. r²SCAN+U was run first with the same settings and no rVV10, to give the starting orbitals and a gap to compare with.

```
 spin component 1
 k-point     1 :       0.0000    0.0000    0.0000
  band No.  band energies     occupation
    211       1.7267      1.00000
    212       1.8532      1.00000
    213       5.2925      0.00000
    214       5.5143      0.00000
 k-point     2 :       0.3333    0.0000    0.0000
  band No.  band energies     occupation
    211       1.7152      1.00000
    212       1.8192      1.00000
    213       5.2565      0.00000
    214       5.2957      0.00000
 k-point     3 :       0.0000    0.5000    0.0000
  band No.  band energies     occupation
    211       1.6419      1.00000
    212       1.7940      1.00000
    213       5.2938      0.00000
    214       5.5384      0.00000
 k-point     4 :       0.3333    0.5000    0.0000
  band No.  band energies     occupation
    211       1.6895      1.00000
    212       1.8044      1.00000
    213       5.2403      0.00000
    214       5.3073      0.00000
 k-point     5 :       0.5000    0.0000    0.0000
  band No.  band energies     occupation
    211       1.7006      1.00000
    212       1.8073      1.00000
    213       5.2035      0.00000
    214       5.2731      0.00000
 spin component 2
 k-point     1 :       0.0000    0.0000    0.0000
  band No.  band energies     occupation
    211       1.7267      1.00000
    212       1.8532      1.00000
    213       5.2925      0.00000
    214       5.5143      0.00000
 k-point     2 :       0.3333    0.0000    0.0000
  band No.  band energies     occupation
    211       1.7148      1.00000
    212       1.8266      1.00000
    213       5.2445      0.00000
    214       5.3090      0.00000
 k-point     3 :       0.0000    0.5000    0.0000
  band No.  band energies     occupation
    211       1.6419      1.00000
    212       1.7940      1.00000
    213       5.2938      0.00000
    214       5.5384      0.00000
 k-point     4 :       0.3333    0.5000    0.0000
  band No.  band energies     occupation
    211       1.6893      1.00000
    212       1.7969      1.00000
    213       5.2545      0.00000
    214       5.2896      0.00000
 k-point     5 :       0.5000    0.0000    0.0000
  band No.  band energies     occupation
    211       1.6990      1.00000
    212       1.8182      1.00000
    213       5.1874      0.00000
    214       5.2913      0.00000
```

Its gap is 5.1874 − 1.8532 = 3.334 eV, and its least direct gap among these few points 3.369 eV. The hybrid then took these settings and cycles.

```
ENCUT = 500
NBANDS = 240
ISPIN = 2
GGA = PE
LHFCALC = True
HFSCREEN = 0.20787
PRECFOCK = Fast
```

```
       N       E                     dE             d eps       ncg     rms          rms(c)
DAV:   1    -0.524525652161E+03   -0.52453E+03   -0.14027E+01  7568   0.263E+01    0.148E+02
DAV:   2    -0.524671578807E+03   -0.14593E+00   -0.17785E+00  7536   0.582E+00    0.143E+02
DAV:   3    -0.524637852114E+03    0.33727E-01   -0.16937E-01  8224   0.194E+00    0.118E+02
DAV:   4    -0.524626018030E+03    0.11834E-01   -0.36317E-02  7264   0.736E-01    0.894E+01
DAV:   5    -0.524619408757E+03    0.66093E-02   -0.11473E-02  6848   0.431E-01    0.667E+01
DAV:   6    -0.524616413153E+03    0.29956E-02   -0.33659E-03  4096   0.271E-01    0.501E+01
DAV:   7    -0.524615083811E+03    0.13293E-02   -0.32121E-03  4176   0.189E-01    0.376E+01
DAV:   8    -0.524614368570E+03    0.71524E-03   -0.89655E-04  3360   0.168E-01    0.282E+01
DAV:   9    -0.524613999048E+03    0.36952E-03   -0.64377E-04  3040   0.140E-01
   1 F= -.52461400E+03 E0= -.52461400E+03  d E =-.113595E-25  mag=     0.0000
```

These are its levels at every point that was run.

```
 spin component 1
 k-point     1 :       0.0000    0.0000    0.0000
  band No.  band energies     occupation
    211       0.9652      1.00000
    212       1.1007      1.00000
    213       4.3170      0.00000
    214       5.8772      0.00000
 k-point     2 :       0.3333    0.0000    0.0000
  band No.  band energies     occupation
    211       0.9586      1.00000
    212       1.0610      1.00000
    213       4.3137      0.00000
    214       5.6337      0.00000
 k-point     3 :       0.0000    0.5000    0.0000
  band No.  band energies     occupation
    211       0.8808      1.00000
    212       1.0365      1.00000
    213       4.3198      0.00000
    214       5.8983      0.00000
 k-point     4 :       0.3333    0.5000    0.0000
  band No.  band energies     occupation
    211       0.9336      1.00000
    212       1.0513      1.00000
    213       4.3161      0.00000
    214       5.6211      0.00000
 k-point     5 :       0.5000    0.0000    0.0000
  band No.  band energies     occupation
    211       0.9473      1.00000
    212       1.0472      1.00000
    213       4.3128      0.00000
    214       5.5671      0.00000
 spin component 2
 k-point     1 :       0.0000    0.0000    0.0000
  band No.  band energies     occupation
    211       0.9652      1.00000
    212       1.1007      1.00000
    213       4.3170      0.00000
    214       5.8772      0.00000
 k-point     2 :       0.3333    0.0000    0.0000
  band No.  band energies     occupation
    211       0.9591      1.00000
    212       1.0736      1.00000
    213       4.3150      0.00000
    214       5.6268      0.00000
 k-point     3 :       0.0000    0.5000    0.0000
  band No.  band energies     occupation
    211       0.8808      1.00000
    212       1.0365      1.00000
    213       4.3198      0.00000
    214       5.8983      0.00000
 k-point     4 :       0.3333    0.5000    0.0000
  band No.  band energies     occupation
    211       0.9311      1.00000
    212       1.0386      1.00000
    213       4.3148      0.00000
    214       5.6259      0.00000
 k-point     5 :       0.5000    0.0000    0.0000
  band No.  band energies     occupation
    211       0.9460      1.00000
    212       1.0647      1.00000
    213       4.3144      0.00000
    214       5.5606      0.00000
```

The valence top lies at Γ in spin 1 and the conduction bottom at (0.5, 0, 0) in spin 1, so the gap is 4.3128 − 1.1007 = 3.212 eV. Among these points the least direct gap is 3.216 eV, at Γ. At the same settings the hybrid thus changes the gap by -0.122 eV. Those settings, with no rVV10, a lower cutoff and fewer points, take the gap from r²SCAN+rVV10+U's 3.332 to 3.334 eV, which no error bar here covers. Against the gap of the spectrum's own bands, HSE06's lies 3.3323 − 3.2121 = 0.1202 eV lower. Moving all their empty levels down by that puts their least direct gap at 3.368 − 0.120 = 3.25 eV.

U was chosen so that r²SCAN+U gives HSE06's gap in this composition, so the two gaps agree largely by construction.

These are the gaps within each spin, from the levels of those two runs.

| Spin | r²SCAN+U (eV) | HSE06 (eV) | Change |
| --- | --- | --- | --- |
| 1 | 3.350 | 3.212 | -0.138 |
| 2 | 3.334 | 3.214 | -0.120 |

For an error bar both were run again on a 2×2×1 mesh. First r²SCAN+U, then HSE06:

```
 spin component 1
 k-point     1 :       0.0000    0.0000    0.0000
  band No.  band energies     occupation
    211       1.7259      1.00000
    212       1.8518      1.00000
    213       5.2886      0.00000
    214       5.5150      0.00000
 spin component 2
 k-point     2 :       0.5000    0.0000    0.0000
  band No.  band energies     occupation
    211       1.6981      1.00000
    212       1.8170      1.00000
    213       5.1873      0.00000
    214       5.2898      0.00000
```

```
 spin component 1
 k-point     1 :       0.0000    0.0000    0.0000
  band No.  band energies     occupation
    211       0.9645      1.00000
    212       1.0996      1.00000
    213       4.3155      0.00000
    214       5.8776      0.00000
 spin component 1
 k-point     2 :       0.5000    0.0000    0.0000
  band No.  band energies     occupation
    211       0.9466      1.00000
    212       1.0461      1.00000
    213       4.3114      0.00000
    214       5.5673      0.00000
```

Here the gaps are 5.1873 − 1.8518 = 3.335 eV and 4.3114 − 1.0996 = 3.212 eV, so the hybrid's change is -0.124 eV. HSE06's gaps on the two meshes differ by |3.2121 − 3.2118| = 0.0003 eV.

Heavy atoms' orbitals make up part of the band edges, but the run with spin–orbit coupling gave no result, because the electrons didn't settle.

#### Which transitions are allowed

A transition's oscillator strength along an axis is f = ΔE |r|² / (ħ²/2m), with r the dipole between its two states, read from VASP's file WAVEDER. It is added up over degenerate levels, for one spin. ħ²/2m is 3.810 eV Å². Here and below, physical constants are CODATA's. V1 is the highest filled band and C1 the lowest empty one. Here a transition counts as allowed if f reaches 0.05 along some axis, as forbidden if it stays under 0.001, and as weak in between. These are the lowest at the points of the further run, among those from at most the 11 highest filled bands to at most the 7 lowest empty ones, with r²SCAN+rVV10+U's own energies.

At (0.333, 0, 0):

| ΔE (eV) | Spin | From | To | r² along x, y, z (Å²) | f along x | f along y | f along z | Kind |
| --- | --- | --- | --- | --- | --- | --- | --- | --- |
| 3.419 | 2 | V1 (O p 96%) | C1 (W d 49%, Eu f 25% and O p 17%) | 0.0020, 0.0036, 0.0005 | 0.0018 | 0.0033 | 0.0004 | weak |
| 3.439 | 1 | V1 (O p 96%) | C1 (W d 47%, Eu f 27% and O p 16%) | 0.0027, 0.0022, 0.0018 | 0.0024 | 0.0020 | 0.0016 | weak |
| 3.480 | 1 | V1 (O p 96%) | C2 (Eu f 59% and W d 27%) | 0.0022, 0.0031, 0.0031 | 0.0020 | 0.0029 | 0.0028 | weak |
| 3.488 | 2 | V1 (O p 96%) | C2 (Eu f 69% and W d 20%) | 0.0026, 0.0021, 0.0014 | 0.0024 | 0.0019 | 0.0012 | weak |
| 3.527 | 2 | V1 (O p 96%) | C3 (W d 58% and O p 22%) | 0.0002, 0.0002, 0.0024 | 0.0002 | 0.0001 | 0.0022 | weak |
| 3.531 | 2 | V2 (O p 94%) | C1 (W d 49%, Eu f 25% and O p 17%) | 0.0029, 0.0025, 0.0007 | 0.0027 | 0.0023 | 0.0007 | weak |
| 3.539 | 1 | V1 (O p 96%) | C3 (W d 53%, O p 20% and Eu f 18%) | 0.0001, 0.0002, 0.0013 | 0.0001 | 0.0002 | 0.0012 | weak |
| 3.544 | 1 | V2 (O p 94%) | C1 (W d 47%, Eu f 27% and O p 16%) | 0.0072, 0.0045, 0.0001 | 0.0067 | 0.0042 | 0.0001 | weak |
| 3.585 | 1 | V2 (O p 94%) | C2 (Eu f 59% and W d 27%) | 0.0027, 0.0056, 0.0001 | 0.0026 | 0.0052 | 0.0001 | weak |
| 3.599 | 2 | V3 (O p 95%) | C1 (W d 49%, Eu f 25% and O p 17%) | 0.0030, 0.0073, 0.0023 | 0.0028 | 0.0069 | 0.0022 | weak |
| 3.600 | 2 | V2 (O p 94%) | C2 (Eu f 69% and W d 20%) | 0.0004, 0.0013, 0.0016 | 0.0004 | 0.0013 | 0.0015 | weak |
| 3.610 | 1 | V3 (O p 95%) | C1 (W d 47%, Eu f 27% and O p 16%) | 0.0043, 0.0076, 0.0010 | 0.0041 | 0.0072 | 0.0009 | weak |

At Γ:

| ΔE (eV) | Spin | From | To | r² along x, y, z (Å²) | f along x | f along y | f along z | Kind |
| --- | --- | --- | --- | --- | --- | --- | --- | --- |
| 3.451 | 1 | V1 (O p 96%) | C1 (Eu f 96%) | 0.0001, 0.0000, 0.0008 | 0.0001 | 0.0000 | 0.0008 | forbidden |
| 3.451 | 2 | V1 (O p 96%) | C1 (Eu f 96%) | 0.0001, 0.0000, 0.0008 | 0.0001 | 0.0000 | 0.0008 | forbidden |
| 3.579 | 1 | V2 (O p 94%) | C1 (Eu f 96%) | 0.0016, 0.0004, 0.0020 | 0.0015 | 0.0004 | 0.0019 | weak |
| 3.579 | 2 | V2 (O p 94%) | C1 (Eu f 96%) | 0.0016, 0.0004, 0.0020 | 0.0015 | 0.0004 | 0.0019 | weak |
| 3.656 | 1 | V1 (O p 96%) | C2 (W d 70% and O p 21%) | 0.0000, 0.0001, 0.0001 | 0.0000 | 0.0001 | 0.0001 | forbidden |
| 3.656 | 2 | V1 (O p 96%) | C2 (W d 70% and O p 21%) | 0.0000, 0.0001, 0.0001 | 0.0000 | 0.0001 | 0.0001 | forbidden |
| 3.665 | 1 | V3 (O p 97%) | C1 (Eu f 96%) | 0.0006, 0.0000, 0.0001 | 0.0006 | 0.0000 | 0.0001 | forbidden |
| 3.665 | 2 | V3 (O p 97%) | C1 (Eu f 96%) | 0.0006, 0.0000, 0.0001 | 0.0006 | 0.0000 | 0.0001 | forbidden |
| 3.696 | 1 | V4 (O p 97%) | C1 (Eu f 96%) | 0.0004, 0.0017, 0.0005 | 0.0004 | 0.0016 | 0.0005 | weak |
| 3.696 | 2 | V4 (O p 97%) | C1 (Eu f 96%) | 0.0004, 0.0017, 0.0005 | 0.0004 | 0.0016 | 0.0005 | weak |
| 3.720 | 1 | V1 (O p 96%) | C3 (W d 69% and O p 23%) | 0.0026, 0.0000, 0.0076 | 0.0025 | 0.0001 | 0.0074 | weak |
| 3.720 | 2 | V1 (O p 96%) | C3 (W d 69% and O p 23%) | 0.0026, 0.0000, 0.0076 | 0.0025 | 0.0001 | 0.0074 | weak |

At (0.5, 0, 0):

| ΔE (eV) | Spin | From | To | r² along x, y, z (Å²) | f along x | f along y | f along z | Kind |
| --- | --- | --- | --- | --- | --- | --- | --- | --- |
| 3.368 | 2 | V1 (O p 96%) | C1 (W d 57%, O p 20% and Eu f 11%) | 0.0001, 0.0023, 0.0003 | 0.0001 | 0.0020 | 0.0003 | weak |
| 3.394 | 1 | V1 (O p 96%) | C1 (W d 60% and O p 21%) | 0.0007, 0.0013, 0.0009 | 0.0006 | 0.0011 | 0.0008 | weak |
| 3.469 | 1 | V1 (O p 96%) | C2 (Eu f 46%, W d 35% and O p 13%) | 0.0001, 0.0002, 0.0042 | 0.0001 | 0.0002 | 0.0038 | weak |
| 3.474 | 2 | V1 (O p 96%) | C2 (W d 46%, Eu f 30% and O p 16%) | 0.0003, 0.0001, 0.0009 | 0.0002 | 0.0001 | 0.0008 | forbidden |
| 3.487 | 2 | V2 (O p 94%) | C1 (W d 57%, O p 20% and Eu f 11%) | 0.0001, 0.0004, 0.0007 | 0.0001 | 0.0003 | 0.0006 | forbidden |
| 3.501 | 1 | V2 (O p 94%) | C1 (W d 60% and O p 21%) | 0.0005, 0.0013, 0.0000 | 0.0005 | 0.0012 | 0.0000 | weak |
| 3.508 | 2 | V1 (O p 96%) | C3 (Eu f 63% and W d 23%) | 0.0010, 0.0002, 0.0015 | 0.0009 | 0.0002 | 0.0014 | weak |
| 3.522 | 1 | V1 (O p 96%) | C3 (Eu f 50%, W d 32% and O p 12%) | 0.0002, 0.0002, 0.0000 | 0.0002 | 0.0002 | 0.0000 | forbidden |
| 3.557 | 2 | V3 (O p 95%) | C1 (W d 57%, O p 20% and Eu f 11%) | 0.0040, 0.0021, 0.0023 | 0.0037 | 0.0019 | 0.0022 | weak |
| 3.567 | 1 | V3 (O p 95%) | C1 (W d 60% and O p 21%) | 0.0045, 0.0005, 0.0019 | 0.0042 | 0.0005 | 0.0018 | weak |
| 3.577 | 1 | V2 (O p 94%) | C2 (Eu f 46%, W d 35% and O p 13%) | 0.0003, 0.0030, 0.0003 | 0.0003 | 0.0028 | 0.0002 | weak |
| 3.586 | 2 | V4 (O p 96%) | C1 (W d 57%, O p 20% and Eu f 11%) | 0.0000, 0.0000, 0.0002 | 0.0000 | 0.0000 | 0.0002 | forbidden |

The lowest transition, at (0.5, 0, 0), goes from O p 96% to W d 57%, O p 20% and Eu f 11%. It is weak, with f = 0.002 along y. None of the transitions listed is allowed.

#### The spectrum

These are rows of VASP's imaginary part, every 0.1 eV and then every 0.5, on the 3×3×1 mesh, from just under the gap, before any shift.

```
  frequency dependent IMAGINARY DIELECTRIC FUNCTION (independent particle, no local field effects) density-density
     E(ev)      X         Y         Z
    3.100000    0.000000    0.000000    0.000000
    3.200000    0.000096    0.000086    0.000029
    3.300000    0.004849    0.003150    0.001632
    3.400000    0.042601    0.022041    0.018237
    3.500000    0.095771    0.061443    0.047834
    3.600000    0.163213    0.143281    0.064177
    3.700000    0.211778    0.274547    0.125165
    3.800000    0.242118    0.497951    0.157258
    3.900000    0.327784    0.723419    0.201989
    4.000000    0.471141    0.864150    0.316156
    4.100000    0.720021    1.115076    0.434637
    4.200000    0.935499    1.661273    0.511998
    4.300000    1.012538    2.109067    0.720081
    4.400000    1.359629    2.644623    1.055202
    4.500000    1.829945    3.025895    1.446415
    4.600000    2.452956    3.485062    1.901555
    4.700000    3.262999    3.406528    2.494191
    4.800000    3.761331    3.962654    2.866363
    4.900000    4.630452    4.989981    3.830753
    5.000000    5.001994    4.979851    4.200477
    5.100000    5.179023    5.015690    4.119211
    5.200000    5.553526    5.062770    4.460227
    5.300000    5.700945    4.640897    4.615355
    5.400000    6.529301    4.599407    4.919787
    5.500000    8.770546    4.213077    5.343371
    5.600000    8.550888    3.683366    4.982793
    5.700000    6.932860    3.772274    5.033754
    5.800000    6.852197    3.831132    4.923779
    5.900000    6.763053    3.636932    4.799873
    6.000000    5.720199    3.255372    4.691299
    6.100000    4.877586    3.366340    4.771318
    6.200000    5.018554    3.568821    4.621201
    6.300000    4.113017    3.561851    4.189304
    6.400000    3.675773    3.445901    4.293925
    6.500000    3.512982    3.256779    3.690961
    6.600000    2.928546    2.970939    3.157441
    6.700000    3.161281    2.866182    3.201081
    6.800000    3.387732    3.057030    3.162977
    6.900000    3.078076    3.336612    3.332353
    7.000000    3.025603    2.917601    3.565449
    7.100000    3.014531    2.407817    3.247273
    7.200000    2.734297    2.198626    2.900262
    7.300000    2.633370    2.190372    2.865664
    7.400000    2.536324    2.436900    2.833303
    7.500000    2.422940    2.553575    2.675138
    7.600000    2.536660    2.550313    2.895152
    7.700000    2.716006    2.522803    2.899977
    7.800000    2.676105    1.966930    2.908333
    7.900000    2.628856    1.750821    3.024084
    8.000000    2.638423    1.984098    2.891888
    8.100000    2.649472    2.340901    2.832475
    8.200000    3.215708    2.540335    3.224428
    8.300000    3.540535    2.236258    3.814272
    8.400000    3.359223    2.126618    4.202039
    8.500000    3.383809    2.463764    3.981415
    8.600000    3.480142    2.589785    3.944241
    8.700000    3.479804    2.710057    4.077753
    8.800000    3.143167    2.571764    3.741734
    8.900000    3.094489    2.899023    3.845390
    9.000000    3.729693    3.201758    4.100727
    9.100000    3.892755    2.513137    3.919366
    9.200000    3.769492    2.397768    3.863063
    9.300000    3.837794    2.561981    3.881539
    9.400000    3.936096    2.595464    3.861114
    9.500000    3.899723    2.361547    3.790911
    9.600000    3.845376    2.460489    3.592453
    9.700000    3.842143    2.815003    3.688343
    9.800000    3.940761    2.974516    3.657979
    9.900000    4.478395    2.985701    3.410181
   10.000000    4.518808    3.157543    3.240819
   10.100000    4.244104    3.041653    3.377677
   10.200000    4.079356    3.076038    3.539529
   10.300000    3.928327    2.771804    3.371883
   10.400000    4.010070    2.929531    3.287570
   10.500000    4.033779    3.388681    3.332883
   10.600000    3.915584    3.355660    3.204539
   10.700000    3.600441    3.004165    3.028594
   10.800000    3.624189    2.980164    2.967979
   10.900000    3.571204    2.973932    3.099540
   11.000000    3.494404    2.724804    3.244124
   11.100000    3.228185    2.740863    3.133567
   11.200000    3.054933    2.924773    3.105424
   11.300000    3.022101    2.901413    3.125356
   11.400000    2.934533    2.934954    3.110636
   11.500000    2.751981    2.943757    3.049618
   11.600000    2.428353    2.985668    2.950595
   11.700000    2.497978    3.005961    2.869174
   11.800000    2.496090    2.698070    2.676641
   11.900000    2.484304    2.598542    2.616414
   12.000000    2.594509    2.782467    2.538894
   12.100000    2.578404    2.772357    2.358411
   12.200000    2.624282    2.577038    2.304709
   12.300000    2.605110    2.409833    2.304414
   12.400000    2.481774    2.415665    2.354063
   12.500000    2.229008    2.244002    2.319921
   12.600000    1.982169    2.026022    2.197808
   12.700000    2.041495    2.069642    2.114800
   12.800000    1.960346    2.137709    2.066551
   12.900000    1.830370    2.063994    2.009181
   13.000000    1.757175    2.084087    1.938450
   13.100000    1.812861    2.249841    1.891861
   13.200000    1.834409    2.126628    1.810671
   13.300000    1.733451    1.912958    1.746372
   13.500000    1.603972    2.123737    1.721112
   14.000000    1.602842    1.757610    1.676010
   14.500000    1.677129    1.748989    1.629657
   15.000000    1.522049    1.530482    1.658617
   15.500000    1.387929    1.465569    1.351885
   16.000000    1.539223    1.544562    1.626976
   16.500000    1.558147    1.471821    1.523536
   17.000000    1.541775    1.474269    1.654933
   17.500000    1.612459    1.516221    1.528494
   18.000000    1.555535    1.655325    1.500342
   18.500000    1.460415    1.564243    1.484839
   19.000000    1.481566    1.497782    1.401457
   19.500000    1.379027    1.374346    1.336864
   20.000000    1.248458    1.337076    1.199558
   20.500000    1.108882    1.296065    1.082120
   21.000000    1.124876    1.315893    1.113055
   21.500000    1.049448    1.491599    0.993171
   22.000000    1.058729    1.111303    1.045774
   22.500000    0.990427    1.078884    1.218548
   23.000000    0.930025    0.967891    0.996874
   23.500000    0.903470    0.886041    0.961400
   24.000000    0.827307    1.071868    0.896908
   24.500000    0.851031    0.992500    0.876742
   25.000000    0.791933    0.799265    0.834420
```

Every transition under 30 eV was moved down by the 0.120 eV that brings the gap to HSE06's, with its dipole kept, and ε₁ was found again. That takes the mean static permittivity from 4.16 to 4.21, with principal values from 4.04 to 4.44.

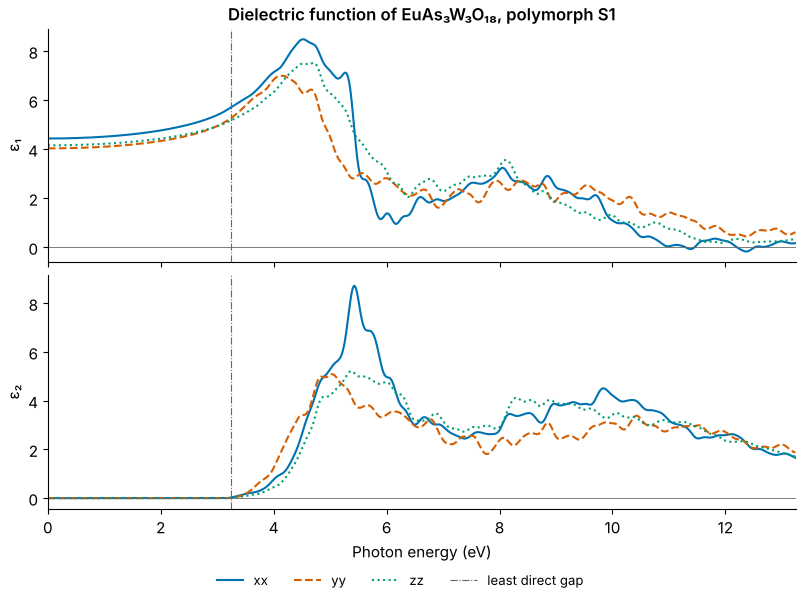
The real (top) and imaginary (bottom) diagonal parts of the dielectric tensor from independent transitions in r²SCAN+rVV10+U, moved down by 0.12 eV to HSE06's gap, smoothed by 0.05 eV.

The table gives the tensor that results, in the axes above, each value as a mean over 0.02 eV. The complex index is n + ik = √ε, the absorption coefficient is α = 4πk/λ, and the reflectance face on is |(√ε − 1)/(√ε + 1)|². In the table n, k and α are those of the mean of the tensor's diagonal, and R is the mean over its three principal polarisations.

| Energy (eV) | ε₁ xx | ε₁ yy | ε₁ zz | ε₁ xz | ε₂ xx | ε₂ yy | ε₂ zz | ε₂ xz | n | k | α (1/µm) | R (%) |
| --- | --- | --- | --- | --- | --- | --- | --- | --- | --- | --- | --- | --- |
| 0.0 | 4.44 | 4.04 | 4.16 | 0.04 | 0.00 | 0.00 | 0.00 | 0.00 | 2.052 | 0.000 | 0.00 | 11.9 |
| 0.5 | 4.46 | 4.05 | 4.18 | 0.04 | 0.00 | 0.00 | 0.00 | 0.00 | 2.056 | 0.000 | 0.00 | 11.9 |
| 1.0 | 4.51 | 4.10 | 4.22 | 0.04 | 0.00 | 0.00 | 0.00 | 0.00 | 2.069 | 0.000 | 0.00 | 12.1 |
| 1.5 | 4.61 | 4.19 | 4.30 | 0.04 | 0.00 | 0.00 | 0.00 | 0.00 | 2.091 | 0.000 | 0.00 | 12.4 |
| 2.0 | 4.77 | 4.34 | 4.43 | 0.04 | 0.00 | 0.00 | 0.00 | 0.00 | 2.125 | 0.000 | 0.00 | 12.9 |
| 2.3 | 4.90 | 4.46 | 4.54 | 0.04 | 0.00 | 0.00 | 0.00 | 0.00 | 2.153 | 0.000 | 0.00 | 13.4 |
| 2.4 | 4.95 | 4.51 | 4.58 | 0.04 | 0.00 | 0.00 | 0.00 | 0.00 | 2.164 | 0.000 | 0.00 | 13.5 |
| 2.5 | 5.01 | 4.56 | 4.63 | 0.04 | 0.00 | 0.00 | 0.00 | 0.00 | 2.176 | 0.000 | 0.00 | 13.7 |
| 2.6 | 5.07 | 4.62 | 4.68 | 0.04 | 0.00 | 0.00 | 0.00 | 0.00 | 2.189 | 0.000 | 0.00 | 13.9 |
| 2.7 | 5.14 | 4.69 | 4.73 | 0.04 | 0.00 | 0.00 | 0.00 | 0.00 | 2.203 | 0.000 | 0.00 | 14.1 |
| 2.8 | 5.21 | 4.77 | 4.79 | 0.04 | 0.00 | 0.00 | 0.00 | 0.00 | 2.219 | 0.000 | 0.00 | 14.3 |
| 2.9 | 5.30 | 4.85 | 4.86 | 0.04 | 0.00 | 0.00 | 0.00 | 0.00 | 2.237 | 0.000 | 0.00 | 14.6 |
| 3.0 | 5.39 | 4.95 | 4.94 | 0.03 | 0.00 | 0.00 | 0.00 | 0.00 | 2.256 | 0.000 | 0.00 | 14.9 |
| 3.1 | 5.50 | 5.06 | 5.02 | 0.03 | 0.00 | 0.00 | 0.00 | 0.00 | 2.279 | 0.000 | 0.00 | 15.2 |
| 3.2 | 5.64 | 5.20 | 5.12 | 0.03 | 0.00 | 0.00 | 0.00 | 0.00 | 2.307 | 0.000 | 0.00 | 15.6 |
| 3.3 | 5.79 | 5.36 | 5.24 | 0.02 | 0.06 | 0.03 | 0.03 | 0.00 | 2.338 | 0.008 | 0.26 | 16.1 |
| 3.4 | 5.93 | 5.56 | 5.34 | 0.01 | 0.11 | 0.08 | 0.05 | 0.00 | 2.369 | 0.016 | 0.56 | 16.5 |
| 3.5 | 6.08 | 5.78 | 5.48 | -0.01 | 0.18 | 0.17 | 0.07 | -0.02 | 2.404 | 0.029 | 1.03 | 17.0 |
| 3.6 | 6.21 | 6.01 | 5.62 | 0.00 | 0.21 | 0.32 | 0.14 | -0.05 | 2.439 | 0.046 | 1.68 | 17.5 |
| 3.7 | 6.42 | 6.20 | 5.75 | 0.01 | 0.26 | 0.55 | 0.16 | -0.04 | 2.475 | 0.065 | 2.44 | 18.0 |
| 3.8 | 6.66 | 6.31 | 5.96 | 0.00 | 0.35 | 0.75 | 0.22 | -0.08 | 2.514 | 0.087 | 3.34 | 18.6 |
| 3.9 | 6.94 | 6.52 | 6.15 | 0.04 | 0.51 | 0.88 | 0.34 | -0.10 | 2.559 | 0.113 | 4.45 | 19.3 |
| 4.0 | 7.16 | 6.88 | 6.32 | 0.08 | 0.77 | 1.21 | 0.45 | -0.08 | 2.609 | 0.156 | 6.31 | 20.0 |
| 4.1 | 7.26 | 6.99 | 6.58 | 0.09 | 0.96 | 1.76 | 0.54 | -0.04 | 2.643 | 0.205 | 8.54 | 20.7 |
| 4.2 | 7.60 | 7.01 | 6.89 | 0.03 | 1.07 | 2.25 | 0.79 | -0.02 | 2.689 | 0.255 | 10.85 | 21.4 |
| 4.3 | 7.98 | 6.82 | 7.14 | -0.01 | 1.46 | 2.72 | 1.14 | -0.06 | 2.724 | 0.325 | 14.17 | 22.2 |
| 4.4 | 8.26 | 6.74 | 7.33 | 0.03 | 1.93 | 3.17 | 1.51 | -0.15 | 2.758 | 0.399 | 17.81 | 22.9 |
| 4.5 | 8.54 | 6.23 | 7.53 | 0.08 | 2.61 | 3.45 | 2.03 | -0.13 | 2.769 | 0.487 | 22.20 | 23.4 |
| 4.6 | 8.40 | 6.35 | 7.44 | 0.09 | 3.38 | 3.43 | 2.56 | -0.15 | 2.778 | 0.563 | 26.24 | 23.9 |
| 4.7 | 8.32 | 6.51 | 7.57 | 0.11 | 3.88 | 4.17 | 2.98 | -0.16 | 2.810 | 0.654 | 31.17 | 24.9 |
| 4.8 | 8.01 | 5.72 | 7.31 | 0.21 | 4.76 | 5.06 | 4.00 | -0.22 | 2.775 | 0.831 | 40.42 | 25.9 |
| 4.9 | 7.40 | 4.92 | 6.46 | 0.31 | 4.99 | 4.90 | 4.18 | -0.01 | 2.653 | 0.883 | 43.88 | 25.0 |
| 5.0 | 7.23 | 4.58 | 6.30 | 0.08 | 5.30 | 5.10 | 4.19 | -0.02 | 2.625 | 0.926 | 46.92 | 25.2 |
| 5.1 | 6.88 | 3.77 | 6.08 | 0.26 | 5.60 | 5.03 | 4.48 | -0.14 | 2.558 | 0.984 | 50.88 | 25.2 |
| 5.2 | 6.92 | 3.46 | 5.80 | 0.20 | 5.73 | 4.64 | 4.67 | 0.18 | 2.525 | 0.993 | 52.32 | 24.8 |
| 5.3 | 7.33 | 3.08 | 5.53 | -0.28 | 6.93 | 4.57 | 5.09 | -0.08 | 2.548 | 1.085 | 58.29 | 25.9 |
| 5.4 | 5.67 | 2.73 | 4.72 | 0.06 | 9.00 | 4.01 | 5.26 | -0.75 | 2.437 | 1.250 | 68.41 | 26.3 |
| 5.5 | 2.95 | 2.97 | 4.40 | 0.93 | 8.22 | 3.65 | 4.94 | -0.68 | 2.238 | 1.252 | 69.78 | 25.5 |
| 5.6 | 2.81 | 3.06 | 4.14 | 1.27 | 6.80 | 3.80 | 5.03 | 0.30 | 2.182 | 1.194 | 67.74 | 24.5 |
| 5.7 | 2.55 | 2.78 | 3.78 | 0.52 | 6.93 | 3.83 | 4.91 | 0.90 | 2.131 | 1.226 | 70.82 | 24.2 |
| 5.8 | 1.55 | 2.52 | 3.51 | -0.02 | 6.64 | 3.55 | 4.74 | 0.52 | 2.014 | 1.235 | 72.62 | 24.0 |
| 5.9 | 1.00 | 2.74 | 3.44 | 0.14 | 5.42 | 3.26 | 4.68 | 0.27 | 1.930 | 1.154 | 69.03 | 22.7 |
| 6.0 | 1.52 | 2.86 | 3.14 | 0.12 | 4.89 | 3.43 | 4.81 | 0.44 | 1.942 | 1.127 | 68.52 | 21.9 |
| 6.1 | 1.08 | 2.67 | 2.58 | -0.14 | 4.94 | 3.57 | 4.54 | 0.39 | 1.864 | 1.167 | 72.17 | 22.4 |
| 6.2 | 0.91 | 2.46 | 2.65 | -0.23 | 3.96 | 3.56 | 4.21 | 0.19 | 1.789 | 1.092 | 68.63 | 20.8 |
| 6.3 | 1.33 | 2.22 | 2.23 | -0.20 | 3.71 | 3.41 | 4.26 | -0.03 | 1.758 | 1.079 | 68.92 | 20.0 |
| 6.4 | 1.24 | 2.10 | 1.97 | -0.05 | 3.33 | 3.20 | 3.51 | -0.17 | 1.667 | 1.004 | 65.16 | 18.1 |
| 6.5 | 1.79 | 2.14 | 2.42 | 0.14 | 2.92 | 2.93 | 3.15 | -0.27 | 1.701 | 0.882 | 58.09 | 15.7 |
| 6.6 | 2.13 | 2.32 | 2.60 | 0.44 | 3.25 | 2.89 | 3.20 | -0.14 | 1.767 | 0.880 | 58.89 | 16.3 |
| 6.7 | 1.86 | 2.40 | 2.73 | 0.46 | 3.37 | 3.10 | 3.16 | 0.17 | 1.774 | 0.905 | 61.43 | 16.9 |
| 6.8 | 1.82 | 1.95 | 2.83 | 0.28 | 3.02 | 3.32 | 3.40 | 0.32 | 1.750 | 0.927 | 63.87 | 17.0 |
| 6.9 | 2.01 | 1.55 | 2.46 | 0.13 | 3.05 | 2.82 | 3.53 | 0.32 | 1.692 | 0.926 | 64.76 | 16.5 |
| 7.0 | 1.86 | 1.72 | 2.24 | 0.00 | 2.96 | 2.34 | 3.15 | 0.18 | 1.637 | 0.860 | 61.02 | 14.8 |
| 7.1 | 1.93 | 2.04 | 2.40 | 0.12 | 2.72 | 2.20 | 2.88 | 0.01 | 1.656 | 0.785 | 56.50 | 13.7 |
| 7.2 | 2.07 | 2.28 | 2.57 | 0.29 | 2.60 | 2.20 | 2.86 | 0.11 | 1.696 | 0.754 | 54.99 | 13.5 |
| 7.3 | 2.19 | 2.41 | 2.56 | 0.24 | 2.50 | 2.51 | 2.79 | 0.25 | 1.721 | 0.755 | 55.87 | 13.7 |
| 7.4 | 2.43 | 2.19 | 2.84 | 0.17 | 2.41 | 2.50 | 2.70 | 0.25 | 1.737 | 0.730 | 54.74 | 13.4 |
| 7.5 | 2.66 | 2.18 | 2.90 | 0.10 | 2.59 | 2.60 | 2.94 | 0.24 | 1.778 | 0.762 | 57.91 | 14.3 |
| 7.6 | 2.60 | 1.78 | 2.84 | 0.17 | 2.73 | 2.42 | 2.89 | 0.13 | 1.733 | 0.773 | 59.56 | 14.2 |
| 7.7 | 2.58 | 1.92 | 2.95 | 0.26 | 2.68 | 1.89 | 2.94 | 0.24 | 1.733 | 0.723 | 56.40 | 13.2 |
| 7.8 | 2.70 | 2.41 | 2.90 | 0.20 | 2.61 | 1.77 | 3.00 | 0.29 | 1.774 | 0.693 | 54.80 | 13.1 |
| 7.9 | 2.84 | 2.72 | 2.94 | 0.26 | 2.64 | 2.06 | 2.86 | 0.28 | 1.820 | 0.691 | 55.34 | 13.6 |
| 8.0 | 3.19 | 2.71 | 3.32 | 0.30 | 2.71 | 2.41 | 2.85 | 0.43 | 1.889 | 0.703 | 56.98 | 14.5 |
| 8.1 | 3.25 | 2.37 | 3.62 | 0.21 | 3.35 | 2.52 | 3.34 | 0.62 | 1.928 | 0.796 | 65.37 | 16.1 |
| 8.2 | 2.76 | 2.33 | 3.44 | -0.06 | 3.49 | 2.17 | 3.94 | 0.71 | 1.886 | 0.848 | 70.48 | 16.4 |
| 8.3 | 2.69 | 2.71 | 2.86 | -0.26 | 3.34 | 2.16 | 4.19 | 0.47 | 1.871 | 0.864 | 72.69 | 16.7 |
| 8.4 | 2.67 | 2.75 | 2.57 | -0.11 | 3.42 | 2.52 | 3.95 | 0.35 | 1.857 | 0.887 | 75.52 | 17.0 |
| 8.5 | 2.56 | 2.63 | 2.55 | -0.11 | 3.50 | 2.64 | 3.99 | 0.49 | 1.849 | 0.914 | 78.74 | 17.3 |
| 8.6 | 2.31 | 2.45 | 2.23 | -0.26 | 3.45 | 2.69 | 4.06 | 0.47 | 1.796 | 0.945 | 82.41 | 17.5 |
| 8.7 | 2.37 | 2.55 | 2.17 | -0.31 | 3.07 | 2.57 | 3.71 | 0.43 | 1.771 | 0.880 | 77.56 | 16.3 |
| 8.8 | 2.90 | 2.63 | 2.36 | -0.49 | 3.16 | 3.03 | 3.92 | 0.37 | 1.858 | 0.907 | 80.88 | 17.6 |
| 8.9 | 2.90 | 1.88 | 2.01 | -0.46 | 3.82 | 3.11 | 4.06 | 0.07 | 1.812 | 1.011 | 91.19 | 19.0 |
| 9.0 | 2.38 | 1.86 | 1.85 | -0.29 | 3.87 | 2.42 | 3.90 | 0.08 | 1.730 | 0.982 | 89.56 | 17.7 |
| 9.1 | 2.38 | 2.22 | 1.81 | -0.33 | 3.80 | 2.44 | 3.86 | 0.09 | 1.750 | 0.962 | 88.75 | 17.6 |
| 9.2 | 2.28 | 2.23 | 1.70 | -0.33 | 3.86 | 2.56 | 3.87 | -0.03 | 1.743 | 0.984 | 91.78 | 18.0 |
| 9.3 | 2.15 | 2.12 | 1.57 | -0.18 | 3.98 | 2.56 | 3.87 | -0.13 | 1.721 | 1.008 | 94.99 | 18.2 |
| 9.4 | 1.96 | 2.24 | 1.37 | 0.01 | 3.84 | 2.35 | 3.73 | 0.00 | 1.681 | 0.984 | 93.74 | 17.7 |
| 9.5 | 2.02 | 2.53 | 1.44 | -0.09 | 3.90 | 2.51 | 3.60 | 0.16 | 1.715 | 0.972 | 93.57 | 17.8 |
| 9.6 | 1.92 | 2.54 | 1.37 | -0.22 | 3.78 | 2.88 | 3.71 | 0.13 | 1.718 | 1.005 | 97.83 | 18.5 |
| 9.7 | 2.23 | 2.28 | 1.14 | -0.23 | 4.04 | 2.98 | 3.60 | -0.04 | 1.716 | 1.031 | 101.41 | 19.0 |
| 9.8 | 1.84 | 2.26 | 1.10 | -0.03 | 4.54 | 3.04 | 3.37 | -0.06 | 1.700 | 1.074 | 106.67 | 19.6 |
| 9.9 | 1.27 | 2.01 | 1.26 | 0.00 | 4.46 | 3.13 | 3.24 | 0.11 | 1.647 | 1.096 | 109.98 | 19.7 |
| 10.0 | 1.10 | 1.94 | 1.36 | -0.08 | 4.21 | 3.06 | 3.44 | 0.14 | 1.632 | 1.093 | 110.82 | 19.7 |
| 10.1 | 0.95 | 1.71 | 1.08 | -0.12 | 4.03 | 3.02 | 3.52 | 0.14 | 1.579 | 1.116 | 114.26 | 20.1 |
| 10.2 | 1.01 | 1.87 | 1.00 | -0.12 | 3.95 | 2.74 | 3.32 | 0.14 | 1.560 | 1.069 | 110.52 | 19.1 |
| 10.3 | 0.89 | 2.13 | 1.05 | -0.17 | 4.03 | 3.02 | 3.30 | 0.13 | 1.591 | 1.084 | 113.18 | 19.7 |
| 10.4 | 0.67 | 1.83 | 0.90 | -0.10 | 4.04 | 3.45 | 3.35 | 0.14 | 1.569 | 1.152 | 121.38 | 21.1 |
| 10.5 | 0.38 | 1.33 | 0.78 | -0.20 | 3.82 | 3.28 | 3.15 | 0.25 | 1.474 | 1.159 | 123.32 | 21.1 |
| 10.6 | 0.45 | 1.34 | 0.87 | -0.35 | 3.59 | 2.96 | 3.00 | 0.19 | 1.448 | 1.100 | 118.15 | 19.8 |
| 10.7 | 0.41 | 1.38 | 0.98 | -0.42 | 3.62 | 3.00 | 2.98 | 0.05 | 1.459 | 1.098 | 119.04 | 19.8 |
| 10.8 | 0.29 | 1.21 | 1.04 | -0.36 | 3.56 | 2.93 | 3.14 | -0.10 | 1.443 | 1.112 | 121.72 | 20.2 |
| 10.9 | 0.09 | 1.28 | 0.84 | -0.27 | 3.46 | 2.70 | 3.23 | -0.12 | 1.406 | 1.113 | 122.97 | 20.3 |
| 11.0 | 0.02 | 1.45 | 0.75 | -0.25 | 3.17 | 2.79 | 3.12 | -0.18 | 1.388 | 1.091 | 121.59 | 20.1 |
| 11.1 | 0.11 | 1.35 | 0.73 | -0.08 | 3.05 | 2.93 | 3.10 | -0.20 | 1.386 | 1.092 | 122.81 | 19.9 |
| 11.2 | 0.08 | 1.28 | 0.66 | -0.05 | 3.01 | 2.89 | 3.13 | -0.04 | 1.370 | 1.097 | 124.55 | 20.1 |
| 11.3 | 0.00 | 1.23 | 0.53 | -0.16 | 2.93 | 2.98 | 3.13 | 0.00 | 1.352 | 1.115 | 127.67 | 20.7 |
| 11.4 | -0.12 | 1.10 | 0.37 | -0.24 | 2.68 | 2.93 | 3.01 | -0.09 | 1.295 | 1.108 | 128.06 | 21.0 |
| 11.5 | 0.13 | 1.05 | 0.35 | -0.17 | 2.40 | 3.00 | 2.92 | -0.25 | 1.290 | 1.075 | 125.35 | 19.9 |
| 11.6 | 0.28 | 0.75 | 0.23 | 0.04 | 2.52 | 2.94 | 2.84 | -0.22 | 1.269 | 1.090 | 128.14 | 20.0 |
| 11.7 | 0.27 | 0.74 | 0.21 | 0.06 | 2.48 | 2.66 | 2.65 | -0.05 | 1.231 | 1.054 | 124.94 | 19.3 |
| 11.8 | 0.38 | 0.90 | 0.25 | -0.01 | 2.51 | 2.65 | 2.61 | 0.00 | 1.254 | 1.032 | 123.46 | 18.6 |
| 11.9 | 0.30 | 0.80 | 0.16 | -0.05 | 2.60 | 2.80 | 2.51 | 0.02 | 1.243 | 1.060 | 127.85 | 19.5 |
| 12.0 | 0.27 | 0.59 | 0.22 | -0.15 | 2.57 | 2.73 | 2.34 | 0.04 | 1.211 | 1.052 | 127.93 | 19.3 |
| 12.1 | 0.19 | 0.48 | 0.31 | -0.26 | 2.64 | 2.54 | 2.31 | -0.11 | 1.193 | 1.047 | 128.37 | 19.3 |
| 12.2 | 0.00 | 0.54 | 0.35 | -0.11 | 2.58 | 2.40 | 2.31 | -0.30 | 1.171 | 1.038 | 128.35 | 19.2 |
| 12.3 | -0.13 | 0.49 | 0.31 | 0.08 | 2.44 | 2.40 | 2.34 | -0.26 | 1.146 | 1.044 | 130.12 | 19.6 |
| 12.4 | -0.20 | 0.41 | 0.24 | 0.18 | 2.16 | 2.18 | 2.31 | -0.13 | 1.089 | 1.018 | 127.99 | 19.5 |
| 12.5 | 0.00 | 0.59 | 0.18 | 0.15 | 1.99 | 2.02 | 2.18 | 0.01 | 1.081 | 0.955 | 120.95 | 17.8 |
| 12.6 | 0.05 | 0.71 | 0.23 | 0.08 | 2.05 | 2.09 | 2.11 | 0.06 | 1.103 | 0.943 | 120.41 | 17.3 |
| 12.7 | 0.00 | 0.68 | 0.23 | 0.03 | 1.92 | 2.13 | 2.05 | 0.08 | 1.086 | 0.937 | 120.57 | 17.3 |
| 12.8 | 0.08 | 0.68 | 0.23 | -0.04 | 1.82 | 2.05 | 2.00 | 0.07 | 1.075 | 0.910 | 118.00 | 16.6 |
| 12.9 | 0.19 | 0.80 | 0.24 | -0.07 | 1.75 | 2.12 | 1.92 | 0.02 | 1.093 | 0.884 | 115.55 | 15.7 |
| 13.0 | 0.26 | 0.64 | 0.26 | -0.06 | 1.83 | 2.24 | 1.87 | -0.04 | 1.096 | 0.904 | 119.09 | 16.1 |
| 13.1 | 0.18 | 0.49 | 0.28 | 0.00 | 1.83 | 2.09 | 1.80 | -0.06 | 1.060 | 0.899 | 119.33 | 16.2 |
| 13.2 | 0.14 | 0.56 | 0.32 | 0.05 | 1.69 | 1.88 | 1.73 | -0.01 | 1.035 | 0.853 | 114.08 | 15.2 |
| 13.5 | 0.36 | 0.43 | 0.46 | -0.07 | 1.58 | 2.03 | 1.69 | 0.02 | 1.057 | 0.835 | 114.31 | 14.2 |
| 14.0 | 0.57 | 0.60 | 0.57 | 0.02 | 1.62 | 1.59 | 1.66 | 0.08 | 1.073 | 0.756 | 107.34 | 11.9 |
| 14.5 | 0.47 | 0.55 | 0.54 | -0.01 | 1.57 | 1.58 | 1.50 | 0.02 | 1.037 | 0.746 | 109.63 | 11.9 |
| 15.0 | 0.51 | 0.77 | 0.56 | -0.05 | 1.49 | 1.54 | 1.60 | 0.01 | 1.067 | 0.722 | 109.75 | 11.0 |
| 15.5 | 0.76 | 0.75 | 0.82 | 0.00 | 1.55 | 1.48 | 1.52 | 0.04 | 1.114 | 0.681 | 106.98 | 9.7 |
| 16.0 | 0.60 | 0.70 | 0.65 | -0.05 | 1.55 | 1.47 | 1.70 | 0.06 | 1.085 | 0.726 | 117.77 | 11.0 |
| 16.5 | 0.58 | 0.85 | 0.61 | -0.06 | 1.51 | 1.48 | 1.50 | 0.00 | 1.078 | 0.694 | 116.07 | 10.3 |
| 17.0 | 0.67 | 0.85 | 0.41 | -0.07 | 1.59 | 1.54 | 1.50 | 0.02 | 1.076 | 0.717 | 123.52 | 11.0 |
| 17.5 | 0.42 | 0.71 | 0.54 | -0.03 | 1.55 | 1.49 | 1.57 | 0.04 | 1.047 | 0.734 | 130.22 | 11.5 |
| 18.0 | 0.34 | 0.65 | 0.43 | 0.00 | 1.37 | 1.66 | 1.43 | 0.03 | 1.008 | 0.737 | 134.41 | 12.0 |
| 18.5 | 0.38 | 0.52 | 0.33 | 0.00 | 1.45 | 1.58 | 1.45 | -0.07 | 0.990 | 0.755 | 141.54 | 12.6 |
| 19.0 | 0.32 | 0.46 | 0.38 | -0.12 | 1.48 | 1.54 | 1.43 | -0.04 | 0.980 | 0.756 | 145.55 | 12.8 |
| 19.5 | 0.22 | 0.45 | 0.29 | -0.10 | 1.41 | 1.41 | 1.27 | -0.03 | 0.928 | 0.734 | 145.14 | 12.9 |
| 20.0 | 0.17 | 0.43 | 0.28 | 0.01 | 1.22 | 1.39 | 1.15 | -0.02 | 0.890 | 0.705 | 142.84 | 12.7 |
| 20.5 | 0.36 | 0.40 | 0.37 | -0.07 | 1.11 | 1.18 | 1.12 | -0.04 | 0.887 | 0.643 | 133.53 | 10.8 |
| 21.0 | 0.25 | 0.48 | 0.26 | 0.01 | 1.10 | 1.35 | 1.08 | -0.11 | 0.881 | 0.668 | 142.22 | 11.8 |
| 21.5 | 0.28 | 0.23 | 0.38 | -0.03 | 1.08 | 1.45 | 1.03 | -0.07 | 0.871 | 0.681 | 148.36 | 12.1 |
| 22.0 | 0.29 | 0.11 | 0.37 | 0.05 | 1.15 | 1.08 | 1.03 | -0.07 | 0.830 | 0.655 | 146.04 | 12.3 |
| 22.5 | 0.23 | 0.06 | 0.23 | -0.02 | 0.98 | 1.05 | 1.21 | 0.02 | 0.797 | 0.678 | 154.61 | 13.7 |
| 23.0 | 0.19 | 0.18 | 0.19 | 0.07 | 0.91 | 0.98 | 0.97 | 0.02 | 0.760 | 0.625 | 145.78 | 12.9 |
| 23.5 | 0.17 | 0.35 | 0.13 | -0.02 | 0.96 | 0.92 | 0.93 | 0.02 | 0.767 | 0.611 | 145.65 | 12.3 |
| 24.0 | 0.16 | 0.17 | 0.15 | -0.06 | 0.81 | 1.10 | 0.90 | 0.00 | 0.745 | 0.630 | 153.19 | 13.5 |
| 24.5 | 0.15 | 0.04 | 0.15 | 0.02 | 0.83 | 0.93 | 0.85 | -0.04 | 0.704 | 0.618 | 153.42 | 14.3 |
| 25.0 | 0.21 | 0.05 | 0.07 | -0.01 | 0.85 | 0.79 | 0.81 | -0.03 | 0.685 | 0.597 | 151.33 | 14.4 |

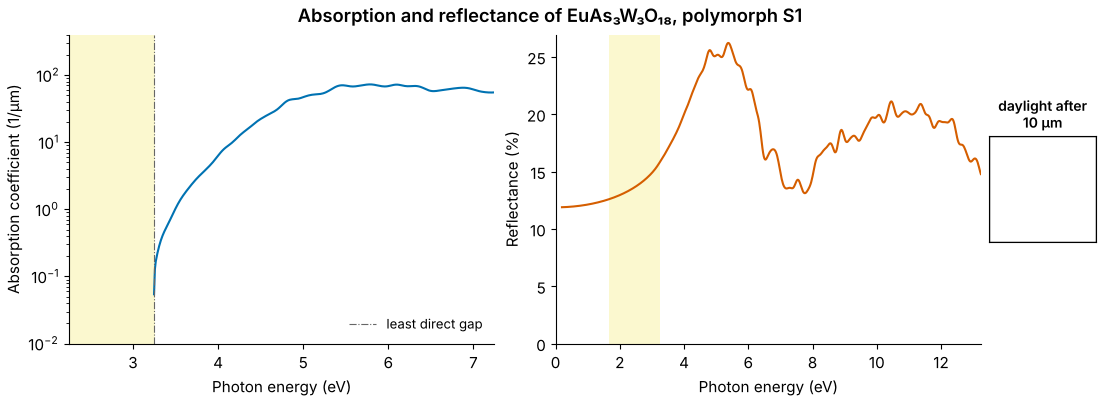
The absorption coefficient of the mean permittivity (left), and the reflectance face on as a mean over polarisations, smoothed by 0.05 eV (middle), moved down by 0.12 eV to HSE06's gap. Yellow marks the visible range. The square is the colour of daylight after 10 µm of the crystal, with no loss to reflection.

Daylight that has passed 10 µm of the crystal has the CIELAB coordinates L* 100, a* 0, b* 0, which is colourless. With no shift it has L* 100, a* 0, b* 0, which is colourless. Daylight and the eye are the CIE's standards, D65 and the observer of 1931. Excitons, which are left out, absorb below the gap, and so could colour it.

These are the most prominent peaks of the mean ε₂ between bands below 13 eV, after smoothing by 0.1 eV. The shares are those of the transitions within 0.25 eV of each, by the shells on which they start and end.

| Energy (eV) | ε₂ | Largest shares |
| --- | --- | --- |
| 5.42 | 5.72 | O p → W d 54% and O p → O p 25% |
| 9.86 | 3.61 | O p → W d 21%, O p → O p 19% and O p → Eu d 11% |

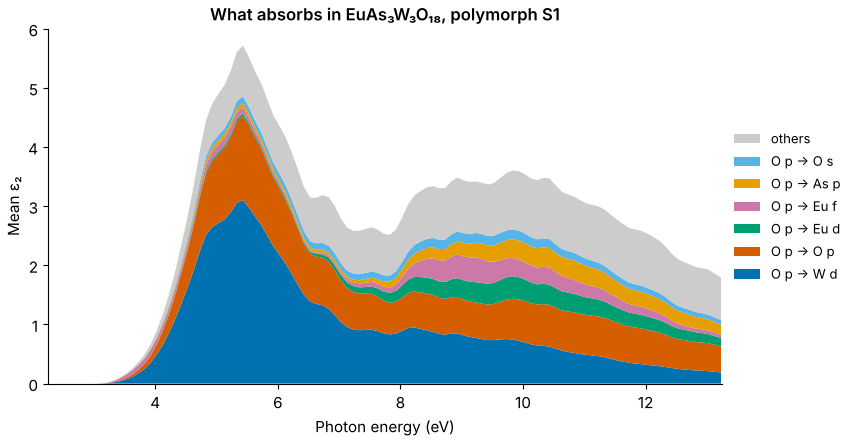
The mean ε₂, moved down by 0.12 eV to HSE06's gap, smoothed by 0.1 eV and split by the shells on which its transitions start and end. The shares are those at the coarser mesh's points, by the states' weights in the atoms' spheres.

#### Energy loss and films

A fast electron loses energy in proportion to −Im(1/ε), which peaks at a plasmon, where ε₁ passes through zero. A peak at which ε₁ stays far from zero comes from transitions between bands, and the main plasmon can lie above the range shown. Local fields, which are left out, move such peaks, and transitions above 30 eV count here only by their static part. The curve is highest near the end of its range, and isn't reliable there, since local fields can damp such a rise strongly and the calculated bands are running out.

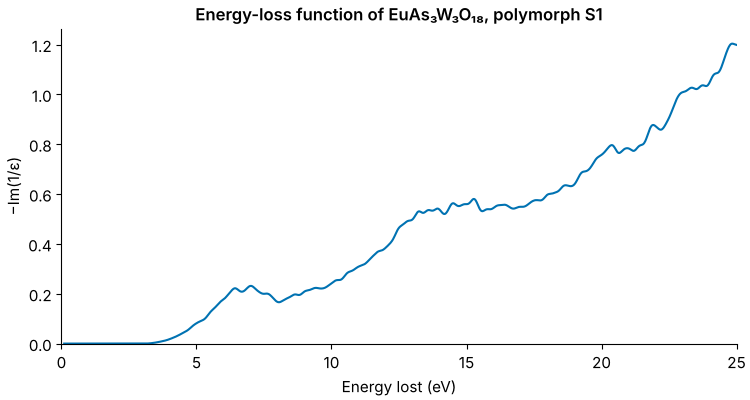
The loss function of the mean permittivity, as fast electrons would see it at small angles, moved down by 0.12 eV to HSE06's gap, smoothed by 0.1 eV.

A free-standing film of thickness d passes the share |(1 − r²) e^(iδ) / (1 − r² e^(2iδ))|² of the light, with r = (√ε − 1)/(√ε + 1) and δ = 2π √ε d/λ. The table gives it in %, for the mean permittivity.

| Wavelength (nm) | 50 nm | 200 nm | 1000 nm |
| --- | --- | --- | --- |
| 193 | 4.0 | 0.0 | 0.0 |
| 248 | 6.2 | 0.0 | 0.0 |
| 355 | 56.4 | 52.0 | 22.8 |
| 405 | 55.3 | 71.6 | 76.2 |
| 486 | 58.0 | 79.0 | 99.7 |
| 589 | 63.6 | 59.7 | 74.9 |
| 656 | 67.3 | 70.3 | 60.3 |
| 1064 | 82.7 | 79.5 | 94.3 |
| 1550 | 90.7 | 61.9 | 67.8 |
| 2500 | 96.1 | 68.7 | 66.8 |

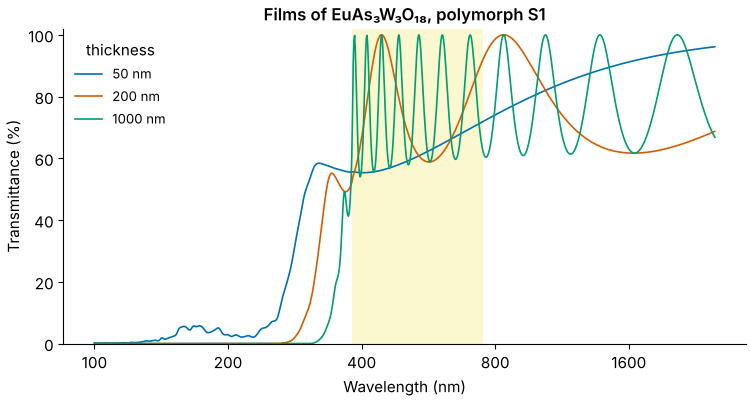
The transmittance of free-standing films of fine grains, with their interference fringes, moved down by 0.12 eV to HSE06's gap. Yellow marks the visible range.

#### Refractive index

Under the gap the principal indices are the roots of the tensor's eigenvalues, and the birefringence is the greatest less the least. The lattice's part, which lowers the index in the infrared, is left out.

| Wavelength (nm) | Least | Middle | Greatest | Mean | Birefringence |
| --- | --- | --- | --- | --- | --- |
| 405 | 2.233 | 2.239 | 2.337 | 2.269 | 0.104 |
| 486 | 2.143 | 2.156 | 2.245 | 2.182 | 0.102 |
| 589 | 2.092 | 2.113 | 2.194 | 2.133 | 0.102 |
| 656 | 2.074 | 2.097 | 2.176 | 2.115 | 0.102 |
| 1064 | 2.032 | 2.059 | 2.132 | 2.074 | 0.100 |
| 1550 | 2.019 | 2.048 | 2.119 | 2.062 | 0.100 |
| 2500 | 2.013 | 2.042 | 2.112 | 2.056 | 0.100 |
| 5000 | 2.010 | 2.039 | 2.109 | 2.053 | 0.099 |

The Abbe number is (n₅₈₉ − 1)/(n₄₈₆ − n₆₅₆) = 1.1331/0.06640 = 17. Infrared phonons and excitons, which are missing, would both lower it.

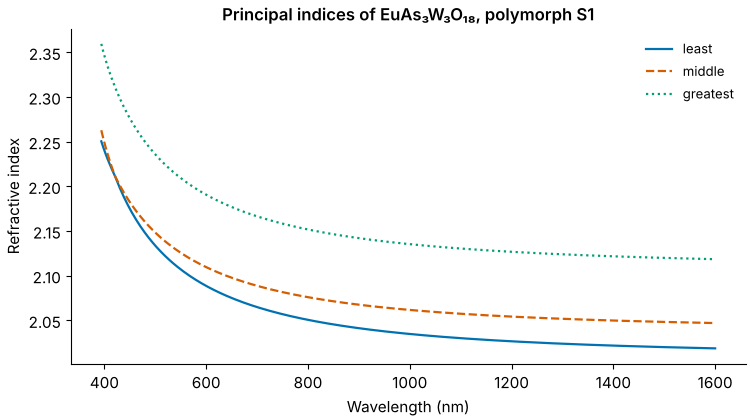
The three principal refractive indices where the crystal doesn't absorb by direct transitions, moved down by 0.12 eV to HSE06's gap. The lattice's part is left out.

Up to 2.44 eV the mean permittivity fits Sellmeier's form n² = 2.3982 + 1.8136 λ²/(λ² − 0.05487), with λ in µm, and misses by 1.6e-04 as a root mean square. From it come the group index, n − λ dn/dλ, and the dispersion of the group velocity, λ³/(2πc²) d²n/dλ². The lattice's part, which turns the dispersion negative in the infrared, is left out.

| Wavelength (nm) | Index | Group index | Dispersion (fs²/mm) |
| --- | --- | --- | --- |
| 589 | 2.134 | 2.323 | 725 |
| 656 | 2.116 | 2.259 | 587 |
| 1064 | 2.075 | 2.121 | 280 |
| 1550 | 2.063 | 2.084 | 178 |
| 2500 | 2.056 | 2.064 | 106 |

#### As a solar absorber

A film of thickness d with a mirror behind it absorbs the share 1 − exp(−2αd) of each energy in the standard spectrum AM1.5G (ASTM G173, 1000 W/m²), which gives its short-circuit current J. Its dark current is taken as the emission of a perfect absorber with its gap of 3.2121 eV, without spin–orbit coupling, at 300 K: J₀ = 2πq (kT)³ (x² + 2x + 2) exp(−x)/(h³c²) = 4.70e-48 mA/cm², with q the electron's charge and x the gap over kT. So a weak edge lowers the current, and isn't allowed to raise the open-circuit voltage, V = kT ln(J/J₀ + 1)/q. The efficiency is the greatest power on the diode's curve, J × V × the fill factor, over the sunlight's. All the sunlight above the gap would give 1.0 mA/cm² and 2.7%, which is Shockley and Queisser's limit. Defects, reflection and transport are left out.

| Thickness (nm) | J (mA/cm²) | Share of the light above the gap (%) | V (V) | Fill factor | Efficiency (%) |
| --- | --- | --- | --- | --- | --- |
| 50 | 0.12 | 11 | 2.761 | 0.947 | 0.3 |
| 100 | 0.21 | 20 | 2.777 | 0.948 | 0.5 |
| 200 | 0.34 | 33 | 2.790 | 0.948 | 0.9 |
| 500 | 0.56 | 54 | 2.802 | 0.948 | 1.5 |
| 1000 | 0.71 | 69 | 2.809 | 0.948 | 1.9 |
| 2000 | 0.83 | 81 | 2.813 | 0.948 | 2.2 |
| 5000 | 0.92 | 90 | 2.815 | 0.948 | 2.5 |

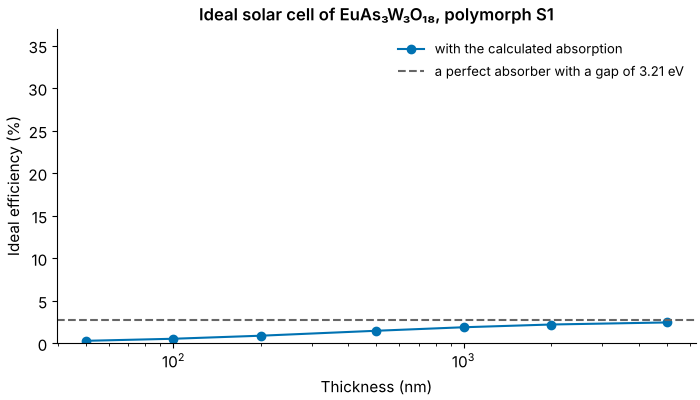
An ideal solar cell's efficiency against the film's thickness, with two passes of the light and a perfect absorber's dark current.

#### Error bars

Each value was found again from the coarser mesh's spectrum, and with the gap raised by its own error bar. Its error bar is the root of the sum of the two changes' squares. That covers the sampling of the Brillouin zone alone, and not along a₃, where both meshes have the same count. The last column has each value with r²SCAN+rVV10+U's own gap. Neither covers excitons, local fields or the lattice's motion.

|  | Finer mesh | Coarser mesh | Gap raised by its error bar | ± | With no shift |
| --- | --- | --- | --- | --- | --- |
| Mean electronic permittivity after the shift | 4.212 | 4.243 | 4.212 | 0.031 | 4.162 |
| Least principal permittivity | 4.036 | 4.111 | 4.036 | 0.075 | 3.990 |
| Greatest principal permittivity | 4.445 | 4.459 | 4.445 | 0.014 | 4.390 |
| Mean index at 589 nm | 2.1331 | 2.1420 | 2.1331 | 0.0089 | 2.1160 |
| Birefringence at 589 nm without local fields | 0.1021 | 0.0858 | 0.1021 | 0.0163 | 0.1013 |
| Abbe number | 17.1 | 17.0 | 17.1 | 0.1 | 18.2 |
| Energy at which absorption first reaches 1 per µm (eV) | 3.495 | 3.533 | 3.495 | 0.038 | 3.609 |
| Absorption 0.5 eV above the least direct gap (1/µm) | 2.86 | 2.27 | 2.86 | 0.59 | 2.96 |
| Absorption 1 eV above the least direct gap (1/µm) | 12.42 | 11.08 | 12.42 | 1.34 | 12.78 |
| Ideal solar efficiency of a 500 nm film (%) | 1.48 | 1.27 | 1.48 | 0.21 | 1.03 |
| Ideal solar efficiency of a 2 µm film (%) | 2.22 | 1.98 | 2.22 | 0.24 | 1.61 |
| Solar limit of a perfect absorber with the same gap (%) | 2.75 | 2.75 | 2.75 | 0.00 | 2.09 |
| Reflectance at 589 nm (%) | 13.08 | 13.21 | 13.08 | 0.13 | 12.83 |

The error bar of HSE06's gaps is the 0.0003 eV between its two meshes, and covers the mesh alone.

#### Limits

The run with spin–orbit coupling gave no result, because the electrons didn't settle.

HSE06's own direct gap is as low as 3.22 eV at its few points, so the single shift's 3.25 eV is too high.

The filling of the f shell comes from one start, and other fillings weren't searched here.

The shift rests on HSE06. Another hybrid can give another gap, which the error bars don't cover.

Local fields differ between the axes, so they can change the birefringence by far more than its error bar here. A self-consistent response to a field includes them, and this spectrum doesn't.

Gaussians at a few k-points give the absorption just above the edge as separate bumps, and what they spill under the least direct gap is cut from ε₂ but kept in ε₁. So the onset and any thin film's efficiency are rough.

Transitions within an open shell (d–d or f–f), which are weak but can set a crystal's colour, aren't described by independent electrons. Nor are the multiplets and the pull of a hole left in such a shell, so an edge that starts on one is rough.



Further known sources of error: the limited number of empty bands.

## The gap against temperature of EuAs3W3O18 in polymorph S1

Structure: S1 (Cc), 50 atoms
Spins: collinear, with opposed sublattices (Eu↑, Eu↓), held fully ordered at every temperature; U − J: Eu 7.5 eV, from the calculation of the Hubbard U

Atoms move even at 0 K, and that moves the band edges. The shift is found here by freezing the motion. In a supercell every phonon is given its root mean square amplitude at a temperature, with a random sign, and DFT gives the levels of that one arrangement. Each pattern of signs is calculated forward and reversed, which cancels every term that is odd in the displacements, and several patterns show how much is left of the cross terms between modes. The same signs serve at every temperature. Freezing the atoms is sound between levels that lie far more than a phonon's energy apart, and is rough for closer ones.

The levels are from VASP with r²SCAN+rVV10+U at a cutoff of 500 eV. The density is summed at the one wave vector (¼, ¼, ¼) of the supercell, which can split degenerate levels a little, and the wave vectors of the band edges are added with no weight. The weighted point alone sets the Fermi level, so the occupations that VASP prints at the others mean nothing, and the edges are found by counting bands. Only differences from the same supercell at rest are used. A single edge's shift is measured from the cell's mean electrostatic potential, and only the gap's is free of that reference.

### The magnetic state

The crystal's own cell was first run in r²SCAN+rVV10+U with its moment free, at 600 eV and on a 4×4×2 mesh. VASP's last line, and its levels at the edges, were:

```
   1 F= -.78826075E+03 E0= -.78826075E+03  d E =-.870568E-14  mag=    -0.0000
 spin component 1
 k-point     1 :       0.0000    0.0000    0.0000
  band No.  band energies     occupation
    211       1.7133      1.00000
    212       1.8405      1.00000
    213       5.2892      0.00000
    214       5.4959      0.00000
 spin component 2
 k-point     3 :       0.5000    0.0000    0.0000
  band No.  band energies     occupation
    211       1.6855      1.00000
    212       1.8052      1.00000
    213       5.1723      0.00000
    214       5.2774      0.00000
```

The moments within the atoms' spheres, in μB, are +5.91 on Eu and −5.91 on Eu, and the gap is 3.332 eV. Every supercell is held at this cell's net moment, 0 μB for each cell in it, and takes these edges' wave vectors. The supercells' energies can't be compared with this one, as their cutoff and wave vectors differ.

### The supercells and their phonons

A displaced supercell samples only the phonons whose waves fit it, so it should be wide in every direction. Among the multiples of the cell of its size, the roundest was taken, and a smaller one to show how much the size matters.

| Supercell | Atoms | Rows, in the cell's vectors | Lengths (Å) | Volume (Å³) |
| --- | --- | --- | --- | --- |
| Main | 100 | 0 −1 0; 2 1 0; 0 0 1 | 7.42, 11.74, 15.31 | 1315 |
| Small | 50 | 1 0 0; 1 1 0; 0 0 1 | 6.43, 7.42, 15.31 | 658 |

The phonons come from PET-MAD, a potential learned from r²SCAN, which is the one meant here unless another is named, by displacements of 0.02 Å at DFT's lattice. Its atoms were first relaxed, and moved by at most 0.053 Å. The modes are then laid on DFT's own positions. The main supercell has 297 modes besides the translations, all real. Their frequencies in THz are:

```
1.11 1.24 1.80 1.83 1.89 1.91 1.97 2.02 2.11 2.16 2.19 2.27 2.28 2.35 2.39 2.49
2.54 2.55 2.56 2.59 2.65 2.71 2.75 2.79 2.87 2.90 2.91 2.99 3.08 3.14 3.16 3.22
3.22 3.36 3.45 3.53 3.54 3.56 3.60 3.68 3.68 3.69 3.70 3.78 3.81 3.91 3.95 4.06
4.09 4.11 4.15 4.17 4.24 4.40 4.45 4.48 4.51 4.58 4.64 4.65 4.71 4.74 4.75 4.84
4.86 4.86 4.96 5.01 5.04 5.24 5.25 5.27 5.28 5.42 5.54 5.61 5.64 5.70 5.72 5.73
5.92 6.04 6.10 6.13 6.15 6.21 6.34 6.35 6.51 6.55 6.60 6.64 6.76 6.80 6.81 6.89
6.91 6.95 6.96 7.03 7.04 7.11 7.14 7.24 7.25 7.34 7.38 7.54 7.55 7.64 7.66 7.71
7.75 7.75 7.83 7.86 7.98 8.02 8.14 8.21 8.24 8.35 8.35 8.37 8.44 8.45 8.58 8.63
8.63 8.70 8.77 8.81 8.84 8.88 9.02 9.13 9.13 9.23 9.31 9.39 9.40 9.46 9.63 9.63
9.64 9.75 9.84 9.94 9.94 10.00 10.00 10.05 10.07 10.13 10.17 10.29 10.29 10.34 10.45 10.48
10.50 10.53 10.59 10.60 10.69 10.72 10.84 10.91 10.95 10.95 10.96 11.06 11.17 11.21 11.24 11.26
11.31 11.37 11.45 11.47 11.50 11.55 11.65 11.70 11.73 11.75 11.82 11.86 11.93 12.04 12.06 12.18
12.33 12.43 12.47 12.48 12.53 12.80 12.81 12.94 13.01 13.38 13.41 13.54 13.58 14.40 14.45 14.53
14.54 14.73 14.75 14.76 14.93 14.94 14.99 15.21 15.33 15.87 15.89 16.18 16.28 16.41 16.47 16.64
16.68 21.68 21.74 21.78 21.79 22.59 22.60 22.71 22.74 23.11 23.13 23.54 23.58 23.79 23.80 23.84
23.89 23.98 23.98 24.06 24.09 24.20 24.26 24.47 24.49 24.58 24.62 24.87 24.96 24.99 25.07 25.16
25.26 25.34 25.44 25.49 25.69 25.94 26.02 26.07 26.16 26.30 26.38 26.38 26.44 26.52 27.04 27.22
27.22 27.33 27.33 27.50 27.52 27.64 27.83 27.95 28.05 28.08 28.13 28.39 28.48 29.04 29.30 29.36
29.62 29.89 29.91 30.25 30.41 30.80 30.97 31.13 31.18
```

A mode of angular frequency ω has the mean square amplitude σ² = (ħ/2ω) coth(ħω/2kT), in coordinates weighted by the square root of the mass. Summed over the modes, that gives each element's root mean square displacement along one axis, in pm:

| T (K) | O | As | Eu | W |
| --- | --- | --- | --- | --- |
| 0 | 5.9 | 3.4 | 3.2 | 2.7 |
| 75 | 6.3 | 4.0 | 3.8 | 3.3 |
| 150 | 7.3 | 4.9 | 5.0 | 4.3 |
| 300 | 9.4 | 6.7 | 6.9 | 5.9 |
| 600 | 12.8 | 9.3 | 9.7 | 8.2 |

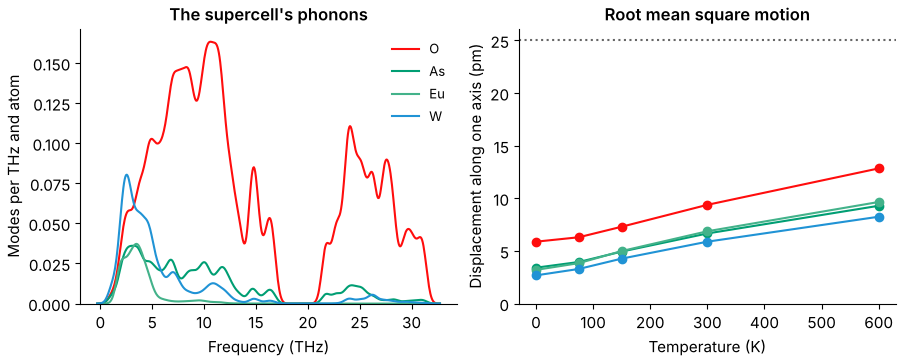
The phonons from which the supercell of 100 atoms is displaced, divided among the elements by their shares of each mode's kinetic energy (left), and each element's harmonic motion (right). Temperatures at which any element passes the dotted line aren't used.

Harmonic motion is taken as a guide only up to 25 pm, and the supercells are displaced as at 0, 300 and 600 K.

### The main supercell, of 100 atoms

At rest its 848 electrons fill 424 and 424 bands in the two spins. VASP's settings, its cycles and its levels round the gap were:

```
ENCUT = 500
EDIFF = 2.9999999999999997e-05
NBANDS = 526
ISMEAR = 0
SIGMA = 0.02
ISPIN = 2
NUPDOWN = 0
LDAU = True
LDAUL = -1 -1 3 -1
LDAUU = 0.0 0.0 7.5 0.0
METAGGA = R2SCAN
LUSE_VDW = True
BPARAM = 11.95
CPARAM = 0.0093
ISYM = -1
```

```
       N       E                     dE             d eps       ncg     rms          rms(c)
DAV:   1     0.240538946894E+05    0.24054E+05   -0.24938E+05  7635   0.524E+03
DAV:   2     0.610840846469E+04   -0.17945E+05   -0.16213E+05  4350   0.139E+03
DAV:   3    -0.800295498415E+03   -0.69087E+04   -0.63044E+04  5685   0.528E+02
DAV:   4    -0.190351382324E+04   -0.11032E+04   -0.10726E+04  5715   0.221E+02
DAV:   5    -0.196957051935E+04   -0.66057E+02   -0.64840E+02  6300   0.614E+01
DAV:   6    -0.197245021836E+04   -0.28797E+01   -0.28537E+01  6945   0.123E+01    0.198E+02
DAV:   7    -0.159487930330E+04    0.37757E+03   -0.13588E+02  7725   0.410E+01    0.175E+02
DAV:   8    -0.156909156187E+04    0.25788E+02   -0.19032E+02  7560   0.567E+01    0.151E+02
DAV:   9    -0.157407696357E+04   -0.49854E+01   -0.21344E+01  6315   0.128E+01    0.904E+01
DAV:  10    -0.157575976981E+04   -0.16828E+01   -0.75344E+00  7170   0.855E+00    0.467E+01
DAV:  11    -0.157701423043E+04   -0.12545E+01   -0.22943E+00  6945   0.431E+00    0.222E+01
DAV:  12    -0.157637953373E+04    0.63470E+00   -0.22709E+00  7860   0.527E+00    0.925E+00
DAV:  13    -0.157646992056E+04   -0.90387E-01   -0.27729E-01  7035   0.124E+00    0.612E+00
DAV:  14    -0.157644581267E+04    0.24108E-01   -0.11883E-01  8250   0.120E+00    0.318E+00
DAV:  15    -0.157645774409E+04   -0.11931E-01   -0.44668E-02  8070   0.608E-01    0.148E+00
DAV:  16    -0.157646335781E+04   -0.56137E-02   -0.15208E-02  8100   0.498E-01    0.702E-01
DAV:  17    -0.157647035672E+04   -0.69989E-02   -0.65535E-03  8085   0.348E-01    0.406E-01
DAV:  18    -0.157647269342E+04   -0.23367E-02   -0.31748E-03  7275   0.168E-01    0.375E-01
DAV:  19    -0.157647269617E+04   -0.27458E-05   -0.11693E-03  7005   0.845E-02    0.401E-01
DAV:  20    -0.157647321697E+04   -0.52080E-03   -0.35038E-04  6435   0.502E-02    0.399E-01
DAV:  21    -0.157647523360E+04   -0.20166E-02   -0.18615E-04  5160   0.103E-01    0.489E-01
DAV:  22    -0.157648023479E+04   -0.50012E-02   -0.64618E-04  6840   0.239E-01    0.578E-01
DAV:  23    -0.157648807655E+04   -0.78418E-02   -0.15711E-03  6600   0.395E-01    0.683E-01
DAV:  24    -0.157649933608E+04   -0.11260E-01   -0.42026E-03  6405   0.682E-01    0.845E-01
DAV:  25    -0.157650422244E+04   -0.48864E-02   -0.45476E-03  6990   0.358E-01    0.944E-01
DAV:  26    -0.157650777456E+04   -0.35521E-02   -0.12564E-03  5850   0.316E-01    0.101E+00
DAV:  27    -0.157651355069E+04   -0.57761E-02   -0.50041E-03  6105   0.714E-01    0.109E+00
DAV:  28    -0.157651563382E+04   -0.20831E-02   -0.37580E-03  7005   0.333E-01    0.113E+00
DAV:  29    -0.157651677531E+04   -0.11415E-02   -0.13985E-03  6030   0.279E-01    0.111E+00
DAV:  30    -0.157651710214E+04   -0.32683E-03   -0.73528E-04  5850   0.851E-02    0.107E+00
DAV:  31    -0.157651730751E+04   -0.20537E-03   -0.63890E-05  3960   0.639E-02    0.103E+00
DAV:  32    -0.157651748017E+04   -0.17267E-03   -0.82218E-05  4350   0.537E-02    0.932E-01
DAV:  33    -0.157651779792E+04   -0.31775E-03   -0.14964E-04  4650   0.126E-01    0.614E-01
DAV:  34    -0.157651790510E+04   -0.10718E-03   -0.26635E-04  5760   0.946E-02    0.484E-01
DAV:  35    -0.157651791191E+04   -0.68173E-05   -0.79494E-05  3615   0.223E-02
   1 F= -.15765179E+04 E0= -.15765179E+04  d E =-.143649E-27  mag=     0.0000
```

```
 spin component 1
 k-point     2 :       0.0000    0.0000    0.0000
  band No.  band energies     occupation
    419       1.6227      1.00000
    420       1.6261      1.00000
    421       1.6898      1.00000
    422       1.7158      1.00000
    423       1.7973      1.00000
    424       1.8437      1.00000
    425       5.1887      0.00000
    426       5.2707      0.00000
    427       5.3114      0.00000
    428       5.3267      0.00000
    429       5.4964      0.00000
    430       5.5594      0.00000
 spin component 2
 k-point     2 :       0.0000    0.0000    0.0000
  band No.  band energies     occupation
    419       1.6178      1.00000
    420       1.6260      1.00000
    421       1.6885      1.00000
    422       1.7159      1.00000
    423       1.8082      1.00000
    424       1.8437      1.00000
    425       5.1745      0.00000
    426       5.2831      0.00000
    427       5.3131      0.00000
    428       5.3281      0.00000
    429       5.4964      0.00000
    430       5.5594      0.00000
```

In the supercell's zone the valence edge lies at Γ in spin 1 (the other spin's is within 10 meV), and the conduction edge at Γ in spin 2. The gap at rest is 5.1745 − 1.8437 = 3.3308 eV, the energy is −1576.5179 eV, and the root mean square force 0.052 eV/Å.

Vibrations mix levels that are closer than a phonon's energy, which here reaches 129 meV. So each edge is followed as the mean of a group of levels, cut off at the widest spacing that starts within 100 meV of the edge and ends beyond 35 meV. That is the mean of 2 levels within 0.046 eV for the valence edge, at 1.8205 eV, and one level for the conduction edge, at 5.1745 eV. Their separation at rest is 3.3540 eV, and its change is taken as the gap's shift.

#### Main supercell at 0 K

Pattern 1, forward: 62 cycles, energy −1572.6861 eV, root mean square force 1.049 eV/Å.

```
 spin component 1
 k-point     2 :       0.0000    0.0000    0.0000
  band No.  band energies     occupation
    419       1.6692      1.00000
    420       1.7086      1.00000
    421       1.7334      1.00000
    422       1.7602      1.00000
    423       1.8136      1.00000
    424       1.8777      1.00000
    425       4.6332      0.00000
    426       5.1604      0.00000
    427       5.2702      0.00000
    428       5.4138      0.00000
    429       5.5372      0.00000
    430       5.5774      0.00000
 spin component 2
 k-point     2 :       0.0000    0.0000    0.0000
  band No.  band energies     occupation
    419       1.6624      1.00000
    420       1.7070      1.00000
    421       1.7320      1.00000
    422       1.7630      1.00000
    423       1.8110      1.00000
    424       1.8753      1.00000
    425       4.6324      0.00000
    426       4.8783      0.00000
    427       5.1595      0.00000
    428       5.4257      0.00000
    429       5.4958      0.00000
    430       5.5390      0.00000
```

Pattern 1, reversed: 45 cycles, energy −1572.5593 eV, root mean square force 1.068 eV/Å.

```
 spin component 1
 k-point     2 :       0.0000    0.0000    0.0000
  band No.  band energies     occupation
    419       1.7642      1.00000
    420       1.8611      1.00000
    421       1.8813      1.00000
    422       1.9369      1.00000
    423       2.0290      1.00000
    424       2.0562      1.00000
    425       4.9709      0.00000
    426       5.1199      0.00000
    427       5.2261      0.00000
    428       5.4168      0.00000
    429       5.4452      0.00000
    430       5.6342      0.00000
 spin component 2
 k-point     2 :       0.0000    0.0000    0.0000
  band No.  band energies     occupation
    419       1.7866      1.00000
    420       1.8526      1.00000
    421       1.8795      1.00000
    422       1.9523      1.00000
    423       2.0452      1.00000
    424       2.0658      1.00000
    425       5.0564      0.00000
    426       5.1339      0.00000
    427       5.2257      0.00000
    428       5.4358      0.00000
    429       5.6130      0.00000
    430       5.6983      0.00000
```

Pattern 2, forward: 37 cycles, energy −1572.6534 eV, root mean square force 1.105 eV/Å.

```
 spin component 1
 k-point     2 :       0.0000    0.0000    0.0000
  band No.  band energies     occupation
    419       1.7648      1.00000
    420       1.8018      1.00000
    421       1.8270      1.00000
    422       1.9397      1.00000
    423       1.9510      1.00000
    424       2.0491      0.99992
    425       4.9696      0.00000
    426       5.0173      0.00000
    427       5.1902      0.00000
    428       5.2383      0.00000
    429       5.4303      0.00000
    430       5.5420      0.00000
 spin component 2
 k-point     2 :       0.0000    0.0000    0.0000
  band No.  band energies     occupation
    419       1.7643      1.00000
    420       1.8000      1.00000
    421       1.8367      1.00000
    422       1.9480      1.00000
    423       1.9611      1.00000
    424       2.0626      1.00000
    425       4.9680      0.00000
    426       5.1883      0.00000
    427       5.2372      0.00000
    428       5.4166      0.00000
    429       5.5257      0.00000
    430       5.5425      0.00000
```

Pattern 2, reversed: 44 cycles, energy −1572.6599 eV, root mean square force 1.133 eV/Å.

```
 spin component 1
 k-point     2 :       0.0000    0.0000    0.0000
  band No.  band energies     occupation
    419       1.6848      1.00000
    420       1.7131      1.00000
    421       1.7513      1.00000
    422       1.7879      1.00000
    423       1.8766      1.00000
    424       1.9582      1.00000
    425       5.1115      0.00000
    426       5.1928      0.00000
    427       5.3390      0.00000
    428       5.4578      0.00000
    429       5.5828      0.00000
    430       5.6140      0.00000
 spin component 2
 k-point     2 :       0.0000    0.0000    0.0000
  band No.  band energies     occupation
    419       1.6872      1.00000
    420       1.7019      1.00000
    421       1.7422      1.00000
    422       1.7872      1.00000
    423       1.8686      1.00000
    424       1.9552      1.00000
    425       5.1068      0.00000
    426       5.1388      0.00000
    427       5.1799      0.00000
    428       5.3340      0.00000
    429       5.4716      0.00000
    430       5.5946      0.00000
```

Pattern 3, forward: 44 cycles, energy −1572.5967 eV, root mean square force 1.124 eV/Å.

```
 spin component 1
 k-point     2 :       0.0000    0.0000    0.0000
  band No.  band energies     occupation
    419       1.7808      1.00000
    420       1.7923      1.00000
    421       1.8255      1.00000
    422       1.8965      1.00000
    423       2.0826      1.00000
    424       2.1175      1.00000
    425       4.7365      0.00000
    426       5.0563      0.00000
    427       5.1004      0.00000
    428       5.1854      0.00000
    429       5.4045      0.00000
    430       5.5422      0.00000
 spin component 2
 k-point     2 :       0.0000    0.0000    0.0000
  band No.  band energies     occupation
    419       1.7870      1.00000
    420       1.8030      1.00000
    421       1.8323      1.00000
    422       1.9057      1.00000
    423       2.0930      1.00000
    424       2.1247      1.00000
    425       5.0522      0.00000
    426       5.0997      0.00000
    427       5.4139      0.00000
    428       5.4727      0.00000
    429       5.5358      0.00000
    430       5.5549      0.00000
```

Pattern 3, reversed: 42 cycles, energy −1572.6469 eV, root mean square force 1.060 eV/Å.

```
 spin component 1
 k-point     2 :       0.0000    0.0000    0.0000
  band No.  band energies     occupation
    419       1.7272      1.00000
    420       1.7803      1.00000
    421       1.8070      1.00000
    422       1.9390      1.00000
    423       2.0196      1.00000
    424       2.1094      1.00000
    425       5.1013      0.00000
    426       5.3726      0.00000
    427       5.4124      0.00000
    428       5.4689      0.00000
    429       5.5355      0.00000
    430       5.6055      0.00000
 spin component 2
 k-point     2 :       0.0000    0.0000    0.0000
  band No.  band energies     occupation
    419       1.7230      1.00000
    420       1.7745      1.00000
    421       1.8048      1.00000
    422       1.9283      1.00000
    423       2.0088      1.00000
    424       2.0981      1.00000
    425       5.0545      0.00000
    426       5.1158      0.00000
    427       5.2927      0.00000
    428       5.3593      0.00000
    429       5.4197      0.00000
    430       5.5365      0.00000
```

| Pattern | Separation, forward (eV) | Reversed (eV) | Their mean (eV) | Less that at rest (meV) | Valence edge's shift (meV) | Conduction edge's shift (meV) |
| --- | --- | --- | --- | --- | --- | --- |
| 1 | 2.7867 | 3.0138 | 2.9003 | −453.7 | +123.6 | −330.1 |
| 2 | 2.9680 | 3.1894 | 3.0787 | −275.3 | +138.2 | −137.1 |
| 3 | 2.9522 | 2.9900 | 2.9711 | −382.9 | +261.8 | −121.2 |

The mean shift of the gap is −370.7 meV, with a standard error of 51.9 meV over the 3 patterns.

#### Main supercell at 300 K

Pattern 1, forward: 54 cycles, energy −1570.9851 eV, root mean square force 1.086 eV/Å.

```
 spin component 1
 k-point     2 :       0.0000    0.0000    0.0000
  band No.  band energies     occupation
    419       1.7316      1.00000
    420       1.7519      1.00000
    421       1.7781      1.00000
    422       1.8101      1.00000
    423       1.8938      1.00000
    424       1.9268      1.00000
    425       4.4483      0.00000
    426       5.1295      0.00000
    427       5.2475      0.00000
    428       5.3040      0.00000
    429       5.4411      0.00000
    430       5.5339      0.00000
 spin component 2
 k-point     2 :       0.0000    0.0000    0.0000
  band No.  band energies     occupation
    419       1.7178      1.00000
    420       1.7469      1.00000
    421       1.7813      1.00000
    422       1.8161      1.00000
    423       1.8935      1.00000
    424       1.9252      1.00000
    425       4.4475      0.00000
    426       4.8335      0.00000
    427       5.1294      0.00000
    428       5.3103      0.00000
    429       5.4456      0.00000
    430       5.5227      0.00000
```

Pattern 1, reversed: 99 cycles, energy −1570.8715 eV, root mean square force 1.123 eV/Å.

```
 spin component 1
 k-point     2 :       0.0000    0.0000    0.0000
  band No.  band energies     occupation
    419       1.8558      1.00000
    420       1.9255      1.00000
    421       1.9815      1.00000
    422       2.0672      1.00000
    423       2.1137      1.00000
    424       2.1508      1.00000
    425       4.8253      0.00000
    426       5.0891      0.00000
    427       5.2509      0.00000
    428       5.4341      0.00000
    429       5.4939      0.00000
    430       5.5906      0.00000
 spin component 2
 k-point     2 :       0.0000    0.0000    0.0000
  band No.  band energies     occupation
    419       1.8561      1.00000
    420       1.9191      1.00000
    421       1.9849      1.00000
    422       2.0828      1.00000
    423       2.1195      1.00000
    424       2.1539      1.00000
    425       4.8717      0.00000
    426       5.0911      0.00000
    427       5.2524      0.00000
    428       5.4349      0.00000
    429       5.5807      0.00000
    430       5.6187      0.00000
```

Pattern 2, forward: 44 cycles, energy −1570.9916 eV, root mean square force 1.175 eV/Å.

```
 spin component 1
 k-point     2 :       0.0000    0.0000    0.0000
  band No.  band energies     occupation
    419       1.8134      1.00000
    420       1.8345      1.00000
    421       1.8597      1.00000
    422       1.9401      1.00000
    423       2.0310      1.00000
    424       2.1154      1.00000
    425       4.8946      0.00000
    426       4.9479      0.00000
    427       5.1503      0.00000
    428       5.2136      0.00000
    429       5.4287      0.00000
    430       5.4423      0.00000
 spin component 2
 k-point     2 :       0.0000    0.0000    0.0000
  band No.  band energies     occupation
    419       1.8104      1.00000
    420       1.8369      1.00000
    421       1.8735      1.00000
    422       1.9471      1.00000
    423       2.0403      1.00000
    424       2.1272      1.00000
    425       4.9402      0.00000
    426       5.1550      0.00000
    427       5.2072      0.00000
    428       5.4069      0.00000
    429       5.4346      0.00000
    430       5.5340      0.00000
```

Pattern 2, reversed: 42 cycles, energy −1571.0475 eV, root mean square force 1.184 eV/Å.

```
 spin component 1
 k-point     2 :       0.0000    0.0000    0.0000
  band No.  band energies     occupation
    419       1.7318      1.00000
    420       1.7452      1.00000
    421       1.7885      1.00000
    422       1.8465      1.00000
    423       1.9047      1.00000
    424       2.0613      1.00000
    425       5.0798      0.00000
    426       5.1703      0.00000
    427       5.3218      0.00000
    428       5.3996      0.00000
    429       5.5412      0.00000
    430       5.6430      0.00000
 spin component 2
 k-point     2 :       0.0000    0.0000    0.0000
  band No.  band energies     occupation
    419       1.7300      1.00000
    420       1.7397      1.00000
    421       1.7847      1.00000
    422       1.8427      1.00000
    423       1.8953      1.00000
    424       2.0596      1.00000
    425       5.0807      0.00000
    426       5.1382      0.00000
    427       5.1549      0.00000
    428       5.3147      0.00000
    429       5.4118      0.00000
    430       5.5412      0.00000
```

Pattern 3, forward: 35 cycles, energy −1570.9604 eV, root mean square force 1.172 eV/Å.

```
 spin component 1
 k-point     2 :       0.0000    0.0000    0.0000
  band No.  band energies     occupation
    419       1.8138      1.00000
    420       1.8394      1.00000
    421       1.8864      1.00000
    422       1.9366      1.00000
    423       2.1952      1.00000
    424       2.2233      1.00000
    425       4.7043      0.00000
    426       4.9961      0.00000
    427       5.0572      0.00000
    428       5.1469      0.00000
    429       5.3410      0.00000
    430       5.5208      0.00000
 spin component 2
 k-point     2 :       0.0000    0.0000    0.0000
  band No.  band energies     occupation
    419       1.8197      1.00000
    420       1.8452      1.00000
    421       1.8903      1.00000
    422       1.9441      1.00000
    423       2.2015      1.00000
    424       2.2319      1.00000
    425       4.9963      0.00000
    426       5.0528      0.00000
    427       5.3497      0.00000
    428       5.5285      0.00000
    429       5.5901      0.00000
    430       5.6070      0.00000
```

Pattern 3, reversed: 48 cycles, energy −1570.9390 eV, root mean square force 1.124 eV/Å.

```
 spin component 1
 k-point     2 :       0.0000    0.0000    0.0000
  band No.  band energies     occupation
    419       1.7815      1.00000
    420       1.8360      1.00000
    421       1.8748      1.00000
    422       1.9842      1.00000
    423       2.0615      1.00000
    424       2.1439      1.00000
    425       5.1146      0.00000
    426       5.2803      0.00000
    427       5.4522      0.00000
    428       5.4858      0.00000
    429       5.5325      0.00000
    430       5.5693      0.00000
 spin component 2
 k-point     2 :       0.0000    0.0000    0.0000
  band No.  band energies     occupation
    419       1.7710      1.00000
    420       1.8261      1.00000
    421       1.8690      1.00000
    422       1.9840      1.00000
    423       2.0441      1.00000
    424       2.1337      1.00000
    425       4.9974      0.00000
    426       5.1118      0.00000
    427       5.2684      0.00000
    428       5.3201      0.00000
    429       5.4591      0.00000
    430       5.4984      0.00000
```

| Pattern | Separation, forward (eV) | Reversed (eV) | Their mean (eV) | Less that at rest (meV) | Valence edge's shift (meV) | Conduction edge's shift (meV) |
| --- | --- | --- | --- | --- | --- | --- |
| 1 | 2.5372 | 2.7394 | 2.6383 | −715.7 | +200.8 | −514.9 |
| 2 | 2.8670 | 3.0977 | 2.9824 | −371.6 | +207.6 | −164.0 |
| 3 | 2.7870 | 2.8947 | 2.8409 | −513.1 | +335.5 | −177.6 |

The mean shift of the gap is −533.5 meV, with a standard error of 99.8 meV over the 3 patterns.

#### Main supercell at 600 K

Pattern 1, forward: 94 cycles, energy −1567.5073 eV, root mean square force 1.253 eV/Å.

```
 spin component 1
 k-point     2 :       0.0000    0.0000    0.0000
  band No.  band energies     occupation
    419       1.8162      1.00000
    420       1.8258      1.00000
    421       1.8555      1.00000
    422       1.8900      1.00000
    423       1.9586      1.00000
    424       2.0593      1.00000
    425       4.2125      0.00000
    426       5.0936      0.00000
    427       5.1225      0.00000
    428       5.2457      0.00000
    429       5.3225      0.00000
    430       5.4668      0.00000
 spin component 2
 k-point     2 :       0.0000    0.0000    0.0000
  band No.  band energies     occupation
    419       1.8055      1.00000
    420       1.8202      1.00000
    421       1.8609      1.00000
    422       1.8953      1.00000
    423       1.9576      1.00000
    424       2.0576      1.00000
    425       4.2117      0.00000
    426       4.7611      0.00000
    427       5.0877      0.00000
    428       5.1332      0.00000
    429       5.3254      0.00000
    430       5.4545      0.00000
```

Pattern 1, reversed: 65 cycles, energy −1567.4615 eV, root mean square force 1.327 eV/Å.

```
 spin component 1
 k-point     2 :       0.0000    0.0000    0.0000
  band No.  band energies     occupation
    419       2.0063      1.00000
    420       2.0709      1.00000
    421       2.1589      1.00000
    422       2.1844      1.00000
    423       2.3181      1.00000
    424       2.3903      1.00000
    425       4.7179      0.00000
    426       5.0352      0.00000
    427       5.2537      0.00000
    428       5.3930      0.00000
    429       5.4717      0.00000
    430       5.5202      0.00000
 spin component 2
 k-point     2 :       0.0000    0.0000    0.0000
  band No.  band energies     occupation
    419       2.0019      1.00000
    420       2.0644      1.00000
    421       2.1704      1.00000
    422       2.1974      1.00000
    423       2.3205      1.00000
    424       2.4042      1.00000
    425       4.6490      0.00000
    426       5.0342      0.00000
    427       5.2546      0.00000
    428       5.3937      0.00000
    429       5.4718      0.00000
    430       5.5099      0.00000
```

Pattern 2, forward: 43 cycles, energy −1567.6005 eV, root mean square force 1.378 eV/Å.

```
 spin component 1
 k-point     2 :       0.0000    0.0000    0.0000
  band No.  band energies     occupation
    419       1.8740      1.00000
    420       1.9158      1.00000
    421       1.9561      1.00000
    422       1.9815      1.00000
    423       2.1647      1.00000
    424       2.2278      1.00000
    425       4.7673      0.00000
    426       4.8709      0.00000
    427       5.0952      0.00000
    428       5.1880      0.00000
    429       5.2939      0.00000
    430       5.4165      0.00000
 spin component 2
 k-point     2 :       0.0000    0.0000    0.0000
  band No.  band energies     occupation
    419       1.8710      1.00000
    420       1.9236      1.00000
    421       1.9638      1.00000
    422       1.9900      1.00000
    423       2.1724      1.00000
    424       2.2389      1.00000
    425       4.8655      0.00000
    426       5.1004      0.00000
    427       5.1812      0.00000
    428       5.2924      0.00000
    429       5.3907      0.00000
    430       5.4756      0.00000
```

Pattern 2, reversed: 54 cycles, energy −1567.7424 eV, root mean square force 1.377 eV/Å.

```
 spin component 1
 k-point     2 :       0.0000    0.0000    0.0000
  band No.  band energies     occupation
    419       1.7960      1.00000
    420       1.8491      1.00000
    421       1.8620      1.00000
    422       1.9665      1.00000
    423       2.0002      1.00000
    424       2.2100      0.99910
    425       5.0066      0.00000
    426       5.1730      0.00000
    427       5.2767      0.00000
    428       5.2922      0.00000
    429       5.4999      0.00000
    430       5.5927      0.00000
 spin component 2
 k-point     2 :       0.0000    0.0000    0.0000
  band No.  band energies     occupation
    419       1.7919      1.00000
    420       1.8480      1.00000
    421       1.8573      1.00000
    422       1.9558      1.00000
    423       1.9978      1.00000
    424       2.2088      0.99932
    425       5.0085      0.00000
    426       5.1028      0.00000
    427       5.1822      0.00000
    428       5.2724      0.00000
    429       5.2934      0.00000
    430       5.4988      0.00000
```

Pattern 3, forward: 45 cycles, energy −1567.6091 eV, root mean square force 1.360 eV/Å.

```
 spin component 1
 k-point     2 :       0.0000    0.0000    0.0000
  band No.  band energies     occupation
    419       1.9171      1.00000
    420       1.9466      1.00000
    421       2.0056      1.00000
    422       2.0354      1.00000
    423       2.3419      1.00000
    424       2.4004      1.00000
    425       4.6218      0.00000
    426       4.8912      0.00000
    427       5.0058      0.00000
    428       5.1284      0.00000
    429       5.2639      0.00000
    430       5.4562      0.00000
 spin component 2
 k-point     2 :       0.0000    0.0000    0.0000
  band No.  band energies     occupation
    419       1.9244      1.00000
    420       1.9531      1.00000
    421       2.0079      1.00000
    422       2.0438      1.00000
    423       2.3460      1.00000
    424       2.4090      1.00000
    425       4.8918      0.00000
    426       5.0018      0.00000
    427       5.2714      0.00000
    428       5.4717      0.00000
    429       5.5620      0.00000
    430       5.5987      0.00000
```

Pattern 3, reversed: 41 cycles, energy −1567.4766 eV, root mean square force 1.323 eV/Å.

```
 spin component 1
 k-point     2 :       0.0000    0.0000    0.0000
  band No.  band energies     occupation
    419       1.8771      1.00000
    420       1.9457      1.00000
    421       1.9975      1.00000
    422       2.0627      1.00000
    423       2.1886      1.00000
    424       2.2521      1.00000
    425       5.0925      0.00000
    426       5.1466      0.00000
    427       5.3903      0.00000
    428       5.4443      0.00000
    429       5.4957      0.00000
    430       5.5738      0.00000
 spin component 2
 k-point     2 :       0.0000    0.0000    0.0000
  band No.  band energies     occupation
    419       1.8668      1.00000
    420       1.9361      1.00000
    421       1.9895      1.00000
    422       2.0655      1.00000
    423       2.1763      1.00000
    424       2.2352      1.00000
    425       4.9415      0.00000
    426       5.0826      0.00000
    427       5.1603      0.00000
    428       5.3539      0.00000
    429       5.4102      0.00000
    430       5.4538      0.00000
```

| Pattern | Separation, forward (eV) | Reversed (eV) | Their mean (eV) | Less that at rest (meV) | Valence edge's shift (meV) | Conduction edge's shift (meV) |
| --- | --- | --- | --- | --- | --- | --- |
| 1 | 2.2028 | 2.2948 | 2.2488 | −1105.2 | +361.1 | −744.1 |
| 2 | 2.6692 | 2.9034 | 2.7863 | −567.7 | +330.2 | −237.5 |
| 3 | 2.5206 | 2.7211 | 2.6209 | −733.1 | +475.2 | −257.9 |

The mean shift of the gap is −802.0 meV, with a standard error of 159.0 meV over the 3 patterns.

### The small supercell, of 50 atoms

At rest its 424 electrons fill 212 and 212 bands in the two spins. VASP's settings, its cycles and its levels round the gap were:

```
ENCUT = 500
EDIFF = 1.4999999999999999e-05
NBANDS = 263
ISMEAR = 0
SIGMA = 0.02
ISPIN = 2
NUPDOWN = 0
LDAU = True
LDAUL = -1 -1 3 -1
LDAUU = 0.0 0.0 7.5 0.0
METAGGA = R2SCAN
LUSE_VDW = True
BPARAM = 11.95
CPARAM = 0.0093
ISYM = -1
```

```
       N       E                     dE             d eps       ncg     rms          rms(c)
DAV:   1     0.102920028735E+05    0.10292E+05   -0.14918E+05  5700   0.532E+03
DAV:   2     0.237690715188E+04   -0.79151E+04   -0.71747E+04  3480   0.143E+03
DAV:   3    -0.543913950459E+03   -0.29208E+04   -0.26518E+04  4190   0.484E+02
DAV:   4    -0.961735035705E+03   -0.41782E+03   -0.40797E+03  4205   0.200E+02
DAV:   5    -0.985159307646E+03   -0.23424E+02   -0.23041E+02  4620   0.537E+01
DAV:   6    -0.986268174873E+03   -0.11089E+01   -0.10995E+01  5110   0.110E+01    0.140E+02
DAV:   7    -0.797610028520E+03    0.18866E+03   -0.70229E+01  5560   0.417E+01    0.125E+02
DAV:   8    -0.784563855989E+03    0.13046E+02   -0.90482E+01  5590   0.558E+01    0.105E+02
DAV:   9    -0.787285009010E+03   -0.27212E+01   -0.98219E+00  4590   0.126E+01    0.612E+01
DAV:  10    -0.788072585080E+03   -0.78758E+00   -0.50553E+00  5280   0.919E+00    0.301E+01
DAV:  11    -0.788550879514E+03   -0.47829E+00   -0.10472E+00  4940   0.421E+00    0.132E+01
DAV:  12    -0.788316700153E+03    0.23418E+00   -0.90184E-01  5990   0.460E+00    0.667E+00
DAV:  13    -0.788359952920E+03   -0.43253E-01   -0.12418E-01  5270   0.122E+00    0.403E+00
DAV:  14    -0.788347682357E+03    0.12271E-01   -0.61354E-02  6080   0.120E+00    0.232E+00
DAV:  15    -0.788353579780E+03   -0.58974E-02   -0.21783E-02  5810   0.615E-01    0.117E+00
DAV:  16    -0.788356652265E+03   -0.30725E-02   -0.77121E-03  5850   0.465E-01    0.499E-01
DAV:  17    -0.788359420498E+03   -0.27682E-02   -0.31566E-03  5920   0.329E-01    0.286E-01
DAV:  18    -0.788361229738E+03   -0.18092E-02   -0.14529E-03  5870   0.186E-01    0.273E-01
DAV:  19    -0.788362800289E+03   -0.15706E-02   -0.45807E-04  5560   0.145E-01    0.292E-01
DAV:  20    -0.788364819290E+03   -0.20190E-02   -0.34052E-04  4950   0.182E-01    0.257E-01
DAV:  21    -0.788369764864E+03   -0.49456E-02   -0.11956E-03  4620   0.479E-01    0.180E-01
DAV:  22    -0.788373483814E+03   -0.37189E-02   -0.13010E-03  5120   0.440E-01    0.198E-01
DAV:  23    -0.788377554131E+03   -0.40703E-02   -0.16948E-03  4930   0.566E-01    0.179E-01
DAV:  24    -0.788380454017E+03   -0.28999E-02   -0.25190E-03  5230   0.503E-01    0.181E-01
DAV:  25    -0.788382933793E+03   -0.24798E-02   -0.18515E-03  4810   0.615E-01    0.134E-01
DAV:  26    -0.788384454622E+03   -0.15208E-02   -0.26032E-03  5110   0.627E-01    0.122E-01
DAV:  27    -0.788384697192E+03   -0.24257E-03   -0.14978E-03  3840   0.126E-01    0.198E-01
DAV:  28    -0.788384801955E+03   -0.10476E-03   -0.57480E-05  3230   0.811E-02    0.172E-01
DAV:  29    -0.788384986610E+03   -0.18465E-03   -0.88650E-05  3160   0.112E-01    0.124E-01
DAV:  30    -0.788385096273E+03   -0.10966E-03   -0.12018E-04  4220   0.816E-02    0.930E-02
DAV:  31    -0.788385131376E+03   -0.35103E-04   -0.42758E-05  3240   0.701E-02    0.832E-02
DAV:  32    -0.788385148194E+03   -0.16818E-04   -0.22196E-05  2760   0.416E-02    0.680E-02
DAV:  33    -0.788385207530E+03   -0.59336E-04   -0.52296E-05  3000   0.123E-01    0.245E-02
DAV:  34    -0.788385227781E+03   -0.20251E-04   -0.30601E-05  3060   0.274E-02    0.236E-02
DAV:  35    -0.788385241530E+03   -0.13749E-04   -0.70051E-06  2170   0.135E-02
   1 F= -.78838524E+03 E0= -.78838524E+03  d E =-.118809E-12  mag=     0.0000
```

```
 spin component 1
 k-point     2 :       0.0000    0.0000    0.0000
  band No.  band energies     occupation
    207       1.4870      1.00000
    208       1.5563      1.00000
    209       1.5937      1.00000
    210       1.6251      1.00000
    211       1.7120      1.00000
    212       1.8415      1.00000
    213       5.3225      0.00000
    214       5.4992      0.00000
    215       5.5631      0.00000
    216       5.9560      0.00000
    217       5.9625      0.00000
    218       5.9791      0.00000
 spin component 2
 k-point     3 :      -0.5000   -0.5000    0.0000
  band No.  band energies     occupation
    207       1.4802      1.00000
    208       1.5183      1.00000
    209       1.5886      1.00000
    210       1.6164      1.00000
    211       1.6888      1.00000
    212       1.8024      1.00000
    213       5.1714      0.00000
    214       5.2930      0.00000
    215       5.3285      0.00000
    216       5.7626      0.00000
    217       5.8515      0.00000
    218       5.8949      0.00000
```

In the supercell's zone the valence edge lies at Γ in spin 1 (the other spin's is within 10 meV), and the conduction edge at (−0.5, −0.5, 0) in spin 2. The gap at rest is 5.1714 − 1.8415 = 3.3299 eV, the energy is −788.3852 eV, and the root mean square force 0.068 eV/Å.

Vibrations mix levels that are closer than a phonon's energy, which here reaches 128 meV. So each edge is followed as the mean of a group of levels, cut off at the widest spacing that starts within 100 meV of the edge and ends beyond 35 meV. That is one level for the valence edge, at 1.8415 eV, and one level for the conduction edge, at 5.1714 eV. Their separation at rest is 3.3299 eV, and its change is taken as the gap's shift.

#### Small supercell at 300 K

Pattern 1, forward: 39 cycles, energy −785.4917 eV, root mean square force 1.146 eV/Å.

```
 spin component 1
 k-point     2 :       0.0000    0.0000    0.0000
  band No.  band energies     occupation
    207       1.6017      1.00000
    208       1.6228      1.00000
    209       1.7407      1.00000
    210       1.7658      1.00000
    211       1.8798      1.00000
    212       2.0242      1.00000
    213       5.1861      0.00000
    214       5.4384      0.00000
    215       5.5941      0.00000
    216       5.6016      0.00000
    217       5.7234      0.00000
    218       5.7856      0.00000
 spin component 2
 k-point     3 :      -0.5000   -0.5000    0.0000
  band No.  band energies     occupation
    207       1.5445      1.00000
    208       1.5981      1.00000
    209       1.7157      1.00000
    210       1.8371      1.00000
    211       1.8861      1.00000
    212       2.0160      1.00000
    213       4.8911      0.00000
    214       5.4307      0.00000
    215       5.4540      0.00000
    216       5.5135      0.00000
    217       5.6423      0.00000
    218       5.7738      0.00000
```

Pattern 1, reversed: 35 cycles, energy −785.6090 eV, root mean square force 1.087 eV/Å.

```
 spin component 1
 k-point     2 :       0.0000    0.0000    0.0000
  band No.  band energies     occupation
    207       1.6761      1.00000
    208       1.7458      1.00000
    209       1.7703      1.00000
    210       1.8191      1.00000
    211       1.9492      1.00000
    212       2.0660      1.00000
    213       5.1815      0.00000
    214       5.2705      0.00000
    215       5.6532      0.00000
    216       5.6721      0.00000
    217       5.8567      0.00000
    218       5.9606      0.00000
 spin component 2
 k-point     3 :      -0.5000   -0.5000    0.0000
  band No.  band energies     occupation
    207       1.6286      1.00000
    208       1.6566      1.00000
    209       1.7948      1.00000
    210       1.8331      1.00000
    211       2.0093      1.00000
    212       2.0933      1.00000
    213       5.1507      0.00000
    214       5.2744      0.00000
    215       5.4566      0.00000
    216       5.5954      0.00000
    217       5.8175      0.00000
    218       5.9039      0.00000
```

Pattern 2, forward: 59 cycles, energy −785.4625 eV, root mean square force 1.118 eV/Å.

```
 spin component 1
 k-point     2 :       0.0000    0.0000    0.0000
  band No.  band energies     occupation
    207       1.5224      1.00000
    208       1.5967      1.00000
    209       1.7153      1.00000
    210       1.7479      1.00000
    211       1.9013      1.00000
    212       2.0127      1.00000
    213       5.5765      0.00000
    214       5.6090      0.00000
    215       5.6463      0.00000
    216       5.7575      0.00000
    217       5.8629      0.00000
    218       5.8843      0.00000
 spin component 2
 k-point     3 :      -0.5000   -0.5000    0.0000
  band No.  band energies     occupation
    207       1.5238      1.00000
    208       1.5521      1.00000
    209       1.6426      1.00000
    210       1.6823      1.00000
    211       1.8502      1.00000
    212       2.0205      1.00000
    213       4.8936      0.00000
    214       5.4687      0.00000
    215       5.5407      0.00000
    216       5.6126      0.00000
    217       5.7153      0.00000
    218       5.7586      0.00000
```

Pattern 2, reversed: 32 cycles, energy −785.7213 eV, root mean square force 1.080 eV/Å.

```
 spin component 1
 k-point     2 :       0.0000    0.0000    0.0000
  band No.  band energies     occupation
    207       1.7028      1.00000
    208       1.7324      1.00000
    209       1.7504      1.00000
    210       1.8468      1.00000
    211       1.9465      1.00000
    212       2.0724      1.00000
    213       5.1951      0.00000
    214       5.2384      0.00000
    215       5.3814      0.00000
    216       5.4611      0.00000
    217       5.7038      0.00000
    218       5.8472      0.00000
 spin component 2
 k-point     3 :      -0.5000   -0.5000    0.0000
  band No.  band energies     occupation
    207       1.6475      1.00000
    208       1.7429      1.00000
    209       1.7765      1.00000
    210       1.8712      1.00000
    211       1.9059      1.00000
    212       2.1325      1.00000
    213       5.0086      0.00000
    214       5.0952      0.00000
    215       5.2451      0.00000
    216       5.3885      0.00000
    217       5.7587      0.00000
    218       5.8816      0.00000
```

| Pattern | Separation, forward (eV) | Reversed (eV) | Their mean (eV) | Less that at rest (meV) | Valence edge's shift (meV) | Conduction edge's shift (meV) |
| --- | --- | --- | --- | --- | --- | --- |
| 1 | 2.8669 | 3.0847 | 2.9758 | −354.1 | +203.6 | −150.5 |
| 2 | 2.8809 | 2.9362 | 2.9085 | −421.4 | +201.1 | −220.3 |

The mean shift of the gap is −387.7 meV, with a standard error of 33.6 meV over the 2 patterns.

### Wider groups of levels

Displacements also make the edge's levels repel those a little further out. That narrows the gap in the real crystal too, but a supercell holds only a few of those levels, and one that happens to lie close can push far too hard. In a flat band the outermost level is also just that of the site which the displacements favour most. The mean of a wider group, cut off at the widest spacing between 0.15 and 0.35 eV from the edge, has none of these effects among its own levels, real or not, though it keeps those with deeper ones, and may take in other bands that move differently. Its difference from the edge's own shift is counted as an error. In the main supercell the wide groups have 4 and 4 of the valence and conduction levels, whose means lie 3.5131 eV apart at rest. In the small supercell the wide groups have 2 and 3 of the valence and conduction levels, whose means lie 3.4876 eV apart at rest.

| Supercell | T (K) | Pattern | Separation, forward (eV) | Reversed (eV) | Their mean less that at rest (meV) |
| --- | --- | --- | --- | --- | --- |
| Main | 0 | 1 | 3.2277 | 3.2371 | −280.6 |
| Main | 0 | 2 | 3.2608 | 3.3464 | −209.5 |
| Main | 0 | 3 | 3.2791 | 3.2368 | −255.1 |
| Main | 300 | 1 | 3.0780 | 3.0842 | −432.0 |
| Main | 300 | 2 | 3.1908 | 3.2719 | −281.7 |
| Main | 300 | 3 | 3.1714 | 3.1583 | −348.2 |
| Main | 600 | 1 | 2.8576 | 2.8199 | −674.3 |
| Main | 600 | 2 | 3.0273 | 3.1318 | −433.5 |
| Main | 600 | 3 | 2.9633 | 3.0093 | −526.7 |
| Small | 300 | 1 | 3.3066 | 3.2863 | −191.1 |
| Small | 300 | 2 | 3.3440 | 3.1068 | −262.1 |

### The amplitudes against DFT's forces

The displaced supercells also test the amplitudes. DFT's forces F do the work W = −F·u against the displacements u, which for harmonic motion is twice the energy E above rest. So 2E − W/2 is the quadratic part of DFT's energy, which should equal the potential's harmonic energy, and W/2 − E is the quartic part.

| T (K) | Pattern | Potential's harmonic energy (eV) | E, mean of the pair (eV) | W, mean of the pair (eV) | Quadratic part (eV) | Quartic part (eV) |
| --- | --- | --- | --- | --- | --- | --- |
| 0 | 1 | 3.787 | 3.895 | 7.794 | 3.893 | 0.002 |
| 0 | 2 | 3.787 | 3.861 | 7.729 | 3.858 | 0.003 |
| 0 | 3 | 3.787 | 3.896 | 7.796 | 3.894 | 0.002 |
| 300 | 1 | 5.374 | 5.590 | 11.245 | 5.556 | 0.033 |
| 300 | 2 | 5.374 | 5.498 | 11.040 | 5.477 | 0.022 |
| 300 | 3 | 5.374 | 5.568 | 11.211 | 5.531 | 0.037 |
| 600 | 1 | 8.552 | 9.034 | 18.442 | 8.846 | 0.188 |
| 600 | 2 | 8.552 | 8.846 | 17.939 | 8.724 | 0.123 |
| 600 | 3 | 8.552 | 8.975 | 18.239 | 8.831 | 0.144 |

The mean work over twice the potential's mean harmonic energy is r = 1.026 at 0 K, r = 1.039 at 300 K and r = 1.064 at 600 K. A ratio above 1, from either part, means that DFT's own amplitudes would be smaller. Their squares, and with them the shift, go as 1/√r at 0 K and nearer to 1/r when warm.

### Polar waves longer than the supercell

A periodic supercell holds no wave longer than itself, and so misses the long-range field of those longitudinal optical phonons, which binds a free electron and a free hole. That part is added by Fröhlich's model, to lowest order, over a sphere of wave vectors with the volume of the supercell's zone. Its radius is q = (6π²/1315)^(1/3) = 0.3557 Å⁻¹. A phonon of energy ħω and strength s moves an edge of mass m into the gap by s (e²k/π) [(n + 1) arctan(q/k) + (n/2) ln|(q − k)/(q + k)|], where k = √(2mω/ħ), n is its Bose occupation and e² = 14.400 eV Å. The second term, for absorption, works against the first, so this part need not grow on warming. Its singularity at q = k is rounded off over a tenth of k.

The phonons and strengths are the poles of the inverse of the direction-averaged permittivity, from this structure's Born charges, modes at Γ and electronic permittivity, ε∞ = 3.586. Those three are taken from the calculation of the permittivity and Born charges, by perturbation theory and finite displacements. The strengths add up to 0.1958, which is 1/ε∞ less the inverse of the static permittivity. The bands' curvatures are second differences of VASP's r²SCAN levels in the relaxed structure, at each edge and 0.05 Å⁻¹ to either side of it:

| Inverse mass (1/mₑ) | Along x | Along y | Along z |
| --- | --- | --- | --- |
| Holes | 0.252 | 0.105 | 0.367 |
| Electrons | −0.021 | 0.010 | 0.010 |

The masses are the inverses of these, and are capped at 50 electron masses. An inverse mass under 0.1 means that the level moves by under 1 meV over that step, or the wrong way, so it shows little more than that the band is flat there. The formula is averaged over 400 directions d, along each of which the inverse mass is the sum of d²/m over x, y and z. Those masses are from a run without a U that started from parallel spins, and the permittivity has its own calculation's spin order and U, so they need not be of the supercell's electronic state.

| Phonon (meV) | Strength s | Hole at 0 K (meV) | Electron at 0 K (meV) | Hole at 300 K (meV) | Electron at 300 K (meV) | Hole at 600 K (meV) | Electron at 600 K (meV) |
| --- | --- | --- | --- | --- | --- | --- | --- |
| 4.86 | 0.0007 | 0.3 | 0.7 | 1.5 | 1.0 | 2.9 | 1.3 |
| 5.54 | 0.0003 | 0.1 | 0.3 | 0.6 | 0.2 | 1.1 | 0.2 |
| 7.97 | 0.0003 | 0.2 | 0.3 | 0.5 | −0.2 | 0.9 | −0.9 |
| 8.49 | 0.0004 | 0.3 | 0.6 | 0.8 | −0.5 | 1.4 | −1.8 |
| 9.54 | 0.0004 | 0.2 | 0.5 | 0.7 | −0.5 | 1.2 | −1.8 |
| 9.95 | 0.0009 | 0.6 | 1.2 | 1.5 | −1.1 | 2.7 | −4.0 |
| 10.61 | 0.0002 | 0.1 | 0.3 | 0.4 | −0.2 | 0.6 | −0.9 |
| 10.74 | 0.0008 | 0.5 | 1.0 | 1.2 | −0.7 | 2.1 | −2.9 |
| 10.94 | 0.0010 | 0.6 | 1.3 | 1.5 | −0.8 | 2.6 | −3.4 |
| 11.64 | 0.0005 | 0.3 | 0.6 | 0.7 | −0.2 | 1.2 | −1.3 |
| 11.85 | 0.0004 | 0.2 | 0.5 | 0.5 | −0.2 | 0.9 | −1.0 |
| 13.47 | 0.0012 | 0.9 | 1.7 | 1.8 | 0.1 | 2.9 | −2.0 |
| 14.71 | 0.0003 | 0.2 | 0.4 | 0.4 | 0.1 | 0.6 | −0.3 |
| 16.01 | 0.0026 | 1.9 | 3.6 | 3.4 | 1.5 | 5.4 | −1.4 |
| 16.94 | 0.0006 | 0.5 | 0.9 | 0.8 | 0.4 | 1.3 | −0.2 |
| 17.07 | 0.0012 | 0.9 | 1.7 | 1.6 | 0.9 | 2.4 | −0.3 |
| 17.30 | 0.0003 | 0.2 | 0.4 | 0.4 | 0.2 | 0.6 | −0.1 |
| 18.69 | 0.0002 | 0.1 | 0.2 | 0.2 | 0.1 | 0.3 | 0.0 |
| 19.20 | 0.0022 | 1.8 | 3.1 | 2.7 | 2.0 | 4.1 | 0.4 |
| 20.06 | 0.0001 | 0.1 | 0.1 | 0.1 | 0.1 | 0.2 | 0.0 |
| 20.20 | 0.0003 | 0.2 | 0.4 | 0.3 | 0.3 | 0.5 | 0.1 |
| 20.39 | 0.0011 | 0.9 | 1.6 | 1.4 | 1.1 | 2.0 | 0.4 |
| 20.62 | 0.0010 | 0.8 | 1.4 | 1.2 | 1.0 | 1.7 | 0.4 |
| 22.10 | 0.0004 | 0.4 | 0.6 | 0.5 | 0.5 | 0.8 | 0.3 |
| 23.09 | 0.0009 | 0.8 | 1.3 | 1.1 | 1.0 | 1.5 | 0.6 |
| 25.68 | 0.0004 | 0.4 | 0.6 | 0.5 | 0.5 | 0.7 | 0.4 |
| 26.22 | 0.0002 | 0.2 | 0.3 | 0.2 | 0.2 | 0.3 | 0.2 |
| 27.37 | 0.0002 | 0.2 | 0.3 | 0.2 | 0.2 | 0.3 | 0.2 |
| 28.24 | 0.0002 | 0.2 | 0.4 | 0.3 | 0.3 | 0.4 | 0.2 |
| 29.27 | 0.0005 | 0.5 | 0.8 | 0.6 | 0.7 | 0.8 | 0.6 |
| 29.72 | 0.0002 | 0.2 | 0.3 | 0.3 | 0.3 | 0.3 | 0.2 |
| 31.21 | 0.0011 | 1.0 | 1.6 | 1.2 | 1.5 | 1.5 | 1.2 |
| 32.90 | 0.0005 | 0.4 | 0.7 | 0.5 | 0.6 | 0.6 | 0.5 |
| 33.66 | 0.0011 | 1.0 | 1.6 | 1.2 | 1.5 | 1.4 | 1.3 |
| 33.94 | 0.0002 | 0.2 | 0.3 | 0.2 | 0.3 | 0.3 | 0.3 |
| 34.66 | 0.0017 | 1.6 | 2.5 | 1.8 | 2.3 | 2.2 | 2.0 |
| 34.98 | 0.0031 | 3.0 | 4.6 | 3.3 | 4.3 | 4.1 | 3.7 |
| 35.39 | 0.0004 | 0.4 | 0.7 | 0.5 | 0.6 | 0.6 | 0.5 |
| 35.64 | 0.0021 | 2.0 | 3.1 | 2.2 | 2.9 | 2.7 | 2.5 |
| 36.01 | 0.0001 | 0.1 | 0.2 | 0.2 | 0.2 | 0.2 | 0.2 |
| 36.71 | 0.0057 | 5.6 | 8.6 | 6.2 | 8.1 | 7.4 | 7.1 |
| 37.38 | 0.0012 | 1.2 | 1.8 | 1.3 | 1.7 | 1.5 | 1.5 |
| 37.81 | 0.0071 | 7.0 | 10.7 | 7.7 | 10.2 | 9.0 | 9.0 |
| 38.75 | 0.0031 | 3.0 | 4.6 | 3.3 | 4.4 | 3.8 | 3.9 |
| 39.46 | 0.0001 | 0.1 | 0.2 | 0.1 | 0.1 | 0.1 | 0.1 |
| 40.68 | 0.0098 | 9.9 | 14.9 | 10.6 | 14.3 | 12.1 | 13.0 |
| 41.25 | 0.0007 | 0.7 | 1.0 | 0.7 | 1.0 | 0.8 | 0.9 |
| 41.42 | 0.0023 | 2.3 | 3.4 | 2.4 | 3.3 | 2.8 | 3.0 |
| 42.29 | 0.0003 | 0.4 | 0.5 | 0.4 | 0.5 | 0.4 | 0.5 |
| 42.53 | 0.0004 | 0.4 | 0.5 | 0.4 | 0.5 | 0.4 | 0.5 |
| 43.65 | 0.0007 | 0.7 | 1.1 | 0.8 | 1.0 | 0.8 | 0.9 |
| 44.35 | 0.0006 | 0.7 | 1.0 | 0.7 | 0.9 | 0.7 | 0.9 |
| 44.46 | 0.0004 | 0.4 | 0.6 | 0.4 | 0.5 | 0.4 | 0.5 |
| 45.20 | 0.0065 | 6.8 | 9.9 | 7.0 | 9.6 | 7.6 | 9.0 |
| 45.56 | 0.0004 | 0.5 | 0.7 | 0.5 | 0.7 | 0.5 | 0.6 |
| 45.82 | 0.0009 | 1.0 | 1.4 | 1.0 | 1.4 | 1.1 | 1.3 |
| 46.24 | 0.0009 | 1.0 | 1.4 | 1.0 | 1.4 | 1.1 | 1.3 |
| 47.35 | 0.0008 | 0.8 | 1.2 | 0.9 | 1.2 | 0.9 | 1.1 |
| 47.46 | 0.0006 | 0.7 | 0.9 | 0.7 | 0.9 | 0.7 | 0.9 |
| 47.76 | 0.0010 | 1.0 | 1.5 | 1.1 | 1.5 | 1.1 | 1.4 |
| 48.62 | 0.0003 | 0.3 | 0.5 | 0.3 | 0.5 | 0.4 | 0.4 |
| 50.21 | 0.0002 | 0.2 | 0.3 | 0.2 | 0.3 | 0.2 | 0.3 |
| 50.44 | 0.0023 | 2.4 | 3.5 | 2.5 | 3.4 | 2.6 | 3.3 |
| 51.19 | 0.0067 | 7.2 | 10.3 | 7.3 | 10.1 | 7.5 | 9.6 |
| 51.98 | 0.0003 | 0.3 | 0.4 | 0.3 | 0.4 | 0.3 | 0.4 |
| 52.85 | 0.0002 | 0.2 | 0.3 | 0.2 | 0.3 | 0.2 | 0.3 |
| 53.40 | 0.0036 | 3.9 | 5.5 | 3.9 | 5.5 | 4.0 | 5.2 |
| 54.81 | 0.0015 | 1.7 | 2.3 | 1.7 | 2.3 | 1.7 | 2.2 |
| 54.91 | 0.0033 | 3.6 | 5.0 | 3.6 | 5.0 | 3.6 | 4.8 |
| 56.60 | 0.0003 | 0.3 | 0.4 | 0.3 | 0.4 | 0.3 | 0.4 |
| 56.71 | 0.0012 | 1.3 | 1.8 | 1.3 | 1.8 | 1.3 | 1.7 |
| 61.17 | 0.0001 | 0.1 | 0.2 | 0.1 | 0.2 | 0.1 | 0.2 |
| 61.69 | 0.0024 | 2.7 | 3.7 | 2.6 | 3.6 | 2.5 | 3.5 |
| 62.60 | 0.0002 | 0.2 | 0.3 | 0.2 | 0.3 | 0.2 | 0.3 |
| 63.82 | 0.0066 | 7.5 | 10.3 | 7.4 | 10.2 | 7.1 | 9.9 |
| 67.91 | 0.0061 | 7.1 | 9.6 | 7.0 | 9.5 | 6.6 | 9.3 |
| 69.54 | 0.0001 | 0.1 | 0.2 | 0.1 | 0.2 | 0.1 | 0.2 |
| 69.86 | 0.0039 | 4.6 | 6.2 | 4.5 | 6.1 | 4.2 | 6.0 |
| 91.32 | 0.0004 | 0.5 | 0.6 | 0.5 | 0.6 | 0.4 | 0.6 |
| 93.62 | 0.0001 | 0.2 | 0.2 | 0.2 | 0.2 | 0.1 | 0.2 |
| 95.94 | 0.0034 | 4.3 | 5.4 | 4.2 | 5.4 | 3.9 | 5.4 |
| 99.37 | 0.0004 | 0.5 | 0.7 | 0.5 | 0.7 | 0.5 | 0.7 |
| 100.12 | 0.0007 | 0.9 | 1.1 | 0.8 | 1.1 | 0.8 | 1.1 |
| 101.15 | 0.0003 | 0.3 | 0.4 | 0.3 | 0.4 | 0.3 | 0.4 |
| 104.00 | 0.0064 | 8.0 | 10.1 | 8.0 | 10.1 | 7.3 | 10.0 |
| 106.42 | 0.0003 | 0.4 | 0.4 | 0.4 | 0.4 | 0.3 | 0.4 |
| 109.15 | 0.0015 | 1.9 | 2.4 | 1.9 | 2.4 | 1.7 | 2.3 |
| 109.97 | 0.0005 | 0.6 | 0.8 | 0.6 | 0.8 | 0.6 | 0.8 |
| 111.32 | 0.0005 | 0.7 | 0.9 | 0.7 | 0.9 | 0.6 | 0.8 |
| 111.58 | 0.0005 | 0.6 | 0.8 | 0.6 | 0.8 | 0.6 | 0.7 |
| 114.03 | 0.0010 | 1.3 | 1.7 | 1.3 | 1.7 | 1.2 | 1.6 |
| 114.97 | 0.0001 | 0.2 | 0.2 | 0.2 | 0.2 | 0.1 | 0.2 |
| 115.56 | 0.0005 | 0.7 | 0.8 | 0.7 | 0.8 | 0.6 | 0.8 |
| 115.81 | 0.0017 | 2.1 | 2.6 | 2.1 | 2.6 | 2.0 | 2.6 |
| 117.86 | 0.0044 | 5.6 | 7.0 | 5.6 | 7.0 | 5.2 | 6.9 |
| 118.73 | 0.0048 | 6.2 | 7.7 | 6.2 | 7.7 | 5.8 | 7.6 |
| 120.79 | 0.0072 | 9.4 | 11.5 | 9.3 | 11.5 | 8.7 | 11.4 |
| 121.63 | 0.0022 | 2.8 | 3.4 | 2.8 | 3.4 | 2.6 | 3.4 |
| 123.46 | 0.0234 | 30.4 | 37.2 | 30.3 | 37.2 | 28.4 | 37.1 |
| 124.00 | 0.0065 | 8.4 | 10.3 | 8.4 | 10.3 | 7.8 | 10.2 |
| 125.43 | 0.0071 | 9.2 | 11.3 | 9.2 | 11.3 | 8.6 | 11.2 |
| 128.03 | 0.0004 | 0.6 | 0.7 | 0.6 | 0.7 | 0.5 | 0.7 |
| 128.78 | 0.0085 | 11.2 | 13.6 | 11.1 | 13.6 | 10.5 | 13.5 |
| Sum | 0.1958 | 219.4 | 301.1 | 235.7 | 277.5 | 253.8 | 242.1 |

Both edges move into the gap, so its shift is minus their sum. A band isn't parabolic over the whole sphere, so the sum is repeated with every mass halved and doubled, and the larger change is its error bar.

| T (K) | Shift of the gap (meV) | With the masses halved | Doubled | Error bar |
| --- | --- | --- | --- | --- |
| 0 | −520.6 | −470.7 | −560.8 | 49.8 |
| 300 | −513.3 | −471.4 | −546.0 | 41.8 |
| 600 | −495.9 | −468.6 | −509.8 | 27.3 |

Fröhlich's coupling constant, the sum of s e²k/2ħω averaged over directions, is 6.51 for holes and 21.84 for electrons with these masses. The carriers' calculation uses its own bands' thermally averaged masses and one effective phonon, so its constants differ.

### Thermal expansion

The supercells keep the static lattice. In the calculation of compression and biaxial strain, VASP's relaxations under pressure changed this polymorph's gap by dE/d ln V = −0.42 eV. The calculation of thermal expansion and heat capacity works to first order in the phonons' Grüneisen tensors, in the structure search's learned potential, which isn't PET-MAD. It gave the volume's expansion coefficient, in 10⁻⁶/K, as 11.5 at 100 K, 16.8 at 200 K, 19.5 at 300 K, 21.1 at 400 K and 22.7 at 600 K. That is joined by straight lines from zero at 0 K and integrated. This leaves out the expansion by zero-point motion, and takes the cell to swell in the shape in which it shrinks under pressure.

| T (K) | ΔV/V | Shift of the gap (meV) |
| --- | --- | --- |
| 300 | 0.00380 | −0.42 eV × 0.00380 = −1.6 |
| 600 | 0.01022 | −0.42 eV × 0.01022 = −4.3 |

### Error bars and the sum

The sampling error is the standard error over the patterns. The error from the choice of levels is the difference from the wide groups' mean shifts, of −248.4 meV at 0 K, −353.9 meV at 300 K and −544.8 meV at 600 K. The error from the size is the difference between the two supercells' wide groups at 300 K, |−353.9 − (−226.6)| = 127.3 meV, or that difference's standard error of 56.1 meV if it is more. It includes the smaller supercell's sampling noise and its coarser sum over the electrons' wave vectors, and tests no direction in which the two are equally long. At another temperature it is multiplied by the ratio of the wide groups' shifts, capped at 2. The error from the amplitudes is the shift times |1/√r − 1| at 0 K, and times |1/r − 1| above.

| T (K) | Sampling (meV) | Choice of levels (meV) | Supercell's size, by the wider groups (meV) | Amplitudes (meV) | In quadrature (meV) | DFT's restoring work over the harmonic one |
| --- | --- | --- | --- | --- | --- | --- |
| 0 | 51.9 | 122.3 | 89.4 | 4.8 | 160.1 | 1.03 |
| 300 | 99.8 | 179.5 | 127.3 | 20.0 | 242.5 | 1.04 |
| 600 | 159.0 | 257.2 | 196.0 | 48.6 | 363.6 | 1.06 |

The parts add up as follows, and their bars in quadrature.

| T (K) | In the supercell (meV) | By longer polar waves (meV) | By expansion (meV) | In all (meV) |
| --- | --- | --- | --- | --- |
| 0 | −371 ± 160 | −521 ± 50 | 0 | −892 ± 168 |
| 300 | −533 ± 243 | −513 ± 42 | −2 | −1048 ± 246 |
| 600 | −802 ± 364 | −496 ± 27 | −4 | −1302 ± 365 |

Between 300 and 600 K the slope is (−1302 − (−1048))/300 = −0.847 meV/K. The patterns' own slopes in the supercell are −1.298, −0.653 and −0.733 meV/K, with a standard error of 0.203. The errors from the levels, the size and the amplitudes change between those temperatures by 0.259, 0.229 and 0.095 meV/K, and all four in quadrature give ±0.412 meV/K.

If one phonon of energy E did it all, the supercell's shift would be A coth(E/2kT). A least-squares fit to the three temperatures gives A = −386.8 meV and E = 53.3 meV, and misses by at most 34.1 meV. Fitted one at a time, the patterns give 46.6, 55.9 and 62.2 meV, a standard error of 4.5. Fitted in the same way, the wider groups of levels give 52.1. The supercell's mean phonon has 51.0 meV.

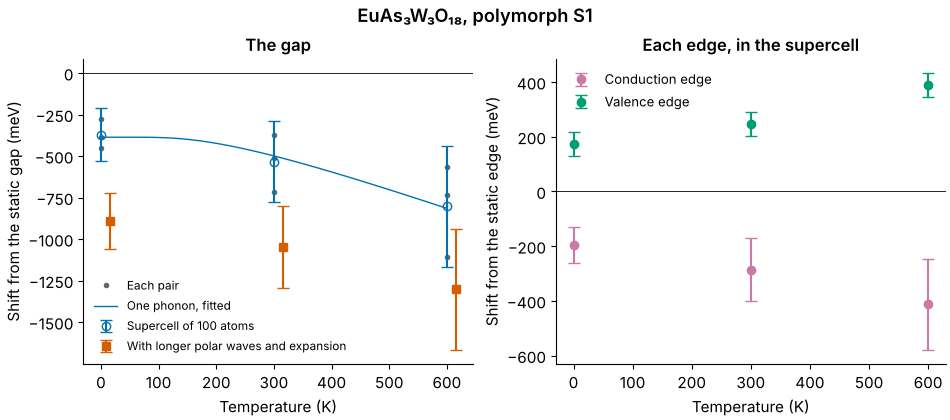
The gap's shift from its value with the atoms at rest, with its error bars (left), and each edge's shift in the main supercell, with its standard error (right). Points of one temperature are set a little apart.

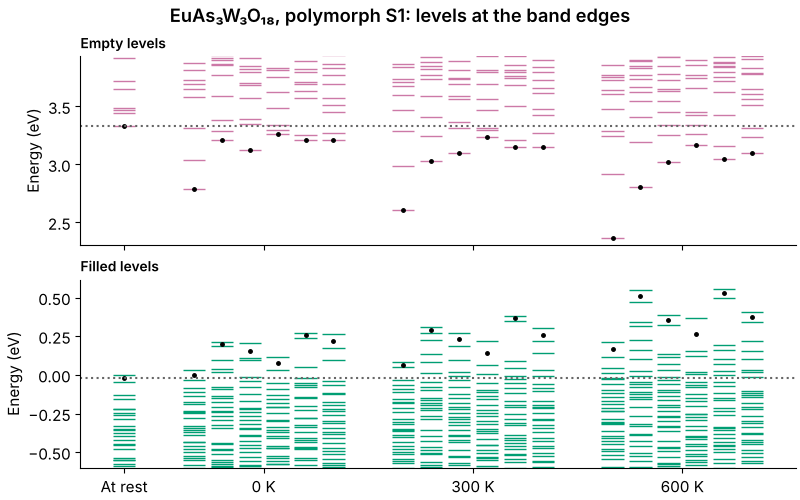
The levels at each band edge's wave vector in the main supercell, at rest and in each displaced arrangement that is used, measured from the highest filled level at rest. Black dots are the means that stand for the edges, and the dotted lines are those at rest.

### Limits

No bar covers the functional's error in the coupling, or the error of the expansion's part. Self-trapping, spin disorder and spin–orbit coupling are left out. Each edge is followed at one wave vector and in one spin, and another may pass it.

Fröhlich's coupling constant is 6.5 for holes and 21.8 for electrons, from the masses at the very edges and summed over all polar phonons (thermally averaged masses and one effective phonon, as used for mobility, give other values). The longer polar waves are taken only to lowest order, which no bar covers.

The longer polar waves' part is for a free electron and a free hole, and would be smaller for a bound pair. Its bar is from halving and doubling the masses. They come from a run without a U that started from parallel spins, so this state's own may lie outside that range.

The expansion by zero-point motion is left out.

### Wall time and hardware

Phonons by finite displacements in PET-MAD, supercells of 100 and 50 atoms: 160 s of wall time on 16 virtual x86-64 CPUs (AMD EPYC), loading included

## Molecular dynamics of EuAs3W3O18, polymorph S1

Classical molecular dynamics in a learned interatomic potential, by velocity Verlet with stochastic rescaling of the velocities and of the cell, which sample the constant-temperature, constant-pressure ensemble. It asks whether the structure survives heat, where it melts, and how its atoms move. The nuclei are classical, which overstates the heat capacity and the expansion of light or stiffly bound atoms near room temperature, and understates their motion. The potential has no explicit electrons or spins. The runs last tens of picoseconds in small boxes, so surviving them shows that nothing happens quickly, and says nothing of slow decomposition.

### The box

Relaxed again in the learned potential, the cell has 50 atoms, with a = 6.429, b = 7.433 and c = 15.283 Å, α = 93.1°, β = 90.0° and γ = 115.6°. Its volume is 13.145 Å³ per atom, 0.1% less than in r²SCAN+rVV10. This is the smallest cell with its shortest edges, and all directions below refer to it.

| Atom | Element | x | y | z |
| --- | --- | --- | --- | --- |
| 1 | O | 0.6135 | 0.7934 | 0.4372 |
| 2 | O | 0.8716 | 0.3014 | 0.3050 |
| 3 | O | 0.1044 | 0.7975 | 0.2088 |
| 4 | O | 0.2383 | 0.8586 | 0.4618 |
| 5 | O | 0.7341 | 0.8579 | 0.2125 |
| 6 | O | 0.4710 | 0.3366 | 0.3562 |
| 7 | O | 0.4846 | 0.0317 | 0.1321 |
| 8 | O | 0.0521 | 0.0252 | 0.0414 |
| 9 | O | 0.6669 | 0.1811 | 0.4696 |
| 10 | O | 0.1626 | 0.1949 | 0.2148 |
| 11 | O | 0.6571 | 0.4468 | 0.1961 |
| 12 | O | 0.3488 | 0.6219 | 0.1215 |
| 13 | O | 0.8741 | 0.6607 | 0.3495 |
| 14 | O | 0.0306 | 0.0388 | 0.3567 |
| 15 | O | 0.1516 | 0.4118 | 0.4517 |
| 16 | O | 0.3084 | 0.5902 | 0.2933 |
| 17 | O | 0.7725 | 0.6151 | 0.0315 |
| 18 | O | 0.4710 | 0.9763 | 0.3139 |
| 19 | O | 0.6202 | 0.8586 | 0.9618 |
| 20 | O | 0.8656 | 0.3366 | 0.8562 |
| 21 | O | 0.1238 | 0.8579 | 0.7125 |
| 22 | O | 0.1799 | 0.7934 | 0.9372 |
| 23 | O | 0.6931 | 0.7975 | 0.7088 |
| 24 | O | 0.4299 | 0.3014 | 0.8050 |
| 25 | O | 0.5471 | 0.0317 | 0.6321 |
| 26 | O | 0.9731 | 0.0252 | 0.5414 |
| 27 | O | 0.5142 | 0.1811 | 0.9696 |
| 28 | O | 0.0323 | 0.1949 | 0.7148 |
| 29 | O | 0.7897 | 0.4468 | 0.6961 |
| 30 | O | 0.2732 | 0.6219 | 0.6215 |
| 31 | O | 0.7866 | 0.6607 | 0.8495 |
| 32 | O | 0.0082 | 0.0388 | 0.8567 |
| 33 | O | 0.2602 | 0.4118 | 0.9517 |
| 34 | O | 0.2818 | 0.5902 | 0.7933 |
| 35 | O | 0.8427 | 0.6151 | 0.5315 |
| 36 | O | 0.5053 | 0.9763 | 0.8139 |
| 37 | As | 0.7190 | 0.4368 | 0.2987 |
| 38 | As | 0.0071 | 0.9606 | 0.2478 |
| 39 | As | 0.5062 | 0.9615 | 0.4215 |
| 40 | As | 0.7178 | 0.4368 | 0.7987 |
| 41 | As | 0.9534 | 0.9606 | 0.7478 |
| 42 | As | 0.4553 | 0.9615 | 0.9215 |
| 43 | Eu | 0.4033 | 0.3208 | 0.0835 |
| 44 | Eu | 0.9175 | 0.3208 | 0.5835 |
| 45 | W | 0.1876 | 0.3621 | 0.3422 |
| 46 | W | 0.4235 | 0.8301 | 0.1953 |
| 47 | W | 0.9226 | 0.8184 | 0.4684 |
| 48 | W | 0.1744 | 0.3621 | 0.8422 |
| 49 | W | 0.4066 | 0.8301 | 0.6953 |
| 50 | W | 0.8958 | 0.8184 | 0.9684 |

It was repeated 3×2×1 times, which gives 300 atoms and a box 13.4 Å wide at its narrowest. The time step was 2 fs, set by the lightest atom.

### Heating until it flows

Three independent runs began at 100 K and were heated at 20 K/ps at zero pressure, with the cell free to change size and shape. The first run's table has every element. Each row is a mean over 2 ps. An element's order is the projection of its 20 strongest Bragg amplitudes on those of the crystal at rest, Re Σ F(hkl) F₀(hkl)* / Σ |F₀(hkl)|². Vibration lowers it gently, and melting takes it to 0. Its move is the mean squared shift, in Å², of its atoms' mean positions since two rows before. The order counts as lost from where its mean over the atoms stays under 0.25, which sliding layers or turning groups can bring about too. The box flows from where every element's move stays over 1.5 Å².

| T (K) | Enthalpy (meV/atom) | V (Å³/atom) | O order | As order | Eu order | W order | Mean order | O move | As move | Eu move | W move |
| --- | --- | --- | --- | --- | --- | --- | --- | --- | --- | --- | --- |
| 120 | 0.0 | 13.167 | 0.99 | 1.00 | 1.00 | 1.00 | 0.99 | 0.00 | 0.00 | 0.00 | 0.00 |
| 160 | 10.2 | 13.195 | 0.99 | 0.99 | 1.00 | 1.00 | 0.99 | 0.00 | 0.00 | 0.00 | 0.00 |
| 200 | 22.4 | 13.207 | 0.98 | 0.99 | 1.00 | 0.99 | 0.99 | 0.00 | 0.00 | 0.00 | 0.00 |
| 240 | 30.0 | 13.232 | 0.98 | 0.99 | 0.99 | 0.99 | 0.98 | 0.00 | 0.00 | 0.00 | 0.00 |
| 280 | 41.3 | 13.245 | 0.98 | 0.99 | 0.99 | 0.99 | 0.98 | 0.00 | 0.00 | 0.00 | 0.00 |
| 320 | 50.9 | 13.248 | 0.97 | 0.99 | 0.99 | 0.99 | 0.97 | 0.00 | 0.00 | 0.00 | 0.00 |
| 360 | 63.2 | 13.266 | 0.97 | 0.99 | 0.99 | 0.99 | 0.98 | 0.00 | 0.00 | 0.00 | 0.00 |
| 400 | 68.2 | 13.303 | 0.97 | 0.99 | 0.99 | 0.99 | 0.97 | 0.00 | 0.00 | 0.00 | 0.00 |
| 440 | 85.3 | 13.279 | 0.97 | 0.99 | 0.99 | 0.99 | 0.97 | 0.00 | 0.00 | 0.00 | 0.00 |
| 480 | 92.3 | 13.220 | 0.97 | 0.98 | 0.99 | 0.99 | 0.97 | 0.00 | 0.00 | 0.00 | 0.00 |
| 520 | 102.9 | 13.315 | 0.96 | 0.98 | 0.99 | 0.99 | 0.96 | 0.00 | 0.00 | 0.00 | 0.00 |
| 560 | 117.5 | 13.322 | 0.95 | 0.98 | 0.99 | 0.98 | 0.96 | 0.00 | 0.00 | 0.00 | 0.00 |
| 600 | 127.4 | 13.393 | 0.94 | 0.98 | 0.99 | 0.98 | 0.95 | 0.00 | 0.00 | 0.00 | 0.00 |
| 640 | 137.7 | 13.300 | 0.94 | 0.98 | 0.99 | 0.98 | 0.95 | 0.00 | 0.00 | 0.00 | 0.00 |
| 680 | 145.6 | 13.336 | 0.94 | 0.98 | 0.99 | 0.99 | 0.95 | 0.00 | 0.00 | 0.00 | 0.00 |
| 720 | 162.1 | 13.407 | 0.93 | 0.98 | 0.99 | 0.98 | 0.95 | 0.00 | 0.00 | 0.00 | 0.00 |
| 760 | 171.8 | 13.381 | 0.93 | 0.98 | 0.99 | 0.98 | 0.95 | 0.00 | 0.00 | 0.00 | 0.00 |
| 800 | 180.2 | 13.451 | 0.92 | 0.97 | 0.98 | 0.98 | 0.94 | 0.00 | 0.00 | 0.00 | 0.00 |
| 840 | 190.0 | 13.396 | 0.92 | 0.96 | 0.98 | 0.98 | 0.94 | 0.00 | 0.00 | 0.00 | 0.00 |
| 880 | 202.6 | 13.426 | 0.92 | 0.97 | 0.98 | 0.97 | 0.93 | 0.00 | 0.00 | 0.00 | 0.00 |
| 920 | 212.1 | 13.383 | 0.91 | 0.96 | 0.97 | 0.97 | 0.92 | 0.00 | 0.00 | 0.00 | 0.00 |
| 960 | 220.0 | 13.525 | 0.90 | 0.96 | 0.98 | 0.97 | 0.92 | 0.00 | 0.00 | 0.00 | 0.00 |
| 1000 | 224.7 | 13.400 | 0.91 | 0.97 | 0.98 | 0.97 | 0.93 | 0.00 | 0.00 | 0.00 | 0.00 |
| 1040 | 245.0 | 13.542 | 0.91 | 0.96 | 0.97 | 0.97 | 0.93 | 0.00 | 0.00 | 0.00 | 0.00 |
| 1080 | 251.1 | 13.372 | 0.90 | 0.96 | 0.98 | 0.97 | 0.92 | 0.00 | 0.00 | 0.00 | 0.00 |
| 1120 | 273.0 | 13.485 | 0.90 | 0.96 | 0.97 | 0.96 | 0.91 | 0.00 | 0.00 | 0.00 | 0.00 |
| 1160 | 270.3 | 13.531 | 0.90 | 0.95 | 0.97 | 0.97 | 0.92 | 0.00 | 0.00 | 0.00 | 0.00 |
| 1200 | 283.9 | 13.551 | 0.88 | 0.96 | 0.97 | 0.96 | 0.90 | 0.00 | 0.00 | 0.00 | 0.00 |
| 1240 | 303.3 | 13.618 | 0.87 | 0.95 | 0.96 | 0.95 | 0.89 | 0.00 | 0.00 | 0.01 | 0.00 |
| 1280 | 299.4 | 13.735 | 0.86 | 0.94 | 0.95 | 0.95 | 0.89 | 0.00 | 0.00 | 0.01 | 0.00 |
| 1320 | 322.7 | 13.654 | 0.85 | 0.95 | 0.95 | 0.95 | 0.88 | 0.00 | 0.00 | 0.01 | 0.00 |
| 1360 | 332.3 | 13.705 | 0.86 | 0.93 | 0.95 | 0.95 | 0.88 | 0.00 | 0.00 | 0.01 | 0.00 |
| 1400 | 339.3 | 13.631 | 0.86 | 0.95 | 0.96 | 0.95 | 0.89 | 0.01 | 0.00 | 0.01 | 0.00 |
| 1440 | 359.0 | 13.595 | 0.86 | 0.94 | 0.96 | 0.95 | 0.88 | 0.00 | 0.00 | 0.01 | 0.00 |
| 1480 | 365.9 | 13.846 | 0.84 | 0.95 | 0.95 | 0.95 | 0.87 | 0.01 | 0.00 | 0.01 | 0.00 |
| 1520 | 393.6 | 13.894 | 0.82 | 0.93 | 0.94 | 0.93 | 0.85 | 0.01 | 0.00 | 0.01 | 0.00 |
| 1560 | 382.6 | 13.773 | 0.84 | 0.93 | 0.95 | 0.94 | 0.87 | 0.00 | 0.00 | 0.01 | 0.00 |
| 1600 | 386.3 | 13.800 | 0.83 | 0.93 | 0.96 | 0.94 | 0.86 | 0.00 | 0.00 | 0.01 | 0.00 |
| 1640 | 417.6 | 13.876 | 0.83 | 0.94 | 0.95 | 0.94 | 0.86 | 0.01 | 0.00 | 0.01 | 0.00 |
| 1680 | 423.9 | 13.894 | 0.83 | 0.94 | 0.95 | 0.94 | 0.86 | 0.01 | 0.00 | 0.01 | 0.00 |
| 1720 | 432.9 | 14.042 | 0.81 | 0.93 | 0.93 | 0.94 | 0.84 | 0.01 | 0.00 | 0.01 | 0.01 |
| 1760 | 429.9 | 13.953 | 0.80 | 0.92 | 0.92 | 0.93 | 0.84 | 0.01 | 0.00 | 0.01 | 0.00 |
| 1800 | 468.9 | 14.012 | 0.79 | 0.91 | 0.92 | 0.93 | 0.83 | 0.01 | 0.01 | 0.02 | 0.01 |
| 1840 | 471.9 | 13.896 | 0.79 | 0.91 | 0.93 | 0.92 | 0.83 | 0.01 | 0.01 | 0.03 | 0.01 |
| 1880 | 506.2 | 14.116 | 0.77 | 0.90 | 0.91 | 0.90 | 0.81 | 0.02 | 0.01 | 0.02 | 0.01 |
| 1920 | 486.3 | 14.085 | 0.75 | 0.89 | 0.91 | 0.90 | 0.79 | 0.02 | 0.02 | 0.02 | 0.02 |
| 1960 | 520.4 | 14.218 | 0.74 | 0.90 | 0.89 | 0.90 | 0.79 | 0.02 | 0.01 | 0.02 | 0.01 |
| 2000 | 519.6 | 14.060 | 0.76 | 0.90 | 0.90 | 0.91 | 0.80 | 0.02 | 0.01 | 0.04 | 0.01 |
| 2040 | 517.1 | 14.092 | 0.74 | 0.90 | 0.91 | 0.90 | 0.78 | 0.01 | 0.01 | 0.02 | 0.01 |
| 2080 | 523.8 | 14.063 | 0.76 | 0.91 | 0.92 | 0.91 | 0.80 | 0.01 | 0.01 | 0.05 | 0.01 |
| 2120 | 531.0 | 14.053 | 0.77 | 0.91 | 0.93 | 0.91 | 0.81 | 0.03 | 0.02 | 0.04 | 0.02 |
| 2160 | 578.9 | 14.130 | 0.75 | 0.91 | 0.93 | 0.91 | 0.80 | 0.01 | 0.01 | 0.04 | 0.01 |
| 2200 | 579.8 | 14.062 | 0.75 | 0.90 | 0.93 | 0.90 | 0.80 | 0.02 | 0.02 | 0.02 | 0.01 |
| 2240 | 604.7 | 14.071 | 0.74 | 0.86 | 0.92 | 0.89 | 0.78 | 0.02 | 0.05 | 0.04 | 0.01 |
| 2280 | 612.4 | 14.152 | 0.73 | 0.88 | 0.91 | 0.88 | 0.77 | 0.02 | 0.02 | 0.02 | 0.01 |
| 2320 | 605.2 | 14.079 | 0.72 | 0.88 | 0.91 | 0.88 | 0.77 | 0.02 | 0.05 | 0.04 | 0.02 |
| 2360 | 633.2 | 14.237 | 0.73 | 0.89 | 0.88 | 0.89 | 0.77 | 0.02 | 0.03 | 0.02 | 0.01 |
| 2400 | 637.9 | 14.543 | 0.68 | 0.88 | 0.89 | 0.87 | 0.73 | 0.03 | 0.02 | 0.06 | 0.02 |
| 2440 | 660.1 | 14.627 | 0.68 | 0.87 | 0.83 | 0.88 | 0.73 | 0.05 | 0.03 | 0.13 | 0.03 |
| 2480 | 675.6 | 14.775 | 0.64 | 0.86 | 0.82 | 0.84 | 0.70 | 0.04 | 0.03 | 0.10 | 0.03 |
| 2520 | 684.0 | 14.723 | 0.62 | 0.85 | 0.83 | 0.86 | 0.69 | 0.05 | 0.03 | 0.14 | 0.03 |
| 2560 | 670.6 | 14.692 | 0.59 | 0.82 | 0.77 | 0.83 | 0.65 | 0.07 | 0.06 | 0.25 | 0.05 |
| 2600 | 732.8 | 14.967 | 0.57 | 0.78 | 0.80 | 0.79 | 0.63 | 0.08 | 0.11 | 0.25 | 0.04 |
| 2640 | 736.4 | 14.778 | 0.53 | 0.67 | 0.72 | 0.76 | 0.58 | 0.25 | 0.41 | 0.46 | 0.12 |
| 2680 | 800.4 | 15.924 | 0.22 | 0.37 | 0.34 | 0.43 | 0.27 | 1.67 | 1.24 | 2.22 | 0.91 |
| 2720 | 869.6 | 17.713 | -0.01 | 0.08 | 0.11 | 0.08 | 0.02 | 6.85 | 4.70 | 9.59 | 4.20 |
| 2760 | 911.2 | 18.875 | 0.00 | 0.01 | 0.01 | 0.02 | 0.01 | 12.10 | 9.90 | 14.42 | 7.59 |
| 2800 | 924.8 | 19.543 | 0.01 | -0.01 | -0.03 | 0.00 | 0.01 | 14.42 | 9.91 | 7.75 | 8.91 |
| 2840 | 968.9 | 19.998 | -0.01 | 0.01 | 0.00 | 0.00 | -0.01 | 15.85 | 13.40 | 9.39 | 10.11 |
| 2880 | 982.0 | 20.663 | 0.00 | -0.02 | -0.01 | 0.00 | 0.00 | 22.36 | 17.78 | 14.85 | 17.77 |

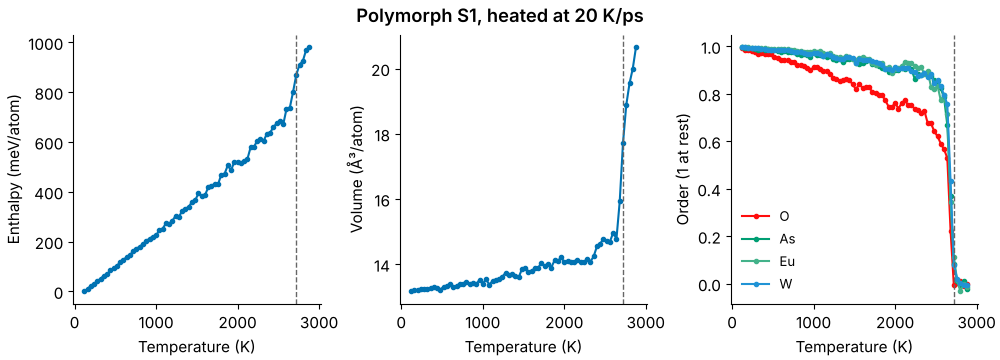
The enthalpy (from the first point), volume and each element's order as polymorph S1 is heated at 20 K/ps in the learned potential. The dashed line, at 2720 K, is where the order's mean over the atoms falls under 0.25 for good.

Heated at 20 K/ps, the crystal lost its order at about 2720 K and flowed from there. A perfect crystal with no surface superheats at this rate, so it would melt below where it flowed.

Another run, with the order's mean over the atoms, and the least move among the elements:

| T (K) | Enthalpy (meV/atom) | V (Å³/atom) | Mean order | Move |
| --- | --- | --- | --- | --- |
| 120 | 0.0 | 13.152 | 0.99 | 0.00 |
| 160 | 8.8 | 13.208 | 0.99 | 0.00 |
| 200 | 21.6 | 13.229 | 0.98 | 0.00 |
| 240 | 31.8 | 13.240 | 0.98 | 0.00 |
| 280 | 40.4 | 13.272 | 0.98 | 0.00 |
| 320 | 53.3 | 13.279 | 0.98 | 0.00 |
| 360 | 63.9 | 13.246 | 0.98 | 0.00 |
| 400 | 71.7 | 13.323 | 0.97 | 0.00 |
| 440 | 81.0 | 13.319 | 0.97 | 0.00 |
| 480 | 96.5 | 13.308 | 0.96 | 0.00 |
| 520 | 104.9 | 13.307 | 0.97 | 0.00 |
| 560 | 115.1 | 13.290 | 0.96 | 0.00 |
| 600 | 120.0 | 13.350 | 0.96 | 0.00 |
| 640 | 135.7 | 13.386 | 0.95 | 0.00 |
| 680 | 144.0 | 13.349 | 0.95 | 0.00 |
| 720 | 155.6 | 13.376 | 0.95 | 0.00 |
| 760 | 165.1 | 13.403 | 0.94 | 0.00 |
| 800 | 188.1 | 13.362 | 0.94 | 0.00 |
| 840 | 192.7 | 13.386 | 0.94 | 0.00 |
| 880 | 201.0 | 13.460 | 0.94 | 0.00 |
| 920 | 209.7 | 13.487 | 0.93 | 0.00 |
| 960 | 225.5 | 13.509 | 0.92 | 0.00 |
| 1000 | 230.0 | 13.406 | 0.92 | 0.00 |
| 1040 | 242.5 | 13.429 | 0.92 | 0.00 |
| 1080 | 252.9 | 13.519 | 0.91 | 0.00 |
| 1120 | 254.2 | 13.535 | 0.92 | 0.00 |
| 1160 | 278.2 | 13.633 | 0.91 | 0.00 |
| 1200 | 292.9 | 13.597 | 0.91 | 0.00 |
| 1240 | 294.3 | 13.636 | 0.90 | 0.00 |
| 1280 | 308.3 | 13.781 | 0.89 | 0.00 |
| 1320 | 321.2 | 13.668 | 0.88 | 0.00 |
| 1360 | 339.0 | 13.637 | 0.89 | 0.00 |
| 1400 | 347.3 | 13.737 | 0.88 | 0.00 |
| 1440 | 351.0 | 13.709 | 0.87 | 0.00 |
| 1480 | 364.9 | 13.641 | 0.89 | 0.00 |
| 1520 | 364.3 | 13.725 | 0.88 | 0.00 |
| 1560 | 391.1 | 13.702 | 0.87 | 0.00 |
| 1600 | 409.4 | 13.690 | 0.87 | 0.00 |
| 1640 | 412.9 | 13.666 | 0.86 | 0.00 |
| 1680 | 431.5 | 13.765 | 0.85 | 0.00 |
| 1720 | 441.5 | 13.797 | 0.85 | 0.00 |
| 1760 | 442.6 | 13.861 | 0.83 | 0.00 |
| 1800 | 465.2 | 13.885 | 0.83 | 0.00 |
| 1840 | 464.3 | 14.019 | 0.82 | 0.01 |
| 1880 | 466.9 | 13.973 | 0.84 | 0.00 |
| 1920 | 496.1 | 13.976 | 0.82 | 0.00 |
| 1960 | 495.2 | 13.894 | 0.83 | 0.00 |
| 2000 | 507.7 | 13.828 | 0.83 | 0.00 |
| 2040 | 510.1 | 13.875 | 0.84 | 0.01 |
| 2080 | 509.4 | 14.028 | 0.82 | 0.00 |
| 2120 | 553.0 | 14.120 | 0.79 | 0.01 |
| 2160 | 573.4 | 14.248 | 0.78 | 0.01 |
| 2200 | 566.8 | 14.231 | 0.79 | 0.01 |
| 2240 | 578.3 | 13.999 | 0.81 | 0.01 |
| 2280 | 596.8 | 14.007 | 0.79 | 0.01 |
| 2320 | 606.9 | 14.181 | 0.80 | 0.01 |
| 2360 | 625.3 | 14.271 | 0.76 | 0.02 |
| 2400 | 641.8 | 14.262 | 0.76 | 0.01 |
| 2440 | 659.7 | 14.541 | 0.72 | 0.02 |
| 2480 | 685.4 | 14.569 | 0.71 | 0.03 |
| 2520 | 672.6 | 14.676 | 0.70 | 0.03 |
| 2560 | 709.5 | 14.728 | 0.66 | 0.05 |
| 2600 | 733.7 | 15.114 | 0.60 | 0.13 |
| 2640 | 772.5 | 15.665 | 0.41 | 0.43 |
| 2680 | 846.6 | 16.831 | 0.07 | 2.70 |
| 2720 | 913.5 | 18.194 | 0.01 | 5.48 |
| 2760 | 943.6 | 18.729 | -0.01 | 6.44 |
| 2800 | 916.1 | 19.528 | 0.00 | 9.34 |
| 2840 | 955.2 | 19.676 | 0.00 | 11.80 |
| 2880 | 974.7 | 20.313 | 0.01 | 10.93 |

Another run, with the order's mean over the atoms, and the least move among the elements:

| T (K) | Enthalpy (meV/atom) | V (Å³/atom) | Mean order | Move |
| --- | --- | --- | --- | --- |
| 120 | 0.0 | 13.157 | 0.99 | 0.00 |
| 160 | 10.6 | 13.173 | 0.99 | 0.00 |
| 200 | 21.3 | 13.186 | 0.98 | 0.00 |
| 240 | 31.1 | 13.210 | 0.99 | 0.00 |
| 280 | 40.8 | 13.227 | 0.99 | 0.00 |
| 320 | 51.4 | 13.258 | 0.98 | 0.00 |
| 360 | 63.8 | 13.225 | 0.98 | 0.00 |
| 400 | 72.8 | 13.281 | 0.97 | 0.00 |
| 440 | 85.4 | 13.273 | 0.97 | 0.00 |
| 480 | 92.9 | 13.250 | 0.97 | 0.00 |
| 520 | 108.7 | 13.294 | 0.97 | 0.00 |
| 560 | 111.9 | 13.267 | 0.96 | 0.00 |
| 600 | 122.9 | 13.327 | 0.96 | 0.00 |
| 640 | 140.4 | 13.384 | 0.94 | 0.00 |
| 680 | 146.9 | 13.377 | 0.95 | 0.00 |
| 720 | 160.5 | 13.353 | 0.95 | 0.00 |
| 760 | 172.8 | 13.455 | 0.94 | 0.00 |
| 800 | 176.5 | 13.471 | 0.94 | 0.00 |
| 840 | 194.6 | 13.472 | 0.93 | 0.00 |
| 880 | 207.8 | 13.439 | 0.93 | 0.00 |
| 920 | 213.7 | 13.539 | 0.93 | 0.00 |
| 960 | 224.0 | 13.514 | 0.91 | 0.00 |
| 1000 | 235.6 | 13.595 | 0.92 | 0.00 |
| 1040 | 239.0 | 13.450 | 0.92 | 0.00 |
| 1080 | 244.3 | 13.518 | 0.92 | 0.00 |
| 1120 | 260.5 | 13.470 | 0.92 | 0.00 |
| 1160 | 283.8 | 13.523 | 0.91 | 0.00 |
| 1200 | 288.7 | 13.666 | 0.91 | 0.00 |
| 1240 | 280.1 | 13.504 | 0.91 | 0.00 |
| 1280 | 310.0 | 13.609 | 0.90 | 0.00 |
| 1320 | 319.0 | 13.606 | 0.90 | 0.00 |
| 1360 | 330.9 | 13.819 | 0.89 | 0.00 |
| 1400 | 338.2 | 13.792 | 0.88 | 0.00 |
| 1440 | 342.6 | 13.721 | 0.88 | 0.00 |
| 1480 | 381.8 | 13.813 | 0.87 | 0.00 |
| 1520 | 378.9 | 13.786 | 0.86 | 0.00 |
| 1560 | 394.4 | 13.824 | 0.87 | 0.00 |
| 1600 | 414.8 | 13.813 | 0.85 | 0.00 |
| 1640 | 398.7 | 13.671 | 0.87 | 0.00 |
| 1680 | 431.6 | 13.814 | 0.84 | 0.00 |
| 1720 | 427.2 | 13.815 | 0.84 | 0.00 |
| 1760 | 446.8 | 13.919 | 0.84 | 0.00 |
| 1800 | 441.5 | 13.933 | 0.84 | 0.00 |
| 1840 | 457.8 | 13.926 | 0.85 | 0.01 |
| 1880 | 480.4 | 13.989 | 0.83 | 0.00 |
| 1920 | 465.0 | 13.818 | 0.85 | 0.00 |
| 1960 | 487.5 | 13.856 | 0.84 | 0.00 |
| 2000 | 522.0 | 14.098 | 0.82 | 0.00 |
| 2040 | 527.5 | 14.174 | 0.79 | 0.01 |
| 2080 | 554.7 | 14.204 | 0.79 | 0.01 |
| 2120 | 543.0 | 14.199 | 0.77 | 0.02 |
| 2160 | 567.6 | 14.513 | 0.75 | 0.01 |
| 2200 | 601.8 | 14.480 | 0.70 | 0.02 |
| 2240 | 596.9 | 14.330 | 0.66 | 0.08 |
| 2280 | 609.1 | 14.437 | 0.77 | 0.04 |
| 2320 | 621.3 | 14.366 | 0.75 | 0.12 |
| 2360 | 645.8 | 14.457 | 0.74 | 0.01 |
| 2400 | 642.2 | 14.445 | 0.75 | 0.02 |
| 2440 | 616.5 | 14.178 | 0.77 | 0.01 |
| 2480 | 632.3 | 14.052 | 0.78 | 0.01 |
| 2520 | 672.2 | 14.347 | 0.75 | 0.01 |
| 2560 | 677.6 | 14.346 | 0.74 | 0.01 |
| 2600 | 717.8 | 14.736 | 0.68 | 0.03 |
| 2640 | 789.5 | 15.001 | 0.54 | 0.16 |
| 2680 | 823.3 | 16.249 | 0.26 | 1.26 |
| 2720 | 905.8 | 17.453 | 0.02 | 5.07 |
| 2760 | 932.5 | 18.519 | -0.01 | 8.28 |
| 2800 | 940.8 | 19.010 | 0.00 | 9.87 |
| 2840 | 975.5 | 20.033 | 0.00 | 12.75 |
| 2880 | 1058.7 | 20.933 | 0.00 | 15.80 |

Read in the same way, the runs give:

| Run | Order lost (K) | Flows (K) |
| --- | --- | --- |
| 1 | 2720 | 2720 |
| 2 | 2680 | 2680 |
| 3 | 2720 | 2720 |

Over 3 independent heating runs the order was lost at 2707 ± 20 K. That error is the runs' scatter, and leaves out the potential's own. It is the standard error of the mean, or half the step between rows if that is larger.

### The crystal beside its own melt

A second copy of the box was melted, and cooled to 1920 K. That melt and the crystal were each followed there for 8 ps at zero pressure. The enthalpy is from the crystal at rest. Errors are from five blocks, and are doubled, since blocks so short are correlated.

|  | Enthalpy (meV/atom) | V (Å³/atom) |
| --- | --- | --- |
| Crystal | 521.3 ± 7.6 | 13.974 ± 0.116 |
| Melt | 712.0 ± 12.1 | 19.049 ± 0.216 |

So the heat of melting at that temperature is 712.0 − 521.3 = 191 ± 14 meV per atom, and the volume changes by 19.049/13.974 − 1 = 36%. A melt that is thick at that temperature may not have had time to settle, which those errors leave out.

A surface takes away the barrier to melting, so such a melt was stacked on a slab of the crystal 35.1 Å thick, cut across the a axis where that leaves the least dipole. That gave 900 atoms, 60.7 Å long, with two interfaces of 241 Å². Copies settled for 4 ps at each temperature and then ran for 40 ps at zero pressure. Melting takes up heat and freezing gives it out, so the enthalpy shows which side grows. The table has it in meV per atom, from the mean of each run's first three values.

| Time (ps) | 1520 K | 1710 K | 1900 K | 2090 K | 2280 K | 2480 K |
| --- | --- | --- | --- | --- | --- | --- |
| 1 | 0.2 | 5.1 | 3.2 | -3.5 | -5.3 | -15.0 |
| 3 | 3.0 | 1.6 | -7.4 | -4.0 | 2.5 | 7.8 |
| 5 | -3.2 | -6.7 | 4.2 | 7.5 | 2.8 | 7.2 |
| 7 | -6.8 | 5.5 | 1.9 | 9.6 | 17.8 | 19.3 |
| 9 | 1.1 | 1.6 | 10.9 | 19.1 | 40.2 | 9.6 |
| 11 | -1.9 | -2.1 | 16.0 | 22.3 | 40.4 | 28.1 |
| 13 | -10.6 | -6.7 | 20.3 | 6.8 | 57.3 | 44.1 |
| 15 | -12.0 | 5.8 | 20.3 | 21.4 | 58.3 | 61.7 |
| 17 | -6.9 | -3.8 | 24.4 | 17.1 | 50.4 | 39.5 |
| 19 | -18.5 | -10.6 | 32.6 | 26.8 | 56.8 | 44.3 |
| 21 | -11.1 | -9.1 | 23.7 | 32.5 | 82.9 | 44.0 |
| 23 | -20.8 | -5.0 | 20.8 | 23.5 | 68.5 | 36.6 |
| 25 | -13.2 | -9.2 | 20.6 | 37.7 | 78.2 | 38.6 |
| 27 | -9.7 | -19.1 | 29.8 | 43.7 | 94.8 | 54.7 |
| 29 | -5.0 | -6.2 | 30.5 | 43.6 | 80.9 | 53.2 |
| 31 | -6.0 | 3.4 | 34.2 | 40.5 | 78.3 | 66.4 |
| 33 | -13.1 | -7.6 | 34.8 | 55.7 | 79.8 | 73.1 |
| 35 | -13.6 | -4.0 | 35.1 | 53.5 | 79.5 | 64.0 |
| 37 | -16.3 | -16.6 | 25.6 | 58.2 | 94.3 | 71.7 |
| 39 | -11.2 | -11.5 | 18.4 | 62.1 | 101.6 | 77.3 |

The mean of the last three values, over the heat of melting of 191 meV per atom, is the run's rise, which is about the share of the box that melted between those times. It misses what melted sooner, so it can be small in a hot run whose slab has gone. Its error is from the scatter between successive values, taken 1.6 times since they are correlated. The table also gives the share of each element's atoms in the slab that ended within 1.5 Å of where they began, and the share of the melt's atoms within 0.7 Å of the crystal's lattice, carried on beyond its faces, at the start and at the end. A run melts if its rise is over 6% and over twice its error. If instead no element kept 30% of its places, its slab counts as gone, by melting while it settled, provided that a colder run melted. Otherwise it has only left its places, as sliding would do too. It grows if half the melt ends on the lattice, or if the enthalpy fell by 6% and the share on the lattice rose by 10 points, since a cold melt also gives out heat by relaxing.

| T (K) | Rise (%) | O kept (%) | As kept (%) | Eu kept (%) | W kept (%) | Melt on the lattice (%) | Verdict |
| --- | --- | --- | --- | --- | --- | --- | --- |
| 1520 | -7 ± 3 | 88 | 94 | 88 | 89 | 8 to 7 | steady |
| 1710 | -6 ± 4 | 88 | 92 | 83 | 92 | 5 to 6 | steady |
| 1900 | 14 ± 3 | 63 | 67 | 67 | 69 | 11 to 6 | melts |
| 2090 | 30 ± 4 | 11 | 11 | 4 | 11 | 5 to 6 | melts |
| 2280 | 48 ± 5 | 0 | 0 | 0 | 0 | 7 to 6 | melts |
| 2480 | 37 ± 6 | 0 | 0 | 0 | 0 | 7 to 5 | melts |

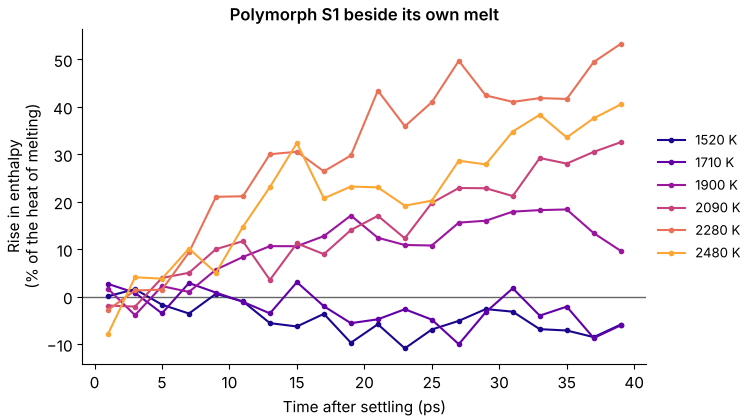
The enthalpy of a box of polymorph S1 and its melt against time, at 6 temperatures, from each run's start and as a share of the heat of melting. A rising line is melting, and a falling one is growth or a relaxing melt. A level line is a slab that neither melts nor grows, or one that has already gone.

Beside its own melt it melted from 1900 K, and at 1710 K did not clearly melt in 40 ps. It was never seen to grow, so the melting point may be well below 1900 K, and below runs in which the slab stood. A complex crystal grows far more slowly than it melts, and a slab this thin can melt a little below the bulk. This is melting to a liquid of the same composition, and a real sample may first split into other compounds, which takes longer than any of these runs.

### Runs at fixed temperatures

Independent runs began from the crystal at rest. Each settled for 10 ps and was measured for 20 ps at zero pressure, and then ran for 20 ps in its mean cell with a weak thermostat, so that the vibrations are undisturbed. The temperatures were chosen from the runs above. The enthalpy is measured from the crystal at rest, and errors are from five blocks.

| T set (K) | T found (K) | Enthalpy (meV/atom) | V (Å³/atom) | a (Å) | b (Å) | c (Å) | α (°) | β (°) | γ (°) |
| --- | --- | --- | --- | --- | --- | --- | --- | --- | --- |
| 300 | 302 | 79.0 ± 0.3 | 13.251 ± 0.008 | 6.442 ± 0.001 | 7.464 ± 0.008 | 15.311 ± 0.006 | 93.37 ± 0.09 | 89.88 ± 0.08 | 115.61 ± 0.13 |
| 650 | 648 | 170.5 ± 1.9 | 13.334 ± 0.012 | 6.443 ± 0.005 | 7.491 ± 0.010 | 15.335 ± 0.011 | 93.58 ± 0.04 | 89.78 ± 0.22 | 115.46 ± 0.11 |
| 1025 | 1027 | 273.2 ± 1.6 | 13.536 ± 0.018 | 6.458 ± 0.004 | 7.563 ± 0.010 | 15.414 ± 0.015 | 94.19 ± 0.14 | 90.00 ± 0.22 | 115.57 ± 0.10 |
| 1400 | 1396 | 374.7 ± 2.4 | 13.694 ± 0.009 | 6.476 ± 0.004 | 7.574 ± 0.008 | 15.483 ± 0.016 | 94.64 ± 0.08 | 90.27 ± 0.17 | 115.10 ± 0.07 |
| 1750 | 1738 | 471.5 ± 4.1 | 13.854 ± 0.038 | 6.480 ± 0.012 | 7.626 ± 0.025 | 15.572 ± 0.024 | 95.04 ± 0.28 | 90.00 ± 0.32 | 115.19 ± 0.18 |

A run that is still changing shows a drift. These are successive tenths of each measured stretch, as the enthalpy in meV per atom and V in Å³ per atom.

| Tenth | 300 K | 650 K | 1025 K | 1400 K | 1750 K |
| --- | --- | --- | --- | --- | --- |
| 1 | 78.6, 13.245 | 170.7, 13.303 | 274.1, 13.417 | 386.8, 13.787 | 488.4, 14.005 |
| 2 | 81.2, 13.253 | 165.3, 13.278 | 272.7, 13.566 | 363.5, 13.624 | 481.3, 13.804 |
| 3 | 80.2, 13.262 | 165.9, 13.361 | 270.0, 13.579 | 368.5, 13.692 | 464.4, 14.000 |
| 4 | 77.4, 13.294 | 168.0, 13.329 | 273.3, 13.549 | 372.5, 13.713 | 467.8, 13.911 |
| 5 | 79.2, 13.272 | 163.8, 13.298 | 280.6, 13.560 | 370.5, 13.655 | 481.2, 13.887 |
| 6 | 77.6, 13.233 | 172.5, 13.353 | 276.1, 13.600 | 379.4, 13.745 | 473.6, 13.866 |
| 7 | 78.3, 13.223 | 178.6, 13.360 | 272.7, 13.583 | 395.3, 13.718 | 468.4, 13.753 |
| 8 | 78.3, 13.232 | 175.4, 13.364 | 275.5, 13.520 | 371.2, 13.692 | 460.9, 13.784 |
| 9 | 79.4, 13.279 | 174.7, 13.348 | 261.6, 13.481 | 366.4, 13.674 | 470.0, 13.730 |
| 10 | 79.8, 13.217 | 170.2, 13.346 | 275.5, 13.509 | 373.2, 13.639 | 458.8, 13.797 |

Straight lines were put through the runs at 300, 650, 1025, 1400 and 1750 K. They take the two coldest runs, and further ones for as long as the framework stands, no element diffuses and the relaxed frame stays within 3 meV per atom of the coldest's (below). A line's slope is Σ (T − T̄) y / Σ (T − T̄)², where T is the temperature found and Σ (T − T̄)² = 1310833 K². With y = ln V, the volume's expansion is 41.898/1310833 = 32 ± 2 × 10⁻⁶/K. The same for a, b and c gives 5 ± 1, 15 ± 2 and 12 ± 1 × 10⁻⁶/K. With y the enthalpy in meV, the heat capacity is 358157/1310833 = 0.2732 meV/K per atom, or 3.17 ± 0.03 k. The errors are from the blocks' errors, or from the points' scatter about the line where that is larger. These are means over that range with classical nuclei, and a classical harmonic crystal has exactly 3 k.

### Whether it survives

The last frame of each run was relaxed at 0 K, cell and all. A crystal that only vibrated returns to its starting energy, one that gathered defects ends above it, and an end below it is a lower structure or distortion that this box can hold. The framework counts as standing if the order's mean over the atoms is over 0.2 and some element's is over 0.3.

| T (K) | O order | As order | Eu order | W order | Mean order | Relaxed energy (meV/atom) | Relaxed V (Å³/atom) | Atoms off their sites |
| --- | --- | --- | --- | --- | --- | --- | --- | --- |
| 300 | 0.97 | 0.99 | 0.99 | 0.99 | 0.97 | 0.0 | 13.146 | 0 |
| 650 | 0.95 | 0.98 | 0.99 | 0.98 | 0.96 | 0.0 | 13.145 | 0 |
| 1025 | 0.90 | 0.96 | 0.98 | 0.97 | 0.92 | 0.0 | 13.146 | 0 |
| 1400 | 0.86 | 0.94 | 0.95 | 0.95 | 0.88 | 0.0 | 13.147 | 0 |
| 1750 | 0.82 | 0.92 | 0.94 | 0.93 | 0.85 | 0.0 | 13.146 | 0 |

The framework stood for 50 ps at 300, 650, 1025, 1400 and 1750 K. Relaxed at 0 K, the last frame from 300, 650, 1025, 1400 and 1750 K returned to the starting structure. No element's own diffusion was resolved while the framework stood.

### Thermal motion

The atoms' paths were followed over the last 40 ps of each run.

The mean squared displacement of O, in Å²:

| Time (ps) | 300 K | 650 K | 1025 K | 1400 K | 1750 K |
| --- | --- | --- | --- | --- | --- |
| 0.05 | 0.042 | 0.090 | 0.141 | 0.197 | 0.241 |
| 0.10 | 0.055 | 0.118 | 0.188 | 0.268 | 0.335 |
| 0.15 | 0.061 | 0.130 | 0.211 | 0.303 | 0.384 |
| 0.25 | 0.057 | 0.122 | 0.206 | 0.297 | 0.392 |
| 0.45 | 0.050 | 0.103 | 0.179 | 0.265 | 0.353 |
| 0.75 | 0.050 | 0.108 | 0.176 | 0.260 | 0.341 |
| 1.35 | 0.051 | 0.110 | 0.182 | 0.268 | 0.345 |
| 2.30 | 0.050 | 0.109 | 0.181 | 0.263 | 0.346 |
| 4.00 | 0.051 | 0.106 | 0.178 | 0.259 | 0.343 |
| 6.00 | 0.051 | 0.106 | 0.180 | 0.257 | 0.340 |
| 8.00 | 0.049 | 0.107 | 0.178 | 0.258 | 0.351 |
| 10.00 | 0.050 | 0.109 | 0.176 | 0.257 | 0.335 |
| 12.00 | 0.051 | 0.107 | 0.186 | 0.261 | 0.350 |
| 14.00 | 0.050 | 0.108 | 0.185 | 0.265 | 0.340 |
| 16.00 | 0.052 | 0.108 | 0.181 | 0.265 | 0.339 |

The mean squared displacement of As, in Å²:

| Time (ps) | 300 K | 650 K | 1025 K | 1400 K | 1750 K |
| --- | --- | --- | --- | --- | --- |
| 0.05 | 0.013 | 0.028 | 0.045 | 0.062 | 0.076 |
| 0.10 | 0.026 | 0.055 | 0.088 | 0.122 | 0.152 |
| 0.15 | 0.035 | 0.071 | 0.117 | 0.163 | 0.206 |
| 0.25 | 0.035 | 0.072 | 0.125 | 0.177 | 0.236 |
| 0.45 | 0.026 | 0.050 | 0.094 | 0.136 | 0.191 |
| 0.75 | 0.026 | 0.056 | 0.091 | 0.136 | 0.182 |
| 1.35 | 0.027 | 0.057 | 0.097 | 0.140 | 0.183 |
| 2.30 | 0.027 | 0.055 | 0.097 | 0.136 | 0.184 |
| 4.00 | 0.029 | 0.055 | 0.091 | 0.130 | 0.184 |
| 6.00 | 0.026 | 0.056 | 0.099 | 0.128 | 0.182 |
| 8.00 | 0.025 | 0.053 | 0.090 | 0.133 | 0.177 |
| 10.00 | 0.026 | 0.057 | 0.095 | 0.131 | 0.168 |
| 12.00 | 0.029 | 0.058 | 0.098 | 0.133 | 0.190 |
| 14.00 | 0.027 | 0.054 | 0.104 | 0.139 | 0.182 |
| 16.00 | 0.028 | 0.053 | 0.092 | 0.137 | 0.179 |

The mean squared displacement of Eu, in Å²:

| Time (ps) | 300 K | 650 K | 1025 K | 1400 K | 1750 K |
| --- | --- | --- | --- | --- | --- |
| 0.05 | 0.011 | 0.023 | 0.037 | 0.053 | 0.064 |
| 0.10 | 0.032 | 0.068 | 0.109 | 0.163 | 0.199 |
| 0.15 | 0.046 | 0.100 | 0.167 | 0.260 | 0.325 |
| 0.25 | 0.043 | 0.100 | 0.185 | 0.319 | 0.421 |
| 0.45 | 0.029 | 0.062 | 0.124 | 0.221 | 0.326 |
| 0.75 | 0.037 | 0.079 | 0.127 | 0.216 | 0.283 |
| 1.35 | 0.033 | 0.078 | 0.127 | 0.226 | 0.301 |
| 2.30 | 0.032 | 0.070 | 0.129 | 0.217 | 0.306 |
| 4.00 | 0.035 | 0.066 | 0.129 | 0.230 | 0.304 |
| 6.00 | 0.032 | 0.069 | 0.140 | 0.229 | 0.296 |
| 8.00 | 0.033 | 0.065 | 0.135 | 0.219 | 0.291 |
| 10.00 | 0.033 | 0.064 | 0.126 | 0.205 | 0.277 |
| 12.00 | 0.035 | 0.075 | 0.135 | 0.232 | 0.318 |
| 14.00 | 0.036 | 0.070 | 0.137 | 0.222 | 0.291 |
| 16.00 | 0.029 | 0.068 | 0.141 | 0.237 | 0.293 |

The mean squared displacement of W, in Å²:

| Time (ps) | 300 K | 650 K | 1025 K | 1400 K | 1750 K |
| --- | --- | --- | --- | --- | --- |
| 0.05 | 0.008 | 0.017 | 0.027 | 0.037 | 0.046 |
| 0.10 | 0.021 | 0.044 | 0.071 | 0.100 | 0.126 |
| 0.15 | 0.029 | 0.063 | 0.105 | 0.150 | 0.192 |
| 0.25 | 0.030 | 0.063 | 0.115 | 0.168 | 0.230 |
| 0.45 | 0.021 | 0.040 | 0.080 | 0.118 | 0.168 |
| 0.75 | 0.021 | 0.046 | 0.080 | 0.120 | 0.165 |
| 1.35 | 0.023 | 0.047 | 0.082 | 0.123 | 0.164 |
| 2.30 | 0.023 | 0.046 | 0.083 | 0.123 | 0.166 |
| 4.00 | 0.023 | 0.045 | 0.077 | 0.115 | 0.169 |
| 6.00 | 0.021 | 0.045 | 0.082 | 0.119 | 0.162 |
| 8.00 | 0.021 | 0.044 | 0.083 | 0.117 | 0.168 |
| 10.00 | 0.022 | 0.046 | 0.082 | 0.116 | 0.158 |
| 12.00 | 0.023 | 0.047 | 0.083 | 0.116 | 0.175 |
| 14.00 | 0.021 | 0.047 | 0.086 | 0.120 | 0.176 |
| 16.00 | 0.022 | 0.047 | 0.084 | 0.127 | 0.164 |

U is the variance of an atom's position along one direction, for the atoms that kept to one site, with their mean position over each picosecond within 1 Å of it, and B = 8π²U is the thermal factor that diffraction would measure. Their errors are from the scatter among copies of one site, and from how far the run was off its temperature, and are doubled, since the copies don't move independently. The counts and the furthest move compare an atom's mean position in the last picosecond with that in the first, so they leave out vibration and fast turning. D is a sixth of the slope of the mean squared displacement, between a tenth and four tenths of the run. It is resolved if it's over three times its error, from resampling the atoms, and ten atoms went beyond 2 Å, or if it's over twice its error and five went beyond 6 Å. The element then diffuses if two went beyond 6 Å, and otherwise D is an upper limit. Short of that, it changes place if any atom went beyond 2 Å, and strays if over a quarter of its atoms didn't keep to one site. Otherwise it vibrates, off its site if half its atoms ended over 0.5 Å from any.

| T (K) | Element | Atoms | Kept one site | Median from a site (Å) | U (Å²) | B (Å²) | Over 2 Å | Over 6 Å | Furthest (Å) | D (cm²/s) | Verdict |
| --- | --- | --- | --- | --- | --- | --- | --- | --- | --- | --- | --- |
| 300 | O | 216 | 216 | 0.02 | 0.0085 ± 0.0001 | 0.67 ± 0.01 | 0 | 0 | 0.1 | not resolved | vibrates |
| 300 | As | 36 | 36 | 0.02 | 0.0045 ± 0.0001 | 0.35 ± 0.01 | 0 | 0 | 0.0 | not resolved | vibrates |
| 300 | Eu | 12 | 12 | 0.02 | 0.0054 ± 0.0003 | 0.42 ± 0.03 | 0 | 0 | 0.0 | not resolved | vibrates |
| 300 | W | 36 | 36 | 0.01 | 0.0037 ± 0.0001 | 0.29 ± 0.01 | 0 | 0 | 0.0 | not resolved | vibrates |
| 650 | O | 216 | 216 | 0.04 | 0.0181 ± 0.0001 | 1.43 ± 0.01 | 0 | 0 | 0.1 | not resolved | vibrates |
| 650 | As | 36 | 36 | 0.02 | 0.0092 ± 0.0002 | 0.73 ± 0.02 | 0 | 0 | 0.1 | not resolved | vibrates |
| 650 | Eu | 12 | 12 | 0.03 | 0.0120 ± 0.0003 | 0.95 ± 0.02 | 0 | 0 | 0.1 | not resolved | vibrates |
| 650 | W | 36 | 36 | 0.02 | 0.0077 ± 0.0002 | 0.61 ± 0.01 | 0 | 0 | 0.1 | not resolved | vibrates |
| 1025 | O | 216 | 216 | 0.08 | 0.0303 ± 0.0002 | 2.39 ± 0.02 | 0 | 0 | 0.1 | not resolved | vibrates |
| 1025 | As | 36 | 36 | 0.05 | 0.0160 ± 0.0003 | 1.26 ± 0.03 | 0 | 0 | 0.1 | not resolved | vibrates |
| 1025 | Eu | 12 | 12 | 0.06 | 0.0220 ± 0.0013 | 1.74 ± 0.11 | 0 | 0 | 0.2 | not resolved | vibrates |
| 1025 | W | 36 | 36 | 0.04 | 0.0139 ± 0.0003 | 1.10 ± 0.02 | 0 | 0 | 0.1 | not resolved | vibrates |
| 1400 | O | 216 | 216 | 0.09 | 0.0441 ± 0.0004 | 3.49 ± 0.03 | 0 | 0 | 0.2 | not resolved | vibrates |
| 1400 | As | 36 | 36 | 0.05 | 0.0230 ± 0.0004 | 1.82 ± 0.03 | 0 | 0 | 0.2 | not resolved | vibrates |
| 1400 | Eu | 12 | 12 | 0.07 | 0.0374 ± 0.0021 | 2.95 ± 0.17 | 0 | 0 | 0.2 | not resolved | vibrates |
| 1400 | W | 36 | 36 | 0.04 | 0.0205 ± 0.0004 | 1.62 ± 0.03 | 0 | 0 | 0.1 | not resolved | vibrates |
| 1750 | O | 216 | 216 | 0.13 | 0.0580 ± 0.0008 | 4.58 ± 0.06 | 0 | 0 | 0.3 | not resolved | vibrates |
| 1750 | As | 36 | 36 | 0.09 | 0.0310 ± 0.0006 | 2.45 ± 0.05 | 0 | 0 | 0.2 | not resolved | vibrates |
| 1750 | Eu | 12 | 12 | 0.08 | 0.0514 ± 0.0019 | 4.06 ± 0.15 | 0 | 0 | 0.2 | not resolved | vibrates |
| 1750 | W | 36 | 36 | 0.08 | 0.0281 ± 0.0006 | 2.22 ± 0.04 | 0 | 0 | 0.2 | not resolved | vibrates |

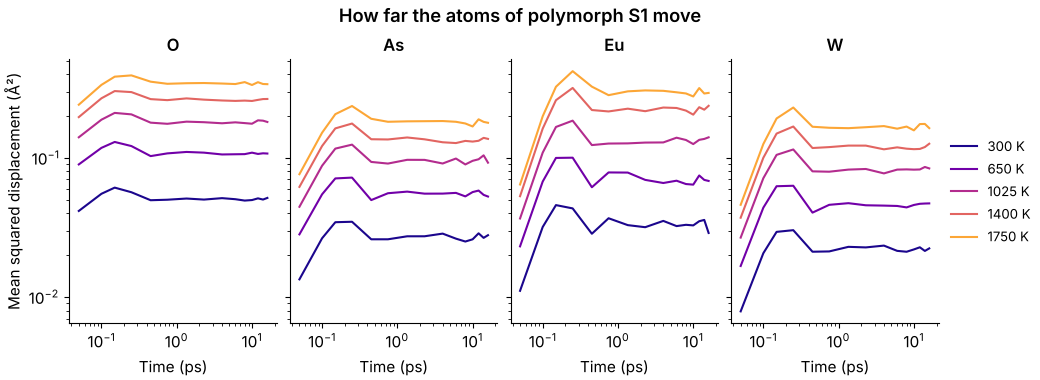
Each element's mean squared displacement against time in polymorph S1, with no defects put in. A level line is bounded motion, such as vibration or a group's turning, and one that keeps rising is hopping, diffusion or the sliding of layers or chains.

### Radial distributions

g(r) is the density of one element's atoms at a distance r from another's, over their mean density. It was gathered in the mean cell in steps of 0.05 Å, and is printed in steps of 0.1 Å from the first that isn't empty.

At 300 K:

| r (Å) | O–O | O–As | O–Eu | O–W | As–As | As–Eu | As–W | Eu–Eu | Eu–W | W–W |
| --- | --- | --- | --- | --- | --- | --- | --- | --- | --- | --- |
| 1.55 | 0 | 0.35 | 0 | 0 | 0 | 0 | 0 | 0 | 0 | 0 |
| 1.65 | 0 | 13.95 | 0 | 0.81 | 0 | 0 | 0 | 0 | 0 | 0 |
| 1.75 | 0 | 6.38 | 0 | 8.65 | 0 | 0 | 0 | 0 | 0 | 0 |
| 1.85 | 0 | 0.06 | 0 | 1.19 | 0 | 0 | 0 | 0 | 0 | 0 |
| 1.95 | 0 | 0 | 0 | 6.24 | 0 | 0 | 0 | 0 | 0 | 0 |
| 2.05 | 0 | 0 | 0.01 | 2.59 | 0 | 0 | 0 | 0 | 0 | 0 |
| 2.15 | 0 | 0 | 1.07 | 1.30 | 0 | 0 | 0 | 0 | 0 | 0 |
| 2.25 | 0 | 0 | 3.78 | 1.57 | 0 | 0 | 0 | 0 | 0 | 0 |
| 2.35 | 0.02 | 0.04 | 3.14 | 0.92 | 0 | 0 | 0 | 0 | 0 | 0 |
| 2.45 | 0.31 | 0.10 | 4.88 | 0.23 | 0 | 0 | 0 | 0 | 0 | 0 |
| 2.55 | 1.22 | 0.16 | 3.94 | 0.03 | 0 | 0 | 0 | 0 | 0 | 0 |
| 2.65 | 3.36 | 0.21 | 1.97 | 0 | 0 | 0 | 0 | 0 | 0 | 0 |
| 2.75 | 4.83 | 0.13 | 0.68 | 0 | 0 | 0 | 0 | 0 | 0 | 0 |
| 2.85 | 3.33 | 0.10 | 0.17 | 0 | 0 | 0 | 0.09 | 0 | 0 | 0 |
| 2.95 | 1.77 | 0.28 | 0.05 | 0 | 0 | 0 | 1.91 | 0 | 0 | 0 |
| 3.05 | 1.18 | 1.09 | 0.01 | 0 | 0 | 0 | 1.24 | 0 | 0 | 0 |
| 3.15 | 0.97 | 1.69 | 0 | 0 | 0 | 0 | 0.14 | 0 | 0 | 0 |
| 3.25 | 0.87 | 1.75 | 0 | 0.02 | 0 | 0 | 2.73 | 0 | 0 | 0 |
| 3.35 | 0.69 | 1.66 | 0 | 0.13 | 0.04 | 0 | 5.87 | 0 | 0 | 0 |
| 3.45 | 0.59 | 1.58 | 0 | 0.33 | 0.20 | 0 | 5.36 | 0 | 0 | 0 |
| 3.55 | 0.48 | 1.33 | 0 | 0.48 | 1.02 | 0.98 | 6.73 | 0 | 0 | 0 |
| 3.65 | 0.49 | 1.20 | 0.08 | 0.87 | 2.09 | 5.80 | 1.31 | 0 | 0 | 0 |
| 3.75 | 0.55 | 1.05 | 0.22 | 1.30 | 2.32 | 6.91 | 0.13 | 0 | 0 | 0 |
| 3.85 | 0.67 | 1.00 | 0.48 | 1.48 | 1.82 | 3.14 | 0.01 | 0 | 0.47 | 0.43 |
| 3.95 | 0.58 | 0.98 | 0.95 | 1.77 | 0.85 | 1.50 | 0.07 | 0 | 4.30 | 1.79 |
| 4.05 | 0.52 | 1.16 | 1.51 | 1.86 | 1.20 | 0.40 | 0.52 | 0 | 9.46 | 1.39 |
| 4.15 | 0.55 | 1.30 | 1.86 | 2.02 | 2.75 | 0.03 | 1.29 | 0 | 8.95 | 0.86 |
| 4.25 | 0.64 | 1.46 | 1.22 | 2.38 | 2.24 | 0 | 2.47 | 0 | 5.64 | 1.64 |
| 4.35 | 0.76 | 1.25 | 0.62 | 2.59 | 1.15 | 0 | 2.97 | 0 | 1.95 | 0.76 |
| 4.45 | 0.86 | 0.88 | 0.70 | 2.43 | 1.60 | 0 | 2.37 | 0 | 0.25 | 0.19 |
| 4.55 | 0.88 | 0.67 | 1.38 | 2.09 | 0.99 | 0.04 | 1.81 | 0 | 0.01 | 0.81 |
| 4.65 | 1.01 | 0.68 | 1.54 | 1.27 | 1.14 | 0.58 | 0.70 | 0 | 0 | 2.41 |
| 4.75 | 1.19 | 0.77 | 1.33 | 0.78 | 1.11 | 1.55 | 0.09 | 0 | 0 | 3.38 |
| 4.85 | 1.38 | 0.95 | 1.56 | 0.41 | 0.87 | 1.22 | 0 | 0 | 0 | 2.68 |
| 4.95 | 1.45 | 1.09 | 2.01 | 0.26 | 1.17 | 0.44 | 0 | 0 | 0 | 0.82 |
| 5.05 | 1.42 | 1.21 | 1.87 | 0.21 | 0.87 | 0.60 | 0 | 0 | 0 | 0.45 |
| 5.15 | 1.36 | 1.05 | 1.54 | 0.10 | 1.19 | 1.38 | 0.05 | 0 | 0 | 2.15 |
| 5.25 | 1.33 | 0.76 | 1.13 | 0.04 | 0.56 | 1.67 | 0.29 | 0 | 0 | 3.99 |
| 5.35 | 1.30 | 0.66 | 0.91 | 0.02 | 0.10 | 1.37 | 0.50 | 0 | 0 | 1.85 |
| 5.45 | 1.23 | 0.57 | 0.93 | 0.06 | 0.01 | 0.89 | 0.63 | 0 | 0 | 0.21 |
| 5.55 | 1.11 | 0.64 | 0.97 | 0.16 | 0.09 | 0.44 | 0.47 | 0 | 0 | 0.01 |
| 5.65 | 0.94 | 0.75 | 0.90 | 0.27 | 0.32 | 0.56 | 0.36 | 0 | 0 | 0 |
| 5.75 | 0.84 | 0.91 | 0.79 | 0.38 | 0.71 | 1.82 | 0.78 | 0 | 0.01 | 0 |
| 5.85 | 0.82 | 0.98 | 0.62 | 0.64 | 0.55 | 2.55 | 1.00 | 0 | 0.21 | 0.01 |
| 5.95 | 0.79 | 1.13 | 0.62 | 1.29 | 0.29 | 1.93 | 1.04 | 0 | 1.18 | 0.23 |

At 650 K:

| r (Å) | O–O | O–As | O–Eu | O–W | As–As | As–Eu | As–W | Eu–Eu | Eu–W | W–W |
| --- | --- | --- | --- | --- | --- | --- | --- | --- | --- | --- |
| 1.55 | 0 | 0.87 | 0 | 0 | 0 | 0 | 0 | 0 | 0 | 0 |
| 1.65 | 0 | 12.58 | 0 | 1.41 | 0 | 0 | 0 | 0 | 0 | 0 |
| 1.75 | 0 | 7.01 | 0 | 7.63 | 0 | 0 | 0 | 0 | 0 | 0 |
| 1.85 | 0 | 0.32 | 0 | 2.21 | 0 | 0 | 0 | 0 | 0 | 0 |
| 1.95 | 0 | 0 | 0 | 5.19 | 0 | 0 | 0 | 0 | 0 | 0 |
| 2.05 | 0 | 0 | 0.15 | 2.95 | 0 | 0 | 0 | 0 | 0 | 0 |
| 2.15 | 0 | 0.01 | 1.44 | 1.41 | 0 | 0 | 0 | 0 | 0 | 0 |
| 2.25 | 0.01 | 0.03 | 3.31 | 1.32 | 0 | 0 | 0 | 0 | 0 | 0 |
| 2.35 | 0.08 | 0.05 | 3.68 | 0.90 | 0 | 0 | 0 | 0 | 0 | 0 |
| 2.45 | 0.52 | 0.09 | 3.89 | 0.39 | 0 | 0 | 0 | 0 | 0 | 0 |
| 2.55 | 1.61 | 0.13 | 3.26 | 0.11 | 0 | 0 | 0 | 0 | 0 | 0 |
| 2.65 | 3.15 | 0.15 | 2.08 | 0.03 | 0 | 0 | 0 | 0 | 0 | 0 |
| 2.75 | 4.00 | 0.15 | 1.08 | 0 | 0 | 0 | 0.01 | 0 | 0 | 0 |
| 2.85 | 3.22 | 0.22 | 0.46 | 0 | 0 | 0 | 0.24 | 0 | 0 | 0 |
| 2.95 | 1.97 | 0.55 | 0.19 | 0 | 0 | 0 | 1.41 | 0 | 0 | 0 |
| 3.05 | 1.31 | 0.99 | 0.07 | 0 | 0 | 0 | 1.43 | 0 | 0 | 0 |
| 3.15 | 0.99 | 1.48 | 0.02 | 0.02 | 0 | 0 | 0.62 | 0 | 0 | 0 |
| 3.25 | 0.84 | 1.64 | 0 | 0.05 | 0.01 | 0 | 2.79 | 0 | 0 | 0 |
| 3.35 | 0.71 | 1.56 | 0 | 0.17 | 0.10 | 0 | 5.05 | 0 | 0 | 0 |
| 3.45 | 0.61 | 1.53 | 0.01 | 0.33 | 0.43 | 0.25 | 6.02 | 0 | 0 | 0 |
| 3.55 | 0.52 | 1.34 | 0.05 | 0.57 | 0.87 | 1.80 | 5.51 | 0 | 0 | 0 |
| 3.65 | 0.54 | 1.23 | 0.11 | 0.85 | 1.68 | 5.22 | 1.99 | 0 | 0.01 | 0.01 |
| 3.75 | 0.60 | 1.13 | 0.28 | 1.16 | 1.90 | 5.56 | 0.43 | 0 | 0.21 | 0.08 |
| 3.85 | 0.67 | 1.06 | 0.58 | 1.47 | 1.71 | 3.63 | 0.11 | 0 | 1.34 | 0.54 |
| 3.95 | 0.63 | 1.04 | 1.02 | 1.67 | 1.42 | 1.45 | 0.18 | 0 | 4.61 | 1.28 |
| 4.05 | 0.55 | 1.17 | 1.31 | 1.89 | 1.71 | 0.63 | 0.58 | 0 | 7.72 | 1.47 |
| 4.15 | 0.55 | 1.30 | 1.40 | 2.16 | 2.14 | 0.23 | 1.29 | 0 | 7.35 | 1.15 |
| 4.25 | 0.61 | 1.33 | 1.22 | 2.34 | 2.12 | 0.06 | 2.18 | 0 | 5.62 | 1.25 |
| 4.35 | 0.73 | 1.24 | 0.98 | 2.46 | 1.42 | 0.02 | 2.72 | 0 | 2.83 | 0.88 |
| 4.45 | 0.81 | 0.96 | 0.88 | 2.22 | 1.47 | 0.02 | 2.47 | 0 | 0.99 | 0.53 |
| 4.55 | 0.92 | 0.74 | 1.16 | 1.95 | 1.23 | 0.20 | 1.62 | 0 | 0.35 | 1.12 |
| 4.65 | 1.05 | 0.71 | 1.40 | 1.40 | 1.05 | 0.69 | 0.89 | 0 | 0.03 | 1.98 |
| 4.75 | 1.17 | 0.79 | 1.45 | 0.89 | 1.15 | 0.95 | 0.30 | 0 | 0 | 2.87 |
| 4.85 | 1.31 | 0.90 | 1.69 | 0.53 | 1.00 | 1.10 | 0.06 | 0 | 0 | 2.60 |
| 4.95 | 1.37 | 1.05 | 1.86 | 0.32 | 0.97 | 0.77 | 0.01 | 0 | 0 | 1.33 |
| 5.05 | 1.41 | 1.11 | 1.84 | 0.21 | 0.96 | 0.78 | 0.02 | 0 | 0 | 1.02 |
| 5.15 | 1.39 | 1.02 | 1.53 | 0.12 | 1.03 | 1.21 | 0.08 | 0 | 0 | 1.96 |
| 5.25 | 1.33 | 0.85 | 1.23 | 0.07 | 0.58 | 1.36 | 0.21 | 0 | 0 | 2.87 |
| 5.35 | 1.28 | 0.72 | 1.05 | 0.04 | 0.27 | 1.25 | 0.42 | 0 | 0 | 2.24 |
| 5.45 | 1.22 | 0.65 | 0.93 | 0.07 | 0.08 | 0.98 | 0.50 | 0 | 0.01 | 0.60 |
| 5.55 | 1.11 | 0.63 | 0.84 | 0.17 | 0.14 | 0.91 | 0.58 | 0 | 0.01 | 0.09 |
| 5.65 | 1.00 | 0.74 | 0.84 | 0.28 | 0.33 | 1.03 | 0.49 | 0 | 0.01 | 0.01 |
| 5.75 | 0.88 | 0.87 | 0.79 | 0.44 | 0.56 | 1.72 | 0.71 | 0 | 0.16 | 0.02 |
| 5.85 | 0.80 | 0.95 | 0.72 | 0.70 | 0.51 | 2.04 | 0.86 | 0 | 0.60 | 0.07 |
| 5.95 | 0.78 | 1.07 | 0.65 | 1.19 | 0.49 | 1.83 | 0.93 | 0.05 | 1.44 | 0.24 |

At 1025 K:

| r (Å) | O–O | O–As | O–Eu | O–W | As–As | As–Eu | As–W | Eu–Eu | Eu–W | W–W |
| --- | --- | --- | --- | --- | --- | --- | --- | --- | --- | --- |
| 1.55 | 0 | 1.22 | 0 | 0.01 | 0 | 0 | 0 | 0 | 0 | 0 |
| 1.65 | 0 | 11.58 | 0 | 1.87 | 0 | 0 | 0 | 0 | 0 | 0 |
| 1.75 | 0 | 7.39 | 0 | 6.87 | 0 | 0 | 0 | 0 | 0 | 0 |
| 1.85 | 0 | 0.77 | 0 | 2.97 | 0 | 0 | 0 | 0 | 0 | 0 |
| 1.95 | 0 | 0.04 | 0.03 | 4.53 | 0 | 0 | 0 | 0 | 0 | 0 |
| 2.05 | 0 | 0.02 | 0.37 | 3.17 | 0 | 0 | 0 | 0 | 0 | 0 |
| 2.15 | 0 | 0.01 | 1.56 | 1.56 | 0 | 0 | 0 | 0 | 0 | 0 |
| 2.25 | 0.02 | 0.03 | 3.05 | 1.17 | 0 | 0 | 0 | 0 | 0 | 0 |
| 2.35 | 0.17 | 0.03 | 3.74 | 0.74 | 0 | 0 | 0 | 0 | 0 | 0 |
| 2.45 | 0.69 | 0.06 | 3.33 | 0.46 | 0 | 0 | 0 | 0 | 0 | 0 |
| 2.55 | 1.73 | 0.11 | 2.65 | 0.24 | 0 | 0 | 0 | 0 | 0 | 0 |
| 2.65 | 2.97 | 0.14 | 1.96 | 0.12 | 0 | 0 | 0 | 0 | 0 | 0 |
| 2.75 | 3.55 | 0.18 | 1.16 | 0.05 | 0 | 0 | 0.03 | 0 | 0 | 0 |
| 2.85 | 3.01 | 0.33 | 0.74 | 0.02 | 0 | 0 | 0.43 | 0 | 0 | 0 |
| 2.95 | 2.08 | 0.57 | 0.50 | 0.01 | 0 | 0 | 1.32 | 0 | 0 | 0 |
| 3.05 | 1.38 | 0.93 | 0.21 | 0.01 | 0 | 0 | 1.25 | 0 | 0 | 0 |
| 3.15 | 1.06 | 1.22 | 0.15 | 0.03 | 0.01 | 0 | 0.96 | 0 | 0 | 0 |
| 3.25 | 0.85 | 1.51 | 0.06 | 0.09 | 0.05 | 0 | 2.55 | 0 | 0 | 0 |
| 3.35 | 0.75 | 1.55 | 0.06 | 0.18 | 0.15 | 0.04 | 4.95 | 0 | 0 | 0 |
| 3.45 | 0.62 | 1.52 | 0.06 | 0.34 | 0.37 | 0.46 | 5.76 | 0 | 0 | 0 |
| 3.55 | 0.60 | 1.38 | 0.12 | 0.52 | 0.66 | 1.98 | 5.12 | 0 | 0 | 0 |
| 3.65 | 0.60 | 1.30 | 0.23 | 0.82 | 1.20 | 4.17 | 2.39 | 0 | 0.09 | 0.01 |
| 3.75 | 0.64 | 1.19 | 0.40 | 1.10 | 1.65 | 5.14 | 0.73 | 0 | 0.68 | 0.13 |
| 3.85 | 0.70 | 1.11 | 0.63 | 1.44 | 1.69 | 3.26 | 0.31 | 0 | 2.22 | 0.50 |
| 3.95 | 0.64 | 1.08 | 0.88 | 1.60 | 1.61 | 1.69 | 0.27 | 0 | 4.46 | 0.99 |
| 4.05 | 0.59 | 1.19 | 1.06 | 2.00 | 1.89 | 1.03 | 0.70 | 0 | 6.05 | 1.05 |
| 4.15 | 0.58 | 1.27 | 1.18 | 2.12 | 1.95 | 0.51 | 1.29 | 0 | 6.10 | 1.26 |
| 4.25 | 0.61 | 1.30 | 1.11 | 2.24 | 1.89 | 0.30 | 2.00 | 0 | 4.73 | 1.25 |
| 4.35 | 0.71 | 1.21 | 1.02 | 2.28 | 1.81 | 0.20 | 2.26 | 0 | 3.22 | 0.90 |
| 4.45 | 0.77 | 1.00 | 0.96 | 2.12 | 1.63 | 0.17 | 2.15 | 0 | 2.09 | 0.95 |
| 4.55 | 0.89 | 0.84 | 1.09 | 1.88 | 1.38 | 0.25 | 1.68 | 0 | 0.85 | 1.24 |
| 4.65 | 1.00 | 0.75 | 1.38 | 1.48 | 1.28 | 0.49 | 1.15 | 0 | 0.47 | 1.88 |
| 4.75 | 1.14 | 0.78 | 1.51 | 1.07 | 1.05 | 0.80 | 0.59 | 0 | 0.19 | 2.50 |
| 4.85 | 1.26 | 0.84 | 1.76 | 0.68 | 0.99 | 1.06 | 0.22 | 0 | 0.03 | 2.24 |
| 4.95 | 1.33 | 0.96 | 1.81 | 0.42 | 0.90 | 1.11 | 0.10 | 0 | 0.03 | 1.74 |
| 5.05 | 1.39 | 1.05 | 1.75 | 0.26 | 1.02 | 1.16 | 0.04 | 0 | 0 | 1.63 |
| 5.15 | 1.38 | 1.04 | 1.56 | 0.16 | 0.94 | 1.02 | 0.07 | 0 | 0 | 2.15 |
| 5.25 | 1.36 | 0.93 | 1.29 | 0.11 | 0.66 | 1.12 | 0.18 | 0 | 0 | 2.23 |
| 5.35 | 1.30 | 0.80 | 1.12 | 0.06 | 0.35 | 1.07 | 0.29 | 0 | 0 | 2.03 |
| 5.45 | 1.21 | 0.71 | 0.97 | 0.10 | 0.20 | 1.07 | 0.44 | 0 | 0 | 0.97 |
| 5.55 | 1.10 | 0.67 | 0.94 | 0.17 | 0.23 | 1.03 | 0.50 | 0 | 0.02 | 0.30 |
| 5.65 | 1.00 | 0.71 | 0.83 | 0.28 | 0.31 | 1.19 | 0.57 | 0.03 | 0.07 | 0.06 |
| 5.75 | 0.91 | 0.79 | 0.79 | 0.47 | 0.44 | 1.68 | 0.60 | 0.03 | 0.27 | 0.05 |
| 5.85 | 0.83 | 0.91 | 0.71 | 0.70 | 0.51 | 1.75 | 0.74 | 0.10 | 0.77 | 0.13 |
| 5.95 | 0.80 | 0.99 | 0.65 | 1.06 | 0.56 | 1.77 | 0.85 | 0.15 | 1.27 | 0.28 |

At 1400 K:

| r (Å) | O–O | O–As | O–Eu | O–W | As–As | As–Eu | As–W | Eu–Eu | Eu–W | W–W |
| --- | --- | --- | --- | --- | --- | --- | --- | --- | --- | --- |
| 1.45 | 0 | 0.01 | 0 | 0 | 0 | 0 | 0 | 0 | 0 | 0 |
| 1.55 | 0 | 1.72 | 0 | 0.02 | 0 | 0 | 0 | 0 | 0 | 0 |
| 1.65 | 0 | 10.21 | 0 | 2.27 | 0 | 0 | 0 | 0 | 0 | 0 |
| 1.75 | 0 | 7.58 | 0 | 6.19 | 0 | 0 | 0 | 0 | 0 | 0 |
| 1.85 | 0 | 1.44 | 0 | 3.53 | 0 | 0 | 0 | 0 | 0 | 0 |
| 1.95 | 0 | 0.14 | 0.01 | 4.11 | 0 | 0 | 0 | 0 | 0 | 0 |
| 2.05 | 0 | 0.02 | 0.49 | 3.14 | 0 | 0 | 0 | 0 | 0 | 0 |
| 2.15 | 0.01 | 0.02 | 1.75 | 1.83 | 0 | 0 | 0 | 0 | 0 | 0 |
| 2.25 | 0.06 | 0.04 | 3.18 | 1.01 | 0 | 0 | 0 | 0 | 0 | 0 |
| 2.35 | 0.31 | 0.04 | 3.43 | 0.69 | 0 | 0 | 0 | 0 | 0 | 0 |
| 2.45 | 0.91 | 0.05 | 2.96 | 0.52 | 0 | 0 | 0 | 0 | 0 | 0 |
| 2.55 | 1.79 | 0.11 | 2.36 | 0.30 | 0 | 0 | 0 | 0 | 0 | 0 |
| 2.65 | 2.71 | 0.17 | 1.72 | 0.15 | 0 | 0 | 0 | 0 | 0 | 0 |
| 2.75 | 3.18 | 0.22 | 1.17 | 0.09 | 0 | 0 | 0.05 | 0 | 0 | 0 |
| 2.85 | 2.83 | 0.34 | 0.79 | 0.03 | 0 | 0 | 0.52 | 0 | 0 | 0 |
| 2.95 | 2.11 | 0.56 | 0.62 | 0.02 | 0 | 0 | 1.12 | 0 | 0 | 0 |
| 3.05 | 1.48 | 0.84 | 0.34 | 0.02 | 0.02 | 0 | 1.12 | 0 | 0 | 0 |
| 3.15 | 1.09 | 1.17 | 0.28 | 0.04 | 0.06 | 0 | 1.34 | 0 | 0 | 0 |
| 3.25 | 0.90 | 1.34 | 0.20 | 0.11 | 0.06 | 0.01 | 2.65 | 0 | 0 | 0 |
| 3.35 | 0.75 | 1.49 | 0.13 | 0.22 | 0.18 | 0.19 | 4.36 | 0 | 0 | 0 |
| 3.45 | 0.68 | 1.46 | 0.15 | 0.36 | 0.47 | 0.63 | 5.66 | 0 | 0.03 | 0 |
| 3.55 | 0.65 | 1.40 | 0.18 | 0.55 | 0.63 | 2.19 | 4.92 | 0 | 0.05 | 0 |
| 3.65 | 0.64 | 1.35 | 0.30 | 0.86 | 1.05 | 3.65 | 2.74 | 0 | 0.24 | 0.04 |
| 3.75 | 0.68 | 1.22 | 0.45 | 1.09 | 1.27 | 4.46 | 1.00 | 0 | 0.93 | 0.17 |
| 3.85 | 0.70 | 1.15 | 0.66 | 1.34 | 1.65 | 3.22 | 0.42 | 0 | 2.55 | 0.47 |
| 3.95 | 0.65 | 1.17 | 0.84 | 1.63 | 1.51 | 2.07 | 0.40 | 0 | 4.40 | 0.77 |
| 4.05 | 0.62 | 1.20 | 0.94 | 1.85 | 1.82 | 1.02 | 0.72 | 0 | 5.43 | 1.07 |
| 4.15 | 0.62 | 1.25 | 1.01 | 2.07 | 1.82 | 0.56 | 1.27 | 0 | 5.11 | 1.14 |
| 4.25 | 0.63 | 1.30 | 1.01 | 2.14 | 2.08 | 0.38 | 1.76 | 0 | 4.19 | 1.08 |
| 4.35 | 0.68 | 1.19 | 1.01 | 2.12 | 1.77 | 0.22 | 2.11 | 0 | 3.22 | 1.15 |
| 4.45 | 0.75 | 1.01 | 0.99 | 2.07 | 1.79 | 0.31 | 1.99 | 0 | 2.19 | 1.01 |
| 4.55 | 0.89 | 0.85 | 1.16 | 1.82 | 1.40 | 0.37 | 1.67 | 0 | 1.38 | 1.29 |
| 4.65 | 0.98 | 0.81 | 1.29 | 1.54 | 1.33 | 0.51 | 1.18 | 0 | 0.79 | 1.69 |
| 4.75 | 1.12 | 0.80 | 1.66 | 1.17 | 1.03 | 0.68 | 0.69 | 0 | 0.42 | 2.21 |
| 4.85 | 1.22 | 0.83 | 1.69 | 0.83 | 1.05 | 0.89 | 0.46 | 0 | 0.21 | 2.31 |
| 4.95 | 1.29 | 0.91 | 1.81 | 0.50 | 1.05 | 0.98 | 0.17 | 0 | 0.10 | 1.99 |
| 5.05 | 1.36 | 0.99 | 1.68 | 0.35 | 0.95 | 1.23 | 0.10 | 0 | 0.03 | 1.85 |
| 5.15 | 1.35 | 1.02 | 1.48 | 0.21 | 0.86 | 1.25 | 0.12 | 0 | 0.02 | 2.16 |
| 5.25 | 1.35 | 0.93 | 1.32 | 0.14 | 0.68 | 1.24 | 0.18 | 0 | 0.01 | 2.23 |
| 5.35 | 1.29 | 0.87 | 1.14 | 0.10 | 0.55 | 1.10 | 0.26 | 0 | 0 | 1.66 |
| 5.45 | 1.22 | 0.76 | 1.01 | 0.12 | 0.24 | 0.93 | 0.40 | 0 | 0.03 | 1.11 |
| 5.55 | 1.13 | 0.69 | 0.93 | 0.19 | 0.27 | 1.08 | 0.48 | 0.03 | 0.11 | 0.52 |
| 5.65 | 1.01 | 0.72 | 0.89 | 0.30 | 0.29 | 1.42 | 0.52 | 0.09 | 0.18 | 0.18 |
| 5.75 | 0.94 | 0.79 | 0.81 | 0.47 | 0.45 | 1.62 | 0.58 | 0.14 | 0.36 | 0.11 |
| 5.85 | 0.86 | 0.90 | 0.80 | 0.70 | 0.45 | 1.84 | 0.67 | 0.29 | 0.71 | 0.15 |
| 5.95 | 0.79 | 0.96 | 0.77 | 1.00 | 0.58 | 1.51 | 0.72 | 0.31 | 1.16 | 0.24 |

At 1750 K:

| r (Å) | O–O | O–As | O–Eu | O–W | As–As | As–Eu | As–W | Eu–Eu | Eu–W | W–W |
| --- | --- | --- | --- | --- | --- | --- | --- | --- | --- | --- |
| 1.45 | 0 | 0.03 | 0 | 0 | 0 | 0 | 0 | 0 | 0 | 0 |
| 1.55 | 0 | 1.94 | 0 | 0.05 | 0 | 0 | 0 | 0 | 0 | 0 |
| 1.65 | 0 | 9.89 | 0 | 2.52 | 0 | 0 | 0 | 0 | 0 | 0 |
| 1.75 | 0 | 7.28 | 0 | 5.79 | 0 | 0 | 0 | 0 | 0 | 0 |
| 1.85 | 0 | 1.83 | 0.01 | 3.93 | 0 | 0 | 0 | 0 | 0 | 0 |
| 1.95 | 0 | 0.28 | 0.09 | 3.84 | 0 | 0 | 0 | 0 | 0 | 0 |
| 2.05 | 0 | 0.04 | 0.66 | 3.08 | 0 | 0 | 0 | 0 | 0 | 0 |
| 2.15 | 0.02 | 0.04 | 1.81 | 1.80 | 0 | 0 | 0 | 0 | 0 | 0 |
| 2.25 | 0.12 | 0.04 | 3.01 | 1.13 | 0 | 0 | 0 | 0 | 0 | 0 |
| 2.35 | 0.40 | 0.03 | 3.18 | 0.66 | 0 | 0 | 0 | 0 | 0 | 0 |
| 2.45 | 0.97 | 0.08 | 2.75 | 0.49 | 0 | 0 | 0 | 0 | 0 | 0 |
| 2.55 | 1.79 | 0.10 | 2.22 | 0.30 | 0 | 0 | 0 | 0 | 0 | 0 |
| 2.65 | 2.61 | 0.13 | 1.72 | 0.22 | 0 | 0 | 0.01 | 0 | 0 | 0 |
| 2.75 | 2.95 | 0.25 | 1.16 | 0.09 | 0 | 0 | 0.11 | 0 | 0 | 0 |
| 2.85 | 2.70 | 0.40 | 0.91 | 0.08 | 0 | 0 | 0.35 | 0 | 0 | 0 |
| 2.95 | 2.09 | 0.55 | 0.68 | 0.06 | 0 | 0 | 0.98 | 0 | 0 | 0 |
| 3.05 | 1.55 | 0.82 | 0.41 | 0.04 | 0.01 | 0 | 1.24 | 0 | 0 | 0 |
| 3.15 | 1.14 | 1.08 | 0.30 | 0.09 | 0.03 | 0.02 | 1.50 | 0 | 0 | 0 |
| 3.25 | 0.92 | 1.28 | 0.22 | 0.13 | 0.15 | 0.06 | 2.71 | 0 | 0 | 0 |
| 3.35 | 0.80 | 1.42 | 0.18 | 0.23 | 0.27 | 0.31 | 4.51 | 0 | 0.01 | 0 |
| 3.45 | 0.69 | 1.49 | 0.23 | 0.39 | 0.33 | 0.80 | 5.24 | 0 | 0.01 | 0 |
| 3.55 | 0.68 | 1.43 | 0.26 | 0.60 | 0.60 | 2.15 | 4.73 | 0 | 0.13 | 0.01 |
| 3.65 | 0.67 | 1.32 | 0.33 | 0.87 | 0.85 | 3.42 | 2.57 | 0 | 0.34 | 0.04 |
| 3.75 | 0.69 | 1.26 | 0.48 | 1.05 | 1.15 | 4.10 | 1.32 | 0 | 1.26 | 0.19 |
| 3.85 | 0.70 | 1.18 | 0.60 | 1.39 | 1.54 | 3.08 | 0.60 | 0 | 2.70 | 0.49 |
| 3.95 | 0.68 | 1.16 | 0.80 | 1.53 | 1.57 | 2.19 | 0.64 | 0 | 3.96 | 0.69 |
| 4.05 | 0.64 | 1.21 | 0.92 | 1.75 | 1.67 | 1.24 | 0.87 | 0 | 4.67 | 0.90 |
| 4.15 | 0.61 | 1.25 | 0.99 | 1.96 | 2.05 | 0.65 | 1.24 | 0 | 4.77 | 1.01 |
| 4.25 | 0.64 | 1.26 | 1.01 | 2.09 | 1.98 | 0.46 | 1.49 | 0 | 3.81 | 1.07 |
| 4.35 | 0.70 | 1.21 | 0.96 | 2.07 | 1.85 | 0.32 | 1.86 | 0 | 3.13 | 1.23 |
| 4.45 | 0.79 | 1.08 | 1.05 | 1.97 | 1.74 | 0.26 | 1.88 | 0 | 2.38 | 1.17 |
| 4.55 | 0.87 | 0.94 | 1.14 | 1.83 | 1.54 | 0.35 | 1.57 | 0 | 1.57 | 1.41 |
| 4.65 | 0.98 | 0.82 | 1.35 | 1.54 | 1.40 | 0.42 | 1.31 | 0 | 1.04 | 1.76 |
| 4.75 | 1.07 | 0.79 | 1.47 | 1.18 | 1.21 | 0.66 | 0.91 | 0 | 0.75 | 2.00 |
| 4.85 | 1.20 | 0.84 | 1.69 | 0.90 | 1.07 | 0.76 | 0.52 | 0 | 0.37 | 2.11 |
| 4.95 | 1.27 | 0.91 | 1.71 | 0.61 | 1.01 | 1.04 | 0.26 | 0 | 0.21 | 2.02 |
| 5.05 | 1.32 | 0.93 | 1.70 | 0.40 | 0.93 | 1.18 | 0.19 | 0 | 0.13 | 2.04 |
| 5.15 | 1.34 | 0.95 | 1.48 | 0.27 | 0.81 | 1.14 | 0.13 | 0 | 0.06 | 2.03 |
| 5.25 | 1.34 | 0.96 | 1.36 | 0.18 | 0.80 | 1.01 | 0.16 | 0 | 0.03 | 1.95 |
| 5.35 | 1.29 | 0.88 | 1.19 | 0.15 | 0.55 | 1.25 | 0.25 | 0 | 0.05 | 1.68 |
| 5.45 | 1.20 | 0.79 | 1.04 | 0.15 | 0.31 | 1.21 | 0.37 | 0.03 | 0.06 | 1.34 |
| 5.55 | 1.11 | 0.75 | 0.93 | 0.23 | 0.32 | 1.22 | 0.43 | 0.06 | 0.13 | 0.65 |
| 5.65 | 1.05 | 0.73 | 0.92 | 0.33 | 0.29 | 1.30 | 0.46 | 0.09 | 0.23 | 0.35 |
| 5.75 | 0.95 | 0.78 | 0.84 | 0.50 | 0.35 | 1.59 | 0.56 | 0.08 | 0.45 | 0.18 |
| 5.85 | 0.89 | 0.86 | 0.81 | 0.70 | 0.48 | 1.61 | 0.62 | 0.30 | 0.80 | 0.14 |
| 5.95 | 0.83 | 0.93 | 0.76 | 0.92 | 0.53 | 1.60 | 0.74 | 0.54 | 1.20 | 0.20 |

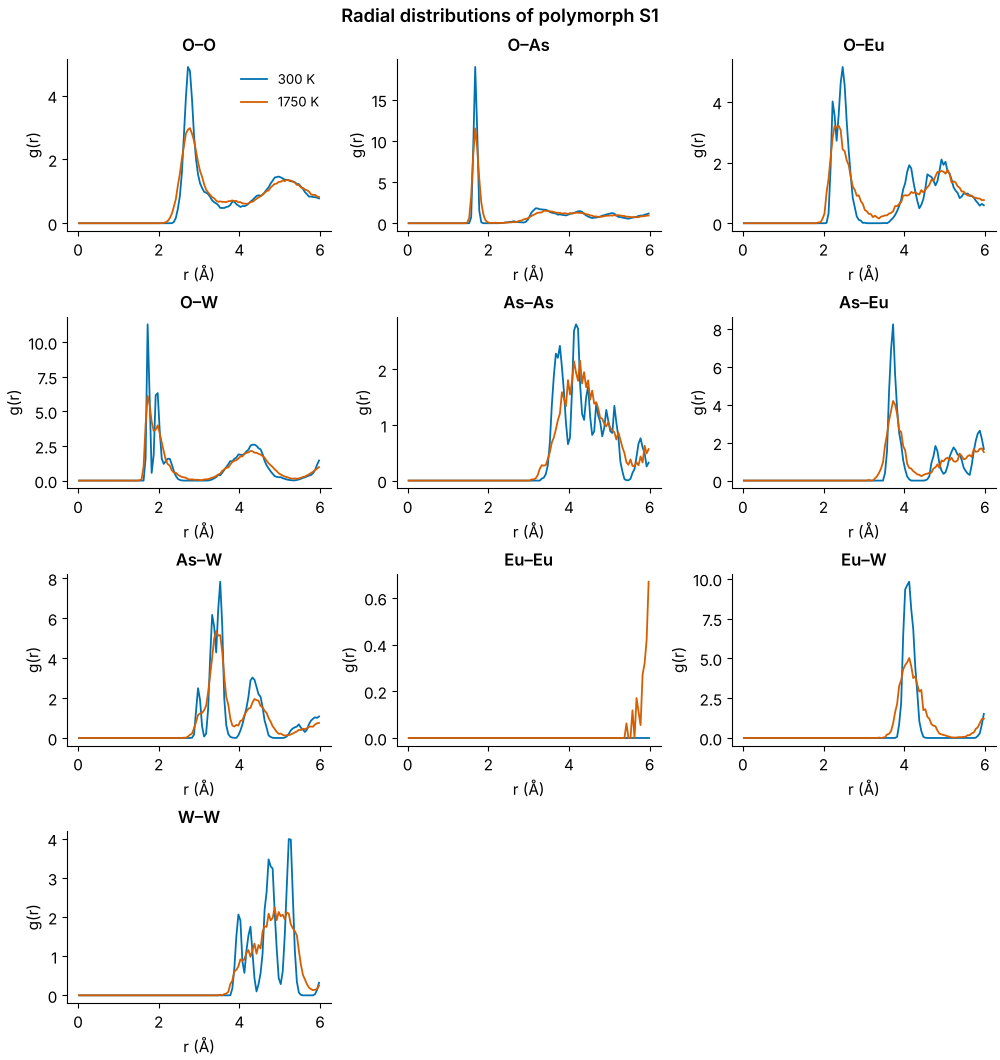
The radial distribution of each pair of elements in polymorph S1, at 300 and 1750 K.

The number of neighbours is the integral of 4πr²ρ g(r) out to the minimum after the first peak, on the finer steps. A peak under 0.8 doesn't count, and a pair is left out unless g(r), smoothed, then falls to under 1 and under 0.6 of the peak within the range gathered.

| T (K) | Pair | Peak (Å) | Height | Minimum (Å) | Of the second round the first | Of the first round the second |
| --- | --- | --- | --- | --- | --- | --- |
| 300 | O–O | 2.73 | 4.9 | 3.65 | 11.34 | 11.34 |
| 650 | O–O | 2.73 | 4.0 | 3.60 | 11.03 | 11.03 |
| 1025 | O–O | 2.73 | 3.6 | 4.15 | 14.33 | 14.33 |
| 1400 | O–O | 2.73 | 3.2 | 4.15 | 14.29 | 14.29 |
| 1750 | O–O | 2.78 | 3.0 | 4.20 | 14.56 | 14.56 |
| 300 | O–As | 1.68 | 19.0 | 2.00 | 0.67 | 4.00 |
| 650 | O–As | 1.68 | 15.8 | 2.05 | 0.67 | 4.00 |
| 1025 | O–As | 1.68 | 13.9 | 2.10 | 0.67 | 4.01 |
| 1400 | O–As | 1.68 | 11.9 | 2.15 | 0.67 | 4.01 |
| 1750 | O–As | 1.68 | 11.5 | 2.35 | 0.67 | 4.04 |
| 300 | O–Eu | 2.48 | 5.1 | 3.20 | 0.44 | 8.00 |
| 650 | O–Eu | 2.48 | 4.0 | 3.35 | 0.44 | 8.00 |
| 1025 | O–Eu | 2.38 | 3.7 | 3.40 | 0.44 | 7.99 |
| 1400 | O–Eu | 2.38 | 3.4 | 3.40 | 0.44 | 7.97 |
| 1750 | O–Eu | 2.38 | 3.2 | 3.40 | 0.44 | 7.88 |
| 1025 | O–W | 1.73 | 7.8 | 3.00 | 1.00 | 6.00 |
| 1400 | O–W | 1.73 | 6.6 | 3.00 | 1.00 | 6.00 |
| 1750 | O–W | 1.73 | 6.1 | 3.05 | 1.00 | 5.99 |
| 300 | As–As | 3.78 | 2.4 | 4.00 | 1.32 | 1.32 |
| 1025 | As–As | 4.12 | 2.0 | 5.50 | 5.34 | 5.34 |
| 1400 | As–As | 4.23 | 2.2 | 5.55 | 5.39 | 5.39 |
| 1750 | As–As | 4.28 | 2.2 | 5.65 | 5.49 | 5.49 |
| 300 | As–Eu | 3.73 | 8.2 | 4.30 | 1.00 | 3.00 |
| 650 | As–Eu | 3.68 | 6.0 | 4.40 | 1.00 | 3.00 |
| 1025 | As–Eu | 3.73 | 5.6 | 4.45 | 1.00 | 3.00 |
| 1400 | As–Eu | 3.73 | 4.7 | 4.40 | 0.98 | 2.93 |
| 1750 | As–Eu | 3.73 | 4.2 | 4.45 | 0.99 | 2.96 |
| 300 | As–W | 3.53 | 7.8 | 3.90 | 3.33 | 3.33 |
| 650 | As–W | 3.53 | 6.5 | 3.90 | 3.34 | 3.34 |
| 1025 | As–W | 3.48 | 6.2 | 3.90 | 3.33 | 3.33 |
| 1400 | As–W | 3.43 | 5.7 | 3.95 | 3.35 | 3.35 |
| 1750 | As–W | 3.43 | 5.4 | 3.95 | 3.34 | 3.34 |
| 300 | Eu–W | 4.12 | 9.8 | 4.70 | 6.00 | 2.00 |
| 650 | Eu–W | 4.08 | 7.9 | 4.85 | 6.00 | 2.00 |
| 1025 | Eu–W | 4.12 | 6.2 | 5.15 | 6.00 | 2.00 |
| 1400 | Eu–W | 4.03 | 5.8 | 5.35 | 6.00 | 2.00 |
| 1750 | Eu–W | 4.12 | 5.0 | 5.30 | 6.00 | 2.00 |
| 650 | W–W | 3.98 | 1.5 | 4.45 | 1.33 | 1.33 |
| 1400 | W–W | 4.83 | 2.5 | 5.80 | 6.70 | 6.70 |
| 1750 | W–W | 4.88 | 2.2 | 5.85 | 6.72 | 6.72 |

### Vibrational spectra

Each element's spectrum is the power of the Fourier transform of its velocities, in overlapping windows of 4 ps, with the frequencies corrected for the time step. For comparison the 900 harmonic modes of the same box were found at 0 K by finite displacements, up to 31.7 THz, and none is imaginary beyond 0.3i THz. The difference between the two is from expansion and anharmonic motion.

The spectrum of O in 1/THz, smoothed by a Gaussian of σ = 0.30 THz, up to 36.2 THz and without the empty rows:

| THz | Harmonic | 300 K | 650 K | 1025 K | 1400 K | 1750 K |
| --- | --- | --- | --- | --- | --- | --- |
| 0.25 | 0.001 | 0.000 | 0.000 | 0.000 | 0.000 | 0.000 |
| 0.75 | 0.000 | 0.001 | 0.001 | 0.002 | 0.002 | 0.003 |
| 1.25 | 0.004 | 0.006 | 0.006 | 0.008 | 0.007 | 0.010 |
| 1.75 | 0.013 | 0.015 | 0.014 | 0.016 | 0.016 | 0.018 |
| 2.25 | 0.022 | 0.022 | 0.021 | 0.024 | 0.023 | 0.025 |
| 2.75 | 0.025 | 0.026 | 0.026 | 0.029 | 0.028 | 0.029 |
| 3.25 | 0.030 | 0.033 | 0.031 | 0.033 | 0.034 | 0.034 |
| 3.75 | 0.038 | 0.039 | 0.038 | 0.040 | 0.040 | 0.042 |
| 4.25 | 0.043 | 0.042 | 0.045 | 0.044 | 0.043 | 0.046 |
| 4.75 | 0.046 | 0.045 | 0.048 | 0.046 | 0.044 | 0.047 |
| 5.25 | 0.045 | 0.044 | 0.046 | 0.046 | 0.045 | 0.046 |
| 5.75 | 0.044 | 0.045 | 0.043 | 0.047 | 0.046 | 0.047 |
| 6.25 | 0.045 | 0.047 | 0.048 | 0.049 | 0.051 | 0.052 |
| 6.75 | 0.053 | 0.055 | 0.056 | 0.057 | 0.059 | 0.060 |
| 7.25 | 0.061 | 0.063 | 0.065 | 0.067 | 0.069 | 0.065 |
| 7.75 | 0.075 | 0.072 | 0.072 | 0.069 | 0.068 | 0.066 |
| 8.25 | 0.066 | 0.065 | 0.068 | 0.064 | 0.064 | 0.065 |
| 8.75 | 0.060 | 0.059 | 0.061 | 0.061 | 0.062 | 0.061 |
| 9.25 | 0.050 | 0.051 | 0.055 | 0.057 | 0.057 | 0.057 |
| 9.75 | 0.060 | 0.057 | 0.056 | 0.059 | 0.058 | 0.062 |
| 10.25 | 0.062 | 0.065 | 0.065 | 0.069 | 0.068 | 0.070 |
| 10.75 | 0.076 | 0.075 | 0.076 | 0.074 | 0.073 | 0.070 |
| 11.25 | 0.074 | 0.071 | 0.071 | 0.068 | 0.069 | 0.067 |
| 11.75 | 0.069 | 0.065 | 0.066 | 0.063 | 0.061 | 0.060 |
| 12.25 | 0.055 | 0.050 | 0.053 | 0.050 | 0.050 | 0.049 |
| 12.75 | 0.036 | 0.037 | 0.042 | 0.041 | 0.041 | 0.040 |
| 13.25 | 0.037 | 0.033 | 0.033 | 0.032 | 0.034 | 0.034 |
| 13.75 | 0.025 | 0.025 | 0.028 | 0.029 | 0.030 | 0.030 |
| 14.25 | 0.019 | 0.023 | 0.028 | 0.028 | 0.028 | 0.028 |
| 14.75 | 0.020 | 0.031 | 0.033 | 0.028 | 0.025 | 0.026 |
| 15.25 | 0.046 | 0.034 | 0.029 | 0.025 | 0.023 | 0.023 |
| 15.75 | 0.028 | 0.023 | 0.021 | 0.021 | 0.021 | 0.021 |
| 16.25 | 0.011 | 0.017 | 0.019 | 0.019 | 0.018 | 0.018 |
| 16.75 | 0.023 | 0.021 | 0.019 | 0.016 | 0.014 | 0.014 |
| 17.25 | 0.024 | 0.016 | 0.014 | 0.011 | 0.010 | 0.011 |
| 17.75 | 0.008 | 0.007 | 0.008 | 0.007 | 0.008 | 0.009 |
| 18.25 | 0.001 | 0.003 | 0.004 | 0.005 | 0.007 | 0.008 |
| 18.75 | 0.000 | 0.002 | 0.003 | 0.005 | 0.006 | 0.008 |
| 19.25 | 0.000 | 0.001 | 0.003 | 0.004 | 0.006 | 0.008 |
| 19.75 | 0.000 | 0.001 | 0.003 | 0.004 | 0.007 | 0.008 |
| 20.25 | 0.000 | 0.001 | 0.003 | 0.004 | 0.007 | 0.009 |
| 20.75 | 0.000 | 0.001 | 0.003 | 0.005 | 0.009 | 0.010 |
| 21.25 | 0.000 | 0.002 | 0.004 | 0.008 | 0.012 | 0.013 |
| 21.75 | 0.000 | 0.004 | 0.007 | 0.012 | 0.016 | 0.018 |
| 22.25 | 0.004 | 0.014 | 0.014 | 0.018 | 0.021 | 0.021 |
| 22.75 | 0.022 | 0.019 | 0.019 | 0.022 | 0.025 | 0.024 |
| 23.25 | 0.017 | 0.020 | 0.022 | 0.025 | 0.027 | 0.027 |
| 23.75 | 0.025 | 0.029 | 0.027 | 0.031 | 0.030 | 0.029 |
| 24.25 | 0.029 | 0.042 | 0.035 | 0.034 | 0.033 | 0.030 |
| 24.75 | 0.049 | 0.050 | 0.039 | 0.034 | 0.032 | 0.031 |
| 25.25 | 0.049 | 0.040 | 0.034 | 0.032 | 0.032 | 0.032 |
| 25.75 | 0.031 | 0.030 | 0.031 | 0.034 | 0.034 | 0.034 |
| 26.25 | 0.033 | 0.031 | 0.036 | 0.038 | 0.036 | 0.037 |
| 26.75 | 0.037 | 0.040 | 0.041 | 0.037 | 0.037 | 0.037 |
| 27.25 | 0.046 | 0.041 | 0.033 | 0.035 | 0.038 | 0.035 |
| 27.75 | 0.028 | 0.032 | 0.036 | 0.037 | 0.033 | 0.029 |
| 28.25 | 0.034 | 0.042 | 0.041 | 0.031 | 0.029 | 0.027 |
| 28.75 | 0.044 | 0.036 | 0.030 | 0.029 | 0.027 | 0.026 |
| 29.25 | 0.029 | 0.026 | 0.029 | 0.030 | 0.025 | 0.023 |
| 29.75 | 0.032 | 0.030 | 0.028 | 0.024 | 0.021 | 0.019 |
| 30.25 | 0.033 | 0.026 | 0.021 | 0.019 | 0.016 | 0.012 |
| 30.75 | 0.023 | 0.023 | 0.018 | 0.013 | 0.009 | 0.008 |
| 31.25 | 0.018 | 0.020 | 0.010 | 0.007 | 0.005 | 0.005 |
| 31.75 | 0.017 | 0.007 | 0.004 | 0.004 | 0.004 | 0.004 |
| 32.25 | 0.002 | 0.002 | 0.002 | 0.002 | 0.003 | 0.003 |
| 32.75 | 0.000 | 0.001 | 0.001 | 0.002 | 0.002 | 0.002 |
| 33.25 | 0.000 | 0.001 | 0.001 | 0.001 | 0.002 | 0.002 |
| 33.75 | 0.000 | 0.000 | 0.001 | 0.001 | 0.001 | 0.002 |
| 34.25 | 0.000 | 0.000 | 0.001 | 0.001 | 0.001 | 0.001 |
| 34.75 | 0.000 | 0.000 | 0.001 | 0.001 | 0.001 | 0.001 |
| 35.25 | 0.000 | 0.000 | 0.001 | 0.001 | 0.001 | 0.001 |
| 35.75 | 0.000 | 0.000 | 0.001 | 0.001 | 0.001 | 0.001 |
| 36.25 | 0.000 | 0.000 | 0.000 | 0.001 | 0.001 | 0.001 |

The spectrum of As in 1/THz, smoothed by a Gaussian of σ = 0.30 THz, up to 36.2 THz and without the empty rows:

| THz | Harmonic | 300 K | 650 K | 1025 K | 1400 K | 1750 K |
| --- | --- | --- | --- | --- | --- | --- |
| 0.25 | 0.005 | 0.000 | 0.000 | 0.001 | 0.001 | 0.001 |
| 0.75 | 0.002 | 0.005 | 0.004 | 0.008 | 0.007 | 0.011 |
| 1.25 | 0.018 | 0.026 | 0.023 | 0.031 | 0.030 | 0.038 |
| 1.75 | 0.053 | 0.059 | 0.055 | 0.061 | 0.064 | 0.070 |
| 2.25 | 0.081 | 0.083 | 0.077 | 0.090 | 0.088 | 0.090 |
| 2.75 | 0.091 | 0.093 | 0.092 | 0.099 | 0.089 | 0.090 |
| 3.25 | 0.091 | 0.091 | 0.090 | 0.089 | 0.087 | 0.085 |
| 3.75 | 0.091 | 0.087 | 0.085 | 0.084 | 0.085 | 0.083 |
| 4.25 | 0.086 | 0.081 | 0.087 | 0.084 | 0.080 | 0.079 |
| 4.75 | 0.084 | 0.077 | 0.082 | 0.074 | 0.070 | 0.070 |
| 5.25 | 0.065 | 0.061 | 0.065 | 0.063 | 0.062 | 0.062 |
| 5.75 | 0.056 | 0.056 | 0.055 | 0.064 | 0.062 | 0.063 |
| 6.25 | 0.057 | 0.066 | 0.064 | 0.068 | 0.069 | 0.069 |
| 6.75 | 0.072 | 0.076 | 0.069 | 0.065 | 0.065 | 0.066 |
| 7.25 | 0.059 | 0.057 | 0.055 | 0.054 | 0.058 | 0.057 |
| 7.75 | 0.042 | 0.044 | 0.049 | 0.049 | 0.057 | 0.057 |
| 8.25 | 0.044 | 0.051 | 0.060 | 0.055 | 0.063 | 0.065 |
| 8.75 | 0.060 | 0.062 | 0.065 | 0.060 | 0.063 | 0.063 |
| 9.25 | 0.049 | 0.051 | 0.055 | 0.054 | 0.056 | 0.055 |
| 9.75 | 0.054 | 0.051 | 0.053 | 0.055 | 0.056 | 0.060 |
| 10.25 | 0.062 | 0.063 | 0.063 | 0.064 | 0.063 | 0.065 |
| 10.75 | 0.071 | 0.066 | 0.070 | 0.066 | 0.067 | 0.065 |
| 11.25 | 0.059 | 0.059 | 0.063 | 0.062 | 0.065 | 0.062 |
| 11.75 | 0.060 | 0.060 | 0.057 | 0.057 | 0.058 | 0.055 |
| 12.25 | 0.058 | 0.051 | 0.049 | 0.050 | 0.047 | 0.044 |
| 12.75 | 0.041 | 0.037 | 0.041 | 0.040 | 0.037 | 0.035 |
| 13.25 | 0.037 | 0.031 | 0.031 | 0.028 | 0.027 | 0.027 |
| 13.75 | 0.022 | 0.021 | 0.022 | 0.022 | 0.022 | 0.022 |
| 14.25 | 0.013 | 0.017 | 0.020 | 0.020 | 0.020 | 0.020 |
| 14.75 | 0.014 | 0.022 | 0.022 | 0.018 | 0.018 | 0.018 |
| 15.25 | 0.031 | 0.023 | 0.019 | 0.018 | 0.018 | 0.018 |
| 15.75 | 0.017 | 0.015 | 0.016 | 0.017 | 0.017 | 0.016 |
| 16.25 | 0.009 | 0.015 | 0.017 | 0.017 | 0.015 | 0.014 |
| 16.75 | 0.023 | 0.020 | 0.019 | 0.015 | 0.012 | 0.011 |
| 17.25 | 0.025 | 0.016 | 0.013 | 0.009 | 0.008 | 0.008 |
| 17.75 | 0.007 | 0.006 | 0.006 | 0.005 | 0.006 | 0.006 |
| 18.25 | 0.001 | 0.002 | 0.003 | 0.004 | 0.005 | 0.006 |
| 18.75 | 0.000 | 0.001 | 0.002 | 0.003 | 0.005 | 0.005 |
| 19.25 | 0.000 | 0.001 | 0.002 | 0.003 | 0.005 | 0.005 |
| 19.75 | 0.000 | 0.001 | 0.002 | 0.003 | 0.005 | 0.005 |
| 20.25 | 0.000 | 0.001 | 0.002 | 0.003 | 0.005 | 0.006 |
| 20.75 | 0.000 | 0.001 | 0.003 | 0.004 | 0.007 | 0.008 |
| 21.25 | 0.000 | 0.002 | 0.004 | 0.006 | 0.009 | 0.010 |
| 21.75 | 0.000 | 0.004 | 0.007 | 0.011 | 0.013 | 0.013 |
| 22.25 | 0.004 | 0.014 | 0.013 | 0.016 | 0.016 | 0.015 |
| 22.75 | 0.023 | 0.018 | 0.016 | 0.018 | 0.018 | 0.017 |
| 23.25 | 0.015 | 0.016 | 0.017 | 0.019 | 0.019 | 0.018 |
| 23.75 | 0.018 | 0.021 | 0.020 | 0.021 | 0.020 | 0.018 |
| 24.25 | 0.020 | 0.029 | 0.023 | 0.021 | 0.019 | 0.017 |
| 24.75 | 0.031 | 0.030 | 0.022 | 0.018 | 0.017 | 0.016 |
| 25.25 | 0.028 | 0.022 | 0.018 | 0.016 | 0.017 | 0.016 |
| 25.75 | 0.016 | 0.015 | 0.016 | 0.017 | 0.016 | 0.014 |
| 26.25 | 0.015 | 0.015 | 0.018 | 0.017 | 0.014 | 0.013 |
| 26.75 | 0.016 | 0.019 | 0.018 | 0.014 | 0.012 | 0.011 |
| 27.25 | 0.021 | 0.018 | 0.012 | 0.010 | 0.010 | 0.009 |
| 27.75 | 0.011 | 0.009 | 0.009 | 0.008 | 0.008 | 0.008 |
| 28.25 | 0.007 | 0.009 | 0.008 | 0.007 | 0.008 | 0.008 |
| 28.75 | 0.008 | 0.007 | 0.007 | 0.008 | 0.008 | 0.007 |
| 29.25 | 0.007 | 0.008 | 0.009 | 0.009 | 0.007 | 0.006 |
| 29.75 | 0.011 | 0.010 | 0.009 | 0.007 | 0.006 | 0.005 |
| 30.25 | 0.011 | 0.008 | 0.006 | 0.006 | 0.004 | 0.003 |
| 30.75 | 0.008 | 0.007 | 0.006 | 0.004 | 0.003 | 0.002 |
| 31.25 | 0.006 | 0.007 | 0.003 | 0.002 | 0.002 | 0.002 |
| 31.75 | 0.006 | 0.002 | 0.002 | 0.001 | 0.001 | 0.001 |
| 32.25 | 0.001 | 0.001 | 0.001 | 0.001 | 0.001 | 0.001 |
| 32.75 | 0.000 | 0.000 | 0.001 | 0.001 | 0.001 | 0.001 |
| 33.25 | 0.000 | 0.000 | 0.000 | 0.001 | 0.001 | 0.001 |
| 33.75 | 0.000 | 0.000 | 0.000 | 0.000 | 0.001 | 0.001 |
| 34.25 | 0.000 | 0.000 | 0.000 | 0.000 | 0.001 | 0.001 |
| 34.75 | 0.000 | 0.000 | 0.000 | 0.000 | 0.000 | 0.001 |
| 35.25 | 0.000 | 0.000 | 0.000 | 0.000 | 0.000 | 0.001 |

The spectrum of Eu in 1/THz, smoothed by a Gaussian of σ = 0.30 THz, up to 36.2 THz and without the empty rows:

| THz | Harmonic | 300 K | 650 K | 1025 K | 1400 K | 1750 K |
| --- | --- | --- | --- | --- | --- | --- |
| 0.25 | 0.010 | 0.000 | 0.001 | 0.002 | 0.003 | 0.005 |
| 0.75 | 0.002 | 0.007 | 0.008 | 0.019 | 0.029 | 0.042 |
| 1.25 | 0.039 | 0.065 | 0.074 | 0.111 | 0.147 | 0.176 |
| 1.75 | 0.176 | 0.201 | 0.221 | 0.241 | 0.304 | 0.299 |
| 2.25 | 0.241 | 0.246 | 0.257 | 0.292 | 0.324 | 0.303 |
| 2.75 | 0.238 | 0.237 | 0.277 | 0.275 | 0.277 | 0.284 |
| 3.25 | 0.287 | 0.294 | 0.297 | 0.263 | 0.243 | 0.247 |
| 3.75 | 0.312 | 0.287 | 0.262 | 0.239 | 0.202 | 0.198 |
| 4.25 | 0.233 | 0.228 | 0.212 | 0.191 | 0.146 | 0.130 |
| 4.75 | 0.185 | 0.162 | 0.131 | 0.107 | 0.083 | 0.077 |
| 5.25 | 0.073 | 0.069 | 0.059 | 0.055 | 0.046 | 0.042 |
| 5.75 | 0.032 | 0.034 | 0.031 | 0.035 | 0.032 | 0.031 |
| 6.25 | 0.022 | 0.022 | 0.023 | 0.025 | 0.024 | 0.023 |
| 6.75 | 0.016 | 0.017 | 0.017 | 0.017 | 0.017 | 0.017 |
| 7.25 | 0.010 | 0.012 | 0.014 | 0.014 | 0.015 | 0.015 |
| 7.75 | 0.011 | 0.012 | 0.013 | 0.014 | 0.014 | 0.015 |
| 8.25 | 0.012 | 0.014 | 0.014 | 0.015 | 0.015 | 0.016 |
| 8.75 | 0.014 | 0.016 | 0.015 | 0.016 | 0.015 | 0.014 |
| 9.25 | 0.014 | 0.015 | 0.015 | 0.013 | 0.012 | 0.011 |
| 9.75 | 0.016 | 0.012 | 0.012 | 0.009 | 0.008 | 0.008 |
| 10.25 | 0.011 | 0.010 | 0.009 | 0.007 | 0.007 | 0.007 |
| 10.75 | 0.010 | 0.009 | 0.008 | 0.007 | 0.006 | 0.006 |
| 11.25 | 0.008 | 0.008 | 0.007 | 0.006 | 0.006 | 0.005 |
| 11.75 | 0.006 | 0.006 | 0.006 | 0.005 | 0.004 | 0.005 |
| 12.25 | 0.004 | 0.004 | 0.004 | 0.004 | 0.003 | 0.004 |
| 12.75 | 0.002 | 0.002 | 0.002 | 0.003 | 0.003 | 0.003 |
| 13.25 | 0.001 | 0.001 | 0.002 | 0.002 | 0.002 | 0.002 |
| 13.75 | 0.001 | 0.001 | 0.001 | 0.001 | 0.001 | 0.002 |
| 14.25 | 0.000 | 0.001 | 0.001 | 0.001 | 0.001 | 0.001 |
| 14.75 | 0.000 | 0.001 | 0.001 | 0.001 | 0.001 | 0.001 |
| 15.25 | 0.001 | 0.001 | 0.001 | 0.001 | 0.001 | 0.001 |
| 15.75 | 0.000 | 0.001 | 0.001 | 0.001 | 0.001 | 0.001 |
| 16.25 | 0.000 | 0.000 | 0.001 | 0.001 | 0.001 | 0.001 |
| 16.75 | 0.001 | 0.001 | 0.001 | 0.001 | 0.001 | 0.001 |
| 17.25 | 0.001 | 0.001 | 0.001 | 0.000 | 0.000 | 0.001 |

The spectrum of W in 1/THz, smoothed by a Gaussian of σ = 0.30 THz, up to 36.2 THz and without the empty rows:

| THz | Harmonic | 300 K | 650 K | 1025 K | 1400 K | 1750 K |
| --- | --- | --- | --- | --- | --- | --- |
| 0.25 | 0.012 | 0.001 | 0.001 | 0.001 | 0.002 | 0.003 |
| 0.75 | 0.006 | 0.013 | 0.009 | 0.019 | 0.017 | 0.026 |
| 1.25 | 0.043 | 0.065 | 0.054 | 0.077 | 0.075 | 0.097 |
| 1.75 | 0.125 | 0.143 | 0.133 | 0.156 | 0.167 | 0.193 |
| 2.25 | 0.207 | 0.207 | 0.204 | 0.236 | 0.238 | 0.253 |
| 2.75 | 0.218 | 0.217 | 0.229 | 0.236 | 0.221 | 0.221 |
| 3.25 | 0.203 | 0.207 | 0.206 | 0.206 | 0.196 | 0.181 |
| 3.75 | 0.186 | 0.185 | 0.181 | 0.165 | 0.173 | 0.162 |
| 4.25 | 0.162 | 0.157 | 0.165 | 0.137 | 0.135 | 0.123 |
| 4.75 | 0.133 | 0.116 | 0.117 | 0.094 | 0.087 | 0.083 |
| 5.25 | 0.077 | 0.069 | 0.071 | 0.065 | 0.063 | 0.063 |
| 5.75 | 0.056 | 0.053 | 0.051 | 0.056 | 0.053 | 0.053 |
| 6.25 | 0.041 | 0.047 | 0.050 | 0.049 | 0.051 | 0.050 |
| 6.75 | 0.043 | 0.048 | 0.049 | 0.046 | 0.047 | 0.046 |
| 7.25 | 0.042 | 0.044 | 0.045 | 0.044 | 0.043 | 0.040 |
| 7.75 | 0.039 | 0.039 | 0.039 | 0.036 | 0.035 | 0.031 |
| 8.25 | 0.028 | 0.031 | 0.030 | 0.027 | 0.029 | 0.026 |
| 8.75 | 0.024 | 0.025 | 0.025 | 0.022 | 0.025 | 0.023 |
| 9.25 | 0.019 | 0.018 | 0.021 | 0.019 | 0.022 | 0.021 |
| 9.75 | 0.020 | 0.018 | 0.020 | 0.020 | 0.023 | 0.023 |
| 10.25 | 0.020 | 0.023 | 0.024 | 0.026 | 0.028 | 0.028 |
| 10.75 | 0.034 | 0.033 | 0.034 | 0.032 | 0.032 | 0.028 |
| 11.25 | 0.034 | 0.031 | 0.030 | 0.028 | 0.028 | 0.024 |
| 11.75 | 0.026 | 0.024 | 0.024 | 0.023 | 0.021 | 0.020 |
| 12.25 | 0.021 | 0.018 | 0.018 | 0.016 | 0.015 | 0.014 |
| 12.75 | 0.013 | 0.011 | 0.012 | 0.011 | 0.010 | 0.010 |
| 13.25 | 0.009 | 0.008 | 0.008 | 0.007 | 0.007 | 0.007 |
| 13.75 | 0.005 | 0.004 | 0.006 | 0.006 | 0.006 | 0.006 |
| 14.25 | 0.002 | 0.004 | 0.006 | 0.006 | 0.006 | 0.006 |
| 14.75 | 0.004 | 0.007 | 0.007 | 0.006 | 0.005 | 0.005 |
| 15.25 | 0.010 | 0.007 | 0.006 | 0.005 | 0.005 | 0.005 |
| 15.75 | 0.006 | 0.005 | 0.004 | 0.004 | 0.004 | 0.004 |
| 16.25 | 0.002 | 0.004 | 0.004 | 0.004 | 0.004 | 0.004 |
| 16.75 | 0.005 | 0.004 | 0.004 | 0.003 | 0.003 | 0.003 |
| 17.25 | 0.005 | 0.003 | 0.003 | 0.002 | 0.002 | 0.002 |
| 17.75 | 0.001 | 0.001 | 0.002 | 0.002 | 0.002 | 0.002 |
| 18.25 | 0.000 | 0.001 | 0.001 | 0.001 | 0.001 | 0.002 |
| 18.75 | 0.000 | 0.000 | 0.001 | 0.001 | 0.001 | 0.001 |
| 19.25 | 0.000 | 0.000 | 0.001 | 0.001 | 0.001 | 0.001 |
| 19.75 | 0.000 | 0.000 | 0.001 | 0.001 | 0.001 | 0.001 |
| 20.25 | 0.000 | 0.000 | 0.000 | 0.001 | 0.001 | 0.001 |
| 20.75 | 0.000 | 0.000 | 0.000 | 0.001 | 0.001 | 0.001 |
| 21.25 | 0.000 | 0.000 | 0.000 | 0.001 | 0.001 | 0.001 |
| 21.75 | 0.000 | 0.000 | 0.000 | 0.001 | 0.001 | 0.001 |
| 22.25 | 0.000 | 0.000 | 0.001 | 0.001 | 0.001 | 0.002 |
| 22.75 | 0.000 | 0.000 | 0.001 | 0.001 | 0.002 | 0.002 |
| 23.25 | 0.000 | 0.001 | 0.001 | 0.002 | 0.002 | 0.003 |
| 23.75 | 0.001 | 0.001 | 0.002 | 0.003 | 0.004 | 0.004 |
| 24.25 | 0.002 | 0.004 | 0.004 | 0.005 | 0.006 | 0.006 |
| 24.75 | 0.006 | 0.008 | 0.008 | 0.007 | 0.007 | 0.007 |
| 25.25 | 0.009 | 0.009 | 0.008 | 0.008 | 0.008 | 0.008 |
| 25.75 | 0.007 | 0.008 | 0.009 | 0.009 | 0.010 | 0.010 |
| 26.25 | 0.009 | 0.009 | 0.011 | 0.012 | 0.011 | 0.010 |
| 26.75 | 0.012 | 0.014 | 0.014 | 0.012 | 0.011 | 0.009 |
| 27.25 | 0.017 | 0.015 | 0.011 | 0.009 | 0.009 | 0.008 |
| 27.75 | 0.009 | 0.008 | 0.008 | 0.007 | 0.007 | 0.006 |
| 28.25 | 0.007 | 0.007 | 0.007 | 0.005 | 0.006 | 0.006 |
| 28.75 | 0.006 | 0.005 | 0.005 | 0.006 | 0.006 | 0.006 |
| 29.25 | 0.004 | 0.004 | 0.005 | 0.006 | 0.005 | 0.004 |
| 29.75 | 0.005 | 0.005 | 0.005 | 0.004 | 0.004 | 0.003 |
| 30.25 | 0.005 | 0.004 | 0.003 | 0.002 | 0.002 | 0.002 |
| 30.75 | 0.002 | 0.002 | 0.002 | 0.001 | 0.001 | 0.001 |
| 31.25 | 0.001 | 0.002 | 0.001 | 0.001 | 0.001 | 0.001 |
| 31.75 | 0.001 | 0.001 | 0.000 | 0.000 | 0.000 | 0.000 |

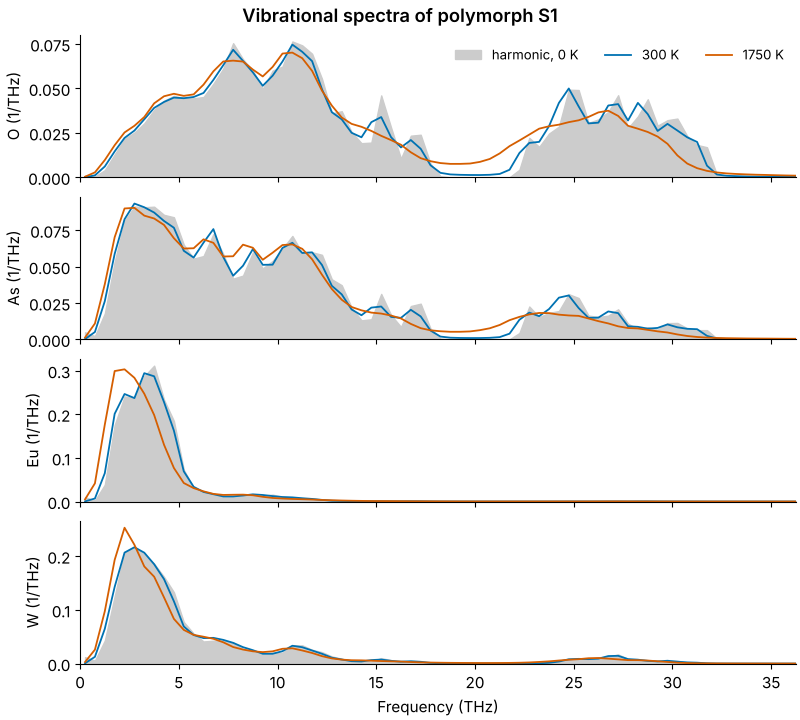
Each element's vibrational spectrum in polymorph S1, from its velocities at 300 and 1750 K, over the harmonic spectrum of the same box at 0 K (grey). Each curve has an area of 1.

Each element's mean frequency is the first moment of its spectrum before smoothing, from 0.2 THz to a quarter above the highest harmonic mode. Broad tails count in it, so it can rise while the peaks fall. The table has it in THz, with the error from the scatter between parts of the run, and its change from the harmonic one.

| Element | Harmonic | 300 K | 650 K | 1025 K | 1400 K | 1750 K |
| --- | --- | --- | --- | --- | --- | --- |
| O | 14.64 | 14.59 ± 0.06 (−0.3%) | 14.33 ± 0.08 (−2.1%) | 14.14 ± 0.12 (−3.4%) | 14.08 ± 0.08 (−3.8%) | 13.89 ± 0.08 (−5.1%) |
| As | 10.28 | 10.26 ± 0.12 (−0.2%) | 10.12 ± 0.12 (−1.6%) | 9.88 ± 0.11 (−3.9%) | 9.88 ± 0.13 (−3.9%) | 9.68 ± 0.05 (−5.8%) |
| Eu | 3.81 | 3.77 ± 0.04 (−0.8%) | 3.69 ± 0.03 (−3.2%) | 3.56 ± 0.03 (−6.5%) | 3.37 ± 0.05 (−11.5%) | 3.32 ± 0.04 (−12.7%) |
| W | 6.01 | 5.99 ± 0.08 (−0.2%) | 6.03 ± 0.09 (+0.4%) | 5.80 ± 0.06 (−3.5%) | 5.89 ± 0.08 (−1.9%) | 5.67 ± 0.05 (−5.6%) |

